# Simulated properties of Ba5VSe4N2, polymorph S8 (part 3 of 3)

The nominal charges in Ba5VSe4N2 are Ba +2, V +4, Se -2 and N -3. A structure search gave the polymorphs and their orderings their names. “The learned potential” is the interatomic potential of that search. PET-MAD and PET-OMat are open learned potentials, and are named wherever they're used. Our DFT code, like VASP, is a plane-wave DFT code. These logs supplement a report on the compound, whose other calculations supply the inputs that aren't derived here.

S8, an ordered state, as relaxed in r²SCAN+rVV10 with no U, in fractional coordinates:
P1; a 9.252, b 9.255, c 17.739, α 103.4, β 103.7, γ 90.0
Ba 0.317 0.903 0.652
Ba 0.153 0.732 0.832
Ba 0.489 0.074 0.052
Ba 0.664 0.241 0.263
Ba 0.975 0.061 0.436
Ba 0.316 0.401 0.646
Ba 0.655 0.739 0.844
Ba 0.505 0.582 0.045
Ba 0.634 0.810 0.262
Ba 0.481 0.069 0.463
Ba 0.818 0.402 0.649
Ba 0.661 0.241 0.851
Ba 0.004 0.589 0.049
Ba 0.146 0.687 0.276
Ba 0.475 0.557 0.438
Ba 0.818 0.900 0.646
Ba 0.158 0.242 0.848
Ba 0.000 0.058 0.037
Ba 0.146 0.238 0.256
Ba 0.969 0.556 0.436
V 0.406 0.503 0.197
V 0.806 0.506 0.194
V 0.910 0.896 0.188
V 0.292 0.875 0.163
Se 0.908 0.491 0.849
Se 0.067 0.153 0.649
Se 0.762 0.324 0.053
Se 0.233 0.822 0.460
Se 0.907 0.988 0.843
Se 0.569 0.153 0.652
Se 0.250 0.333 0.062
Se 0.231 0.310 0.449
Se 0.408 0.994 0.851
Se 0.566 0.651 0.646
Se 0.241 0.813 0.015
Se 0.726 0.310 0.453
Se 0.409 0.486 0.845
Se 0.063 0.646 0.638
Se 0.741 0.838 0.038
Se 0.726 0.819 0.450
N 0.352 0.461 0.277
N 0.345 0.688 0.181
N 0.605 0.495 0.200
N 0.931 0.447 0.270
N 0.861 0.687 0.187
N 0.865 0.022 0.267
N 0.103 0.921 0.180
N 0.438 0.010 0.197
Ba has 4 to 7 Se/N at 2.71–3.57 Å (uncounted ones from 3.35); V has 4 Se/N at 1.73–2.68 Å.
By those neighbours, the Ba polyhedra share corners and edges with one another and form a three-dimensional network; the V polyhedra share corners with one another and form chains. All the bonds between cations and anions together form a three-dimensional network.

A calculation below may use another cell or other axes, or relax the structure again.

## Thermal expansion and heat capacity of polymorph S8

The phonons here are calculated in the learned interatomic potential that was used for the structure search.

A harmonic crystal doesn't expand. A real one does because its frequencies change with strain, so that straining it can lower the phonons' free energy at the cost of some elastic energy. Two routes are taken. The first expands to first order about the static structure, which gives every direction. The second finds the least of the free energy over several volumes, which also gives the bulk modulus against temperature, but it keeps the static shape of the cell at each volume. Neither includes the change of frequency that the phonons' own amplitudes bring.

### Polymorph S8

The structure (P1, 48 atoms) was taken from DFT and relaxed again in the learned potential, since phonons need a structure at rest in the forces that are used. Its volume went from 29.856 to 29.426 Å³ per atom, a change of −1.4%, and the furthest that an atom moved within the cell was 0.090 Å. The conventional cell is then a = 9.202, b = 9.198 and c = 17.698 Å, with α = 103.5°, β = 103.8° and γ = 90.0°.

The force constants come from moving each of the 48 atoms of the primitive cell by ±0.02 Å along three axes, in a supercell of 1344 atoms whose shortest repeat is 36.8 Å. On a mesh of 8×8×4 wave vectors, which avoids Γ, the frequencies reach 24.51 THz and average 5.01 THz. The lowest is 0.21 THz, so none is imaginary.

The mesh's modes are spread as follows, per atom of the crystal. Each mode is divided among the elements by their shares of its kinetic energy.

| Frequency (THz) | All | N | V | Se | Ba |
| --- | --- | --- | --- | --- | --- |
| 0.00 to 0.82 | 0.0181 | 0.0004 | 0.0008 | 0.0051 | 0.0117 |
| 0.82 to 1.63 | 0.2155 | 0.0047 | 0.0062 | 0.0554 | 0.1492 |
| 1.63 to 2.45 | 0.5479 | 0.0052 | 0.0070 | 0.1123 | 0.4234 |
| 2.45 to 3.27 | 0.4818 | 0.0053 | 0.0078 | 0.1453 | 0.3234 |
| 3.27 to 4.09 | 0.6966 | 0.0093 | 0.0118 | 0.4431 | 0.2324 |
| 4.09 to 4.90 | 0.2900 | 0.0118 | 0.0158 | 0.1815 | 0.0809 |
| 4.90 to 5.72 | 0.1024 | 0.0238 | 0.0294 | 0.0320 | 0.0171 |
| 5.72 to 6.54 | 0.0814 | 0.0424 | 0.0223 | 0.0110 | 0.0058 |
| 6.54 to 7.35 | 0.0768 | 0.0532 | 0.0124 | 0.0084 | 0.0028 |
| 7.35 to 8.17 | 0.0371 | 0.0270 | 0.0076 | 0.0016 | 0.0009 |
| 8.17 to 8.99 | 0.0573 | 0.0366 | 0.0176 | 0.0022 | 0.0009 |
| 8.99 to 9.80 | 0.0625 | 0.0363 | 0.0243 | 0.0012 | 0.0007 |
| 9.80 to 10.62 | 0.0410 | 0.0275 | 0.0129 | 0.0003 | 0.0003 |
| 10.62 to 11.44 | 0.0208 | 0.0148 | 0.0058 | 0.0001 | 0.0001 |
| 11.44 to 12.26 | 0.0417 | 0.0321 | 0.0093 | 0.0001 | 0.0001 |
| 12.26 to 13.07 | 0.0417 | 0.0283 | 0.0131 | 0.0001 | 0.0001 |
| 13.07 to 13.89 | 0.0208 | 0.0154 | 0.0053 | 0.0001 | 0.0000 |
| 13.89 to 14.71 | 0.0208 | 0.0088 | 0.0120 | 0.0000 | 0.0000 |
| 16.34 to 17.16 | 0.0199 | 0.0172 | 0.0026 | 0.0000 | 0.0000 |
| 17.16 to 17.97 | 0.0010 | 0.0008 | 0.0001 | 0.0000 | 0.0000 |
| 17.97 to 18.79 | 0.0208 | 0.0170 | 0.0038 | 0.0000 | 0.0000 |
| 21.24 to 22.06 | 0.0208 | 0.0157 | 0.0051 | 0.0000 | 0.0000 |
| 22.88 to 23.69 | 0.0417 | 0.0334 | 0.0083 | 0.0000 | 0.0000 |
| 23.69 to 24.51 | 0.0417 | 0.0329 | 0.0087 | 0.0000 | 0.0000 |

#### Heat capacity and entropy

With x = hν/kT, a mode adds k·x²eˣ/(eˣ − 1)² to the heat capacity, k[x/(eˣ − 1) − ln(1 − e⁻ˣ)] to the entropy, and hν/2 + kT ln(1 − e⁻ˣ) to the free energy. These are averaged over the mesh, and given per atom. The mean square frequency is 46.75 THz², which corresponds to a Debye temperature of (h/k)·√(5⟨ν²⟩/3) = 424 K.

| T (K) | Free energy (meV) | Energy (meV) | Entropy (k) | Cv (k) | Cv (J/(g K)) |
| --- | --- | --- | --- | --- | --- |
| 0 | 31.05 | 31.05 | 0.0000 | 0.0000 | 0.0000 |
| 30 | 30.87 | 31.52 | 0.2493 | 0.5912 | 0.0545 |
| 40 | 30.57 | 32.18 | 0.4682 | 0.9425 | 0.0869 |
| 50 | 30.06 | 33.13 | 0.7122 | 1.2456 | 0.1149 |
| 75 | 27.86 | 36.43 | 1.3267 | 1.7729 | 0.1636 |
| 100 | 24.39 | 40.61 | 1.8830 | 2.0851 | 0.1924 |
| 125 | 19.79 | 45.34 | 2.3713 | 2.2853 | 0.2108 |
| 150 | 14.21 | 50.42 | 2.8009 | 2.4231 | 0.2235 |
| 200 | 0.53 | 61.27 | 3.5244 | 2.5993 | 0.2398 |
| 250 | −15.97 | 72.72 | 4.1168 | 2.7059 | 0.2496 |
| 300 | −34.82 | 84.54 | 4.6168 | 2.7761 | 0.2561 |
| 350 | −55.66 | 96.61 | 5.0486 | 2.8246 | 0.2606 |
| 400 | −78.25 | 108.86 | 5.4281 | 2.8594 | 0.2638 |
| 450 | −102.38 | 121.24 | 5.7665 | 2.8851 | 0.2662 |
| 500 | −127.89 | 133.71 | 6.0715 | 2.9046 | 0.2680 |
| 600 | −182.57 | 158.87 | 6.6037 | 2.9314 | 0.2704 |
| 700 | −241.48 | 184.21 | 7.0569 | 2.9485 | 0.2720 |
| 800 | −304.02 | 209.67 | 7.4514 | 2.9600 | 0.2731 |
| 900 | −369.77 | 235.21 | 7.8006 | 2.9681 | 0.2738 |
| 1000 | −438.36 | 260.81 | 8.1136 | 2.9739 | 0.2744 |

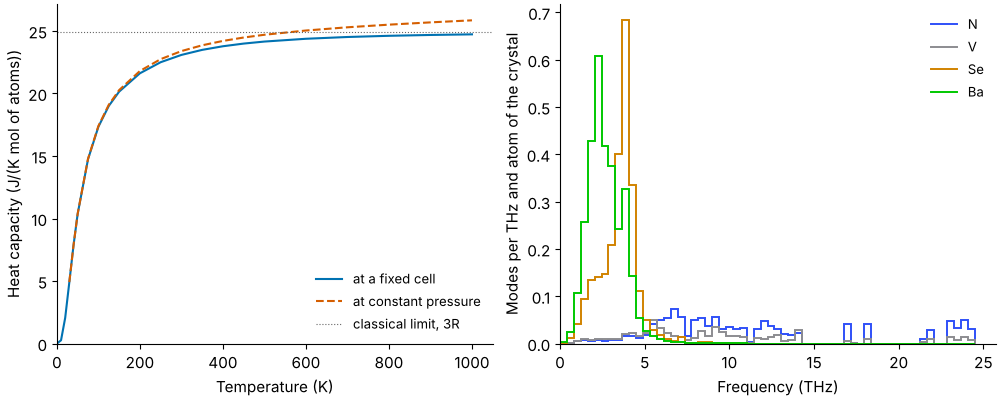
The lattice's heat capacity in S8 (left), and the density of the phonons from which it comes, divided among the elements by their shares of each mode's kinetic energy (right).

#### Stiffness

The cell was strained by ±0.6% in each of the six Voigt directions, with shears as engineering strains, and its atoms were relaxed each time. x, y and z are the Cartesian axes in which the conventional cell's unit vectors are a = (0.000, 1.000, 0.000), b = (1.000, 0.000, 0.000), c = (−0.233, −0.238, −0.943). Stresses are in GPa, and positive in tension.

| Strain | xx | yy | zz | yz | xz | xy | Energy (meV/atom) | Largest shift (Å) |
| --- | --- | --- | --- | --- | --- | --- | --- | --- |
| +xx | 0.490 | 0.228 | 0.125 | 0.001 | 0.023 | 0.005 | 0.271 | 0.022 |
| −xx | −0.504 | −0.240 | −0.128 | −0.001 | −0.021 | −0.005 | 0.276 | 0.022 |
| +yy | 0.229 | 0.493 | 0.133 | 0.022 | −0.001 | 0.011 | 0.272 | 0.017 |
| −yy | −0.240 | −0.504 | −0.135 | −0.020 | 0.000 | −0.012 | 0.277 | 0.017 |
| +zz | 0.125 | 0.132 | 0.464 | −0.004 | 0.001 | 0.007 | 0.257 | 0.030 |
| −zz | −0.127 | −0.134 | −0.512 | 0.003 | −0.001 | −0.004 | 0.272 | 0.024 |
| +yz | 0.001 | 0.022 | −0.005 | 0.084 | 0.007 | 0.008 | 0.044 | 0.015 |
| −yz | −0.001 | −0.021 | 0.004 | −0.085 | −0.008 | −0.007 | 0.047 | 0.015 |
| +xz | 0.022 | 0.000 | 0.001 | 0.007 | 0.090 | −0.002 | 0.050 | 0.013 |
| −xz | −0.021 | −0.001 | −0.001 | −0.007 | −0.091 | 0.002 | 0.050 | 0.012 |
| +xy | 0.000 | 0.006 | 0.005 | 0.008 | −0.002 | 0.255 | 0.140 | 0.020 |
| −xy | −0.011 | −0.016 | −0.008 | −0.007 | 0.002 | −0.255 | 0.141 | 0.021 |

Each column of the stiffness is the difference between two such stresses over 0.012. So C₁₁ = (0.490 − (−0.504))/0.012 = 82.8 GPa. Making the matrix symmetric and giving it the relaxed structure's symmetry changes no entry by more than 0.1 GPa.

| C (GPa) | xx | yy | zz | yz | xz | xy |
| --- | --- | --- | --- | --- | --- | --- |
| xx | 82.8 | 39.1 | 21.0 | 0.2 | 3.6 | 0.9 |
| yy | 39.1 | 83.1 | 22.2 | 3.5 | −0.1 | 1.9 |
| zz | 21.0 | 22.2 | 81.3 | −0.7 | 0.2 | 1.0 |
| yz | 0.2 | 3.5 | −0.7 | 14.1 | 1.2 | 1.2 |
| xz | 3.6 | −0.1 | 0.2 | 1.2 | 15.1 | −0.3 |
| xy | 0.9 | 1.9 | 1.0 | 1.2 | −0.3 | 42.5 |

Its least eigenvalue is 12.9 GPa, so it resists every strain. Its inverse is the compliance S, and one over the sum of S's upper left nine entries is the static bulk modulus under even pressure, 45.2 GPa.

#### Grüneisen parameters

The force constants were calculated again in each of the twelve strained cells. A mode with eigenvector e and angular frequency ω then has γᵢ = −⟨e|∂D/∂εᵢ|e⟩/(2ω²) = −∂ln ω/∂εᵢ, where D is the dynamical matrix, and its volume parameter is the mean of γ along x, y and z. The optical modes at Γ are these. Modes within 0.005 THz share their mean. No separate long-range electric term is added to the phonons, so the splitting of longitudinal from transverse optical modes is missing at Γ and rough near it.

| Mode | THz | Mostly | γ xx | γ yy | γ zz | γ volume |
| --- | --- | --- | --- | --- | --- | --- |
| 4 | 0.81 | Ba 67% | 1.43 | 1.22 | 1.22 | 1.29 |
| 5 | 0.93 | Ba 66% | −1.96 | −1.88 | 2.33 | −0.51 |
| 6 | 0.97 | Ba 62% | −1.70 | 0.10 | −0.23 | −0.61 |
| 7 | 0.98 | Ba 63% | 0.57 | −1.95 | −0.73 | −0.70 |
| 8 | 1.30 | Ba 63% | −1.96 | −0.87 | 7.43 | 1.54 |
| 9 | 1.37 | Ba 66% | 0.13 | −1.68 | 2.34 | 0.26 |
| 10 | 1.40 | Ba 69% | −2.31 | −2.54 | 10.98 | 2.04 |
| 11 | 1.53 | Ba 65% | −0.40 | −0.47 | −0.38 | −0.42 |
| 12 | 1.53 | Ba 64% | −0.40 | −0.47 | −0.38 | −0.42 |
| 13 | 1.62 | Ba 74% | −0.79 | −1.33 | 15.07 | 4.32 |
| 14 | 1.66 | Ba 72% | −0.09 | −0.21 | 2.90 | 0.87 |
| 15 | 1.70 | Ba 82% | 0.65 | 0.92 | 4.14 | 1.90 |
| 16 | 1.72 | Ba 71% | −0.25 | −0.55 | 0.35 | −0.15 |
| 17 | 1.78 | Ba 76% | −0.01 | −0.15 | 1.04 | 0.29 |
| 18 | 1.84 | Ba 80% | 0.37 | 0.00 | 5.83 | 2.06 |
| 19 | 1.89 | Ba 76% | −0.02 | 0.51 | 1.16 | 0.55 |
| 20 | 1.92 | Ba 71% | 0.27 | 0.02 | 1.85 | 0.71 |
| 21 | 1.97 | Ba 80% | 0.21 | 0.00 | 2.40 | 0.87 |
| 22 | 1.97 | Ba 76% | 0.03 | 0.09 | 2.52 | 0.88 |
| 23 | 2.03 | Ba 64% | 0.18 | 0.12 | 2.04 | 0.78 |
| 24 | 2.07 | Ba 74% | 0.00 | −0.34 | 2.01 | 0.56 |
| 25 | 2.11 | Ba 77% | 1.24 | 1.27 | 2.35 | 1.62 |
| 26 | 2.13 | Ba 78% | 0.28 | 0.49 | 3.51 | 1.43 |
| 27 | 2.16 | Ba 78% | 0.52 | 0.66 | 3.96 | 1.71 |
| 28 | 2.21 | Ba 79% | 0.62 | 0.63 | 3.08 | 1.44 |
| 29 | 2.24 | Ba 80% | 0.67 | 0.33 | 2.05 | 1.02 |
| 30 | 2.27 | Ba 81% | 0.67 | 0.62 | 3.00 | 1.43 |
| 31 | 2.34 | Ba 79% | 0.84 | 0.71 | 1.35 | 0.97 |
| 32 | 2.35 | Ba 80% | 1.22 | 0.72 | 1.70 | 1.21 |
| 33 | 2.37 | Ba 85% | 1.92 | 1.93 | 2.46 | 2.10 |
| 34 | 2.39 | Ba 99% | 3.22 | 3.23 | 0.17 | 2.21 |
| 35 | 2.42 | Ba 97% | 2.85 | 2.89 | 0.20 | 1.98 |
| 36 | 2.45 | Ba 96% | 2.89 | 2.70 | 0.36 | 1.99 |
| 37 | 2.46 | Ba 91% | 2.35 | 2.19 | 1.60 | 2.05 |
| 38 | 2.47 | Ba 83% | 2.05 | 1.86 | 2.18 | 2.03 |
| 39 | 2.48 | Ba 88% | 2.22 | 2.22 | 1.37 | 1.94 |
| 40 | 2.49 | Ba 91% | 2.28 | 2.33 | 1.39 | 2.00 |
| 41 | 2.52 | Ba 84% | 1.72 | 1.59 | 1.77 | 1.69 |
| 42 | 2.54 | Ba 80% | 1.21 | 1.35 | 2.33 | 1.63 |
| 43 | 2.58 | Ba 76% | 0.33 | 0.46 | 0.66 | 0.48 |
| 44 | 2.59 | Ba 84% | 1.45 | 1.17 | 1.55 | 1.39 |
| 45 | 2.63 | Ba 70% | 0.48 | 0.29 | 1.86 | 0.88 |
| 46 | 2.68 | Ba 62% | 0.77 | 0.50 | 2.54 | 1.27 |
| 47 | 2.73 | Ba 70% | 0.79 | 0.66 | 3.90 | 1.78 |
| 48 | 2.75 | Ba 70% | 0.73 | 0.49 | 3.66 | 1.63 |
| 49 | 2.78 | Ba 69% | 0.65 | 0.58 | 2.61 | 1.28 |
| 50 | 2.86 | Ba 66% | 1.06 | 0.43 | 2.20 | 1.23 |
| 51 | 2.93 | Ba 61% | 1.15 | 1.08 | 1.57 | 1.27 |
| 52 | 3.01 | Ba 60% | 1.03 | 1.02 | 2.54 | 1.53 |
| 53 | 3.05 | Ba 64% | 0.57 | 0.41 | 5.00 | 1.99 |
| 54 | 3.13 | Ba 66% | 2.17 | 1.56 | 2.25 | 1.99 |
| 55 | 3.17 | Se 53% | 1.71 | 1.24 | 1.61 | 1.52 |
| 56 | 3.24 | Se 57% | 1.71 | 1.18 | 2.71 | 1.87 |
| 57 | 3.26 | Se 68% | 0.91 | 1.05 | 3.59 | 1.85 |
| 58 | 3.29 | Se 68% | 1.10 | 1.17 | 2.91 | 1.72 |
| 59 | 3.34 | Se 80% | 2.23 | 2.10 | 1.22 | 1.85 |
| 60 | 3.37 | Se 59% | 1.82 | 1.73 | 1.61 | 1.72 |
| 61 | 3.39 | Se 72% | 2.92 | 2.45 | 0.23 | 1.86 |
| 62 | 3.42 | Ba 51% | 1.80 | 1.60 | 2.08 | 1.83 |
| 63 | 3.46 | Se 53% | 1.43 | 1.43 | 2.94 | 1.93 |
| 64 | 3.47 | Ba 50% | 1.94 | 2.05 | 0.83 | 1.61 |
| 65 | 3.48 | Se 74% | 2.19 | 2.80 | 0.25 | 1.75 |
| 66 | 3.50 | Se 92% | 2.56 | 2.67 | 0.15 | 1.79 |
| 67 | 3.50 | Se 91% | 2.85 | 2.42 | −0.01 | 1.75 |
| 68 | 3.51 | Se 91% | 2.94 | 2.32 | −0.08 | 1.73 |
| 69 | 3.52 | Se 60% | 2.12 | 2.32 | 0.75 | 1.73 |
| 70 | 3.54 | Se 51% | 1.33 | 1.23 | 2.63 | 1.73 |
| 71 | 3.58 | Ba 52% | 1.39 | 1.37 | 2.04 | 1.60 |
| 72 | 3.60 | Ba 54% | 1.89 | 1.09 | 2.31 | 1.76 |
| 73 | 3.65 | Se 54% | 1.46 | 1.39 | 2.44 | 1.76 |
| 74 | 3.68 | Se 53% | 1.71 | 1.98 | 1.81 | 1.83 |
| 75 | 3.69 | Ba 49% | 2.13 | 1.83 | 1.05 | 1.67 |
| 76 | 3.73 | Se 59% | 2.40 | 2.26 | 0.88 | 1.85 |
| 77 | 3.74 | Se 56% | 1.77 | 1.99 | 1.65 | 1.80 |
| 78 | 3.77 | Se 53% | 2.01 | 1.31 | 1.55 | 1.62 |
| 79 | 3.78 | Se 63% | 2.99 | 3.09 | 0.01 | 2.03 |
| 80 | 3.80 | Se 64% | 3.18 | 3.09 | −0.05 | 2.07 |
| 81 | 3.82 | Se 64% | 3.09 | 2.94 | 0.08 | 2.04 |
| 82 | 3.83 | Se 67% | 2.57 | 2.23 | 0.38 | 1.73 |
| 83 | 3.84 | Se 64% | 3.09 | 3.23 | 0.09 | 2.14 |
| 84 | 3.86 | Se 59% | 1.74 | 1.44 | 2.08 | 1.75 |
| 85 | 3.90 | Se 59% | 2.56 | 2.31 | 0.80 | 1.89 |
| 86 | 3.91 | Se 59% | 2.99 | 2.97 | 0.13 | 2.03 |
| 87 | 3.94 | Se 49% | 2.53 | 2.48 | 0.58 | 1.87 |
| 88 | 3.94 | Se 61% | 2.53 | 2.48 | 0.58 | 1.87 |
| 89 | 3.96 | Se 59% | 2.27 | 2.39 | 0.84 | 1.83 |
| 90 | 3.98 | Se 47% | 1.84 | 1.58 | 2.03 | 1.82 |
| 91 | 3.99 | Se 60% | 2.55 | 2.56 | 0.67 | 1.93 |
| 92 | 4.01 | Se 68% | 2.70 | 2.65 | 0.88 | 2.08 |
| 93 | 4.02 | Se 50% | 2.36 | 2.31 | 0.69 | 1.79 |
| 94 | 4.05 | Se 51% | 2.32 | 2.35 | 0.80 | 1.82 |
| 95 | 4.09 | Se 57% | 1.27 | 1.15 | 2.34 | 1.59 |
| 96 | 4.13 | Se 65% | 1.25 | 1.46 | 1.21 | 1.31 |
| 97 | 4.15 | Se 73% | 1.76 | 2.11 | 0.86 | 1.57 |
| 98 | 4.16 | Se 56% | 2.02 | 1.46 | 1.66 | 1.71 |
| 99 | 4.20 | Se 60% | 2.19 | 2.05 | 0.80 | 1.68 |
| 100 | 4.21 | Se 58% | 1.51 | 1.47 | 1.50 | 1.49 |
| 101 | 4.26 | Se 78% | 1.53 | 1.53 | 0.79 | 1.28 |
| 102 | 4.30 | Se 73% | 1.04 | 1.09 | 1.75 | 1.29 |
| 103 | 4.34 | Se 79% | 1.59 | 1.60 | 0.29 | 1.16 |
| 104 | 4.37 | Se 66% | 1.72 | 2.03 | 1.04 | 1.60 |
| 105 | 4.39 | Se 69% | 1.43 | 1.63 | 1.28 | 1.45 |
| 106 | 4.48 | Se 75% | 1.02 | 1.36 | 1.67 | 1.35 |
| 107 | 4.56 | Se 40% | 0.74 | 0.84 | 1.94 | 1.17 |
| 108 | 4.63 | Se 68% | 1.10 | 0.67 | 3.06 | 1.61 |
| 109 | 4.87 | V 32% | 1.90 | 1.18 | 1.78 | 1.62 |
| 110 | 4.95 | Se 69% | −0.37 | 0.59 | 3.49 | 1.24 |
| 111 | 5.35 | V 41% | 0.57 | 0.70 | 1.87 | 1.05 |
| 112 | 5.40 | V 35% | 0.59 | 1.20 | 2.74 | 1.51 |
| 113 | 5.64 | V 37% | 0.29 | 0.76 | 2.51 | 1.19 |
| 114 | 5.81 | N 39% | 1.05 | 1.43 | 2.53 | 1.67 |
| 115 | 5.96 | N 53% | 0.14 | 1.06 | 3.06 | 1.42 |
| 116 | 6.24 | N 58% | −0.14 | −0.41 | 3.70 | 1.05 |
| 117 | 6.42 | N 67% | 0.52 | 0.13 | 1.75 | 0.80 |
| 118 | 6.86 | N 74% | 0.58 | 0.84 | 1.06 | 0.83 |
| 119 | 7.03 | N 81% | 0.45 | −0.20 | 0.85 | 0.37 |
| 120 | 7.07 | N 57% | 0.53 | 0.25 | 1.53 | 0.77 |
| 121 | 7.72 | N 59% | 1.02 | 1.13 | 1.46 | 1.20 |
| 122 | 8.05 | N 66% | −0.25 | 0.88 | 0.72 | 0.45 |
| 123 | 8.26 | N 86% | −0.51 | 0.20 | 1.40 | 0.36 |
| 124 | 8.36 | N 60% | 0.74 | 0.92 | 1.07 | 0.91 |
| 125 | 8.70 | N 67% | 0.22 | 0.80 | 1.12 | 0.71 |
| 126 | 9.12 | N 67% | 1.06 | 1.03 | 0.45 | 0.85 |
| 127 | 9.33 | N 69% | 0.83 | 0.25 | 0.82 | 0.63 |
| 128 | 9.42 | V 59% | 0.87 | 0.34 | 0.58 | 0.60 |
| 129 | 9.97 | N 68% | 0.24 | 0.45 | 0.76 | 0.48 |
| 130 | 10.39 | N 76% | −0.31 | 0.72 | 0.81 | 0.41 |
| 131 | 10.85 | N 59% | 0.44 | 0.06 | 0.05 | 0.18 |
| 132 | 11.62 | N 58% | −0.11 | 1.66 | 1.08 | 0.88 |
| 133 | 12.14 | N 85% | 0.31 | 0.48 | 0.75 | 0.51 |
| 134 | 12.45 | N 80% | −0.08 | 0.65 | 0.38 | 0.32 |
| 135 | 12.94 | N 62% | 1.25 | 0.52 | 0.51 | 0.76 |
| 136 | 13.47 | N 78% | 3.55 | −1.08 | −0.26 | 0.74 |
| 137 | 14.23 | V 58% | 0.77 | 0.38 | 0.06 | 0.40 |
| 138 | 17.17 | N 87% | 0.69 | 2.15 | 2.36 | 1.73 |
| 139 | 18.10 | N 82% | 1.11 | 0.18 | 0.00 | 0.43 |
| 140 | 21.61 | N 75% | 0.88 | 0.09 | 0.32 | 0.43 |
| 141 | 23.05 | N 78% | 0.52 | 0.08 | 0.52 | 0.37 |
| 142 | 23.19 | N 83% | 0.34 | 0.11 | 0.78 | 0.41 |
| 143 | 24.10 | N 80% | 0.45 | 0.25 | 0.84 | 0.52 |
| 144 | 24.51 | N 79% | 0.28 | 0.30 | 0.65 | 0.41 |

Over the whole mesh, with the branches numbered by frequency at each wave vector:

| Branch | Range (THz) | Mean γ | Its standard deviation | Heat capacity at 300 K (k) | Mostly |
| --- | --- | --- | --- | --- | --- |
| 1 | 0.21 to 1.06 | 0.02 | 0.74 | 0.999 | Ba 66% |
| 2 | 0.22 to 1.16 | 0.50 | 0.95 | 0.998 | Ba 67% |
| 3 | 0.46 to 1.22 | 0.55 | 0.73 | 0.998 | Ba 68% |
| 4 | 0.69 to 1.34 | 0.69 | 0.64 | 0.997 | Ba 69% |
| 5 | 0.82 to 1.42 | 0.49 | 0.61 | 0.997 | Ba 69% |
| 6 | 1.02 to 1.47 | 0.47 | 0.48 | 0.996 | Ba 69% |
| 7 | 1.08 to 1.53 | 0.37 | 0.39 | 0.996 | Ba 69% |
| 8 | 1.31 to 1.57 | 0.43 | 0.45 | 0.995 | Ba 70% |
| 9 | 1.35 to 1.64 | 0.42 | 0.38 | 0.995 | Ba 70% |
| 10 | 1.39 to 1.67 | 0.56 | 0.49 | 0.995 | Ba 71% |
| 11 | 1.48 to 1.72 | 0.56 | 0.46 | 0.995 | Ba 72% |
| 12 | 1.51 to 1.75 | 0.57 | 0.50 | 0.994 | Ba 71% |
| 13 | 1.56 to 1.80 | 0.74 | 0.54 | 0.994 | Ba 72% |
| 14 | 1.60 to 1.83 | 0.73 | 0.42 | 0.994 | Ba 73% |
| 15 | 1.64 to 1.87 | 0.69 | 0.36 | 0.993 | Ba 73% |
| 16 | 1.69 to 1.89 | 0.77 | 0.36 | 0.993 | Ba 74% |
| 17 | 1.74 to 1.92 | 0.84 | 0.33 | 0.993 | Ba 75% |
| 18 | 1.79 to 1.94 | 0.85 | 0.31 | 0.993 | Ba 75% |
| 19 | 1.85 to 1.96 | 0.83 | 0.30 | 0.992 | Ba 74% |
| 20 | 1.90 to 2.00 | 0.83 | 0.32 | 0.992 | Ba 75% |
| 21 | 1.92 to 2.01 | 0.94 | 0.29 | 0.992 | Ba 75% |
| 22 | 1.96 to 2.04 | 0.99 | 0.30 | 0.991 | Ba 76% |
| 23 | 1.97 to 2.08 | 0.96 | 0.29 | 0.991 | Ba 76% |
| 24 | 2.03 to 2.10 | 0.97 | 0.29 | 0.991 | Ba 76% |
| 25 | 2.06 to 2.13 | 1.03 | 0.24 | 0.991 | Ba 77% |
| 26 | 2.09 to 2.17 | 1.08 | 0.25 | 0.990 | Ba 78% |
| 27 | 2.12 to 2.20 | 1.09 | 0.23 | 0.990 | Ba 78% |
| 28 | 2.14 to 2.23 | 1.15 | 0.28 | 0.990 | Ba 79% |
| 29 | 2.19 to 2.27 | 1.20 | 0.31 | 0.990 | Ba 79% |
| 30 | 2.21 to 2.30 | 1.18 | 0.24 | 0.989 | Ba 79% |
| 31 | 2.23 to 2.33 | 1.17 | 0.25 | 0.989 | Ba 80% |
| 32 | 2.26 to 2.35 | 1.24 | 0.19 | 0.989 | Ba 81% |
| 33 | 2.28 to 2.36 | 1.29 | 0.27 | 0.989 | Ba 81% |
| 34 | 2.30 to 2.38 | 1.30 | 0.30 | 0.988 | Ba 81% |
| 35 | 2.33 to 2.42 | 1.33 | 0.26 | 0.988 | Ba 82% |
| 36 | 2.36 to 2.43 | 1.32 | 0.23 | 0.988 | Ba 82% |
| 37 | 2.38 to 2.52 | 1.34 | 0.23 | 0.988 | Ba 82% |
| 38 | 2.41 to 2.55 | 1.34 | 0.25 | 0.987 | Ba 81% |
| 39 | 2.43 to 2.61 | 1.34 | 0.25 | 0.987 | Ba 81% |
| 40 | 2.46 to 2.64 | 1.33 | 0.25 | 0.987 | Ba 79% |
| 41 | 2.49 to 2.68 | 1.27 | 0.25 | 0.986 | Ba 77% |
| 42 | 2.52 to 2.70 | 1.19 | 0.24 | 0.986 | Ba 75% |
| 43 | 2.56 to 2.73 | 1.25 | 0.26 | 0.986 | Ba 72% |
| 44 | 2.59 to 2.76 | 1.26 | 0.25 | 0.985 | Ba 70% |
| 45 | 2.63 to 2.80 | 1.30 | 0.23 | 0.985 | Ba 68% |
| 46 | 2.67 to 2.84 | 1.28 | 0.23 | 0.984 | Ba 69% |
| 47 | 2.72 to 2.87 | 1.33 | 0.22 | 0.984 | Ba 68% |
| 48 | 2.74 to 2.92 | 1.34 | 0.20 | 0.983 | Ba 67% |
| 49 | 2.76 to 2.94 | 1.35 | 0.21 | 0.983 | Ba 64% |
| 50 | 2.82 to 2.96 | 1.31 | 0.23 | 0.982 | Ba 65% |
| 51 | 2.86 to 2.99 | 1.31 | 0.23 | 0.982 | Ba 67% |
| 52 | 2.92 to 3.04 | 1.35 | 0.21 | 0.981 | Ba 65% |
| 53 | 2.94 to 3.10 | 1.47 | 0.26 | 0.981 | Ba 64% |
| 54 | 2.96 to 3.13 | 1.49 | 0.24 | 0.980 | Ba 64% |
| 55 | 3.00 to 3.17 | 1.47 | 0.21 | 0.980 | Ba 61% |
| 56 | 3.02 to 3.23 | 1.46 | 0.20 | 0.980 | Ba 60% |
| 57 | 3.04 to 3.28 | 1.51 | 0.18 | 0.979 | Ba 59% |
| 58 | 3.08 to 3.30 | 1.52 | 0.14 | 0.979 | Ba 58% |
| 59 | 3.11 to 3.34 | 1.52 | 0.15 | 0.978 | Ba 57% |
| 60 | 3.15 to 3.36 | 1.52 | 0.15 | 0.978 | Ba 59% |
| 61 | 3.17 to 3.38 | 1.58 | 0.14 | 0.978 | Ba 57% |
| 62 | 3.21 to 3.40 | 1.63 | 0.15 | 0.977 | Ba 51% |
| 63 | 3.24 to 3.43 | 1.73 | 0.14 | 0.977 | Se 50% |
| 64 | 3.28 to 3.46 | 1.71 | 0.13 | 0.976 | Ba 50% |
| 65 | 3.35 to 3.48 | 1.80 | 0.12 | 0.976 | Se 56% |
| 66 | 3.39 to 3.49 | 1.85 | 0.16 | 0.975 | Se 58% |
| 67 | 3.42 to 3.50 | 1.87 | 0.15 | 0.975 | Se 60% |
| 68 | 3.47 to 3.52 | 1.89 | 0.10 | 0.974 | Se 67% |
| 69 | 3.50 to 3.55 | 1.89 | 0.09 | 0.974 | Se 68% |
| 70 | 3.52 to 3.60 | 1.84 | 0.09 | 0.973 | Se 66% |
| 71 | 3.56 to 3.64 | 1.83 | 0.09 | 0.973 | Se 70% |
| 72 | 3.59 to 3.66 | 1.86 | 0.10 | 0.972 | Se 70% |
| 73 | 3.61 to 3.69 | 1.86 | 0.12 | 0.972 | Se 69% |
| 74 | 3.64 to 3.71 | 1.83 | 0.12 | 0.972 | Se 67% |
| 75 | 3.66 to 3.73 | 1.80 | 0.11 | 0.971 | Se 67% |
| 76 | 3.67 to 3.76 | 1.82 | 0.10 | 0.971 | Se 66% |
| 77 | 3.71 to 3.79 | 1.85 | 0.07 | 0.971 | Se 66% |
| 78 | 3.72 to 3.81 | 1.83 | 0.11 | 0.970 | Se 64% |
| 79 | 3.76 to 3.83 | 1.86 | 0.10 | 0.970 | Se 65% |
| 80 | 3.77 to 3.85 | 1.82 | 0.13 | 0.970 | Se 66% |
| 81 | 3.78 to 3.86 | 1.88 | 0.10 | 0.970 | Se 65% |
| 82 | 3.80 to 3.86 | 1.88 | 0.14 | 0.969 | Se 64% |
| 83 | 3.82 to 3.88 | 1.89 | 0.11 | 0.969 | Se 63% |
| 84 | 3.84 to 3.90 | 1.85 | 0.09 | 0.969 | Se 63% |
| 85 | 3.86 to 3.91 | 1.89 | 0.09 | 0.968 | Se 64% |
| 86 | 3.88 to 3.93 | 1.92 | 0.08 | 0.968 | Se 65% |
| 87 | 3.91 to 3.94 | 1.89 | 0.09 | 0.968 | Se 64% |
| 88 | 3.93 to 3.97 | 1.80 | 0.09 | 0.967 | Se 64% |
| 89 | 3.95 to 4.00 | 1.79 | 0.10 | 0.967 | Se 64% |
| 90 | 3.96 to 4.01 | 1.80 | 0.11 | 0.967 | Se 66% |
| 91 | 3.98 to 4.04 | 1.79 | 0.11 | 0.966 | Se 68% |
| 92 | 4.00 to 4.06 | 1.73 | 0.13 | 0.966 | Se 67% |
| 93 | 4.01 to 4.08 | 1.62 | 0.11 | 0.966 | Se 67% |
| 94 | 4.04 to 4.10 | 1.58 | 0.10 | 0.965 | Se 67% |
| 95 | 4.06 to 4.13 | 1.60 | 0.10 | 0.965 | Se 68% |
| 96 | 4.10 to 4.15 | 1.60 | 0.09 | 0.965 | Se 68% |
| 97 | 4.12 to 4.18 | 1.65 | 0.11 | 0.964 | Se 67% |
| 98 | 4.15 to 4.21 | 1.63 | 0.10 | 0.964 | Se 66% |
| 99 | 4.18 to 4.26 | 1.57 | 0.10 | 0.963 | Se 66% |
| 100 | 4.19 to 4.29 | 1.51 | 0.11 | 0.962 | Se 65% |
| 101 | 4.23 to 4.34 | 1.49 | 0.12 | 0.962 | Se 63% |
| 102 | 4.26 to 4.40 | 1.42 | 0.12 | 0.961 | Se 60% |
| 103 | 4.30 to 4.45 | 1.50 | 0.16 | 0.960 | Se 63% |
| 104 | 4.37 to 4.53 | 1.46 | 0.18 | 0.959 | Se 62% |
| 105 | 4.40 to 4.60 | 1.35 | 0.11 | 0.958 | Se 60% |
| 106 | 4.46 to 4.70 | 1.24 | 0.09 | 0.956 | Se 59% |
| 107 | 4.55 to 4.84 | 1.16 | 0.08 | 0.955 | Se 57% |
| 108 | 4.65 to 4.98 | 1.23 | 0.10 | 0.952 | Se 55% |
| 109 | 4.88 to 5.13 | 1.26 | 0.12 | 0.949 | Se 49% |
| 110 | 4.96 to 5.20 | 1.19 | 0.10 | 0.946 | Se 40% |
| 111 | 5.25 to 5.38 | 1.14 | 0.11 | 0.942 | V 35% |
| 112 | 5.39 to 5.57 | 1.31 | 0.18 | 0.939 | V 38% |
| 113 | 5.62 to 5.74 | 1.49 | 0.18 | 0.934 | V 37% |
| 114 | 5.79 to 5.86 | 1.35 | 0.20 | 0.931 | N 36% |
| 115 | 5.96 to 6.09 | 0.63 | 0.23 | 0.926 | N 57% |
| 116 | 6.10 to 6.28 | 0.66 | 0.24 | 0.922 | N 54% |
| 117 | 6.31 to 6.62 | 0.62 | 0.20 | 0.916 | N 68% |
| 118 | 6.57 to 6.85 | 0.81 | 0.10 | 0.910 | N 74% |
| 119 | 6.79 to 7.03 | 0.49 | 0.11 | 0.905 | N 72% |
| 120 | 7.03 to 7.11 | 0.67 | 0.08 | 0.900 | N 61% |
| 121 | 7.12 to 7.66 | 0.99 | 0.21 | 0.892 | N 65% |
| 122 | 7.91 to 8.10 | 0.66 | 0.10 | 0.874 | N 78% |
| 123 | 8.01 to 8.33 | 0.73 | 0.20 | 0.868 | N 71% |
| 124 | 8.38 to 8.59 | 0.64 | 0.05 | 0.858 | N 59% |
| 125 | 8.64 to 8.86 | 0.74 | 0.05 | 0.851 | N 65% |
| 126 | 8.97 to 9.22 | 0.62 | 0.13 | 0.840 | N 61% |
| 127 | 9.28 to 9.42 | 0.54 | 0.07 | 0.833 | N 58% |
| 128 | 9.42 to 9.66 | 0.61 | 0.09 | 0.827 | N 55% |
| 129 | 9.79 to 10.05 | 0.41 | 0.05 | 0.814 | N 68% |
| 130 | 10.17 to 10.59 | 0.46 | 0.03 | 0.797 | N 66% |
| 131 | 10.75 to 11.04 | 0.35 | 0.15 | 0.782 | N 71% |
| 132 | 11.59 to 11.87 | 0.62 | 0.11 | 0.752 | N 71% |
| 133 | 12.00 to 12.19 | 0.44 | 0.09 | 0.739 | N 83% |
| 134 | 12.26 to 12.43 | 0.46 | 0.09 | 0.730 | N 73% |
| 135 | 12.88 to 12.95 | 0.80 | 0.06 | 0.709 | N 62% |
| 136 | 13.41 to 13.54 | 0.60 | 0.05 | 0.688 | N 74% |
| 137 | 14.04 to 14.28 | 0.35 | 0.01 | 0.663 | V 57% |
| 138 | 17.02 to 17.16 | 1.53 | 0.05 | 0.556 | N 87% |
| 139 | 18.04 to 18.15 | 0.40 | 0.01 | 0.519 | N 82% |
| 140 | 21.56 to 22.06 | 0.33 | 0.02 | 0.396 | N 76% |
| 141 | 22.88 to 23.31 | 0.35 | 0.02 | 0.358 | N 77% |
| 142 | 23.21 to 23.65 | 0.32 | 0.04 | 0.348 | N 83% |
| 143 | 23.78 to 24.10 | 0.39 | 0.02 | 0.334 | N 79% |
| 144 | 24.03 to 24.51 | 0.44 | 0.04 | 0.324 | N 79% |

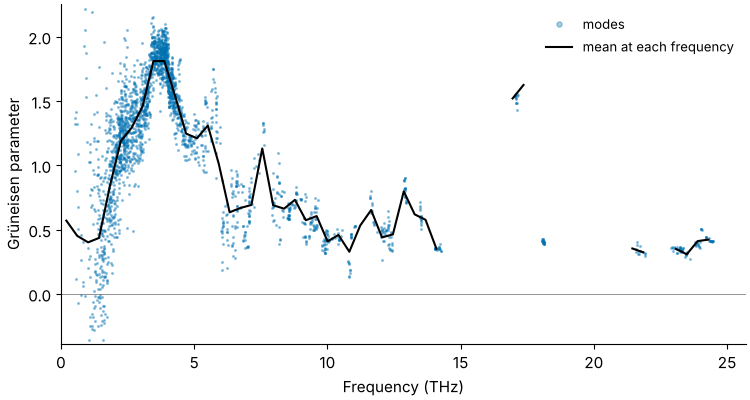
The volume Grüneisen parameters of 2,500 modes of S8 picked at random from the mesh, of which 10 lie outside the plot. A positive one softens as the crystal swells. Modes with a negative one hold 2.1% of the heat capacity at 300 K.

#### Expansion to first order

Warming at a fixed cell builds up a thermal pressure, positive in compression, whose slope with temperature is Σ c·γᵢ/V over the modes, where c is a mode's heat capacity. Letting the cell yield turns that into α = S·Σ c·γ/V. At 300 K, Cv = 2.7761 k per atom and V = 29.426 Å³ per atom, so Cv/V = 1.3025 MPa/K.

| Direction | γ, weighted by heat capacity | Thermal pressure's slope (MPa/K) | α (10⁻⁶/K) |
| --- | --- | --- | --- |
| xx | 1.222 | 1.592 | 11.40 |
| yy | 1.138 | 1.482 | 8.00 |
| zz | 1.287 | 1.676 | 15.57 |
| yz | 0.106 | 0.139 | 8.49 |
| xz | 0.067 | 0.088 | 2.21 |
| xy | −0.048 | −0.063 | −2.66 |

The first three add up to a volume coefficient of 35.0×10⁻⁶/K, and the shears are engineering strains. The tensor's principal values are 5.6, 11.8, 17.5×10⁻⁶/K. Zero-point motion alone swells the static cell by 0.37% in volume. The heat capacity at constant pressure adds T·V·α·C·α, which is 0.0369 k per atom at 300 K.

| T (K) | γ = αBV/Cv | α along a (10⁻⁶/K) | along b | along c | α volume | Volume over the static one (%) | Cp (J/(K mol of atoms)) |
| --- | --- | --- | --- | --- | --- | --- | --- |
| 30 | 1.024 | 0.43 | 1.72 | 5.10 | 6.29 | 0.374 | 4.917 |
| 40 | 1.140 | 1.55 | 3.36 | 7.33 | 11.16 | 0.382 | 7.841 |
| 50 | 1.201 | 2.69 | 4.87 | 9.10 | 15.54 | 0.396 | 10.367 |
| 75 | 1.256 | 4.83 | 7.44 | 12.03 | 23.11 | 0.445 | 14.774 |
| 100 | 1.263 | 6.05 | 8.79 | 13.73 | 27.33 | 0.508 | 17.399 |
| 125 | 1.258 | 6.77 | 9.58 | 14.78 | 29.83 | 0.580 | 19.094 |
| 150 | 1.250 | 7.20 | 10.10 | 15.48 | 31.44 | 0.657 | 20.270 |
| 200 | 1.235 | 7.67 | 10.75 | 16.34 | 33.32 | 0.819 | 21.797 |
| 250 | 1.223 | 7.88 | 11.14 | 16.84 | 34.35 | 0.989 | 22.744 |
| 300 | 1.214 | 8.00 | 11.40 | 17.16 | 34.98 | 1.162 | 23.388 |
| 350 | 1.207 | 8.06 | 11.58 | 17.38 | 35.39 | 1.338 | 23.852 |
| 400 | 1.202 | 8.10 | 11.71 | 17.53 | 35.68 | 1.516 | 24.200 |
| 450 | 1.198 | 8.13 | 11.80 | 17.64 | 35.88 | 1.695 | 24.473 |
| 500 | 1.195 | 8.14 | 11.88 | 17.73 | 36.03 | 1.874 | 24.694 |
| 600 | 1.191 | 8.17 | 11.97 | 17.84 | 36.24 | 2.236 | 25.033 |
| 700 | 1.188 | 8.18 | 12.03 | 17.91 | 36.37 | 2.599 | 25.291 |
| 800 | 1.186 | 8.19 | 12.08 | 17.96 | 36.45 | 2.963 | 25.502 |
| 900 | 1.185 | 8.19 | 12.11 | 18.00 | 36.51 | 3.328 | 25.684 |
| 1000 | 1.184 | 8.20 | 12.13 | 18.02 | 36.55 | 3.693 | 25.848 |

Under 30 K the mesh is too coarse for the few modes that count.

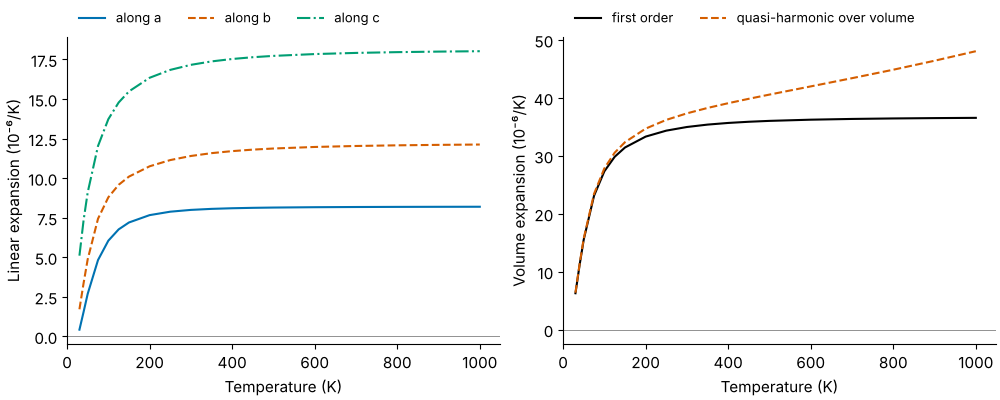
The coefficients of thermal expansion of S8, along the conventional cell's axes to first order (left) and of its volume (right). The quasi-harmonic curve ends where its least free energy leaves the volumes in the fit, or at 1,000 K.

#### The quasi-harmonic approximation over volume

At each of these volumes the cell's shape and the atoms were relaxed in the static potential, and the phonons were calculated again. Energies are in meV per atom, the static one being measured from the static minimum.

| Change (%) | Volume (Å³/atom) | Static energy | Static pressure (GPa) | Lowest mode (THz) | Mean (THz) | Phonons' free energy at 0 K | 300 K | 600 K | 900 K | In the fit |
| --- | --- | --- | --- | --- | --- | --- | --- | --- | --- | --- |
| −3.5 | 28.396 | 5.41 | 1.738 | 0.21 | 5.184 | 32.16 | −31.45 | −176.12 | −360.18 | yes |
| −2.0 | 28.838 | 1.72 | 0.955 | 0.20 | 5.106 | 31.68 | −32.90 | −178.89 | −364.29 | yes |
| −1.0 | 29.132 | 0.42 | 0.465 | 0.21 | 5.056 | 31.37 | −33.80 | −180.61 | −366.86 | yes |
| 0.0 | 29.426 | 0.00 | 0.000 | 0.21 | 5.005 | 31.05 | −34.81 | −182.57 | −369.77 | yes |
| 1.0 | 29.720 | 0.40 | −0.438 | 0.21 | 4.957 | 30.75 | −35.78 | −184.42 | −372.53 | yes |
| 2.0 | 30.015 | 1.59 | −0.853 | 0.21 | 4.911 | 30.46 | −36.71 | −186.22 | −375.20 | yes |
| 3.5 | 30.456 | 4.75 | −1.435 | 0.20 | 4.844 | 30.05 | −38.13 | −188.97 | −379.31 | yes |
| 5.0 | 30.897 | 9.45 | −1.968 | 0.20 | 4.781 | 29.66 | −39.52 | −191.68 | −383.34 | yes |
| 7.0 | 31.486 | 17.88 | −2.608 | 0.20 | 4.698 | 29.14 | −41.54 | −195.61 | −389.21 | yes |
| 9.5 | 32.222 | 31.46 | −3.286 | 0.19 | 4.602 | 28.55 | −44.10 | −200.64 | −396.72 | yes |

The static energy is fitted by a third-order Birch–Murnaghan curve, which gives the calculated pressures within 0.02 GPa, and the phonons' free energy by a parabola, which misses it at 300 K by at most 0.073 meV per atom. Their sum F is least at the equilibrium volume. There B = V·∂²F/∂V², α = (∂s/∂V)/B with s the entropy, and Cp = Cv + T·V·B·α².

| T (K) | Volume (Å³/atom) | B (GPa) | α volume (10⁻⁶/K) | The same to first order | Cp (J/(K mol of atoms)) |
| --- | --- | --- | --- | --- | --- |
| 0 | 29.5324 | 44.8 | 0.0 | 0.0 | 0.000 |
| 50 | 29.5401 | 44.6 | 15.7 | 15.5 | 10.426 |
| 75 | 29.5544 | 44.5 | 23.4 | 23.1 | 14.829 |
| 100 | 29.5735 | 44.2 | 27.8 | 27.3 | 17.447 |
| 125 | 29.5955 | 44.0 | 30.5 | 29.8 | 19.136 |
| 150 | 29.6185 | 43.8 | 32.4 | 31.4 | 20.309 |
| 200 | 29.6692 | 43.3 | 34.7 | 33.3 | 21.832 |
| 250 | 29.7218 | 42.8 | 36.2 | 34.3 | 22.780 |
| 300 | 29.7763 | 42.3 | 37.3 | 35.0 | 23.426 |
| 350 | 29.8327 | 41.8 | 38.3 | 35.4 | 23.895 |
| 400 | 29.8901 | 41.4 | 39.1 | 35.7 | 24.252 |
| 450 | 29.9494 | 40.9 | 39.8 | 35.9 | 24.536 |
| 500 | 30.0096 | 40.4 | 40.6 | 36.0 | 24.770 |
| 600 | 30.1340 | 39.4 | 42.0 | 36.2 | 25.146 |
| 700 | 30.2631 | 38.4 | 43.4 | 36.4 | 25.452 |
| 800 | 30.3960 | 37.4 | 44.9 | 36.5 | 25.725 |
| 900 | 30.5356 | 36.3 | 46.4 | 36.5 | 25.985 |
| 1000 | 30.6800 | 35.3 | 48.1 | 36.6 | 26.243 |

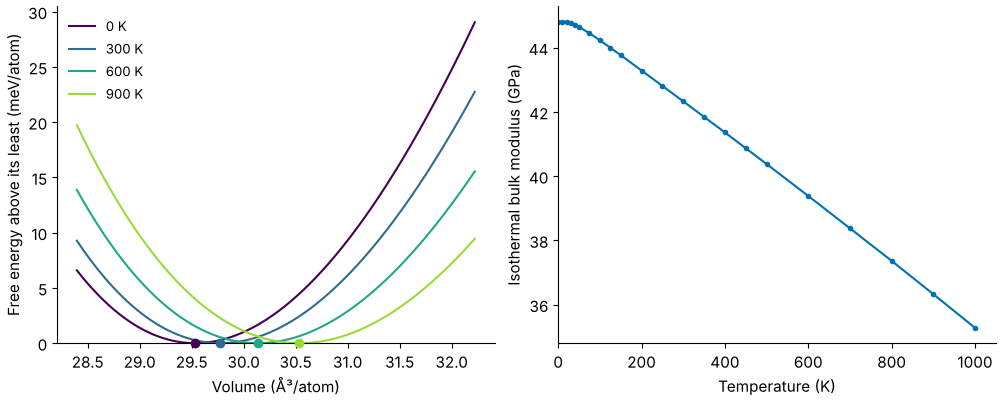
The fitted quasi-harmonic free energy of S8 against volume, each curve measured from its own lowest value, with a dot on each minimum that lies inside the range (left). The bulk modulus is the curvature at the minimum (right).

#### Error bars

The first-order calculation was repeated with a supercell of 624 atoms, a mesh of 6×6×4 and strains of ±1.0%. Its lowest mode is 0.23 THz. At 300 K the two runs give the following.

| Run | α along a (10⁻⁶/K) | along b | along c | α volume | γ = αBV/Cv | Static B (GPa) | Cp (J/(K mol of atoms)) | Entropy (J/(K mol of atoms)) |
| --- | --- | --- | --- | --- | --- | --- | --- | --- |
| Main | 8.00 | 11.40 | 17.16 | 34.98 | 1.21 | 45.20 | 23.39 | 38.39 |
| Repeated | 8.63 | 11.26 | 15.34 | 34.56 | 1.20 | 45.18 | 23.37 | 38.39 |

The fit over volume was repeated without an outer volume.

| Fit | B (GPa) | α volume (10⁻⁶/K) |
| --- | --- | --- |
| All volumes | 42.33 | 37.33 |
| Without the smallest | 42.39 | 37.01 |
| Without the largest | 42.57 | 37.07 |

The potential was tested against r²SCAN+rVV10 (with parallel spins, and U = 1.80 eV on V, from the calculation of U on polymorph S1) in a cell of 48 atoms of S8, at rest and with every atom moved at random by about 0.06 Å along each axis, one way and then the opposite way. The part of the forces that changes sign is harmonic, and the part that keeps its sign is anharmonic.

| Part | DFT's rms force (eV/Å) | The potential's over DFT's, by least squares | Rms miss |
| --- | --- | --- | --- |
| Harmonic | 0.3706 | 1.02 | 10% |
| Anharmonic | 0.0897 | 0.59 | 60% |

DFT's energies can be held against its forces F, which give the energy's slope −Σ F·u along the displacements u.

| Point | Free energy (eV) | Slope (eV) |
| --- | --- | --- |
| At rest | −994.6589 | 0.0523 |
| Moved one way | −993.7145 | 1.8107 |
| Moved the opposite way | −993.7099 | −2.0130 |

The two moved cells' energies differ by −0.0046 eV. By Simpson's rule, which weighs the slopes by 4/3, 1/3 and 1/3, they should differ by 0.0023 eV. The mismatch is 0.7% of their mean change from rest, 0.947 eV.

Scaling each set of constants to match DFT gives a further row. The expansion goes as the cubic constants over the square of the harmonic ones, γ as their plain ratio, B as the harmonic ones, and the entropy as −1.5R times their logarithm.

| Value | Source | Arithmetic | Change |
| --- | --- | --- | --- |
| Volume expansion, first order (10⁻⁶/K) | supercell, mesh and strain | 34.56 − 34.98 | −0.42 |
| Volume expansion, first order (10⁻⁶/K) | the two theories | 37.33 − 34.98 | 2.35 |
| Volume expansion, first order (10⁻⁶/K) | the overall force ratio to DFT | 34.98 × (1.02²/0.59 − 1) | 26.70 |
| Volume expansion, quasi-harmonic over volume (10⁻⁶/K) | the two theories | 34.98 − 37.33 | −2.35 |
| Volume expansion, quasi-harmonic over volume (10⁻⁶/K) | the fit's range | 37.01 − 37.33 | −0.32 |
| Volume expansion, quasi-harmonic over volume (10⁻⁶/K) | the overall force ratio to DFT | 37.33 × (1.02²/0.59 − 1) | 28.50 |
| Grüneisen parameter, αBV/Cv | supercell, mesh and strain | 1.20 − 1.21 | −0.01 |
| Grüneisen parameter, αBV/Cv | the two theories | 2.35 × 0.0347, which is BV/Cv in 10⁶ K | 0.08 |
| Grüneisen parameter, αBV/Cv | the overall force ratio to DFT | 1.21 × (1.02/0.59 − 1) | 0.88 |
| Cp (J/(K mol of atoms)) | supercell, mesh and strain | 23.37 − 23.39 | −0.02 |
| Cp (J/(K mol of atoms)) | the expansion's bar | 2 × 26.81/34.98 × 0.31, which is Cp − Cv | 0.48 |
| Vibrational entropy (J/(K mol of atoms)) | supercell, mesh and strain | 38.39 − 38.39 | 0.00 |
| Vibrational entropy (J/(K mol of atoms)) | the overall force ratio to DFT | 1.5R × ln 1.02 | 0.25 |
| Static bulk modulus (GPa) | supercell, mesh and strain | 45.18 − 45.20 | −0.02 |
| Static bulk modulus (GPa) | the overall force ratio to DFT | 45.20 × (1/1.02 − 1) | −0.89 |
| Bulk modulus, quasi-harmonic over volume (GPa) | the fit's range | 42.57 − 42.33 | 0.24 |
| Bulk modulus, quasi-harmonic over volume (GPa) | the overall force ratio to DFT | 42.33 × (1/1.02 − 1) | −0.83 |

A value's bar is the root of the sum of the squares of its changes, and at least one in the last place that is printed.

### The polymorph's values

| At 300 K | Value | Error bar | The bar covers |
| --- | --- | --- | --- |
| Volume expansion, first order (10⁻⁶/K) | 35.0 | ±26.8 | supercell, mesh and strain; the two theories; the overall force ratio to DFT |
| Volume expansion, quasi-harmonic over volume (10⁻⁶/K) | 37.3 | ±28.6 | the two theories; the fit's range; the overall force ratio to DFT |
| Grüneisen parameter, αBV/Cv | 1.21 | ±0.88 | supercell, mesh and strain; the two theories; the overall force ratio to DFT |
| Cp (J/(K mol of atoms)) | 23.39 | ±0.48 | supercell, mesh and strain; the expansion's bar |
| Vibrational entropy (J/(K mol of atoms)) | 38.39 | ±0.25 | supercell, mesh and strain; the overall force ratio to DFT |
| Static bulk modulus (GPa) | 45.2 | ±0.9 | supercell, mesh and strain; the overall force ratio to DFT |
| Bulk modulus, quasi-harmonic over volume (GPa) | 42.3 | ±0.9 | the fit's range; the overall force ratio to DFT |
| Cp (J/(g K)) | 0.260 | ±0.005 | supercell, mesh and strain; the expansion's bar |
| Debye temperature of the hot limit, from the mean square frequency (K) | 424 | not calculated | nothing |

The linear expansion of S8 at 300 K, to first order and in 10⁻⁶/K, is:

| Run | Along a | Along b | Along c | Least principal value | Middle | Greatest |
| --- | --- | --- | --- | --- | --- | --- |
| Main | 8.0 | 11.4 | 17.2 | 5.6 | 11.8 | 17.5 |
| Repeated with other settings | 8.6 | 11.3 | 15.3 | 7.7 | 11.5 | 15.4 |

As a test, six supercells were drawn from the harmonic phonons' own distribution of displacements, with zero-point motion. This is the rms force that the harmonic constants miss in them, as a share of the whole, at the first of 100, 300 and 600 K where it passes 40%. The test's supercell is smaller than the phonons', and has harmonic constants of its own. A large share need not shift an element's mean frequency much.

| T (K) | All atoms of S8 | N | V | Se | Ba |
| --- | --- | --- | --- | --- | --- |
| 600 | 46% | 56% | 50% | 33% | 33% |

No bar covers anharmonicity beyond the quasi-harmonic level or the functional's error. The test against DFT enters only as overall ratios of the forces in a fixed cell, and strains nothing, so the potential's error can be far over these bars, most of all in the bulk modulus. The potential has no spins, so magnetic order, its heat capacity and its coupling to the lattice are left out. In S8 46% of the rms force at 600 K isn't harmonic, so its values at that temperature and above are rough. No separate long-range electric term is added to the phonons, so the splitting of longitudinal from transverse optical modes is missing at Γ and rough near it. Values above room temperature assume that the phase survives.

## Thermal conductivity of the lattice of polymorph S8

The phonons here are calculated in the learned interatomic potential that was used for the structure search.

Phonons carry heat in two ways. Each mode travels as a particle until it is scattered, which gives κ = Σ c·v·v·τ/V from its heat capacity c, group velocity v and lifetime τ. Where branches lie closer together than their widths, heat also passes between them like a wave. That second part, the coherence, comes from the terms of the Green–Kubo formula that join two different branches at one wave vector, each weighted by a Lorentzian of their difference in frequency with the sum of their widths. It is negligible in simple crystals, but its share grows with temperature, and it can dominate in large or soft cells. Both need the modes' widths, and so the cubic part of the energy.

### Polymorph S8

The structure (48 atoms in the primitive cell) is at rest in the potential, and its harmonic constants come from a supercell of 1344 atoms.

#### How anharmonic it is

Six supercells were drawn at each temperature from the harmonic phonons' own distribution of displacements, with zero-point motion and without modes under 0.3 THz. The measure is the rms of the force that the harmonic constants miss, over the rms of the whole force. The test's supercell is smaller than the phonons', and has harmonic constants of its own. Perturbation theory is taken here to be rough where that passes 0.4.

| T (K) | All atoms | N | V | Se | Ba |
| --- | --- | --- | --- | --- | --- |
| 100 | 0.237 | 0.250 | 0.262 | 0.136 | 0.163 |
| 300 | 0.266 | 0.301 | 0.286 | 0.222 | 0.217 |
| 600 | 0.456 | 0.556 | 0.501 | 0.334 | 0.332 |

#### Third-order force constants

Each atom of the primitive cell was moved by ±0.03 Å along each axis, together with each atom within 6.72 Å of it, in a supercell of 192 atoms. That took 69,984 supercells. From the force F on a third atom, Φ = −[F(+,+) − F(+,−) − F(−,+) + F(−,−)]/(4h²), where h is the step. The constants were kept for the 39,198 ordered sets of three atoms, the first in the primitive cell, that all lie within that range of one another. They should not depend on the order of the three, and averaging over the orders changed them by 0.98%. They should also sum to zero over any one atom, since moving the whole crystal costs nothing. The cut-off breaks that rule slightly, and restoring it changed them by 1.53%.

#### Widths

A mode decays into two others, or merges with one, at a rate given by the golden rule, and its width is that rate over 2π. The sum runs over a mesh of 108 wave vectors, of which 56 are distinct, with tetrahedra for the conservation of energy. Natural isotopes add a width that doesn't depend on temperature. Widths here are full widths in THz, and a lifetime is τ = 1/(2π × width). These are the optical modes at Γ. The rule fails for a mode that is wider than its frequency, and overstates the isotopes' width in a flat branch. No separate long-range electric term is added to the phonons, so the splitting of longitudinal from transverse optical modes is missing at Γ and rough near it.

| Mode | THz | Width at 100 K | 300 K | 600 K | From isotopes | Lifetime at 300 K (ps) |
| --- | --- | --- | --- | --- | --- | --- |
| 4 | 0.81 | 0.0075 | 0.0321 | 0.0692 | 0.0000 | 4.96 |
| 5 | 0.93 | 0.0098 | 0.0321 | 0.0648 | 0.0000 | 4.96 |
| 6 | 0.97 | 0.0013 | 0.0043 | 0.0087 | 0.0000 | 37.0 |
| 7 | 0.98 | 0.0011 | 0.0036 | 0.0072 | 0.0000 | 44.6 |
| 8 | 1.30 | 0.0084 | 0.0312 | 0.0650 | 0.0001 | 5.09 |
| 9 | 1.37 | 0.0077 | 0.0271 | 0.0554 | 0.0001 | 5.85 |
| 10 | 1.40 | 0.0079 | 0.0267 | 0.0543 | 0.0001 | 5.92 |
| 11 | 1.53 | 0.0022 | 0.0077 | 0.0157 | 0.0001 | 20.3 |
| 12 | 1.53 | 0.0017 | 0.0059 | 0.0120 | 0.0001 | 26.4 |
| 13 | 1.62 | 0.0085 | 0.0296 | 0.0604 | 0.0002 | 5.35 |
| 14 | 1.66 | 0.0061 | 0.0216 | 0.0440 | 0.0001 | 7.33 |
| 15 | 1.70 | 0.0097 | 0.0345 | 0.0703 | 0.0002 | 4.60 |
| 16 | 1.72 | 0.0095 | 0.0336 | 0.0686 | 0.0002 | 4.71 |
| 17 | 1.78 | 0.0113 | 0.0395 | 0.0802 | 0.0002 | 4.01 |
| 18 | 1.84 | 0.0106 | 0.0367 | 0.0745 | 0.0003 | 4.31 |
| 19 | 1.89 | 0.0085 | 0.0296 | 0.0601 | 0.0003 | 5.33 |
| 20 | 1.92 | 0.0066 | 0.0238 | 0.0488 | 0.0002 | 6.62 |
| 21 | 1.97 | 0.0090 | 0.0330 | 0.0676 | 0.0003 | 4.78 |
| 22 | 1.97 | 0.0063 | 0.0222 | 0.0453 | 0.0003 | 7.06 |
| 23 | 2.03 | 0.0075 | 0.0260 | 0.0530 | 0.0003 | 6.05 |
| 24 | 2.07 | 0.0058 | 0.0213 | 0.0436 | 0.0004 | 7.34 |
| 25 | 2.11 | 0.0095 | 0.0362 | 0.0753 | 0.0004 | 4.35 |
| 26 | 2.13 | 0.0143 | 0.0499 | 0.1014 | 0.0003 | 3.17 |
| 27 | 2.16 | 0.0092 | 0.0331 | 0.0676 | 0.0003 | 4.76 |
| 28 | 2.21 | 0.0094 | 0.0347 | 0.0713 | 0.0004 | 4.54 |
| 29 | 2.24 | 0.0077 | 0.0278 | 0.0570 | 0.0004 | 5.63 |
| 30 | 2.27 | 0.0118 | 0.0425 | 0.0869 | 0.0003 | 3.72 |
| 31 | 2.34 | 0.0069 | 0.0237 | 0.0482 | 0.0004 | 6.60 |
| 32 | 2.35 | 0.0069 | 0.0260 | 0.0537 | 0.0004 | 6.04 |
| 33 | 2.37 | 0.0141 | 0.0481 | 0.0977 | 0.0003 | 3.29 |
| 34 | 2.39 | 0.0038 | 0.0127 | 0.0256 | 0.0004 | 12.2 |
| 35 | 2.42 | 0.0043 | 0.0143 | 0.0289 | 0.0004 | 10.8 |
| 36 | 2.45 | 0.0060 | 0.0202 | 0.0409 | 0.0005 | 7.68 |
| 37 | 2.46 | 0.0077 | 0.0271 | 0.0553 | 0.0003 | 5.81 |
| 38 | 2.47 | 0.0086 | 0.0291 | 0.0590 | 0.0007 | 5.35 |
| 39 | 2.48 | 0.0098 | 0.0340 | 0.0693 | 0.0004 | 4.62 |
| 40 | 2.49 | 0.0062 | 0.0212 | 0.0430 | 0.0006 | 7.31 |
| 41 | 2.52 | 0.0093 | 0.0324 | 0.0662 | 0.0005 | 4.83 |
| 42 | 2.54 | 0.0094 | 0.0317 | 0.0643 | 0.0003 | 4.98 |
| 43 | 2.58 | 0.0048 | 0.0165 | 0.0336 | 0.0003 | 9.45 |
| 44 | 2.59 | 0.0080 | 0.0281 | 0.0574 | 0.0004 | 5.58 |
| 45 | 2.63 | 0.0076 | 0.0263 | 0.0537 | 0.0004 | 5.96 |
| 46 | 2.68 | 0.0107 | 0.0405 | 0.0844 | 0.0015 | 3.80 |
| 47 | 2.73 | 0.0103 | 0.0370 | 0.0758 | 0.0026 | 4.02 |
| 48 | 2.75 | 0.0093 | 0.0311 | 0.0631 | 0.0023 | 4.77 |
| 49 | 2.78 | 0.0104 | 0.0352 | 0.0715 | 0.0020 | 4.29 |
| 50 | 2.86 | 0.0141 | 0.0509 | 0.1052 | 0.0008 | 3.08 |
| 51 | 2.93 | 0.0127 | 0.0500 | 0.1060 | 0.0011 | 3.11 |
| 52 | 3.01 | 0.0182 | 0.0648 | 0.1329 | 0.0018 | 2.39 |
| 53 | 3.05 | 0.0169 | 0.0559 | 0.1132 | 0.0029 | 2.71 |
| 54 | 3.13 | 0.0173 | 0.0584 | 0.1188 | 0.0024 | 2.62 |
| 55 | 3.17 | 0.0160 | 0.0539 | 0.1097 | 0.0028 | 2.81 |
| 56 | 3.24 | 0.0142 | 0.0469 | 0.0950 | 0.0042 | 3.12 |
| 57 | 3.26 | 0.0143 | 0.0450 | 0.0907 | 0.0053 | 3.16 |
| 58 | 3.29 | 0.0113 | 0.0363 | 0.0733 | 0.0025 | 4.10 |
| 59 | 3.34 | 0.0102 | 0.0327 | 0.0661 | 0.0032 | 4.43 |
| 60 | 3.37 | 0.0128 | 0.0413 | 0.0838 | 0.0031 | 3.59 |
| 61 | 3.39 | 0.0095 | 0.0298 | 0.0600 | 0.0039 | 4.72 |
| 62 | 3.42 | 0.0121 | 0.0399 | 0.0812 | 0.0068 | 3.41 |
| 63 | 3.46 | 0.0131 | 0.0417 | 0.0841 | 0.0056 | 3.37 |
| 64 | 3.47 | 0.0145 | 0.0481 | 0.0981 | 0.0012 | 3.23 |
| 65 | 3.48 | 0.0090 | 0.0282 | 0.0567 | 0.0024 | 5.21 |
| 66 | 3.50 | 0.0068 | 0.0214 | 0.0430 | 0.0044 | 6.18 |
| 67 | 3.50 | 0.0073 | 0.0237 | 0.0481 | 0.0052 | 5.50 |
| 68 | 3.51 | 0.0061 | 0.0190 | 0.0383 | 0.0038 | 6.95 |
| 69 | 3.52 | 0.0097 | 0.0300 | 0.0604 | 0.0043 | 4.65 |
| 70 | 3.54 | 0.0126 | 0.0393 | 0.0793 | 0.0036 | 3.70 |
| 71 | 3.58 | 0.0158 | 0.0489 | 0.0984 | 0.0025 | 3.10 |
| 72 | 3.60 | 0.0293 | 0.1150 | 0.2444 | 0.0018 | 1.36 |
| 73 | 3.65 | 0.0196 | 0.0700 | 0.1448 | 0.0049 | 2.12 |
| 74 | 3.68 | 0.0191 | 0.0611 | 0.1235 | 0.0053 | 2.40 |
| 75 | 3.69 | 0.0197 | 0.0616 | 0.1244 | 0.0033 | 2.45 |
| 76 | 3.73 | 0.0133 | 0.0422 | 0.0852 | 0.0039 | 3.45 |
| 77 | 3.74 | 0.0127 | 0.0388 | 0.0778 | 0.0083 | 3.38 |
| 78 | 3.77 | 0.0251 | 0.0911 | 0.1887 | 0.0057 | 1.64 |
| 79 | 3.78 | 0.0076 | 0.0239 | 0.0482 | 0.0084 | 4.92 |
| 80 | 3.80 | 0.0068 | 0.0208 | 0.0418 | 0.0070 | 5.72 |
| 81 | 3.82 | 0.0070 | 0.0211 | 0.0422 | 0.0174 | 4.13 |
| 82 | 3.83 | 0.0190 | 0.0594 | 0.1199 | 0.0084 | 2.35 |
| 83 | 3.84 | 0.0044 | 0.0134 | 0.0270 | 0.0074 | 7.64 |
| 84 | 3.86 | 0.0154 | 0.0518 | 0.1057 | 0.0058 | 2.77 |
| 85 | 3.90 | 0.0109 | 0.0337 | 0.0680 | 0.0082 | 3.79 |
| 86 | 3.91 | 0.0090 | 0.0280 | 0.0566 | 0.0068 | 4.56 |
| 87 | 3.94 | 0.0134 | 0.0426 | 0.0862 | 0.0027 | 3.51 |
| 88 | 3.94 | 0.0163 | 0.0523 | 0.1059 | 0.0019 | 2.94 |
| 89 | 3.96 | 0.0105 | 0.0324 | 0.0651 | 0.0092 | 3.83 |
| 90 | 3.98 | 0.0254 | 0.0847 | 0.1730 | 0.0045 | 1.78 |
| 91 | 3.99 | 0.0126 | 0.0395 | 0.0798 | 0.0099 | 3.22 |
| 92 | 4.01 | 0.0134 | 0.0424 | 0.0859 | 0.0146 | 2.79 |
| 93 | 4.02 | 0.0246 | 0.0865 | 0.1788 | 0.0057 | 1.73 |
| 94 | 4.05 | 0.0116 | 0.0349 | 0.0700 | 0.0067 | 3.82 |
| 95 | 4.09 | 0.0149 | 0.0463 | 0.0933 | 0.0079 | 2.94 |
| 96 | 4.13 | 0.0167 | 0.0514 | 0.1034 | 0.0195 | 2.25 |
| 97 | 4.15 | 0.0144 | 0.0450 | 0.0910 | 0.0161 | 2.60 |
| 98 | 4.16 | 0.0269 | 0.0978 | 0.2039 | 0.0063 | 1.53 |
| 99 | 4.20 | 0.0161 | 0.0515 | 0.1044 | 0.0117 | 2.52 |
| 100 | 4.21 | 0.0263 | 0.0933 | 0.1944 | 0.0115 | 1.52 |
| 101 | 4.26 | 0.0163 | 0.0480 | 0.0960 | 0.0043 | 3.04 |
| 102 | 4.30 | 0.0168 | 0.0539 | 0.1097 | 0.0047 | 2.72 |
| 103 | 4.34 | 0.0131 | 0.0381 | 0.0761 | 0.0058 | 3.62 |
| 104 | 4.37 | 0.0254 | 0.0810 | 0.1640 | 0.0032 | 1.89 |
| 105 | 4.39 | 0.0173 | 0.0537 | 0.1082 | 0.0104 | 2.48 |
| 106 | 4.48 | 0.0139 | 0.0405 | 0.0808 | 0.0045 | 3.53 |
| 107 | 4.56 | 0.0438 | 0.1398 | 0.2823 | 0.0018 | 1.12 |
| 108 | 4.63 | 0.0274 | 0.0809 | 0.1620 | 0.0028 | 1.90 |
| 109 | 4.87 | 0.0637 | 0.2094 | 0.4252 | 0.0003 | 0.759 |
| 110 | 4.95 | 0.0233 | 0.0685 | 0.1373 | 0.0385 | 1.49 |
| 111 | 5.35 | 0.0610 | 0.1877 | 0.3781 | 0.0022 | 0.838 |
| 112 | 5.40 | 0.0679 | 0.2174 | 0.4407 | 0.0044 | 0.717 |
| 113 | 5.64 | 0.0918 | 0.2782 | 0.5589 | 0.0056 | 0.561 |
| 114 | 5.81 | 0.0915 | 0.2925 | 0.5942 | 0.0080 | 0.530 |
| 115 | 5.96 | 0.0849 | 0.2794 | 0.5712 | 0.0001 | 0.570 |
| 116 | 6.24 | 0.1255 | 0.3872 | 0.7822 | 0.0083 | 0.402 |
| 117 | 6.42 | 0.1073 | 0.3694 | 0.7616 | 0.0014 | 0.429 |
| 118 | 6.86 | 0.0842 | 0.2542 | 0.5114 | 0.0008 | 0.624 |
| 119 | 7.03 | 0.1064 | 0.3436 | 0.7006 | 0.0006 | 0.462 |
| 120 | 7.07 | 0.0786 | 0.2481 | 0.5040 | 0.0219 | 0.589 |
| 121 | 7.72 | 0.1481 | 0.4694 | 0.9530 | 0.0000 | 0.339 |
| 122 | 8.05 | 0.1305 | 0.4145 | 0.8423 | 0.0003 | 0.384 |
| 123 | 8.26 | 0.1501 | 0.4283 | 0.8566 | 0.0005 | 0.371 |
| 124 | 8.36 | 0.1321 | 0.3628 | 0.7220 | 0.0000 | 0.439 |
| 125 | 8.70 | 0.1110 | 0.3032 | 0.6059 | 0.0014 | 0.523 |
| 126 | 9.12 | 0.1486 | 0.5133 | 1.0689 | 0.0007 | 0.310 |
| 127 | 9.33 | 0.1541 | 0.4358 | 0.8759 | 0.0035 | 0.362 |
| 128 | 9.42 | 0.1065 | 0.3103 | 0.6247 | 0.0001 | 0.513 |
| 129 | 9.97 | 0.1848 | 0.6016 | 1.2299 | 0.0010 | 0.264 |
| 130 | 10.39 | 0.2001 | 0.5811 | 1.1752 | 0.0010 | 0.273 |
| 131 | 10.85 | 0.1790 | 0.5604 | 1.1450 | 0.0005 | 0.284 |
| 132 | 11.62 | 0.4852 | 1.3161 | 2.6313 | 0.0026 | 0.121 |
| 133 | 12.14 | 0.1987 | 0.5067 | 1.0006 | 0.0029 | 0.312 |
| 134 | 12.45 | 0.1874 | 0.4584 | 0.9022 | 0.0000 | 0.347 |
| 135 | 12.94 | 0.5388 | 1.4246 | 2.8309 | 0.0085 | 0.111 |
| 136 | 13.47 | 0.8667 | 1.9860 | 3.8500 | 0.0182 | 0.0794 |
| 137 | 14.23 | 0.5982 | 1.5296 | 3.0077 | 0.0023 | 0.104 |
| 138 | 17.17 | 0.3088 | 0.5905 | 1.1013 | 0.0000 | 0.270 |
| 139 | 18.10 | 0.2254 | 0.4101 | 0.7599 | 0.0665 | 0.334 |
| 140 | 21.61 | 0.2444 | 0.4211 | 0.7672 | 0.0127 | 0.367 |
| 141 | 23.05 | 0.0957 | 0.1863 | 0.3467 | 0.0135 | 0.797 |
| 142 | 23.19 | 0.1444 | 0.2332 | 0.4133 | 0.0018 | 0.677 |
| 143 | 24.10 | 0.0823 | 0.1613 | 0.2975 | 0.0061 | 0.951 |
| 144 | 24.51 | 0.0652 | 0.1199 | 0.2180 | 0.0009 | 1.32 |

Over the whole mesh at 300 K, with the branches numbered by frequency and the means weighted by heat capacity:

| Branch | Mean THz | Heat capacity (kJ/(m³ K)) | Mean speed (km/s) | Mean width (THz) | Particle conductivity (mW/(m K)) |
| --- | --- | --- | --- | --- | --- |
| 1 | 0.79 | 9.7 | 1.454 | 0.0164 | 111.7 |
| 2 | 0.91 | 9.7 | 1.538 | 0.0205 | 120.9 |
| 3 | 1.06 | 9.7 | 1.165 | 0.0264 | 70.1 |
| 4 | 1.17 | 9.7 | 1.027 | 0.0265 | 33.8 |
| 5 | 1.25 | 9.7 | 1.046 | 0.0256 | 45.4 |
| 6 | 1.33 | 9.7 | 0.877 | 0.0262 | 20.7 |
| 7 | 1.40 | 9.7 | 0.768 | 0.0253 | 21.9 |
| 8 | 1.46 | 9.7 | 0.603 | 0.0242 | 11.0 |
| 9 | 1.51 | 9.7 | 0.589 | 0.0242 | 9.6 |
| 10 | 1.56 | 9.7 | 0.596 | 0.0242 | 9.8 |
| 11 | 1.61 | 9.7 | 0.636 | 0.0257 | 10.5 |
| 12 | 1.65 | 9.7 | 0.664 | 0.0241 | 13.6 |
| 13 | 1.69 | 9.7 | 0.590 | 0.0259 | 11.2 |
| 14 | 1.73 | 9.7 | 0.604 | 0.0255 | 11.0 |
| 15 | 1.77 | 9.7 | 0.519 | 0.0251 | 8.6 |
| 16 | 1.80 | 9.7 | 0.464 | 0.0285 | 5.1 |
| 17 | 1.84 | 9.7 | 0.411 | 0.0316 | 4.4 |
| 18 | 1.87 | 9.7 | 0.440 | 0.0307 | 6.4 |
| 19 | 1.91 | 9.7 | 0.364 | 0.0303 | 2.9 |
| 20 | 1.95 | 9.7 | 0.363 | 0.0301 | 3.3 |
| 21 | 1.98 | 9.7 | 0.362 | 0.0315 | 2.9 |
| 22 | 2.01 | 9.7 | 0.337 | 0.0290 | 2.8 |
| 23 | 2.04 | 9.7 | 0.372 | 0.0293 | 3.5 |
| 24 | 2.07 | 9.7 | 0.338 | 0.0288 | 2.9 |
| 25 | 2.10 | 9.7 | 0.340 | 0.0306 | 3.0 |
| 26 | 2.13 | 9.7 | 0.339 | 0.0314 | 2.8 |
| 27 | 2.16 | 9.7 | 0.286 | 0.0320 | 1.7 |
| 28 | 2.19 | 9.7 | 0.333 | 0.0303 | 2.9 |
| 29 | 2.22 | 9.7 | 0.348 | 0.0295 | 3.3 |
| 30 | 2.25 | 9.7 | 0.370 | 0.0267 | 3.9 |
| 31 | 2.27 | 9.7 | 0.340 | 0.0260 | 3.4 |
| 32 | 2.29 | 9.7 | 0.325 | 0.0277 | 2.9 |
| 33 | 2.32 | 9.7 | 0.292 | 0.0273 | 2.3 |
| 34 | 2.34 | 9.7 | 0.280 | 0.0274 | 1.9 |
| 35 | 2.37 | 9.7 | 0.301 | 0.0297 | 2.4 |
| 36 | 2.40 | 9.7 | 0.316 | 0.0284 | 2.5 |
| 37 | 2.43 | 9.7 | 0.281 | 0.0274 | 2.0 |
| 38 | 2.45 | 9.7 | 0.309 | 0.0289 | 2.5 |
| 39 | 2.49 | 9.6 | 0.310 | 0.0306 | 2.5 |
| 40 | 2.52 | 9.6 | 0.320 | 0.0329 | 2.0 |
| 41 | 2.55 | 9.6 | 0.340 | 0.0324 | 2.8 |
| 42 | 2.58 | 9.6 | 0.345 | 0.0323 | 3.0 |
| 43 | 2.62 | 9.6 | 0.334 | 0.0341 | 2.7 |
| 44 | 2.65 | 9.6 | 0.351 | 0.0351 | 2.5 |
| 45 | 2.69 | 9.6 | 0.344 | 0.0353 | 2.6 |
| 46 | 2.73 | 9.6 | 0.296 | 0.0361 | 1.6 |
| 47 | 2.77 | 9.6 | 0.307 | 0.0378 | 1.9 |
| 48 | 2.80 | 9.6 | 0.335 | 0.0378 | 2.1 |
| 49 | 2.84 | 9.6 | 0.378 | 0.0379 | 2.6 |
| 50 | 2.88 | 9.6 | 0.409 | 0.0400 | 3.3 |
| 51 | 2.93 | 9.6 | 0.424 | 0.0407 | 3.2 |
| 52 | 2.97 | 9.6 | 0.354 | 0.0460 | 1.9 |
| 53 | 3.01 | 9.6 | 0.320 | 0.0459 | 1.4 |
| 54 | 3.05 | 9.6 | 0.355 | 0.0437 | 1.8 |
| 55 | 3.08 | 9.6 | 0.344 | 0.0434 | 1.9 |
| 56 | 3.11 | 9.6 | 0.421 | 0.0422 | 2.7 |
| 57 | 3.15 | 9.6 | 0.382 | 0.0424 | 2.3 |
| 58 | 3.18 | 9.6 | 0.382 | 0.0408 | 2.5 |
| 59 | 3.20 | 9.6 | 0.356 | 0.0427 | 2.0 |
| 60 | 3.23 | 9.6 | 0.394 | 0.0409 | 2.8 |
| 61 | 3.26 | 9.6 | 0.393 | 0.0451 | 2.3 |
| 62 | 3.30 | 9.6 | 0.353 | 0.0454 | 2.0 |
| 63 | 3.33 | 9.5 | 0.284 | 0.0469 | 1.3 |
| 64 | 3.36 | 9.5 | 0.290 | 0.0481 | 1.4 |
| 65 | 3.40 | 9.5 | 0.226 | 0.0449 | 0.7 |
| 66 | 3.43 | 9.5 | 0.204 | 0.0488 | 0.6 |
| 67 | 3.46 | 9.5 | 0.175 | 0.0573 | 0.4 |
| 68 | 3.50 | 9.5 | 0.133 | 0.0536 | 0.2 |
| 69 | 3.52 | 9.5 | 0.156 | 0.0528 | 0.3 |
| 70 | 3.56 | 9.5 | 0.156 | 0.0608 | 0.3 |
| 71 | 3.60 | 9.5 | 0.164 | 0.0517 | 0.6 |
| 72 | 3.63 | 9.5 | 0.222 | 0.0476 | 0.8 |
| 73 | 3.65 | 9.5 | 0.209 | 0.0421 | 0.9 |
| 74 | 3.67 | 9.5 | 0.214 | 0.0467 | 0.8 |
| 75 | 3.70 | 9.5 | 0.204 | 0.0532 | 0.6 |
| 76 | 3.72 | 9.5 | 0.175 | 0.0528 | 0.5 |
| 77 | 3.74 | 9.5 | 0.200 | 0.0485 | 0.7 |
| 78 | 3.76 | 9.5 | 0.173 | 0.0558 | 0.4 |
| 79 | 3.78 | 9.5 | 0.167 | 0.0501 | 0.5 |
| 80 | 3.80 | 9.5 | 0.173 | 0.0483 | 0.6 |
| 81 | 3.81 | 9.5 | 0.145 | 0.0492 | 0.4 |
| 82 | 3.83 | 9.5 | 0.180 | 0.0438 | 0.6 |
| 83 | 3.85 | 9.5 | 0.150 | 0.0503 | 0.3 |
| 84 | 3.87 | 9.5 | 0.162 | 0.0527 | 0.4 |
| 85 | 3.89 | 9.5 | 0.147 | 0.0470 | 0.3 |
| 86 | 3.91 | 9.5 | 0.142 | 0.0424 | 0.3 |
| 87 | 3.93 | 9.5 | 0.096 | 0.0492 | 0.1 |
| 88 | 3.95 | 9.5 | 0.100 | 0.0584 | 0.1 |
| 89 | 3.97 | 9.5 | 0.114 | 0.0546 | 0.2 |
| 90 | 3.99 | 9.4 | 0.132 | 0.0534 | 0.2 |
| 91 | 4.00 | 9.4 | 0.140 | 0.0501 | 0.3 |
| 92 | 4.02 | 9.4 | 0.143 | 0.0561 | 0.3 |
| 93 | 4.05 | 9.4 | 0.152 | 0.0654 | 0.2 |
| 94 | 4.07 | 9.4 | 0.166 | 0.0689 | 0.3 |
| 95 | 4.10 | 9.4 | 0.161 | 0.0628 | 0.3 |
| 96 | 4.12 | 9.4 | 0.157 | 0.0685 | 0.2 |
| 97 | 4.15 | 9.4 | 0.162 | 0.0723 | 0.2 |
| 98 | 4.18 | 9.4 | 0.164 | 0.0737 | 0.2 |
| 99 | 4.21 | 9.4 | 0.195 | 0.0695 | 0.3 |
| 100 | 4.25 | 9.4 | 0.235 | 0.0729 | 0.5 |
| 101 | 4.28 | 9.4 | 0.232 | 0.0780 | 0.5 |
| 102 | 4.33 | 9.4 | 0.323 | 0.0872 | 0.8 |
| 103 | 4.40 | 9.4 | 0.255 | 0.0839 | 0.6 |
| 104 | 4.46 | 9.4 | 0.307 | 0.0850 | 0.8 |
| 105 | 4.52 | 9.4 | 0.416 | 0.0933 | 1.1 |
| 106 | 4.59 | 9.3 | 0.451 | 0.0958 | 1.3 |
| 107 | 4.68 | 9.3 | 0.494 | 0.0998 | 1.5 |
| 108 | 4.81 | 9.3 | 0.598 | 0.1051 | 2.1 |
| 109 | 4.98 | 9.3 | 0.418 | 0.1401 | 0.7 |
| 110 | 5.09 | 9.3 | 0.481 | 0.1507 | 1.0 |
| 111 | 5.33 | 9.2 | 0.290 | 0.1997 | 0.3 |
| 112 | 5.45 | 9.2 | 0.289 | 0.2440 | 0.2 |
| 113 | 5.68 | 9.1 | 0.178 | 0.2822 | 0.1 |
| 114 | 5.83 | 9.1 | 0.140 | 0.2864 | 0.0 |
| 115 | 6.04 | 9.0 | 0.267 | 0.2943 | 0.2 |
| 116 | 6.21 | 9.0 | 0.298 | 0.3073 | 0.2 |
| 117 | 6.45 | 9.0 | 0.500 | 0.3408 | 0.5 |
| 118 | 6.67 | 8.9 | 0.422 | 0.2922 | 0.4 |
| 119 | 6.89 | 8.8 | 0.428 | 0.2882 | 0.4 |
| 120 | 7.06 | 8.8 | 0.136 | 0.3497 | 0.0 |
| 121 | 7.37 | 8.7 | 0.883 | 0.4499 | 1.0 |
| 122 | 7.99 | 8.5 | 0.377 | 0.4302 | 0.2 |
| 123 | 8.20 | 8.5 | 0.543 | 0.4247 | 0.4 |
| 124 | 8.53 | 8.4 | 0.333 | 0.3928 | 0.2 |
| 125 | 8.78 | 8.3 | 0.338 | 0.4146 | 0.2 |
| 126 | 9.12 | 8.2 | 0.497 | 0.4026 | 0.4 |
| 127 | 9.34 | 8.1 | 0.298 | 0.5237 | 0.1 |
| 128 | 9.53 | 8.1 | 0.482 | 0.4378 | 0.3 |
| 129 | 9.94 | 8.0 | 0.510 | 0.6188 | 0.2 |
| 130 | 10.44 | 7.8 | 0.918 | 0.6608 | 0.7 |
| 131 | 10.88 | 7.6 | 0.543 | 0.4654 | 0.5 |
| 132 | 11.71 | 7.4 | 0.459 | 0.8818 | 0.2 |
| 133 | 12.09 | 7.2 | 0.486 | 0.5376 | 0.2 |
| 134 | 12.33 | 7.1 | 0.236 | 0.6988 | 0.1 |
| 135 | 12.92 | 6.9 | 0.109 | 1.7015 | 0.0 |
| 136 | 13.48 | 6.7 | 0.193 | 1.8425 | 0.0 |
| 137 | 14.15 | 6.5 | 0.391 | 1.5924 | 0.0 |
| 138 | 17.08 | 5.4 | 0.217 | 0.6828 | 0.0 |
| 139 | 18.10 | 5.1 | 0.163 | 0.4984 | 0.0 |
| 140 | 21.78 | 3.9 | 0.780 | 0.2912 | 0.6 |
| 141 | 23.07 | 3.5 | 0.624 | 0.1765 | 0.5 |
| 142 | 23.41 | 3.4 | 0.739 | 0.2359 | 0.6 |
| 143 | 23.90 | 3.3 | 0.490 | 0.2719 | 0.2 |
| 144 | 24.26 | 3.2 | 0.768 | 0.1656 | 1.0 |

The heat capacity comes to 1.30 MJ/(m³ K), and the last column to 0.676 W/(m K). The mean mode moves at 0.37 km/s and has a width of 0.14 THz, against a mean spacing between branches of 24.51/144 = 0.17 THz. Weighted by the particle conductivity, the median speed is 1.54 km/s, the median lifetime 8.3 ps and the median mean free path 13 nm.

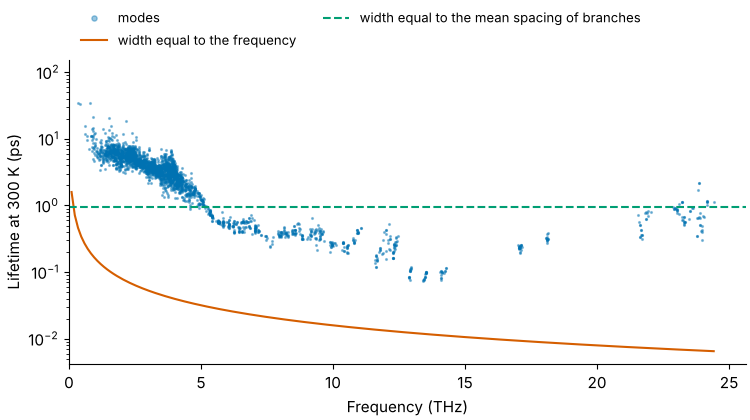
The lifetimes at 300 K of 2,500 modes of S8, picked at random from the mesh's distinct wave vectors. Modes below the dashed line overlap their neighbours, as do some above it where branches crowd. Below the solid line a mode would hardly oscillate, and none of those drawn lies there.

#### The conductivity

Conductivities are in W/(m K). x, y and z are the Cartesian axes in which the conventional cell's unit vectors are a = (0.000, 1.000, 0.000), b = (1.000, 0.000, 0.000), c = (−0.233, −0.238, −0.943).

| T (K) | xx | yy | zz | yz | xz | xy | Mean as particles | Mean between branches | Mean in total | Width ÷ frequency, capped at 100%, mean by heat capacity |
| --- | --- | --- | --- | --- | --- | --- | --- | --- | --- | --- |
| 50 | 6.211 | 7.023 | 3.222 | −0.137 | 0.070 | −0.012 | 5.415 | 0.071 | 5.486 | 0.2% |
| 100 | 2.761 | 3.098 | 1.377 | −0.045 | 0.025 | −0.020 | 2.226 | 0.186 | 2.412 | 0.5% |
| 150 | 1.907 | 2.141 | 0.943 | −0.028 | 0.015 | −0.017 | 1.407 | 0.257 | 1.664 | 0.9% |
| 200 | 1.525 | 1.717 | 0.756 | −0.021 | 0.012 | −0.015 | 1.031 | 0.302 | 1.333 | 1.3% |
| 300 | 1.169 | 1.324 | 0.588 | −0.014 | 0.009 | −0.011 | 0.676 | 0.351 | 1.027 | 2.2% |
| 400 | 0.997 | 1.131 | 0.512 | −0.011 | 0.008 | −0.008 | 0.505 | 0.375 | 0.880 | 3.0% |
| 500 | 0.893 | 1.013 | 0.469 | −0.009 | 0.007 | −0.006 | 0.403 | 0.388 | 0.792 | 3.7% |
| 600 | 0.822 | 0.930 | 0.441 | −0.007 | 0.007 | −0.005 | 0.336 | 0.395 | 0.731 | 4.5% |
| 750 | 0.747 | 0.843 | 0.414 | −0.005 | 0.006 | −0.004 | 0.269 | 0.399 | 0.668 | 5.7% |
| 900 | 0.695 | 0.780 | 0.396 | −0.004 | 0.006 | −0.003 | 0.224 | 0.399 | 0.623 | 6.8% |

At 300 K the principal values are 0.588, 1.17 and 1.32, and the terms between branches give 34% of the mean. From 300 to 600 K the mean goes as T to the power −0.49, where particles with a classical heat capacity would give −1. The value at 50 K hangs on few modes, and is the least sure.

With the heat capacity C, the mean conductivity gives the diffusivity κ/C, which sets how fast a change of temperature spreads, and the effusivity √(κC), which sets how much heat a surface takes up.

| T (K) | κ (W/(m K)) | C (MJ/(m³ K)) | Diffusivity (mm²/s) | Effusivity (W √s/(m² K)) |
| --- | --- | --- | --- | --- |
| 100 | 2.41 | 0.978 | 2.47 | 1540 |
| 300 | 1.03 | 1.30 | 0.789 | 1160 |
| 600 | 0.731 | 1.38 | 0.532 | 1000 |

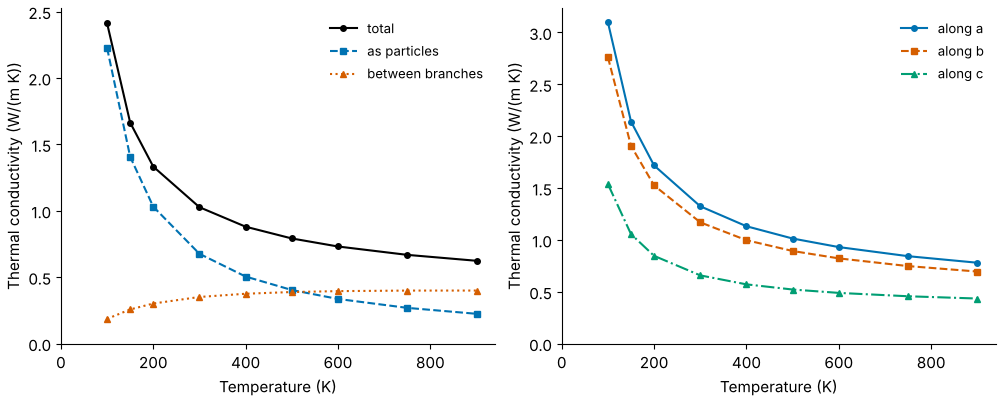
The lattice's thermal conductivity of S8, from the first run (on a mesh, with Lorentzian lines), as the mean over directions with its two parts (left), and in total along the conventional cell's axes (right).

#### Which phonons carry it

| Frequency (THz) | Particle conductivity at 300 K (mW/(m K)) |
| --- | --- |
| 0.00 to 1.23 | 380.2 |
| 1.23 to 2.45 | 199.2 |
| 2.45 to 3.68 | 66.9 |
| 3.68 to 4.91 | 17.8 |
| 4.91 to 6.13 | 2.6 |
| 6.13 to 7.36 | 2.0 |
| 7.36 to 8.58 | 1.5 |
| 8.58 to 9.81 | 1.0 |
| 9.81 to 11.04 | 1.4 |
| 11.04 to 12.26 | 0.4 |
| 12.26 to 13.49 | 0.1 |
| 13.49 to 14.72 | 0.0 |
| 14.72 to 15.94 | 0.0 |
| 15.94 to 17.17 | 0.0 |
| 17.17 to 18.39 | 0.0 |
| 18.39 to 19.62 | 0.0 |
| 19.62 to 20.85 | 0.0 |
| 20.85 to 22.07 | 0.6 |
| 22.07 to 23.30 | 0.6 |
| 23.30 to 24.53 | 1.7 |

| Mean free path up to (nm) | Share of the particle conductivity |
| --- | --- |
| 0.24 | 0.3% |
| 0.48 | 1.5% |
| 0.96 | 3.8% |
| 1.9 | 10.1% |
| 3.9 | 21.9% |
| 7.7 | 38.5% |
| 15 | 53.5% |
| 31 | 78.9% |
| 62 | 86.2% |

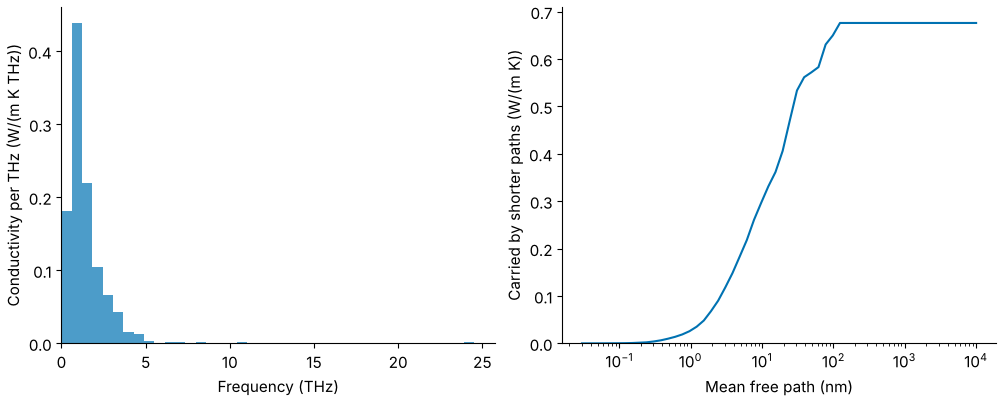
Which phonons of S8 carry the particle part of the conductivity at 300 K, by frequency (left) and accumulated over mean free path (right). Half of it comes from under 1.1 THz, and half from paths shorter than 13 nm.

Walls a distance L apart add a rate of about v/L to each mode. This is the mean conductivity with them, taking the terms between branches as unchanged, beside that of an isotopically pure crystal.

| T (K) | Large crystal | L = 10 nm | L = 30 nm | L = 100 nm | L = 1,000 nm | No isotopes |
| --- | --- | --- | --- | --- | --- | --- |
| 100 | 2.41 | 0.713 | 1.11 | 1.60 | 2.24 | 2.47 |
| 300 | 1.03 | 0.668 | 0.802 | 0.919 | 1.01 | 1.04 |
| 600 | 0.731 | 0.599 | 0.658 | 0.701 | 0.727 | 0.733 |

#### Convergence

At 300 K, as means over directions in W/(m K):

| Run | Wave vectors | Range of the constants (Å) | As particles | Between branches | Total |
| --- | --- | --- | --- | --- | --- |
| Main | 108 | 6.72 | 0.676 | 0.351 | 1.027 |
| Coarser mesh | 32 | 6.72 | 0.494 | 0.363 | 0.857 |
| Coarser mesh and shorter range | 32 | 5.50 | 0.547 | 0.358 | 0.905 |

The bar below also uses the test against r²SCAN+rVV10 that was made for the thermal expansion, in which the potential's harmonic forces were 1.02 times DFT's, and its anharmonic ones 0.59 times.

The runs' differences give an error bar on the mean at 300 K. Where the finer mesh gives more, what a mesh misses is taken to go as its spacing. The particle part goes as the harmonic constants to the power 3.5, over the square of the cubic ones, and the coherence roughly as the root of the harmonic ones. Scaling each set to match DFT's forces gives the last two rows.

| Source | Arithmetic | Change (W/(m K)) |
| --- | --- | --- |
| Mesh, carried on to an endless one | (1.027 − 0.857)/(∛(108/32) − 1) | 0.340 |
| Range of the constants | 0.905 − 0.857 | 0.048 |
| The potential against DFT, in the particle part | 0.676 × (0.59²/1.02^3.5 − 1) | −0.456 |
| The potential against DFT, in the coherence | 0.351 × (1/√1.02 − 1) | −0.003 |

The root of the sum of their squares is 0.571 W/(m K).

A finite mesh misses the longest sound waves, and relaxation times treat collisions that keep the crystal momentum as if they resisted the flow. Both tend to make the value too low, and leaving out four-phonon scattering and defects makes it too high.

### The polymorph's values

At 300 K the mean is 1.0 ± 0.6 W/(m K). That bar is the mean's alone, and covers the mesh and the range of the third-order constants, and the potential's difference from DFT. It doesn't cover the harmonic supercell's size, four-phonon scattering, the shift of frequencies with temperature or defects, which may matter more.

At 300 K S8 conducts 1.32, 1.17 and 0.658 W/(m K) along its conventional axes a, b and c. Half of its particle part comes from mean free paths under 13 nm, and grains of 30 nm would bring the mean down to 0.802 W/(m K).

In S8 a coarser mesh changes the value at 300 K by −17%, so it isn't converged to better than that. The potential has no spins, so magnetic order, its heat capacity and its coupling to the lattice are left out. In S8 46% of the rms force at 600 K isn't harmonic, so its values at that temperature and above are rough. No separate long-range electric term is added to the phonons, so the splitting of longitudinal from transverse optical modes is missing at Γ and rough near it. The values are for a perfect crystal, and assume that the phase survives at each temperature.



## Inelastic neutron scattering of polymorph S8

The phonons here are calculated in the learned interatomic potential that was used for the structure search.

A neutron that creates a phonon loses that phonon's energy, so the scattering at each momentum transfer Q maps the spectrum. For one mode of angular frequency ω and eigenvector e, the strength is |Σ b·exp(−Q·U·Q/2)·(Q·e)/√m|²·(n + 1)·ħ/(2ω). Σ runs over the primitive cell's N atoms, b is the natural element's coherent scattering length in pymatgen's table, U the atom's mean square displacement, m its mass and n the mode's occupation. The dynamical matrix is taken at Q with the atoms' positions in its phases, so e already holds the phase factor through which the atoms interfere. S(Q, E) is the sum of the strengths in an energy bin, averaged over the directions of Q, and divided by N and by the bin's width. Modes under 0.1 THz are left out.

### Polymorph S8

The phonons are the learned potential's, from a supercell of 1344 atoms. In each of 40 shells of Q, 0.25 1/Å thick, 100 vectors were drawn at random. The table gives S(Q, E) in thousandths of fm² per meV and atom, averaged over ranges of Q in 1/Å. Empty rows are skipped. Below the optical modes the scattering comes from few of the vectors, and is the least sure. Warming fills the low modes, but its thermal factor also weakens every one-phonon line, so the warm spectrum can lie under the cold one at high energies.

| Energy (meV) | 20 K, Q 0 to 2 | 20 K, Q 2 to 4 | 20 K, Q 4 to 6 | 20 K, Q 6 to 8 | 20 K, Q 8 to 10 | 300 K, Q 2 to 10 |
| --- | --- | --- | --- | --- | --- | --- |
| 0.0 to 2.6 | 0.2 | 11.3 | 14.3 | 41.9 | 79.2 | 214.1 |
| 2.6 to 5.3 | 2.2 | 24.9 | 76.3 | 118.1 | 218.7 | 401.3 |
| 5.3 to 7.9 | 4.4 | 44.4 | 119.9 | 214.0 | 321.9 | 449.2 |
| 7.9 to 10.5 | 4.9 | 43.1 | 114.7 | 210.2 | 323.7 | 343.3 |
| 10.5 to 13.2 | 4.1 | 34.1 | 82.8 | 156.8 | 244.0 | 206.8 |
| 13.2 to 15.8 | 7.8 | 47.3 | 131.2 | 230.5 | 358.5 | 263.7 |
| 15.8 to 18.4 | 7.2 | 49.4 | 125.0 | 233.5 | 339.4 | 233.4 |
| 18.4 to 21.1 | 2.0 | 15.0 | 35.8 | 71.3 | 96.3 | 62.7 |
| 21.1 to 23.7 | 1.9 | 14.8 | 36.7 | 66.6 | 95.4 | 55.8 |
| 23.7 to 26.4 | 2.7 | 20.0 | 49.0 | 86.7 | 121.5 | 65.4 |
| 26.4 to 29.0 | 3.1 | 22.8 | 58.0 | 97.1 | 144.3 | 73.6 |
| 29.0 to 31.6 | 1.9 | 13.9 | 34.4 | 57.9 | 83.3 | 42.5 |
| 31.6 to 34.3 | 1.8 | 13.2 | 32.9 | 56.8 | 80.5 | 39.0 |
| 34.3 to 36.9 | 1.8 | 11.3 | 30.0 | 52.0 | 71.4 | 33.5 |
| 36.9 to 39.5 | 2.0 | 12.7 | 30.5 | 53.7 | 78.0 | 35.0 |
| 39.5 to 42.2 | 1.1 | 6.5 | 16.9 | 29.2 | 40.2 | 18.4 |
| 42.2 to 44.8 | 1.1 | 5.8 | 16.6 | 26.4 | 40.2 | 17.4 |
| 44.8 to 47.4 | 0.6 | 3.2 | 7.8 | 14.6 | 18.9 | 8.7 |
| 47.4 to 50.1 | 1.3 | 7.4 | 17.9 | 32.1 | 46.8 | 20.0 |
| 50.1 to 52.7 | 1.3 | 6.9 | 17.2 | 30.8 | 45.4 | 19.0 |
| 52.7 to 55.3 | 0.6 | 3.8 | 9.4 | 15.6 | 23.7 | 10.0 |
| 55.3 to 58.0 | 0.6 | 4.0 | 10.0 | 18.8 | 26.2 | 11.6 |
| 58.0 to 60.6 | 0.4 | 2.1 | 5.9 | 9.5 | 12.9 | 5.4 |
| 68.5 to 71.2 | 0.6 | 3.8 | 9.7 | 17.5 | 24.6 | 10.4 |
| 73.8 to 76.4 | 0.5 | 3.4 | 8.7 | 14.9 | 22.7 | 9.2 |
| 87.0 to 89.6 | 0.1 | 0.8 | 2.2 | 3.4 | 5.8 | 2.2 |
| 89.6 to 92.2 | 0.2 | 1.8 | 4.4 | 8.4 | 11.0 | 4.6 |
| 92.2 to 94.9 | 0.1 | 0.3 | 0.8 | 1.6 | 2.1 | 0.8 |
| 94.9 to 97.5 | 0.8 | 4.4 | 10.8 | 19.4 | 29.7 | 10.9 |
| 97.5 to 100.1 | 0.6 | 3.8 | 10.1 | 19.0 | 25.1 | 9.7 |
| 100.1 to 102.8 | 0.2 | 1.3 | 3.7 | 6.2 | 9.2 | 3.4 |

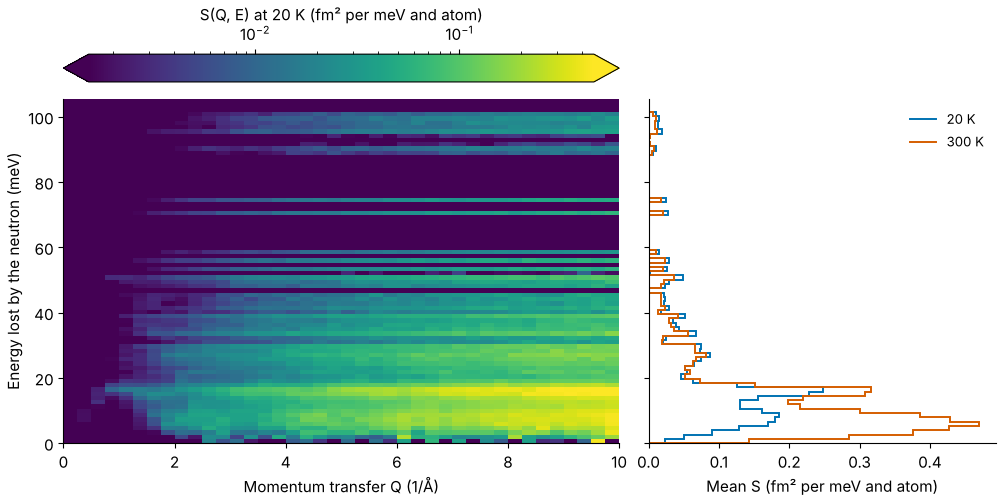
The coherent one-phonon scattering by a powder of S8 at 20 K (left, on a logarithmic scale), and its mean over Q from 2 to 10 1/Å at two temperatures (right). The speckle comes from sampling 100 vectors in each shell of Q.

These are the peaks of the mean spectrum at 20 K. A peak is a bin, 1.32 meV wide, that stands over three combined standard errors above the dip between it and any higher one. The search starts after the first bin that lies wholly above 0.1 THz, and at most the ten highest are listed.

| Energy (meV) | THz | S (fm² per meV and atom) | Standard error of S over ten batches of directions |
| --- | --- | --- | --- |
| 8.6 | 2.07 | 0.1851 | ±0.0038 |
| 16.5 | 3.98 | 0.2484 | ±0.0022 |
| 21.7 | 5.26 | 0.0551 | ±0.0007 |
| 27.0 | 6.53 | 0.0880 | ±0.0009 |
| 33.6 | 8.12 | 0.0670 | ±0.0016 |
| 38.9 | 9.40 | 0.0523 | ±0.0009 |
| 41.5 | 10.04 | 0.0289 | ±0.0006 |
| 50.7 | 12.27 | 0.0485 | ±0.0012 |
| 56.0 | 13.54 | 0.0295 | ±0.0007 |
| 70.5 | 17.05 | 0.0278 | ±0.0005 |

### Limits

As a test, six supercells were drawn from the harmonic phonons' own distribution of displacements, with zero-point motion. This is the rms force that the harmonic constants miss in them, as a share of the whole, at the first of 100, 300 and 600 K where it passes 40%. The test's supercell is smaller than the phonons', and has harmonic constants of its own. A large share need not shift an element's mean frequency much.

| T (K) | All atoms of S8 | N | V | Se | Ba |
| --- | --- | --- | --- | --- | --- |
| 600 | 46% | 56% | 50% | 33% | 33% |

The bars cover the sampling alone. Incoherent scattering, absorption, scattering by several phonons and the modes' widths are left out, as is which Q and E an instrument can reach. In S8 46% of the rms force at 600 K isn't harmonic, so its values at that temperature and above are rough. No separate long-range electric term is added to the phonons, so the splitting of longitudinal from transverse optical modes is missing at Γ and rough near it. The potential has no spins, and magnetic scattering is left out.

## Powder patterns and thermal motion of polymorph S8

DFT here is VASP in r²SCAN+rVV10.

The phonons here are calculated in the learned interatomic potential that was used for the structure search.

A powder pattern is how a laboratory would recognise the phase. The lines' places follow from the cell by Bragg's law, λ = 2d sin θ, and their strengths from the structure factor F = Σ f·exp(−2π² g·U·g)·exp(2πi g·r), summed over the atoms. Here g is the reciprocal vector of length 1/d, r an atom's place, U its tensor of mean square displacements, and f its scattering strength. For X-rays f starts at the atomic number and falls with sin θ/λ, and for neutrons it's a fixed length, which doesn't grow with the atomic number. Both come from standard tables for neutral, natural atoms. The wavelength is set to λ = 1.5406 Å (copper Kα₁) throughout.

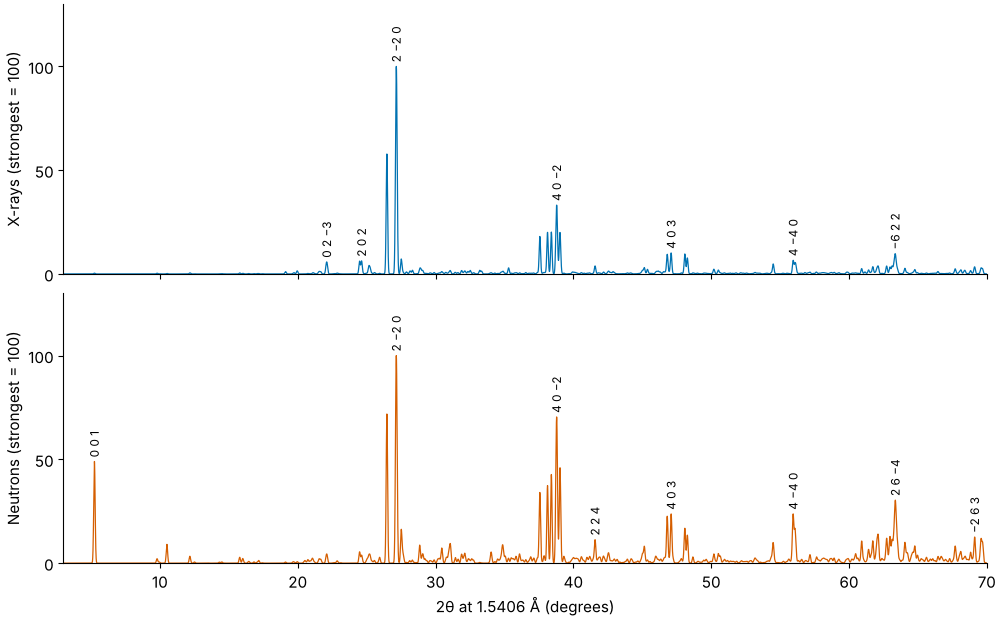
The calculated powder pattern of S8, for X-rays (top) and neutrons (bottom). Lines are given a full width of 0.12°, and some strong peaks are labelled, in the conventional cell of S8, by the reflection that adds the most at their top.

### Polymorph S8

DFT's static cell, in P1, has a = 9.252, b = 9.255 and c = 17.739 Å, with α = 103.4°, β = 103.7° and γ = 90.0°. The thermal strain comes from the learned potential's phonons in twelve strained cells. To first order it is the elastic compliance times Σ E·γ/V, where E is a mode's energy with its zero-point part, γ its Grüneisen tensor and V the volume. At 300 K that gives 0.25%, 0.40% and 0.58% along a, b and c. The cell then has a = 9.275, b = 9.291 and c = 17.842 Å, with α = 103.3°, β = 103.9° and γ = 90.1°, which is 1.2% larger in volume. The fractional coordinates are left as DFT's.

#### Thermal motion

An atom of mass m has U = Σ E·e·e*/(m·ω²), averaged over the mesh's wave vectors and summed over the branches, where E is a mode's energy with its zero-point part and e the atom's part of its eigenvector. These come from the learned potential's harmonic phonons, on a mesh of 8×8×4. A finite mesh misses a little of the longest waves' motion. At 300 K the distinct sites have the following, in Å², with B = 8π²U for the mean.

| Element and Wyckoff letter | x | y | z | Least U | Middle | Greatest | Mean U | B |
| --- | --- | --- | --- | --- | --- | --- | --- | --- |
| N a | 0.3522 | 0.4611 | 0.2773 | 0.0078 | 0.0137 | 0.0203 | 0.0139 | 1.10 |
| N a | 0.3454 | 0.6880 | 0.1809 | 0.0079 | 0.0113 | 0.0134 | 0.0109 | 0.86 |
| N a | 0.6051 | 0.4949 | 0.2000 | 0.0073 | 0.0112 | 0.0174 | 0.0119 | 0.94 |
| N a | 0.9310 | 0.4472 | 0.2697 | 0.0080 | 0.0152 | 0.0161 | 0.0131 | 1.03 |
| N a | 0.8605 | 0.6870 | 0.1866 | 0.0067 | 0.0129 | 0.0146 | 0.0114 | 0.90 |
| N a | 0.8647 | 0.0216 | 0.2670 | 0.0082 | 0.0174 | 0.0186 | 0.0147 | 1.16 |
| N a | 0.1031 | 0.9214 | 0.1799 | 0.0073 | 0.0127 | 0.0160 | 0.0120 | 0.95 |
| N a | 0.4384 | 0.0099 | 0.1970 | 0.0074 | 0.0162 | 0.0293 | 0.0177 | 1.39 |
| V a | 0.4059 | 0.5027 | 0.1973 | 0.0058 | 0.0078 | 0.0101 | 0.0079 | 0.62 |
| V a | 0.8057 | 0.5057 | 0.1942 | 0.0056 | 0.0069 | 0.0097 | 0.0074 | 0.59 |
| V a | 0.9102 | 0.8960 | 0.1879 | 0.0061 | 0.0066 | 0.0092 | 0.0073 | 0.58 |
| V a | 0.2924 | 0.8753 | 0.1630 | 0.0059 | 0.0068 | 0.0091 | 0.0073 | 0.57 |
| Se a | 0.9078 | 0.4905 | 0.8491 | 0.0107 | 0.0107 | 0.0128 | 0.0114 | 0.90 |
| Se a | 0.0673 | 0.1532 | 0.6486 | 0.0104 | 0.0104 | 0.0154 | 0.0121 | 0.95 |
| Se a | 0.7616 | 0.3241 | 0.0533 | 0.0089 | 0.0124 | 0.0170 | 0.0128 | 1.01 |
| Se a | 0.2329 | 0.8217 | 0.4603 | 0.0100 | 0.0114 | 0.0121 | 0.0111 | 0.88 |
| Se a | 0.9075 | 0.9882 | 0.8432 | 0.0106 | 0.0107 | 0.0117 | 0.0110 | 0.87 |
| Se a | 0.5694 | 0.1532 | 0.6521 | 0.0105 | 0.0106 | 0.0141 | 0.0118 | 0.93 |
| Se a | 0.2502 | 0.3329 | 0.0616 | 0.0091 | 0.0115 | 0.0214 | 0.0140 | 1.10 |
| Se a | 0.2307 | 0.3103 | 0.4494 | 0.0101 | 0.0108 | 0.0123 | 0.0111 | 0.87 |
| Se a | 0.4075 | 0.9938 | 0.8509 | 0.0105 | 0.0106 | 0.0127 | 0.0113 | 0.89 |
| Se a | 0.5664 | 0.6508 | 0.6462 | 0.0106 | 0.0106 | 0.0134 | 0.0115 | 0.91 |
| Se a | 0.2408 | 0.8126 | 0.0149 | 0.0083 | 0.0121 | 0.0137 | 0.0114 | 0.90 |
| Se a | 0.7260 | 0.3101 | 0.4525 | 0.0105 | 0.0106 | 0.0127 | 0.0112 | 0.89 |
| Se a | 0.4091 | 0.4860 | 0.8452 | 0.0106 | 0.0107 | 0.0123 | 0.0112 | 0.88 |
| Se a | 0.0626 | 0.6459 | 0.6379 | 0.0105 | 0.0106 | 0.0115 | 0.0108 | 0.86 |
| Se a | 0.7412 | 0.8379 | 0.0382 | 0.0088 | 0.0110 | 0.0148 | 0.0115 | 0.91 |
| Se a | 0.7259 | 0.8188 | 0.4499 | 0.0106 | 0.0115 | 0.0117 | 0.0113 | 0.89 |
| Ba a | 0.3173 | 0.9031 | 0.6520 | 0.0098 | 0.0104 | 0.0108 | 0.0103 | 0.81 |
| Ba a | 0.1528 | 0.7316 | 0.8322 | 0.0091 | 0.0105 | 0.0107 | 0.0101 | 0.80 |
| Ba a | 0.4891 | 0.0744 | 0.0521 | 0.0109 | 0.0125 | 0.0154 | 0.0129 | 1.02 |
| Ba a | 0.6644 | 0.2408 | 0.2633 | 0.0088 | 0.0106 | 0.0183 | 0.0126 | 0.99 |
| Ba a | 0.9750 | 0.0613 | 0.4362 | 0.0089 | 0.0095 | 0.0158 | 0.0114 | 0.90 |
| Ba a | 0.3157 | 0.4012 | 0.6463 | 0.0097 | 0.0102 | 0.0114 | 0.0104 | 0.82 |
| Ba a | 0.6553 | 0.7394 | 0.8439 | 0.0099 | 0.0102 | 0.0115 | 0.0105 | 0.83 |
| Ba a | 0.5055 | 0.5820 | 0.0445 | 0.0089 | 0.0109 | 0.0141 | 0.0113 | 0.89 |
| Ba a | 0.6336 | 0.8101 | 0.2624 | 0.0081 | 0.0096 | 0.0113 | 0.0097 | 0.76 |
| Ba a | 0.4806 | 0.0694 | 0.4628 | 0.0100 | 0.0105 | 0.0173 | 0.0126 | 0.99 |
| Ba a | 0.8184 | 0.4023 | 0.6491 | 0.0098 | 0.0102 | 0.0114 | 0.0105 | 0.83 |
| Ba a | 0.6607 | 0.2408 | 0.8513 | 0.0098 | 0.0100 | 0.0128 | 0.0109 | 0.86 |
| Ba a | 0.0042 | 0.5888 | 0.0494 | 0.0095 | 0.0099 | 0.0130 | 0.0108 | 0.85 |
| Ba a | 0.1458 | 0.6866 | 0.2756 | 0.0082 | 0.0091 | 0.0125 | 0.0099 | 0.78 |
| Ba a | 0.4748 | 0.5568 | 0.4384 | 0.0092 | 0.0095 | 0.0131 | 0.0106 | 0.84 |
| Ba a | 0.8181 | 0.9000 | 0.6456 | 0.0097 | 0.0103 | 0.0112 | 0.0104 | 0.82 |
| Ba a | 0.1585 | 0.2421 | 0.8484 | 0.0098 | 0.0099 | 0.0146 | 0.0114 | 0.90 |
| Ba a | 0.0001 | 0.0583 | 0.0366 | 0.0097 | 0.0109 | 0.0121 | 0.0109 | 0.86 |
| Ba a | 0.1462 | 0.2380 | 0.2560 | 0.0087 | 0.0151 | 0.0190 | 0.0143 | 1.13 |
| Ba a | 0.9693 | 0.5556 | 0.4356 | 0.0095 | 0.0105 | 0.0129 | 0.0110 | 0.87 |

| T (K) | Mean U of N | Mean U of V | Mean U of Se | Mean U of Ba |
| --- | --- | --- | --- | --- |
| 0 | 0.0044 | 0.0017 | 0.0021 | 0.0016 |
| 100 | 0.0062 | 0.0030 | 0.0043 | 0.0040 |
| 200 | 0.0095 | 0.0052 | 0.0079 | 0.0075 |
| 300 | 0.0132 | 0.0075 | 0.0116 | 0.0111 |
| 400 | 0.0171 | 0.0098 | 0.0154 | 0.0148 |
| 600 | 0.0251 | 0.0146 | 0.0229 | 0.0221 |
| 900 | 0.0372 | 0.0218 | 0.0343 | 0.0331 |

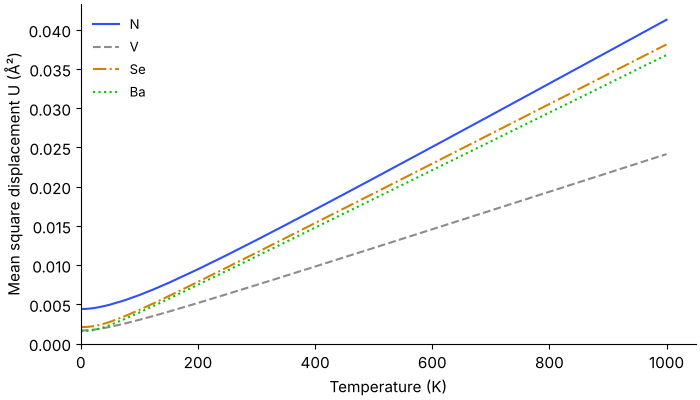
The harmonic mean square displacement along one direction in S8, averaged over directions and over each element's atoms. What remains at 0 K is zero-point motion.

#### The strongest X-ray line, worked through

For 2 −2 0, d = 3.2844 Å, so 2θ = 27.13° and sin θ/λ = 0.1522 per Å. Each element's sum is over its atoms in the calculated cell of 48, and holds their phases and thermal factors.

| Element | f (electrons) | Sum, real part | Imaginary part |
| --- | --- | --- | --- |
| N | 5.35 | −0.036 | 0.614 |
| V | 18.58 | 1.013 | −2.183 |
| Se | 29.07 | 7.909 | −13.456 |
| Ba | 47.70 | 9.260 | −16.363 |

Adding f times each sum gives |F| = 1392.0 electrons. The line's strength is |F|² times the number of equivalent reflections, 2, times the Lorentz and polarisation factor (1 + cos²2θ)/(sin²θ·cos θ) = 33.5. Neutrons have the same form without the factor 1 + cos²2θ.

#### Lines

From 2θ = 3.1° to 70°, 293 distinct reflections reach 1% of the strongest for X-rays or for neutrons. These are the 150 strongest. Reflections that overlap are listed apart.

| h k l | d (Å) | 2θ (°) | Equivalents | X-ray F (electrons) | X-ray strength (strongest = 100) | Neutron F (fm) | Neutron strength (strongest = 100) |
| --- | --- | --- | --- | --- | --- | --- | --- |
| 0 0 1 | 16.8230 | 5.25 | 2 | 20.2 | 0.6 | 37.0 | 68.2 |
| 0 1 0 | 9.0242 | 9.79 | 2 | 35.9 | 0.5 | 14.3 | 2.9 |
| 0 0 2 | 8.4115 | 10.51 | 2 | 32.4 | 0.4 | 31.8 | 12.6 |
| 0 1 1 | 7.2644 | 12.17 | 2 | 54.2 | 0.8 | 22.2 | 4.6 |
| 0 0 3 | 5.6077 | 15.79 | 2 | 70.4 | 0.8 | 26.6 | 3.9 |
| 0 1 2 | 5.5311 | 16.01 | 2 | 54.9 | 0.5 | 23.8 | 3.1 |
| −1 1 3 | 4.2798 | 20.74 | 2 | 64.9 | 0.4 | 26.8 | 2.3 |
| 0 1 −4 | 4.2157 | 21.06 | 2 | 47.6 | 0.2 | 26.3 | 2.2 |
| 2 0 1 | 4.0971 | 21.67 | 2 | 135.2 | 1.5 | 26.8 | 2.2 |
| 2 0 −3 | 4.0249 | 22.07 | 2 | 261.4 | 5.4 | 35.7 | 3.7 |
| 0 2 −3 | 4.0129 | 22.13 | 2 | 275.0 | 6.0 | 37.0 | 3.9 |
| 0 2 2 | 3.6322 | 24.49 | 2 | 388.8 | 9.7 | 56.4 | 7.5 |
| 2 0 2 | 3.6108 | 24.64 | 2 | 395.4 | 9.9 | 46.7 | 5.1 |
| −1 1 4 | 3.5533 | 25.04 | 2 | 71.0 | 0.3 | 33.0 | 2.5 |
| 2 0 −4 | 3.5370 | 25.16 | 2 | 298.0 | 5.4 | 38.8 | 3.4 |
| 0 2 −4 | 3.5233 | 25.26 | 2 | 247.9 | 3.7 | 38.6 | 3.3 |
| 0 1 −5 | 3.4314 | 25.95 | 2 | 92.1 | 0.5 | 42.1 | 3.7 |
| 0 0 5 | 3.3646 | 26.47 | 2 | 1301.2 | 92.0 | 221.4 | 100.0 |
| 2 −2 0 | 3.2844 | 27.13 | 2 | 1392.0 | 100.0 | 213.7 | 88.9 |
| 2 2 −2 | 3.2776 | 27.19 | 2 | 1295.5 | 86.2 | 195.1 | 73.8 |
| 2 2 −1 | 3.2395 | 27.51 | 2 | 474.7 | 11.3 | 107.6 | 21.9 |
| −2 2 1 | 3.2278 | 27.61 | 2 | 163.0 | 1.3 | 52.5 | 5.2 |
| 2 −2 1 | 3.2193 | 27.69 | 2 | 83.4 | 0.3 | 37.3 | 2.6 |
| 0 2 3 | 3.1664 | 28.16 | 2 | 209.0 | 2.1 | 18.4 | 0.6 |
| 2 −1 3 | 3.1497 | 28.31 | 2 | 55.4 | 0.1 | 32.7 | 1.9 |
| 2 0 3 | 3.1482 | 28.33 | 2 | 239.0 | 2.7 | 8.7 | 0.1 |
| 2 2 0 | 3.0926 | 28.85 | 2 | 256.9 | 3.0 | 75.3 | 9.8 |
| 2 0 −5 | 3.0830 | 28.94 | 2 | 248.3 | 2.8 | 18.7 | 0.6 |
| 0 3 −2 | 3.0740 | 29.02 | 2 | 66.5 | 0.2 | 38.4 | 2.5 |
| −2 2 2 | 3.0667 | 29.09 | 2 | 131.2 | 0.8 | 50.3 | 4.3 |
| 2 −2 2 | 3.0522 | 29.24 | 2 | 102.4 | 0.5 | 40.3 | 2.7 |
| 1 −1 5 | 2.9861 | 29.90 | 2 | 161.2 | 1.1 | 36.6 | 2.2 |
| 0 3 −3 | 2.9606 | 30.16 | 2 | 99.2 | 0.4 | 37.3 | 2.2 |
| 1 1 −6 | 2.9496 | 30.28 | 2 | 144.5 | 0.9 | 43.9 | 3.0 |
| −3 1 1 | 2.9347 | 30.43 | 2 | 40.5 | 0.1 | 49.3 | 3.8 |
| 0 1 5 | 2.9323 | 30.46 | 2 | 144.4 | 0.8 | 46.8 | 3.4 |
| 3 1 −2 | 2.9310 | 30.47 | 2 | 74.5 | 0.2 | 40.2 | 2.5 |
| 3 1 −1 | 2.9021 | 30.78 | 2 | 48.3 | 0.1 | 40.2 | 2.5 |
| 3 −1 0 | 2.8960 | 30.85 | 2 | 96.5 | 0.4 | 35.6 | 1.9 |
| 1 0 −6 | 2.8868 | 30.95 | 2 | 96.0 | 0.4 | 37.6 | 2.1 |
| −3 1 2 | 2.8860 | 30.96 | 2 | 76.8 | 0.2 | 49.0 | 3.6 |
| 0 1 −6 | 2.8788 | 31.04 | 2 | 138.4 | 0.7 | 46.4 | 3.2 |
| 2 2 1 | 2.8761 | 31.07 | 2 | 191.7 | 1.4 | 68.0 | 7.0 |
| 3 1 −3 | 2.8731 | 31.10 | 2 | 61.7 | 0.1 | 44.6 | 3.0 |
| −2 2 3 | 2.8428 | 31.44 | 2 | 130.5 | 0.6 | 48.1 | 3.4 |
| 2 −2 3 | 2.8254 | 31.64 | 2 | 136.8 | 0.7 | 40.2 | 2.4 |
| 0 0 6 | 2.8038 | 31.89 | 2 | 243.8 | 2.2 | 55.0 | 4.3 |
| 2 −1 4 | 2.7850 | 32.11 | 2 | 92.6 | 0.3 | 49.0 | 3.4 |
| −3 1 3 | 2.7621 | 32.39 | 2 | 74.2 | 0.2 | 41.6 | 2.4 |
| 2 0 4 | 2.7508 | 32.52 | 2 | 253.6 | 2.3 | 14.6 | 0.3 |
| 3 1 −4 | 2.7426 | 32.62 | 2 | 29.4 | 0.0 | 44.5 | 2.7 |
| 2 1 −6 | 2.7321 | 32.75 | 2 | 139.4 | 0.7 | 38.2 | 2.0 |
| 2 0 −6 | 2.6963 | 33.20 | 2 | 286.6 | 2.8 | 19.0 | 0.5 |
| 0 2 −6 | 2.6853 | 33.34 | 2 | 253.1 | 2.1 | 10.5 | 0.1 |
| 2 2 2 | 2.6326 | 34.03 | 2 | 157.5 | 0.8 | 70.3 | 6.3 |
| −2 2 4 | 2.5974 | 34.50 | 2 | 110.4 | 0.4 | 46.4 | 2.7 |
| 2 −2 4 | 2.5798 | 34.75 | 2 | 160.6 | 0.8 | 41.8 | 2.1 |
| 2 −3 0 | 2.5723 | 34.85 | 2 | 36.8 | 0.0 | 54.5 | 3.6 |
| 1 −1 6 | 2.5722 | 34.85 | 2 | 159.2 | 0.8 | 42.6 | 2.2 |
| 2 3 −2 | 2.5719 | 34.86 | 2 | 41.8 | 0.1 | 53.2 | 3.4 |
| 2 −3 1 | 2.5667 | 34.93 | 2 | 64.8 | 0.1 | 57.7 | 4.0 |
| 2 3 −3 | 2.5574 | 35.06 | 2 | 27.8 | 0.0 | 55.4 | 3.7 |
| 2 2 −6 | 2.5404 | 35.30 | 2 | 396.0 | 4.6 | 48.4 | 2.8 |
| 2 3 −1 | 2.5277 | 35.49 | 2 | 98.6 | 0.3 | 52.5 | 3.2 |
| −2 3 1 | 2.5193 | 35.61 | 2 | 44.6 | 0.1 | 45.7 | 2.4 |
| 2 −3 2 | 2.5039 | 35.83 | 2 | 59.5 | 0.1 | 57.2 | 3.8 |
| 2 3 −4 | 2.4868 | 36.09 | 2 | 71.1 | 0.1 | 60.9 | 4.2 |
| −2 1 6 | 2.4567 | 36.55 | 2 | 201.3 | 1.1 | 45.7 | 2.3 |
| 2 3 0 | 2.4331 | 36.91 | 2 | 94.1 | 0.2 | 47.6 | 2.5 |
| 0 0 7 | 2.4033 | 37.39 | 2 | 181.4 | 0.8 | 52.9 | 3.0 |
| 2 −3 3 | 2.3953 | 37.52 | 2 | 57.7 | 0.1 | 48.0 | 2.5 |
| 2 2 3 | 2.3921 | 37.57 | 2 | 1056.2 | 28.5 | 207.3 | 45.6 |
| 2 3 −5 | 2.3731 | 37.88 | 2 | 96.5 | 0.2 | 57.6 | 3.5 |
| −2 2 5 | 2.3585 | 38.13 | 2 | 1135.2 | 31.9 | 224.0 | 51.8 |
| 2 −2 5 | 2.3421 | 38.40 | 2 | 1148.6 | 32.1 | 241.5 | 59.4 |
| 0 4 −2 | 2.3217 | 38.75 | 2 | 1087.5 | 28.2 | 230.8 | 53.4 |
| 4 0 −2 | 2.3183 | 38.81 | 2 | 1206.8 | 34.6 | 251.8 | 63.4 |
| 0 4 −1 | 2.3097 | 38.96 | 2 | 486.6 | 5.6 | 69.4 | 4.8 |
| 2 2 −7 | 2.3058 | 39.03 | 2 | 1083.9 | 27.6 | 245.7 | 59.7 |
| 4 0 −1 | 2.3031 | 39.08 | 2 | 350.0 | 2.9 | 43.1 | 1.8 |
| 0 4 −3 | 2.2904 | 39.31 | 2 | 88.4 | 0.2 | 46.7 | 2.1 |
| 4 0 −3 | 2.2901 | 39.31 | 2 | 136.3 | 0.4 | 48.5 | 2.3 |
| −3 1 6 | 2.2005 | 40.98 | 2 | 103.4 | 0.2 | 45.6 | 1.9 |
| 3 −3 0 | 2.1896 | 41.20 | 2 | 73.4 | 0.1 | 49.2 | 2.2 |
| −3 3 1 | 2.1732 | 41.52 | 2 | 78.3 | 0.1 | 49.4 | 2.2 |
| 2 2 4 | 2.1704 | 41.58 | 2 | 511.4 | 5.3 | 116.0 | 11.9 |
| −2 2 6 | 2.1399 | 42.20 | 2 | 262.8 | 1.4 | 61.9 | 3.3 |
| 0 4 −5 | 2.1220 | 42.57 | 2 | 241.4 | 1.1 | 56.3 | 2.7 |
| 0 0 8 | 2.1029 | 42.98 | 2 | 223.0 | 0.9 | 56.2 | 2.6 |
| 2 2 −8 | 2.0930 | 43.19 | 2 | 34.7 | 0.0 | 48.8 | 2.0 |
| 4 0 −6 | 2.0124 | 45.01 | 2 | 300.5 | 1.5 | 73.3 | 4.1 |
| 0 4 −6 | 2.0065 | 45.15 | 2 | 460.7 | 3.6 | 100.6 | 7.7 |
| 4 2 −5 | 1.9972 | 45.37 | 2 | 336.1 | 1.9 | 21.1 | 0.3 |
| 2 2 5 | 1.9730 | 45.96 | 2 | 249.4 | 1.0 | 72.4 | 3.9 |
| 4 2 0 | 1.9649 | 46.16 | 2 | 350.6 | 2.0 | 50.1 | 1.8 |
| 0 4 3 | 1.9392 | 46.81 | 2 | 917.7 | 13.1 | 199.4 | 28.6 |
| 4 0 3 | 1.9280 | 47.10 | 2 | 995.0 | 15.2 | 211.3 | 31.7 |
| 2 0 −9 | 1.9001 | 47.83 | 2 | 230.6 | 0.8 | 59.0 | 2.4 |
| 0 2 −9 | 1.8937 | 48.00 | 2 | 176.2 | 0.5 | 54.1 | 2.0 |
| 4 0 −7 | 1.8905 | 48.09 | 2 | 1015.8 | 15.2 | 182.3 | 22.8 |
| 0 4 −7 | 1.8838 | 48.27 | 2 | 908.2 | 12.0 | 164.8 | 18.5 |
| 0 0 9 | 1.8692 | 48.67 | 2 | 234.5 | 0.8 | 74.5 | 3.7 |
| 0 4 4 | 1.8161 | 50.19 | 2 | 493.1 | 3.2 | 93.3 | 5.6 |
| 4 0 4 | 1.8054 | 50.51 | 2 | 425.5 | 2.4 | 80.2 | 4.1 |
| 2 2 6 | 1.8002 | 50.67 | 2 | 206.2 | 0.6 | 55.5 | 1.9 |
| 0 0 10 | 1.6823 | 54.50 | 2 | 812.7 | 7.3 | 151.6 | 12.8 |
| 4 −4 0 | 1.6422 | 55.95 | 2 | 970.6 | 9.8 | 234.7 | 29.5 |
| 4 4 −4 | 1.6388 | 56.07 | 2 | 749.0 | 5.8 | 184.0 | 18.1 |
| 4 4 −3 | 1.6369 | 56.14 | 2 | 648.2 | 4.3 | 115.8 | 7.1 |
| 0 5 3 | 1.6099 | 57.17 | 2 | 231.1 | 0.5 | 74.0 | 2.8 |
| 0 5 −8 | 1.5662 | 58.92 | 2 | 207.5 | 0.4 | 70.3 | 2.4 |
| 0 0 11 | 1.5294 | 60.49 | 2 | 293.5 | 0.8 | 111.3 | 5.9 |
| 2 2 8 | 1.5195 | 60.92 | 2 | 672.4 | 3.9 | 173.1 | 14.1 |
| 4 4 −8 | 1.5083 | 61.42 | 2 | 573.9 | 2.8 | 129.9 | 7.8 |
| −2 2 10 | 1.5016 | 61.73 | 2 | 758.6 | 4.8 | 171.8 | 13.6 |
| 4 4 1 | 1.4951 | 62.02 | 2 | 653.8 | 3.5 | 155.8 | 11.1 |
| 2 −2 10 | 1.4931 | 62.12 | 2 | 784.2 | 5.1 | 184.7 | 15.6 |
| 0 5 −9 | 1.4873 | 62.38 | 2 | 200.6 | 0.3 | 65.6 | 2.0 |
| −4 4 5 | 1.4799 | 62.73 | 2 | 842.5 | 5.7 | 176.0 | 13.9 |
| 2 2 −12 | 1.4748 | 62.97 | 2 | 775.9 | 4.8 | 187.6 | 15.7 |
| 4 −4 5 | 1.4717 | 63.12 | 2 | 841.3 | 5.6 | 176.8 | 13.9 |
| 2 −6 2 | 1.4691 | 63.25 | 2 | 793.5 | 5.0 | 163.3 | 11.9 |
| −6 2 2 | 1.4673 | 63.33 | 2 | 880.8 | 6.1 | 161.0 | 11.5 |
| 2 6 −4 | 1.4673 | 63.33 | 2 | 675.2 | 3.6 | 159.1 | 11.2 |
| 2 −6 1 | 1.4664 | 63.38 | 2 | 449.5 | 1.6 | 113.6 | 5.7 |
| 2 6 −3 | 1.4663 | 63.38 | 2 | 624.2 | 3.1 | 142.0 | 8.9 |
| 6 2 −4 | 1.4655 | 63.42 | 2 | 730.6 | 4.2 | 162.4 | 11.7 |
| 6 2 −3 | 1.4637 | 63.51 | 2 | 586.6 | 2.7 | 139.8 | 8.6 |
| −6 2 1 | 1.4631 | 63.54 | 2 | 311.9 | 0.8 | 102.3 | 4.6 |
| 4 4 −9 | 1.4525 | 64.06 | 2 | 672.2 | 3.5 | 144.0 | 9.1 |
| 6 2 −2 | 1.4511 | 64.13 | 2 | 243.4 | 0.5 | 69.2 | 2.1 |
| 6 −2 0 | 1.4480 | 64.28 | 2 | 187.3 | 0.3 | 70.8 | 2.2 |
| 4 0 −11 | 1.4404 | 64.66 | 2 | 240.4 | 0.4 | 74.2 | 2.4 |
| 4 4 2 | 1.4380 | 64.78 | 2 | 616.3 | 2.9 | 136.9 | 8.1 |
| 0 4 −11 | 1.4344 | 64.96 | 2 | 345.4 | 0.9 | 86.5 | 3.2 |
| −4 4 6 | 1.4214 | 65.63 | 2 | 248.1 | 0.4 | 79.6 | 2.7 |
| 4 −4 6 | 1.4127 | 66.09 | 2 | 177.0 | 0.2 | 67.2 | 1.9 |
| 2 2 9 | 1.4058 | 66.45 | 2 | 455.0 | 1.5 | 89.8 | 3.3 |
| 0 0 12 | 1.4019 | 66.66 | 2 | 161.6 | 0.2 | 76.7 | 2.4 |
| 0 4 8 | 1.3828 | 67.71 | 2 | 634.6 | 2.8 | 123.6 | 6.2 |
| 2 −6 6 | 1.3772 | 68.02 | 2 | 392.2 | 1.0 | 78.5 | 2.5 |
| 4 0 8 | 1.3754 | 68.12 | 2 | 660.0 | 2.9 | 128.9 | 6.7 |
| 2 6 −8 | 1.3701 | 68.42 | 2 | 538.5 | 1.9 | 79.4 | 2.5 |
| −2 3 10 | 1.3693 | 68.46 | 2 | 169.7 | 0.2 | 70.4 | 2.0 |
| 2 6 1 | 1.3631 | 68.82 | 2 | 596.9 | 2.4 | 125.3 | 6.2 |
| 6 2 1 | 1.3585 | 69.09 | 2 | 611.5 | 2.5 | 124.1 | 6.1 |
| −2 6 3 | 1.3577 | 69.13 | 2 | 718.3 | 3.4 | 172.3 | 11.7 |
| 6 −2 3 | 1.3500 | 69.58 | 2 | 790.7 | 4.0 | 190.9 | 14.2 |
| 4 0 −12 | 1.3482 | 69.69 | 2 | 742.2 | 3.5 | 167.4 | 10.9 |
| 4 −5 5 | 1.3477 | 69.72 | 2 | 149.9 | 0.1 | 74.4 | 2.1 |

### Limits

As a test, six supercells were drawn from the harmonic phonons' own distribution of displacements, with zero-point motion. This is the rms force that the harmonic constants miss in them, as a share of the whole, at the first of 100, 300 and 600 K where it passes 40%. The test's supercell is smaller than the phonons', and has harmonic constants of its own. A large share need not shift an element's mean frequency much.

| T (K) | All atoms of S8 | N | V | Se | Ba |
| --- | --- | --- | --- | --- | --- |
| 600 | 46% | 56% | 50% | 33% | 33% |

Texture, absorption, anomalous scattering and diffuse scattering are left out. The neutron pattern is the nuclei's alone, with no magnetic lines. In S8 46% of the rms force at 600 K isn't harmonic, so its values at that temperature and above are rough. No separate long-range electric term is added to the phonons, so the splitting of longitudinal from transverse optical modes is missing at Γ and rough near it.

## Local structure and the atoms' vibrations of polymorph S8

The phonons here are calculated in the learned interatomic potential that was used for the structure search.

Total scattering and X-ray absorption fine structure see distances between atoms, blurred by vibration. Neighbours tend to move together, so the blur is less than their separate motions would give. For two atoms joined by the unit vector d, the mean square relative displacement is σ² = d·U₁·d + d·U₂·d − 2⟨(d·u₁)(d·u₂)⟩, where U is an atom's own mean square displacement and the last term is summed over all the phonons with their phases.

### Polymorph S8

The phonons are the learned potential's, from a supercell of 1344 atoms and a mesh of 8×8×4 wave vectors. Distances are those of its static structure, with no thermal expansion.

#### Near contacts

Each row is a set of contacts that symmetry makes equal, in the first shell of its two elements. Two elements are listed if their shortest distance is within 1.25 times the larger of their nearest-neighbour distances. A shell ends at the widest gap in their distances that begins within 1.35 times the shortest. σ² is in Å². The last column is the share of the two atoms' separate motion at 300 K that their moving together removes.

| Pair | Length (Å) | In the primitive cell | σ² at 20 K | σ² at 100 K | σ² at 200 K | σ² at 300 K | σ² at 450 K | σ² at 600 K | Correlation |
| --- | --- | --- | --- | --- | --- | --- | --- | --- | --- |
| V–N | 1.736 | 1 | 0.0020 | 0.0020 | 0.0020 | 0.0021 | 0.0024 | 0.0028 | 85% |
| V–N | 1.737 | 1 | 0.0020 | 0.0020 | 0.0020 | 0.0021 | 0.0024 | 0.0028 | 86% |
| V–N | 1.748 | 1 | 0.0020 | 0.0020 | 0.0021 | 0.0022 | 0.0025 | 0.0029 | 86% |
| V–N | 1.753 | 1 | 0.0020 | 0.0020 | 0.0021 | 0.0022 | 0.0025 | 0.0029 | 86% |
| V–N | 1.797 | 1 | 0.0021 | 0.0022 | 0.0022 | 0.0024 | 0.0028 | 0.0033 | 81% |
| V–N | 1.835 | 1 | 0.0026 | 0.0027 | 0.0028 | 0.0032 | 0.0039 | 0.0048 | 77% |
| V–N | 1.853 | 1 | 0.0029 | 0.0029 | 0.0032 | 0.0037 | 0.0046 | 0.0057 | 75% |
| V–N | 1.875 | 1 | 0.0039 | 0.0042 | 0.0051 | 0.0064 | 0.0087 | 0.0112 | 56% |
| V–N | 1.884 | 1 | 0.0031 | 0.0032 | 0.0035 | 0.0042 | 0.0054 | 0.0067 | 71% |
| V–N | 1.893 | 1 | 0.0043 | 0.0049 | 0.0063 | 0.0081 | 0.0112 | 0.0145 | 48% |
| V–N | 1.909 | 1 | 0.0032 | 0.0033 | 0.0038 | 0.0045 | 0.0058 | 0.0074 | 68% |
| V–N | 2.007 | 1 | 0.0029 | 0.0030 | 0.0035 | 0.0041 | 0.0053 | 0.0067 | 68% |
| Ba–N | 2.707 | 1 | 0.0045 | 0.0054 | 0.0076 | 0.0102 | 0.0146 | 0.0190 | 56% |
| Ba–N | 2.725 | 1 | 0.0046 | 0.0050 | 0.0066 | 0.0088 | 0.0123 | 0.0160 | 62% |
| Ba–N | 2.758 | 1 | 0.0049 | 0.0061 | 0.0090 | 0.0124 | 0.0178 | 0.0234 | 56% |
| Ba–N | 2.765 | 1 | 0.0048 | 0.0063 | 0.0094 | 0.0130 | 0.0187 | 0.0245 | 55% |
| Ba–N | 2.776 | 1 | 0.0049 | 0.0065 | 0.0098 | 0.0137 | 0.0197 | 0.0259 | 45% |
| Ba–N | 2.777 | 1 | 0.0046 | 0.0051 | 0.0069 | 0.0091 | 0.0129 | 0.0168 | 54% |
| Ba–N | 2.799 | 1 | 0.0047 | 0.0054 | 0.0075 | 0.0100 | 0.0142 | 0.0185 | 52% |
| Ba–N | 2.800 | 1 | 0.0038 | 0.0052 | 0.0080 | 0.0111 | 0.0160 | 0.0209 | 38% |
| Ba–N | 2.809 | 1 | 0.0049 | 0.0055 | 0.0075 | 0.0100 | 0.0142 | 0.0185 | 52% |
| Ba–N | 2.836 | 1 | 0.0053 | 0.0061 | 0.0086 | 0.0117 | 0.0167 | 0.0218 | 47% |
| Ba–N | 2.841 | 1 | 0.0064 | 0.0076 | 0.0114 | 0.0159 | 0.0230 | 0.0302 | 49% |
| Ba–N | 2.845 | 1 | 0.0061 | 0.0072 | 0.0106 | 0.0146 | 0.0211 | 0.0277 | 44% |
| Ba–N | 2.849 | 1 | 0.0056 | 0.0078 | 0.0122 | 0.0173 | 0.0251 | 0.0330 | 35% |
| Ba–N | 2.851 | 1 | 0.0052 | 0.0062 | 0.0090 | 0.0123 | 0.0177 | 0.0232 | 44% |
| Ba–N | 2.864 | 1 | 0.0052 | 0.0061 | 0.0087 | 0.0119 | 0.0170 | 0.0222 | 51% |
| Ba–N | 2.872 | 1 | 0.0064 | 0.0078 | 0.0117 | 0.0163 | 0.0236 | 0.0310 | 42% |
| Ba–N | 2.873 | 1 | 0.0061 | 0.0088 | 0.0144 | 0.0204 | 0.0298 | 0.0394 | 32% |
| Ba–N | 2.937 | 1 | 0.0066 | 0.0084 | 0.0129 | 0.0182 | 0.0264 | 0.0348 | 31% |
| Ba–N | 2.970 | 1 | 0.0054 | 0.0067 | 0.0100 | 0.0138 | 0.0199 | 0.0261 | 40% |
| Ba–N | 2.972 | 1 | 0.0091 | 0.0147 | 0.0253 | 0.0368 | 0.0543 | 0.0720 | 6% |
| Ba–N | 2.974 | 1 | 0.0058 | 0.0075 | 0.0114 | 0.0160 | 0.0231 | 0.0304 | 29% |
| Ba–N | 3.003 | 1 | 0.0068 | 0.0091 | 0.0143 | 0.0202 | 0.0294 | 0.0388 | 23% |
| Ba–N | 3.048 | 1 | 0.0071 | 0.0100 | 0.0160 | 0.0228 | 0.0334 | 0.0441 | 15% |
| Ba–N | 3.063 | 1 | 0.0066 | 0.0087 | 0.0136 | 0.0192 | 0.0280 | 0.0369 | 23% |
| Ba–N | 3.101 | 1 | 0.0058 | 0.0079 | 0.0123 | 0.0173 | 0.0250 | 0.0330 | 22% |
| Ba–N | 3.311 | 1 | 0.0087 | 0.0151 | 0.0263 | 0.0382 | 0.0565 | 0.0750 | −15% |
| Ba–N | 3.353 | 1 | 0.0063 | 0.0090 | 0.0145 | 0.0206 | 0.0301 | 0.0397 | 13% |
| Ba–N | 3.393 | 1 | 0.0066 | 0.0104 | 0.0173 | 0.0248 | 0.0364 | 0.0481 | 3% |
| Ba–N | 3.508 | 1 | 0.0090 | 0.0164 | 0.0289 | 0.0421 | 0.0624 | 0.0827 | −12% |
| Ba–N | 3.570 | 1 | 0.0067 | 0.0116 | 0.0199 | 0.0286 | 0.0421 | 0.0557 | −3% |
| Ba–N | 3.611 | 1 | 0.0096 | 0.0185 | 0.0330 | 0.0483 | 0.0716 | 0.0950 | −21% |
| V–Se | 2.477 | 1 | 0.0020 | 0.0021 | 0.0028 | 0.0038 | 0.0053 | 0.0069 | 78% |
| V–Se | 2.609 | 1 | 0.0025 | 0.0029 | 0.0042 | 0.0058 | 0.0084 | 0.0110 | 72% |
| V–Se | 2.628 | 1 | 0.0027 | 0.0033 | 0.0051 | 0.0071 | 0.0103 | 0.0136 | 68% |
| V–Se | 2.666 | 1 | 0.0028 | 0.0034 | 0.0052 | 0.0073 | 0.0106 | 0.0139 | 64% |
| Ba–V | 3.266 | 1 | 0.0024 | 0.0033 | 0.0052 | 0.0074 | 0.0108 | 0.0143 | 58% |
| Ba–V | 3.307 | 1 | 0.0024 | 0.0033 | 0.0053 | 0.0076 | 0.0111 | 0.0147 | 53% |
| Ba–V | 3.308 | 1 | 0.0022 | 0.0030 | 0.0047 | 0.0066 | 0.0096 | 0.0127 | 59% |
| Ba–V | 3.337 | 1 | 0.0021 | 0.0027 | 0.0042 | 0.0059 | 0.0086 | 0.0113 | 65% |
| Ba–V | 3.340 | 1 | 0.0023 | 0.0030 | 0.0047 | 0.0066 | 0.0096 | 0.0126 | 61% |
| Ba–V | 3.340 | 1 | 0.0023 | 0.0031 | 0.0048 | 0.0068 | 0.0100 | 0.0132 | 61% |
| Ba–V | 3.358 | 1 | 0.0023 | 0.0033 | 0.0054 | 0.0077 | 0.0113 | 0.0149 | 49% |
| Ba–V | 3.362 | 1 | 0.0021 | 0.0027 | 0.0041 | 0.0057 | 0.0083 | 0.0109 | 63% |
| Ba–V | 3.373 | 1 | 0.0021 | 0.0028 | 0.0043 | 0.0061 | 0.0089 | 0.0117 | 65% |
| Ba–V | 3.449 | 1 | 0.0024 | 0.0035 | 0.0057 | 0.0081 | 0.0118 | 0.0156 | 49% |
| Ba–V | 3.545 | 1 | 0.0027 | 0.0040 | 0.0067 | 0.0097 | 0.0143 | 0.0189 | 41% |
| Ba–V | 3.553 | 1 | 0.0029 | 0.0049 | 0.0085 | 0.0124 | 0.0183 | 0.0243 | 34% |
| Ba–V | 3.574 | 1 | 0.0030 | 0.0053 | 0.0092 | 0.0134 | 0.0199 | 0.0264 | 37% |
| Ba–V | 3.580 | 1 | 0.0028 | 0.0048 | 0.0083 | 0.0121 | 0.0178 | 0.0236 | 30% |
| Ba–V | 3.612 | 1 | 0.0030 | 0.0050 | 0.0087 | 0.0126 | 0.0187 | 0.0248 | 32% |
| Ba–V | 3.615 | 1 | 0.0028 | 0.0044 | 0.0075 | 0.0108 | 0.0160 | 0.0212 | 37% |
| Ba–V | 3.697 | 1 | 0.0027 | 0.0042 | 0.0072 | 0.0104 | 0.0153 | 0.0202 | 37% |
| Ba–V | 3.735 | 1 | 0.0030 | 0.0052 | 0.0091 | 0.0132 | 0.0195 | 0.0258 | 26% |
| Ba–V | 3.752 | 1 | 0.0032 | 0.0061 | 0.0110 | 0.0161 | 0.0238 | 0.0317 | 23% |
| Ba–V | 3.753 | 1 | 0.0030 | 0.0052 | 0.0092 | 0.0134 | 0.0198 | 0.0262 | 28% |
| Ba–V | 3.859 | 1 | 0.0032 | 0.0056 | 0.0099 | 0.0145 | 0.0214 | 0.0284 | 24% |
| Ba–V | 3.901 | 1 | 0.0028 | 0.0051 | 0.0089 | 0.0129 | 0.0191 | 0.0253 | 38% |
| Ba–V | 4.065 | 1 | 0.0032 | 0.0061 | 0.0109 | 0.0159 | 0.0236 | 0.0313 | 32% |
| Ba–V | 4.084 | 1 | 0.0032 | 0.0060 | 0.0107 | 0.0157 | 0.0232 | 0.0309 | 34% |
| Ba–V | 4.141 | 1 | 0.0033 | 0.0060 | 0.0106 | 0.0155 | 0.0229 | 0.0304 | 31% |
| Ba–V | 4.170 | 1 | 0.0034 | 0.0064 | 0.0114 | 0.0167 | 0.0248 | 0.0330 | 23% |
| Ba–V | 4.183 | 1 | 0.0036 | 0.0072 | 0.0131 | 0.0193 | 0.0286 | 0.0380 | 10% |
| Ba–V | 4.256 | 1 | 0.0037 | 0.0071 | 0.0128 | 0.0188 | 0.0279 | 0.0371 | 23% |
| Ba–V | 4.286 | 1 | 0.0038 | 0.0081 | 0.0149 | 0.0219 | 0.0325 | 0.0432 | 3% |
| Ba–Se | 3.039 | 1 | 0.0020 | 0.0026 | 0.0042 | 0.0060 | 0.0087 | 0.0115 | 66% |
| Ba–Se | 3.121 | 1 | 0.0022 | 0.0028 | 0.0045 | 0.0065 | 0.0095 | 0.0125 | 66% |
| Ba–Se | 3.143 | 1 | 0.0027 | 0.0039 | 0.0066 | 0.0095 | 0.0141 | 0.0187 | 70% |
| Ba–Se | 3.144 | 1 | 0.0024 | 0.0033 | 0.0056 | 0.0080 | 0.0118 | 0.0156 | 60% |
| Ba–Se | 3.156 | 1 | 0.0024 | 0.0033 | 0.0055 | 0.0079 | 0.0117 | 0.0154 | 65% |
| Ba–Se | 3.162 | 1 | 0.0026 | 0.0036 | 0.0062 | 0.0089 | 0.0132 | 0.0174 | 65% |
| Ba–Se | 3.189 | 1 | 0.0026 | 0.0038 | 0.0064 | 0.0093 | 0.0137 | 0.0181 | 61% |
| Ba–Se | 3.196 | 1 | 0.0026 | 0.0038 | 0.0064 | 0.0093 | 0.0137 | 0.0182 | 60% |
| Ba–Se | 3.198 | 1 | 0.0027 | 0.0038 | 0.0065 | 0.0094 | 0.0139 | 0.0185 | 56% |
| Ba–Se | 3.201 | 1 | 0.0025 | 0.0035 | 0.0059 | 0.0085 | 0.0125 | 0.0166 | 60% |
| Ba–Se | 3.208 | 1 | 0.0026 | 0.0038 | 0.0065 | 0.0095 | 0.0140 | 0.0185 | 55% |
| Ba–Se | 3.213 | 1 | 0.0026 | 0.0037 | 0.0064 | 0.0092 | 0.0136 | 0.0181 | 52% |
| Ba–Se | 3.216 | 1 | 0.0028 | 0.0041 | 0.0070 | 0.0102 | 0.0150 | 0.0200 | 54% |
| Ba–Se | 3.216 | 1 | 0.0027 | 0.0040 | 0.0069 | 0.0101 | 0.0149 | 0.0198 | 59% |
| Ba–Se | 3.230 | 1 | 0.0028 | 0.0041 | 0.0071 | 0.0103 | 0.0153 | 0.0202 | 53% |
| Ba–Se | 3.233 | 1 | 0.0029 | 0.0045 | 0.0078 | 0.0114 | 0.0169 | 0.0225 | 53% |
| Ba–Se | 3.233 | 1 | 0.0028 | 0.0041 | 0.0071 | 0.0104 | 0.0153 | 0.0204 | 52% |
| Ba–Se | 3.236 | 1 | 0.0027 | 0.0039 | 0.0067 | 0.0097 | 0.0143 | 0.0190 | 58% |
| Ba–Se | 3.237 | 1 | 0.0028 | 0.0040 | 0.0070 | 0.0101 | 0.0150 | 0.0198 | 51% |
| Ba–Se | 3.237 | 1 | 0.0028 | 0.0041 | 0.0070 | 0.0102 | 0.0151 | 0.0200 | 50% |
| Ba–Se | 3.237 | 1 | 0.0027 | 0.0040 | 0.0068 | 0.0098 | 0.0145 | 0.0193 | 52% |
| Ba–Se | 3.238 | 1 | 0.0028 | 0.0041 | 0.0070 | 0.0102 | 0.0151 | 0.0200 | 50% |
| Ba–Se | 3.239 | 1 | 0.0029 | 0.0044 | 0.0076 | 0.0110 | 0.0163 | 0.0216 | 53% |
| Ba–Se | 3.241 | 1 | 0.0027 | 0.0040 | 0.0068 | 0.0098 | 0.0145 | 0.0193 | 50% |
| Ba–Se | 3.243 | 1 | 0.0028 | 0.0041 | 0.0072 | 0.0104 | 0.0154 | 0.0204 | 50% |
| Ba–Se | 3.243 | 1 | 0.0028 | 0.0041 | 0.0071 | 0.0102 | 0.0151 | 0.0201 | 50% |
| Ba–Se | 3.246 | 1 | 0.0028 | 0.0041 | 0.0071 | 0.0103 | 0.0153 | 0.0203 | 49% |
| Ba–Se | 3.246 | 1 | 0.0027 | 0.0040 | 0.0069 | 0.0101 | 0.0149 | 0.0198 | 55% |
| Ba–Se | 3.247 | 1 | 0.0028 | 0.0042 | 0.0072 | 0.0105 | 0.0156 | 0.0207 | 49% |
| Ba–Se | 3.247 | 1 | 0.0028 | 0.0041 | 0.0071 | 0.0104 | 0.0153 | 0.0203 | 49% |
| Ba–Se | 3.248 | 1 | 0.0028 | 0.0042 | 0.0072 | 0.0105 | 0.0155 | 0.0205 | 49% |
| Ba–Se | 3.248 | 1 | 0.0028 | 0.0042 | 0.0072 | 0.0104 | 0.0154 | 0.0205 | 49% |
| Ba–Se | 3.249 | 1 | 0.0028 | 0.0042 | 0.0073 | 0.0106 | 0.0157 | 0.0208 | 49% |
| Ba–Se | 3.250 | 1 | 0.0028 | 0.0042 | 0.0072 | 0.0105 | 0.0155 | 0.0205 | 49% |
| Ba–Se | 3.251 | 1 | 0.0028 | 0.0041 | 0.0071 | 0.0104 | 0.0154 | 0.0204 | 49% |
| Ba–Se | 3.252 | 1 | 0.0028 | 0.0042 | 0.0073 | 0.0107 | 0.0158 | 0.0210 | 49% |
| Ba–Se | 3.256 | 1 | 0.0028 | 0.0042 | 0.0073 | 0.0106 | 0.0157 | 0.0209 | 48% |
| Ba–Se | 3.256 | 1 | 0.0028 | 0.0043 | 0.0074 | 0.0108 | 0.0160 | 0.0212 | 48% |
| Ba–Se | 3.256 | 1 | 0.0028 | 0.0042 | 0.0073 | 0.0106 | 0.0157 | 0.0208 | 48% |
| Ba–Se | 3.257 | 1 | 0.0028 | 0.0043 | 0.0074 | 0.0108 | 0.0160 | 0.0212 | 48% |
| Ba–Se | 3.258 | 1 | 0.0029 | 0.0044 | 0.0076 | 0.0111 | 0.0164 | 0.0218 | 52% |
| Ba–Se | 3.258 | 1 | 0.0028 | 0.0041 | 0.0071 | 0.0103 | 0.0153 | 0.0203 | 48% |
| Ba–Se | 3.259 | 1 | 0.0028 | 0.0042 | 0.0073 | 0.0107 | 0.0158 | 0.0210 | 48% |
| Ba–Se | 3.260 | 1 | 0.0028 | 0.0042 | 0.0073 | 0.0106 | 0.0156 | 0.0207 | 48% |
| Ba–Se | 3.260 | 1 | 0.0028 | 0.0042 | 0.0072 | 0.0105 | 0.0155 | 0.0206 | 47% |
| Ba–Se | 3.260 | 1 | 0.0029 | 0.0043 | 0.0075 | 0.0109 | 0.0162 | 0.0215 | 48% |
| Ba–Se | 3.260 | 1 | 0.0029 | 0.0043 | 0.0075 | 0.0109 | 0.0162 | 0.0215 | 48% |
| Ba–Se | 3.261 | 1 | 0.0028 | 0.0043 | 0.0074 | 0.0108 | 0.0160 | 0.0213 | 48% |
| Ba–Se | 3.261 | 1 | 0.0028 | 0.0042 | 0.0073 | 0.0106 | 0.0157 | 0.0209 | 49% |
| Ba–Se | 3.262 | 1 | 0.0029 | 0.0044 | 0.0077 | 0.0113 | 0.0167 | 0.0221 | 51% |
| Ba–Se | 3.263 | 1 | 0.0028 | 0.0043 | 0.0074 | 0.0108 | 0.0160 | 0.0213 | 48% |
| Ba–Se | 3.264 | 1 | 0.0028 | 0.0042 | 0.0073 | 0.0106 | 0.0157 | 0.0209 | 48% |
| Ba–Se | 3.264 | 1 | 0.0028 | 0.0042 | 0.0073 | 0.0107 | 0.0158 | 0.0209 | 48% |
| Ba–Se | 3.264 | 1 | 0.0028 | 0.0042 | 0.0073 | 0.0107 | 0.0158 | 0.0210 | 48% |
| Ba–Se | 3.264 | 1 | 0.0028 | 0.0043 | 0.0075 | 0.0109 | 0.0161 | 0.0213 | 48% |
| Ba–Se | 3.265 | 1 | 0.0029 | 0.0043 | 0.0076 | 0.0110 | 0.0163 | 0.0216 | 48% |
| Ba–Se | 3.269 | 1 | 0.0029 | 0.0044 | 0.0077 | 0.0112 | 0.0166 | 0.0220 | 47% |
| Ba–Se | 3.269 | 1 | 0.0029 | 0.0044 | 0.0077 | 0.0112 | 0.0166 | 0.0220 | 48% |
| Ba–Se | 3.270 | 1 | 0.0029 | 0.0044 | 0.0076 | 0.0111 | 0.0164 | 0.0218 | 48% |
| Ba–Se | 3.271 | 1 | 0.0029 | 0.0045 | 0.0079 | 0.0115 | 0.0170 | 0.0226 | 50% |
| Ba–Se | 3.275 | 1 | 0.0028 | 0.0044 | 0.0076 | 0.0111 | 0.0164 | 0.0217 | 50% |
| Ba–Se | 3.277 | 1 | 0.0029 | 0.0046 | 0.0080 | 0.0117 | 0.0173 | 0.0229 | 49% |
| Ba–Se | 3.278 | 1 | 0.0029 | 0.0045 | 0.0079 | 0.0116 | 0.0171 | 0.0227 | 49% |
| Ba–Se | 3.278 | 1 | 0.0029 | 0.0043 | 0.0075 | 0.0109 | 0.0161 | 0.0213 | 47% |
| Ba–Se | 3.280 | 1 | 0.0029 | 0.0044 | 0.0077 | 0.0112 | 0.0166 | 0.0221 | 50% |
| Ba–Se | 3.281 | 1 | 0.0029 | 0.0043 | 0.0075 | 0.0110 | 0.0162 | 0.0216 | 45% |
| Ba–Se | 3.283 | 1 | 0.0029 | 0.0044 | 0.0077 | 0.0112 | 0.0166 | 0.0221 | 50% |
| Ba–Se | 3.286 | 1 | 0.0029 | 0.0045 | 0.0079 | 0.0115 | 0.0171 | 0.0227 | 45% |
| Ba–Se | 3.289 | 1 | 0.0030 | 0.0047 | 0.0084 | 0.0122 | 0.0181 | 0.0240 | 48% |
| Ba–Se | 3.291 | 1 | 0.0028 | 0.0044 | 0.0076 | 0.0111 | 0.0165 | 0.0218 | 47% |
| Ba–Se | 3.299 | 1 | 0.0031 | 0.0048 | 0.0085 | 0.0124 | 0.0184 | 0.0244 | 47% |
| Ba–Se | 3.301 | 1 | 0.0029 | 0.0045 | 0.0079 | 0.0116 | 0.0171 | 0.0228 | 44% |
| Ba–Se | 3.301 | 1 | 0.0030 | 0.0048 | 0.0084 | 0.0123 | 0.0182 | 0.0242 | 43% |
| Ba–Se | 3.302 | 1 | 0.0031 | 0.0049 | 0.0087 | 0.0127 | 0.0189 | 0.0251 | 47% |
| Ba–Se | 3.305 | 1 | 0.0032 | 0.0051 | 0.0090 | 0.0132 | 0.0196 | 0.0261 | 47% |
| Ba–Se | 3.305 | 1 | 0.0030 | 0.0048 | 0.0084 | 0.0123 | 0.0183 | 0.0242 | 44% |
| Ba–Se | 3.310 | 1 | 0.0032 | 0.0053 | 0.0095 | 0.0139 | 0.0206 | 0.0273 | 48% |
| Ba–Se | 3.315 | 1 | 0.0030 | 0.0048 | 0.0085 | 0.0124 | 0.0184 | 0.0245 | 41% |
| Ba–Se | 3.318 | 1 | 0.0033 | 0.0058 | 0.0105 | 0.0154 | 0.0228 | 0.0303 | 44% |
| Ba–Se | 3.320 | 1 | 0.0031 | 0.0050 | 0.0089 | 0.0130 | 0.0192 | 0.0255 | 45% |
| Ba–Se | 3.327 | 1 | 0.0030 | 0.0049 | 0.0087 | 0.0127 | 0.0189 | 0.0251 | 42% |
| Ba–Se | 3.329 | 1 | 0.0031 | 0.0050 | 0.0089 | 0.0130 | 0.0193 | 0.0257 | 41% |
| Ba–Se | 3.338 | 1 | 0.0033 | 0.0055 | 0.0099 | 0.0146 | 0.0217 | 0.0288 | 40% |
| Ba–Se | 3.340 | 1 | 0.0037 | 0.0064 | 0.0117 | 0.0173 | 0.0257 | 0.0341 | 42% |
| Ba–Se | 3.341 | 1 | 0.0033 | 0.0054 | 0.0096 | 0.0141 | 0.0209 | 0.0277 | 42% |
| Ba–Se | 3.348 | 1 | 0.0031 | 0.0051 | 0.0091 | 0.0133 | 0.0197 | 0.0262 | 41% |
| Ba–Se | 3.360 | 1 | 0.0036 | 0.0066 | 0.0120 | 0.0177 | 0.0264 | 0.0350 | 36% |
| Ba–Se | 3.362 | 1 | 0.0032 | 0.0052 | 0.0093 | 0.0137 | 0.0203 | 0.0269 | 43% |
| Ba–Se | 3.377 | 1 | 0.0034 | 0.0060 | 0.0108 | 0.0159 | 0.0236 | 0.0314 | 36% |
| Ba–Se | 3.423 | 1 | 0.0037 | 0.0067 | 0.0123 | 0.0182 | 0.0270 | 0.0359 | 31% |
| Ba–Se | 3.481 | 1 | 0.0043 | 0.0087 | 0.0163 | 0.0241 | 0.0359 | 0.0478 | 22% |
| Ba–Se | 3.482 | 1 | 0.0044 | 0.0093 | 0.0175 | 0.0259 | 0.0386 | 0.0514 | 21% |

Where a shell is narrow, a measurement sees its thermal σ² and the static variance of its lengths added together. By kind, and split at any gap of over 0.2 Å, these are:

| Pair | Contacts in the primitive cell | Mean length (Å) | Static variance (Å²) | Thermal σ² at 20 K (Å²) | At 300 K | Range of lengths (Å) | Range of σ² at 300 K |
| --- | --- | --- | --- | --- | --- | --- | --- |
| V–N | 12 | 1.836 | 0.0065 | 0.0027 | 0.0038 | 1.736 to 2.007 | 0.0021 to 0.0081 |
| Ba–N from 2.71 Å | 25 | 2.873 | 0.0113 | 0.0056 | 0.0153 | 2.707 to 3.101 | 0.0088 to 0.0368 |
| Ba–N from 3.31 Å | 6 | 3.458 | 0.0126 | 0.0078 | 0.0338 | 3.311 to 3.611 | 0.0206 to 0.0483 |
| V–Se | 4 | 2.595 | 0.0051 | 0.0025 | 0.0060 | 2.477 to 2.666 | 0.0038 to 0.0073 |
| Ba–V | 29 | 3.683 | 0.1043 | 0.0028 | 0.0119 | 3.266 to 4.286 | 0.0057 to 0.0219 |
| Ba–Se | 92 | 3.265 | 0.0040 | 0.0029 | 0.0115 | 3.039 to 3.482 | 0.0060 to 0.0259 |

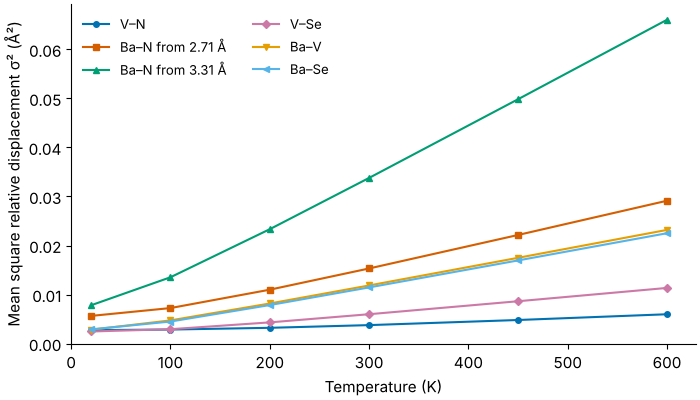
The mean σ² of each kind of near contact in S8. A stiff bond has a small value that rises slowly.

#### Pair distribution

Every pair within 13.5 Å adds a Gaussian of variance σ² at its distance. With ρᵢⱼ(r) the pairs of two elements per Å and per atom, each counted from both of its atoms, ρ the atoms per Å³ and w an element's weight, G(r) = Σ wᵢ·wⱼ·ρᵢⱼ(r)/(⟨w⟩²·r) − 4πr·ρ. Here ρ = 1/29.426. For X-rays w is taken as the atomic number, and for neutrons it is the natural element's scattering length in pymatgen's table. That length is negative for V, whose pairs with the other elements give negative peaks. At 300 K, in 1/Å²:

| r (Å) | X-rays | neutrons |
| --- | --- | --- |
| 1.20 | −0.51 | −0.51 |
| 1.30 | −0.56 | −0.56 |
| 1.40 | −0.60 | −0.60 |
| 1.50 | −0.64 | −0.64 |
| 1.60 | −0.68 | −0.68 |
| 1.70 | −0.66 | −0.78 |
| 1.80 | −0.65 | −0.86 |
| 1.90 | −0.73 | −0.87 |
| 2.00 | −0.82 | −0.88 |
| 2.10 | −0.89 | −0.90 |
| 2.20 | −0.94 | −0.94 |
| 2.30 | −0.98 | −0.98 |
| 2.40 | −0.99 | −1.03 |
| 2.50 | −0.96 | −1.04 |
| 2.60 | −0.93 | −0.87 |
| 2.70 | −0.89 | −0.40 |
| 2.80 | −0.92 | 0.01 |
| 2.90 | −0.96 | 0.28 |
| 3.00 | −0.63 | 0.88 |
| 3.10 | 0.98 | 1.94 |
| 3.20 | 3.63 | 3.26 |
| 3.30 | 4.00 | 3.00 |
| 3.40 | 1.52 | 1.06 |
| 3.50 | −0.38 | −0.37 |
| 3.60 | −0.87 | −0.84 |
| 3.70 | −0.88 | −0.97 |
| 3.80 | −0.95 | −1.06 |
| 3.90 | −1.10 | −1.13 |
| 4.00 | −1.08 | −1.13 |
| 4.10 | −0.97 | −1.09 |
| 4.20 | −0.87 | −0.96 |
| 4.30 | −0.39 | −0.51 |
| 4.40 | 0.88 | 0.53 |
| 4.50 | 2.82 | 2.01 |
| 4.60 | 4.13 | 2.90 |
| 4.70 | 3.55 | 2.32 |
| 4.80 | 1.71 | 0.91 |
| 4.90 | −0.03 | −0.11 |
| 5.00 | −1.02 | −0.38 |
| 5.10 | −1.38 | −0.38 |
| 5.20 | −1.43 | −0.42 |
| 5.30 | −1.25 | −0.42 |
| 5.40 | −0.81 | −0.31 |
| 5.50 | −0.13 | −0.04 |
| 5.60 | 0.43 | 0.29 |
| 5.70 | 0.43 | 0.27 |
| 5.80 | −0.18 | −0.24 |
| 5.90 | −1.00 | −0.84 |
| 6.00 | −1.60 | −1.16 |
| 6.10 | −1.80 | −1.23 |
| 6.20 | −1.70 | −1.27 |
| 6.30 | −1.28 | −1.13 |
| 6.40 | −0.49 | −0.62 |
| 6.50 | 0.07 | −0.14 |
| 6.60 | −0.31 | −0.26 |
| 6.70 | −1.01 | −0.62 |
| 6.80 | −1.28 | −0.71 |
| 6.90 | −1.14 | −0.63 |
| 7.00 | −0.45 | −0.30 |
| 7.10 | 1.07 | 0.69 |
| 7.20 | 3.04 | 2.12 |
| 7.30 | 3.80 | 2.76 |
| 7.40 | 2.60 | 2.00 |
| 7.50 | 0.81 | 0.82 |
| 7.60 | −0.18 | 0.14 |
| 7.70 | −0.04 | 0.19 |
| 7.80 | 1.19 | 0.97 |
| 7.90 | 2.86 | 2.07 |
| 8.00 | 3.54 | 2.49 |

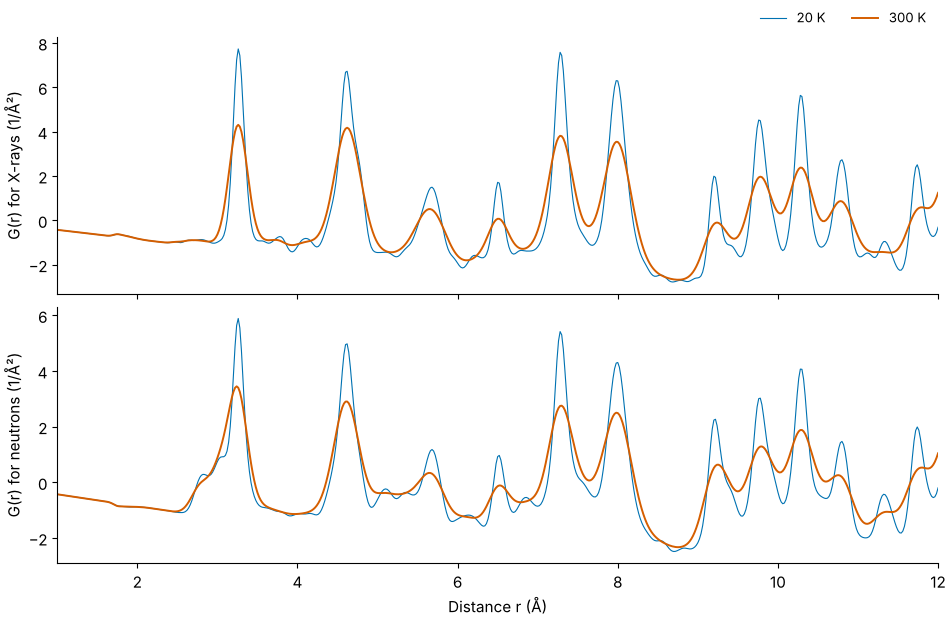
The reduced pair distribution function of S8 at 20 and 300 K, weighted for X-rays and for neutrons. The peaks' widths come from harmonic vibration alone, with no instrument's blur.

#### Kinetic energies and isotopes

An atom's kinetic energy K is half of its share of every mode's energy, and its mean force constant is its mass times its mean square angular frequency. K exceeds the classical 3kT/2 by an amount that, when hot, goes as the force constant over the mass, so among one element's sites the stiffest draws the heavy isotopes most. Modes too soft to count elsewhere are given their classical energy here. For a nominal isotope one unit heavier than the element's mean mass m, whether or not it has one, ln β = (K/kT − 3/2)/(m + 1), to first order in the mass. For the first site below at 300 K that is (52.778/25.852 − 1.5)/(14.01 + 1) = 36.09×10⁻³. Between two phases at equilibrium the difference of their 1000 ln β is the vibrational part of the fractionation, per thousand. In the heaviest elements the nucleus's size matters more.

| Element | Atoms | Nearest neighbour (Å) | K at 20 K (meV) | K at 300 K | K at 600 K | Force constant (N/m) | 1000 ln β at 300 K | At 600 K |
| --- | --- | --- | --- | --- | --- | --- | --- | --- |
| N | 1 | 1.737 | 37.378 | 52.778 | 85.360 | 181 | 36.09 | 10.06 |
| N | 1 | 1.875 | 32.896 | 48.279 | 82.527 | 112 | 24.49 | 6.41 |
| N | 1 | 1.835 | 36.658 | 51.008 | 84.106 | 149 | 31.52 | 8.44 |
| N | 1 | 1.753 | 36.536 | 52.274 | 85.062 | 174 | 34.79 | 9.67 |
| N | 1 | 1.797 | 39.750 | 53.566 | 85.699 | 188 | 38.12 | 10.50 |
| N | 1 | 1.748 | 35.280 | 51.683 | 84.734 | 166 | 33.26 | 9.25 |
| N | 1 | 1.853 | 33.910 | 49.543 | 83.290 | 130 | 27.75 | 7.39 |
| N | 1 | 1.736 | 34.529 | 51.733 | 84.827 | 169 | 33.39 | 9.37 |
| V | 1 | 1.737 | 28.771 | 47.615 | 82.335 | 398 | 6.58 | 1.78 |
| V | 1 | 1.753 | 29.733 | 48.145 | 82.641 | 424 | 6.98 | 1.89 |
| V | 1 | 1.748 | 27.358 | 46.770 | 81.857 | 358 | 5.95 | 1.60 |
| V | 1 | 1.736 | 29.142 | 47.609 | 82.310 | 395 | 6.58 | 1.77 |
| Se | 1 | 3.248 | 10.566 | 39.784 | 78.061 | 63 | 0.49 | 0.12 |
| Se | 1 | 3.243 | 10.246 | 39.737 | 78.038 | 60 | 0.46 | 0.12 |
| Se | 1 | 2.609 | 10.767 | 39.899 | 78.121 | 71 | 0.54 | 0.14 |
| Se | 1 | 3.121 | 11.177 | 39.932 | 78.136 | 73 | 0.56 | 0.14 |
| Se | 1 | 3.239 | 10.822 | 39.833 | 78.086 | 66 | 0.51 | 0.13 |
| Se | 1 | 3.143 | 10.952 | 39.867 | 78.103 | 69 | 0.53 | 0.13 |
| Se | 1 | 2.628 | 10.580 | 39.876 | 78.109 | 69 | 0.53 | 0.13 |
| Se | 1 | 3.198 | 11.069 | 39.893 | 78.117 | 70 | 0.54 | 0.14 |
| Se | 1 | 3.238 | 10.559 | 39.783 | 78.061 | 63 | 0.49 | 0.12 |
| Se | 1 | 3.256 | 10.376 | 39.751 | 78.045 | 61 | 0.47 | 0.12 |
| Se | 1 | 2.477 | 13.132 | 40.529 | 78.443 | 111 | 0.85 | 0.21 |
| Se | 1 | 3.156 | 11.110 | 39.907 | 78.124 | 71 | 0.55 | 0.14 |
| Se | 1 | 3.237 | 10.714 | 39.812 | 78.075 | 65 | 0.50 | 0.13 |
| Se | 1 | 3.237 | 10.859 | 39.841 | 78.090 | 67 | 0.51 | 0.13 |
| Se | 1 | 2.666 | 11.704 | 40.074 | 78.209 | 82 | 0.63 | 0.16 |
| Se | 1 | 3.201 | 10.777 | 39.834 | 78.087 | 67 | 0.51 | 0.13 |
| Ba | 1 | 3.208 | 8.628 | 39.473 | 77.905 | 76 | 0.19 | 0.05 |
| Ba | 1 | 3.039 | 8.930 | 39.537 | 77.937 | 83 | 0.21 | 0.05 |
| Ba | 1 | 2.972 | 8.028 | 39.405 | 77.871 | 69 | 0.18 | 0.04 |
| Ba | 1 | 2.758 | 8.475 | 39.509 | 77.924 | 80 | 0.20 | 0.05 |
| Ba | 1 | 2.873 | 8.227 | 39.422 | 77.879 | 71 | 0.18 | 0.05 |
| Ba | 1 | 3.243 | 8.567 | 39.463 | 77.900 | 75 | 0.19 | 0.05 |
| Ba | 1 | 3.233 | 8.510 | 39.451 | 77.894 | 74 | 0.19 | 0.05 |
| Ba | 1 | 2.970 | 8.337 | 39.440 | 77.889 | 73 | 0.19 | 0.05 |
| Ba | 1 | 2.809 | 9.689 | 39.711 | 78.026 | 103 | 0.26 | 0.07 |
| Ba | 1 | 3.143 | 8.351 | 39.455 | 77.896 | 74 | 0.19 | 0.05 |
| Ba | 1 | 3.243 | 8.565 | 39.463 | 77.900 | 75 | 0.19 | 0.05 |
| Ba | 1 | 3.237 | 8.403 | 39.436 | 77.886 | 72 | 0.18 | 0.05 |
| Ba | 1 | 2.974 | 8.258 | 39.417 | 77.877 | 70 | 0.18 | 0.04 |
| Ba | 1 | 2.725 | 9.886 | 39.780 | 78.062 | 110 | 0.28 | 0.07 |
| Ba | 1 | 2.776 | 8.382 | 39.439 | 77.888 | 72 | 0.18 | 0.05 |
| Ba | 1 | 3.246 | 8.551 | 39.460 | 77.898 | 75 | 0.19 | 0.05 |
| Ba | 1 | 3.237 | 8.139 | 39.401 | 77.869 | 68 | 0.17 | 0.04 |
| Ba | 1 | 3.003 | 8.648 | 39.490 | 77.914 | 78 | 0.20 | 0.05 |
| Ba | 1 | 2.707 | 7.865 | 39.413 | 77.876 | 70 | 0.18 | 0.04 |
| Ba | 1 | 2.849 | 8.069 | 39.381 | 77.859 | 66 | 0.17 | 0.04 |

### Limits

As a test, six supercells were drawn from the harmonic phonons' own distribution of displacements, with zero-point motion. This is the rms force that the harmonic constants miss in them, as a share of the whole, at the first of 100, 300 and 600 K where it passes 40%. The test's supercell is smaller than the phonons', and has harmonic constants of its own. A large share need not shift an element's mean frequency much.

| T (K) | All atoms of S8 | N | V | Se | Ba |
| --- | --- | --- | --- | --- | --- |
| 600 | 46% | 56% | 50% | 33% | 33% |

The motion is harmonic, so the peaks are symmetric. These values have no error bar of their own. The potential has no spins, so magnetic order, its heat capacity and its coupling to the lattice are left out. In S8 46% of the rms force at 600 K isn't harmonic, so its values at that temperature and above are rough. No separate long-range electric term is added to the phonons, so the splitting of longitudinal from transverse optical modes is missing at Γ and rough near it.

## Thermoelectric transport in Ba5VSe4N2 (S8)

The bands are VASP's, in r²SCAN, with a Hubbard U where the polymorph has one.

The values are those of state S8, which stands for the polymorph. The bands, and any rates of scattering, are those of the calculation of the carriers.

### From the bands alone

The Seebeck coefficient S is the mean entropy that a carrier takes with it, over its charge. It depends on how the time between collisions changes with energy, and not on its size, so with few carriers, all of one kind, the bands nearly settle it. Rigid bands are filled to each doping. Two simple models show how much it hangs on the scattering: one time for all carriers, and a rate in proportion to the density of states, as sound waves give. σ/τ is the conductivity for each second of that one time. A mean S is tr(σS)/tr σ, in which each direction counts by its conductivity, so off-diagonal terms can put it outside the three entries shown. The second model's rate can turn the sign of S, which is that model's doing and no prediction. Where heat excites about as many carriers as the doping gives, electrons and holes cancel in S, which then hangs on the gap and on the ratio of their times.

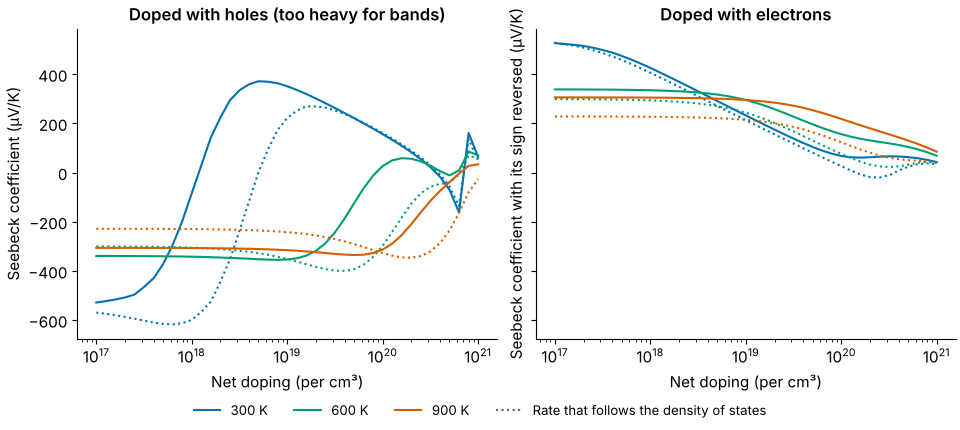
The Seebeck coefficient of Ba5VSe4N2 (S8) from its bands alone, for grains side by side. Solid lines give every carrier the same time between collisions, and dotted ones a rate of scattering in proportion to the density of states. Where the carriers are too heavy for bands, the values are only formal.

With holes, which are too heavy for band transport, so that these are formal values, BoltzTraP2's sums give the following, with S in μV/K:

| T (K) | Net doping per cm³ | Fermi level into the band (eV) | S xx | S yy | S zz | Mean S | Mean S in the second model | σ/τ (S/(m s)) |
| --- | --- | --- | --- | --- | --- | --- | --- | --- |
| 300 | 10¹⁷ | −0.179 | −491 | −577 | −49 | −528 | −570 | 8.24×10¹⁵ |
| 300 | 3×10¹⁷ | −0.167 | −393 | −587 | +214 | −473 | −600 | 5.61×10¹⁵ |
| 300 | 10¹⁸ | −0.142 | +62 | −459 | +449 | −84 | −599 | 3.69×10¹⁵ |
| 300 | 3×10¹⁸ | −0.114 | +373 | +46 | +426 | +325 | −263 | 5.93×10¹⁵ |
| 300 | 10¹⁹ | −0.083 | +356 | +318 | +332 | +351 | +222 | 1.75×10¹⁶ |
| 300 | 3×10¹⁹ | −0.053 | +268 | +271 | +236 | +267 | +255 | 5.08×10¹⁶ |
| 300 | 10²⁰ | −0.018 | +156 | +165 | +125 | +156 | +161 | 1.54×10¹⁷ |
| 300 | 3×10²⁰ | +0.026 | +27 | +41 | +7 | +30 | +37 | 3.24×10¹⁷ |
| 300 | 10²¹ | +0.260 | +57 | +63 | +71 | +62 | +49 | 4.61×10¹⁷ |
| 600 | 10¹⁷ | −0.208 | −328 | −349 | −404 | −339 | −300 | 3.18×10¹⁷ |
| 600 | 3×10¹⁷ | −0.208 | −329 | −350 | −403 | −340 | −301 | 3.13×10¹⁷ |
| 600 | 10¹⁸ | −0.205 | −330 | −353 | −399 | −342 | −305 | 2.99×10¹⁷ |
| 600 | 3×10¹⁸ | −0.197 | −333 | −363 | −386 | −348 | −317 | 2.62×10¹⁷ |
| 600 | 10¹⁹ | −0.173 | −322 | −390 | −302 | −353 | −352 | 1.76×10¹⁷ |
| 600 | 3×10¹⁹ | −0.128 | −177 | −390 | −37 | −255 | −398 | 9.92×10¹⁶ |
| 600 | 10²⁰ | −0.062 | +63 | −130 | +102 | +27 | −298 | 1.06×10¹⁷ |
| 600 | 3×10²⁰ | +0.017 | +23 | +77 | +17 | +32 | −62 | 1.87×10¹⁷ |
| 600 | 10²¹ | +0.238 | −3 | +87 | −41 | +70 | +58 | 3.05×10¹⁷ |
| 900 | 10¹⁷ | −0.220 | −298 | −312 | −362 | −306 | −229 | 1.09×10¹⁸ |
| 900 | 3×10¹⁷ | −0.219 | −298 | −312 | −362 | −306 | −229 | 1.08×10¹⁸ |
| 900 | 10¹⁸ | −0.218 | −299 | −313 | −362 | −307 | −230 | 1.07×10¹⁸ |
| 900 | 3×10¹⁸ | −0.215 | −301 | −316 | −363 | −309 | −233 | 1.04×10¹⁸ |
| 900 | 10¹⁹ | −0.205 | −306 | −324 | −366 | −316 | −242 | 9.26×10¹⁷ |
| 900 | 3×10¹⁹ | −0.178 | −315 | −344 | −365 | −330 | −268 | 6.84×10¹⁷ |
| 900 | 10²⁰ | −0.107 | −273 | −365 | −270 | −313 | −327 | 3.39×10¹⁷ |
| 900 | 3×10²⁰ | −0.001 | −109 | −161 | −89 | −125 | −326 | 2.11×10¹⁷ |
| 900 | 10²¹ | +0.221 | −72 | +71 | −108 | +34 | −26 | 2.64×10¹⁷ |

With four different tenths of the k-points left out of the fit, the mean S at 300 K and 10¹⁹ holes per cm³ is +351.0, +350.9, +351.1 and +351.7.

With electrons, BoltzTraP2's sums give the following, with S in μV/K:

| T (K) | Net doping per cm³ | Fermi level into the band (eV) | S xx | S yy | S zz | Mean S | Mean S in the second model | σ/τ (S/(m s)) |
| --- | --- | --- | --- | --- | --- | --- | --- | --- |
| 300 | 10¹⁷ | −0.110 | −512 | −543 | −317 | −526 | −528 | 1.35×10¹⁶ |
| 300 | 3×10¹⁷ | −0.098 | −495 | −507 | −454 | −501 | −489 | 2.13×10¹⁶ |
| 300 | 10¹⁸ | −0.072 | −425 | −426 | −504 | −426 | −406 | 5.59×10¹⁶ |
| 300 | 3×10¹⁸ | −0.043 | −335 | −334 | −433 | −335 | −315 | 1.62×10¹⁷ |
| 300 | 10¹⁹ | −0.008 | −233 | −231 | −337 | −233 | −213 | 5.33×10¹⁷ |
| 300 | 3×10¹⁹ | +0.034 | −143 | −141 | −254 | −142 | −122 | 1.54×10¹⁸ |
| 300 | 10²⁰ | +0.112 | −67 | −66 | −178 | −68 | −26 | 4.41×10¹⁸ |
| 300 | 3×10²⁰ | +0.213 | −63 | −68 | −83 | −66 | +13 | 1.01×10¹⁹ |
| 300 | 10²¹ | +0.357 | −43 | −44 | −23 | −43 | −34 | 3.19×10¹⁹ |
| 600 | 10¹⁷ | −0.094 | −328 | −348 | −405 | −338 | −299 | 3.22×10¹⁷ |
| 600 | 3×10¹⁷ | −0.093 | −328 | −347 | −406 | −338 | −298 | 3.26×10¹⁷ |
| 600 | 10¹⁸ | −0.090 | −325 | −343 | −408 | −335 | −294 | 3.42×10¹⁷ |
| 600 | 3×10¹⁸ | −0.082 | −319 | −332 | −412 | −326 | −282 | 3.91×10¹⁷ |
| 600 | 10¹⁹ | −0.057 | −291 | −297 | −403 | −295 | −244 | 6.06×10¹⁷ |
| 600 | 3×10¹⁹ | −0.005 | −229 | −230 | −345 | −231 | −171 | 1.37×10¹⁸ |
| 600 | 10²⁰ | +0.082 | −154 | −156 | −239 | −156 | −76 | 3.98×10¹⁸ |
| 600 | 3×10²⁰ | +0.189 | −118 | −123 | −134 | −120 | −23 | 1.01×10¹⁹ |
| 600 | 10²¹ | +0.351 | −68 | −70 | −59 | −69 | −40 | 3.06×10¹⁹ |
| 900 | 10¹⁷ | −0.083 | −298 | −312 | −361 | −306 | −228 | 1.09×10¹⁸ |
| 900 | 3×10¹⁷ | −0.083 | −298 | −312 | −361 | −306 | −228 | 1.09×10¹⁸ |
| 900 | 10¹⁸ | −0.082 | −297 | −311 | −361 | −305 | −227 | 1.11×10¹⁸ |
| 900 | 3×10¹⁸ | −0.079 | −295 | −308 | −359 | −303 | −224 | 1.14×10¹⁸ |
| 900 | 10¹⁹ | −0.068 | −289 | −300 | −354 | −295 | −214 | 1.28×10¹⁸ |
| 900 | 3×10¹⁹ | −0.039 | −269 | −276 | −334 | −274 | −188 | 1.75×10¹⁸ |
| 900 | 10²⁰ | +0.039 | −215 | −220 | −267 | −218 | −123 | 3.80×10¹⁸ |
| 900 | 3×10²⁰ | +0.156 | −156 | −160 | −175 | −158 | −63 | 9.79×10¹⁸ |
| 900 | 10²¹ | +0.336 | −83 | −85 | −97 | −85 | −40 | 2.83×10¹⁹ |

With four different tenths of the k-points left out of the fit, the mean S at 300 K and 10¹⁹ electrons per cm³ is −232.6, −233.5, −232.5 and −231.3.

### Limits

The error bar on a Seebeck coefficient from the bands alone is its largest change when a tenth of the k-points is left out of the fit. That covers the sampling alone, and not the functional or the model. Along [−1 −1 2] the electrons' mass is over 3, so their motion that way would be by hopping, and band transport's values along it aren't to be believed. Heat excites so many carriers across this gap that a net doping of 10¹⁷ means 2.4×10¹⁷ holes or 2.4×10¹⁷ electrons per cm³ at 300 K, and the masses are for those. Spin–orbit coupling is left out of S8, though heavy elements make up much of a band edge in the run that relaxed the cell, so that side's mass is uncertain. U − J is 1.8 eV on V d, as fixed by matching HSE06's moment in polymorph S1. The moments were started parallel, as in the lowest of the calculated orders, and the cell ended with 4.0 μB. That state is kept at every temperature. That parts the two spins' edges by over 1.2 eV for holes and 8 meV for electrons. Once heat disorders the moments both spins would count alike, which can double a band's effective density of states and add up to (k/e) ln 2 to the size of its Seebeck coefficient. Any open shell's filling is the one in which the run settled, and wasn't compared with others. No power factor is given. Moments that heat has disordered would scatter the carriers and change their bands, which this calculation leaves out. The holes are so heavy that they may hop, and the Seebeck coefficient of a band then doesn't apply. The bands are taken as rigid, and as they are at 0 K. Whether the crystal can be doped so far, or survives these temperatures, isn't decided here.

## Molecular dynamics of Ba5VSe4N2, polymorph S8

Classical molecular dynamics in a learned interatomic potential, by velocity Verlet with stochastic rescaling of the velocities and of the cell, which sample the constant-temperature, constant-pressure ensemble. It asks whether the structure survives heat, where it melts, and how its atoms move. The nuclei are classical, which overstates the heat capacity and the expansion of light or stiffly bound atoms near room temperature, and understates their motion. The potential has no explicit electrons or spins. The runs last tens of picoseconds in small boxes, so surviving them shows that nothing happens quickly, and says nothing of slow decomposition.

### The box

Relaxed again in the learned potential, the cell has 48 atoms, with a = 9.198, b = 9.201 and c = 17.698 Å, α = 76.2°, β = 76.5° and γ = 90.0°. Its volume is 29.426 Å³ per atom, 1.4% less than in r²SCAN+rVV10. This is the smallest cell with its shortest edges, and all directions below refer to it.

| Atom | Element | x | y | z |
| --- | --- | --- | --- | --- |
| 1 | N | 0.4580 | 0.3514 | 0.7226 |
| 2 | N | 0.6871 | 0.3427 | 0.8204 |
| 3 | N | 0.4867 | 0.6016 | 0.8038 |
| 4 | N | 0.4441 | 0.9311 | 0.7296 |
| 5 | N | 0.6833 | 0.8591 | 0.8157 |
| 6 | N | 0.0209 | 0.8648 | 0.7304 |
| 7 | N | 0.9252 | 0.1021 | 0.8219 |
| 8 | N | 0.0119 | 0.4410 | 0.8003 |
| 9 | V | 0.4973 | 0.4021 | 0.8046 |
| 10 | V | 0.5003 | 0.8065 | 0.8078 |
| 11 | V | 0.8976 | 0.9085 | 0.8122 |
| 12 | V | 0.8767 | 0.2935 | 0.8374 |
| 13 | Se | 0.4918 | 0.9080 | 0.1518 |
| 14 | Se | 0.1530 | 0.0671 | 0.3517 |
| 15 | Se | 0.3234 | 0.7617 | 0.9508 |
| 16 | Se | 0.8212 | 0.2325 | 0.5398 |
| 17 | Se | 0.9887 | 0.9077 | 0.1575 |
| 18 | Se | 0.1534 | 0.5698 | 0.3479 |
| 19 | Se | 0.3334 | 0.2483 | 0.9429 |
| 20 | Se | 0.3096 | 0.2313 | 0.5485 |
| 21 | Se | 0.9947 | 0.4081 | 0.1500 |
| 22 | Se | 0.6514 | 0.5663 | 0.3539 |
| 23 | Se | 0.8165 | 0.2446 | 0.9854 |
| 24 | Se | 0.3128 | 0.7262 | 0.5451 |
| 25 | Se | 0.4868 | 0.4090 | 0.1555 |
| 26 | Se | 0.6468 | 0.0634 | 0.3614 |
| 27 | Se | 0.8394 | 0.7409 | 0.9623 |
| 28 | Se | 0.8174 | 0.7254 | 0.5502 |
| 29 | Ba | 0.9039 | 0.3179 | 0.3476 |
| 30 | Ba | 0.7332 | 0.1534 | 0.1675 |
| 31 | Ba | 0.0794 | 0.4914 | 0.9487 |
| 32 | Ba | 0.2436 | 0.6643 | 0.7336 |
| 33 | Ba | 0.0624 | 0.9749 | 0.5602 |
| 34 | Ba | 0.4019 | 0.3166 | 0.3525 |
| 35 | Ba | 0.7407 | 0.6556 | 0.1559 |
| 36 | Ba | 0.5816 | 0.5055 | 0.9566 |
| 37 | Ba | 0.8038 | 0.6343 | 0.7380 |
| 38 | Ba | 0.0693 | 0.4817 | 0.5363 |
| 39 | Ba | 0.4035 | 0.8190 | 0.3497 |
| 40 | Ba | 0.2415 | 0.6612 | 0.1496 |
| 41 | Ba | 0.5915 | 0.0038 | 0.9517 |
| 42 | Ba | 0.6865 | 0.1436 | 0.7246 |
| 43 | Ba | 0.5577 | 0.4739 | 0.5590 |
| 44 | Ba | 0.9005 | 0.8184 | 0.3538 |
| 45 | Ba | 0.2432 | 0.1587 | 0.1516 |
| 46 | Ba | 0.0595 | 0.0012 | 0.9636 |
| 47 | Ba | 0.2345 | 0.1452 | 0.7411 |
| 48 | Ba | 0.5562 | 0.9714 | 0.5614 |

It was repeated 2×2×2 times, which gives 384 atoms and a box 17.8 Å wide at its narrowest. The time step was 2 fs, set by the lightest atom.

### Heating until it flows

Three independent runs began at 100 K and were heated at 20 K/ps at zero pressure, with the cell free to change size and shape. The first run's table has every element. Each row is a mean over 2 ps. An element's order is the projection of its 20 strongest Bragg amplitudes on those of the crystal at rest, Re Σ F(hkl) F₀(hkl)* / Σ |F₀(hkl)|². Vibration lowers it gently, and melting takes it to 0. Its move is the mean squared shift, in Å², of its atoms' mean positions since two rows before. The order counts as lost from where its mean over the atoms stays under 0.25, which sliding layers or turning groups can bring about too. The box flows from where every element's move stays over 1.5 Å².

| T (K) | Enthalpy (meV/atom) | V (Å³/atom) | N order | V order | Se order | Ba order | Mean order | N move | V move | Se move | Ba move |
| --- | --- | --- | --- | --- | --- | --- | --- | --- | --- | --- | --- |
| 120 | 0.0 | 29.555 | 0.99 | 1.00 | 0.99 | 0.98 | 0.99 | 0.00 | 0.00 | 0.00 | 0.00 |
| 160 | 10.2 | 29.596 | 0.98 | 1.00 | 0.98 | 0.98 | 0.98 | 0.00 | 0.00 | 0.00 | 0.00 |
| 200 | 20.4 | 29.552 | 0.97 | 1.00 | 0.98 | 0.97 | 0.98 | 0.03 | 0.01 | 0.00 | 0.01 |
| 240 | 30.7 | 29.586 | 0.94 | 0.99 | 0.97 | 0.95 | 0.96 | 0.13 | 0.03 | 0.02 | 0.03 |
| 280 | 41.3 | 29.573 | 0.93 | 0.99 | 0.96 | 0.94 | 0.95 | 0.10 | 0.03 | 0.02 | 0.02 |
| 320 | 48.5 | 29.620 | 0.93 | 0.98 | 0.96 | 0.93 | 0.94 | 0.01 | 0.01 | 0.01 | 0.01 |
| 360 | 59.5 | 29.614 | 0.91 | 0.98 | 0.94 | 0.92 | 0.93 | 0.01 | 0.01 | 0.01 | 0.01 |
| 400 | 72.7 | 29.737 | 0.91 | 0.97 | 0.93 | 0.91 | 0.92 | 0.00 | 0.00 | 0.00 | 0.00 |
| 440 | 83.0 | 29.755 | 0.90 | 0.97 | 0.93 | 0.90 | 0.92 | 0.01 | 0.00 | 0.00 | 0.00 |
| 480 | 93.9 | 29.821 | 0.89 | 0.96 | 0.91 | 0.89 | 0.90 | 0.01 | 0.01 | 0.01 | 0.01 |
| 520 | 105.1 | 29.837 | 0.89 | 0.97 | 0.92 | 0.89 | 0.90 | 0.00 | 0.00 | 0.00 | 0.00 |
| 560 | 115.2 | 29.955 | 0.89 | 0.96 | 0.91 | 0.89 | 0.90 | 0.00 | 0.00 | 0.00 | 0.00 |
| 600 | 129.3 | 30.036 | 0.87 | 0.96 | 0.91 | 0.88 | 0.89 | 0.02 | 0.01 | 0.01 | 0.01 |
| 640 | 136.4 | 30.191 | 0.89 | 0.96 | 0.91 | 0.88 | 0.90 | 0.01 | 0.00 | 0.00 | 0.00 |
| 680 | 152.6 | 30.162 | 0.83 | 0.94 | 0.87 | 0.84 | 0.86 | 0.04 | 0.01 | 0.01 | 0.01 |
| 720 | 160.0 | 30.141 | 0.85 | 0.95 | 0.88 | 0.85 | 0.87 | 0.01 | 0.01 | 0.01 | 0.01 |
| 760 | 170.7 | 30.185 | 0.85 | 0.95 | 0.89 | 0.85 | 0.87 | 0.03 | 0.02 | 0.02 | 0.02 |
| 800 | 185.8 | 30.348 | 0.83 | 0.94 | 0.87 | 0.85 | 0.86 | 0.03 | 0.02 | 0.02 | 0.02 |
| 840 | 192.7 | 30.334 | 0.83 | 0.94 | 0.87 | 0.84 | 0.86 | 0.03 | 0.01 | 0.01 | 0.02 |
| 880 | 208.8 | 30.448 | 0.83 | 0.94 | 0.85 | 0.81 | 0.84 | 0.01 | 0.00 | 0.01 | 0.01 |
| 920 | 215.2 | 30.524 | 0.83 | 0.93 | 0.85 | 0.82 | 0.84 | 0.02 | 0.01 | 0.00 | 0.01 |
| 960 | 225.6 | 30.389 | 0.85 | 0.95 | 0.87 | 0.85 | 0.87 | 0.06 | 0.03 | 0.03 | 0.03 |
| 1000 | 240.1 | 30.697 | 0.85 | 0.95 | 0.86 | 0.83 | 0.85 | 0.09 | 0.05 | 0.05 | 0.06 |
| 1040 | 233.6 | 30.729 | 0.84 | 0.95 | 0.84 | 0.81 | 0.84 | 0.02 | 0.01 | 0.01 | 0.01 |
| 1080 | 256.2 | 30.610 | 0.82 | 0.93 | 0.85 | 0.81 | 0.84 | 0.04 | 0.02 | 0.02 | 0.02 |
| 1120 | 277.1 | 30.780 | 0.82 | 0.94 | 0.83 | 0.80 | 0.83 | 0.02 | 0.01 | 0.01 | 0.01 |
| 1160 | 271.1 | 30.827 | 0.80 | 0.92 | 0.82 | 0.78 | 0.81 | 0.06 | 0.02 | 0.03 | 0.03 |
| 1200 | 290.3 | 30.821 | 0.81 | 0.94 | 0.84 | 0.81 | 0.83 | 0.06 | 0.03 | 0.04 | 0.04 |
| 1240 | 304.1 | 30.861 | 0.80 | 0.93 | 0.82 | 0.79 | 0.81 | 0.10 | 0.05 | 0.07 | 0.07 |
| 1280 | 328.8 | 31.189 | 0.78 | 0.90 | 0.77 | 0.73 | 0.76 | 0.11 | 0.06 | 0.06 | 0.06 |
| 1320 | 328.3 | 31.167 | 0.78 | 0.92 | 0.80 | 0.75 | 0.79 | 0.03 | 0.01 | 0.02 | 0.02 |
| 1360 | 346.1 | 31.226 | 0.78 | 0.92 | 0.81 | 0.76 | 0.79 | 0.14 | 0.08 | 0.09 | 0.10 |
| 1400 | 347.0 | 31.027 | 0.80 | 0.93 | 0.82 | 0.78 | 0.81 | 0.02 | 0.01 | 0.01 | 0.02 |
| 1440 | 352.3 | 31.055 | 0.81 | 0.93 | 0.84 | 0.81 | 0.83 | 0.03 | 0.01 | 0.01 | 0.02 |
| 1480 | 380.3 | 31.445 | 0.74 | 0.90 | 0.81 | 0.76 | 0.79 | 0.05 | 0.02 | 0.03 | 0.03 |
| 1520 | 389.8 | 31.395 | 0.75 | 0.91 | 0.76 | 0.72 | 0.75 | 0.08 | 0.04 | 0.05 | 0.06 |
| 1560 | 407.7 | 31.462 | 0.77 | 0.90 | 0.79 | 0.75 | 0.78 | 0.06 | 0.03 | 0.02 | 0.03 |
| 1600 | 420.3 | 31.678 | 0.75 | 0.90 | 0.76 | 0.71 | 0.75 | 0.17 | 0.09 | 0.15 | 0.15 |
| 1640 | 425.2 | 31.752 | 0.72 | 0.85 | 0.71 | 0.68 | 0.71 | 0.22 | 0.14 | 0.12 | 0.13 |
| 1680 | 431.0 | 32.073 | 0.72 | 0.87 | 0.77 | 0.72 | 0.75 | 0.11 | 0.06 | 0.05 | 0.06 |
| 1720 | 449.7 | 32.027 | 0.73 | 0.86 | 0.76 | 0.71 | 0.74 | 0.39 | 0.24 | 0.22 | 0.23 |
| 1760 | 466.2 | 31.787 | 0.73 | 0.87 | 0.73 | 0.69 | 0.73 | 0.19 | 0.11 | 0.13 | 0.14 |
| 1800 | 476.5 | 32.064 | 0.70 | 0.87 | 0.73 | 0.69 | 0.72 | 0.17 | 0.09 | 0.08 | 0.09 |
| 1840 | 482.7 | 32.047 | 0.66 | 0.83 | 0.69 | 0.61 | 0.67 | 0.41 | 0.25 | 0.25 | 0.28 |
| 1880 | 492.2 | 32.290 | 0.71 | 0.85 | 0.73 | 0.68 | 0.72 | 0.09 | 0.04 | 0.03 | 0.04 |
| 1920 | 524.3 | 32.351 | 0.64 | 0.78 | 0.68 | 0.62 | 0.65 | 0.18 | 0.14 | 0.06 | 0.08 |
| 1960 | 524.2 | 32.367 | 0.61 | 0.78 | 0.66 | 0.62 | 0.64 | 0.18 | 0.09 | 0.06 | 0.08 |
| 2000 | 548.0 | 32.541 | 0.63 | 0.79 | 0.67 | 0.64 | 0.66 | 0.26 | 0.20 | 0.10 | 0.13 |
| 2040 | 542.5 | 32.272 | 0.65 | 0.80 | 0.70 | 0.67 | 0.69 | 0.23 | 0.16 | 0.10 | 0.12 |
| 2080 | 538.2 | 31.960 | 0.72 | 0.88 | 0.76 | 0.71 | 0.74 | 0.33 | 0.24 | 0.10 | 0.14 |
| 2120 | 579.3 | 32.533 | 0.67 | 0.83 | 0.69 | 0.63 | 0.68 | 0.40 | 0.23 | 0.16 | 0.17 |
| 2160 | 591.7 | 32.696 | 0.64 | 0.82 | 0.70 | 0.66 | 0.68 | 0.65 | 0.12 | 0.10 | 0.10 |
| 2200 | 601.3 | 33.069 | 0.66 | 0.82 | 0.67 | 0.64 | 0.67 | 0.54 | 0.21 | 0.20 | 0.19 |
| 2240 | 621.9 | 33.002 | 0.61 | 0.79 | 0.66 | 0.62 | 0.64 | 0.56 | 0.40 | 0.20 | 0.21 |
| 2280 | 637.7 | 32.914 | 0.53 | 0.72 | 0.63 | 0.57 | 0.60 | 0.74 | 0.50 | 0.13 | 0.18 |
| 2320 | 643.9 | 32.891 | 0.39 | 0.54 | 0.56 | 0.48 | 0.50 | 2.37 | 2.03 | 0.31 | 0.53 |
| 2360 | 653.1 | 33.187 | 0.31 | 0.46 | 0.55 | 0.46 | 0.46 | 1.61 | 1.82 | 0.27 | 0.40 |
| 2400 | 650.9 | 33.426 | 0.27 | 0.41 | 0.53 | 0.45 | 0.45 | 0.64 | 0.33 | 0.17 | 0.22 |
| 2440 | 690.3 | 33.880 | 0.28 | 0.45 | 0.52 | 0.43 | 0.44 | 0.54 | 0.47 | 0.17 | 0.20 |
| 2480 | 736.2 | 34.248 | 0.23 | 0.37 | 0.48 | 0.39 | 0.39 | 0.97 | 0.39 | 0.34 | 0.30 |
| 2520 | 762.1 | 34.702 | 0.20 | 0.32 | 0.41 | 0.34 | 0.34 | 1.54 | 1.06 | 0.33 | 0.61 |
| 2560 | 761.3 | 34.838 | 0.19 | 0.33 | 0.46 | 0.37 | 0.37 | 2.69 | 1.60 | 0.72 | 0.84 |
| 2600 | 799.8 | 35.117 | 0.28 | 0.42 | 0.45 | 0.37 | 0.39 | 2.99 | 2.16 | 1.13 | 0.80 |
| 2640 | 855.1 | 35.637 | 0.18 | 0.29 | 0.40 | 0.34 | 0.33 | 3.35 | 2.80 | 1.08 | 1.29 |
| 2680 | 868.8 | 36.104 | 0.15 | 0.23 | 0.28 | 0.23 | 0.23 | 4.72 | 3.70 | 1.56 | 3.15 |
| 2720 | 930.7 | 36.228 | 0.13 | 0.17 | 0.10 | 0.08 | 0.10 | 6.07 | 4.87 | 6.03 | 7.58 |
| 2760 | 977.9 | 37.516 | 0.10 | 0.13 | 0.03 | 0.02 | 0.04 | 9.68 | 6.85 | 11.31 | 10.56 |
| 2800 | 1001.1 | 38.161 | 0.09 | 0.09 | 0.00 | 0.00 | 0.02 | 16.33 | 12.81 | 16.17 | 15.46 |
| 2840 | 1017.4 | 37.962 | 0.09 | 0.07 | 0.00 | 0.02 | 0.03 | 12.54 | 9.48 | 17.36 | 15.39 |
| 2880 | 1027.3 | 39.103 | 0.11 | 0.10 | 0.00 | 0.00 | 0.02 | 9.52 | 7.37 | 15.04 | 16.97 |

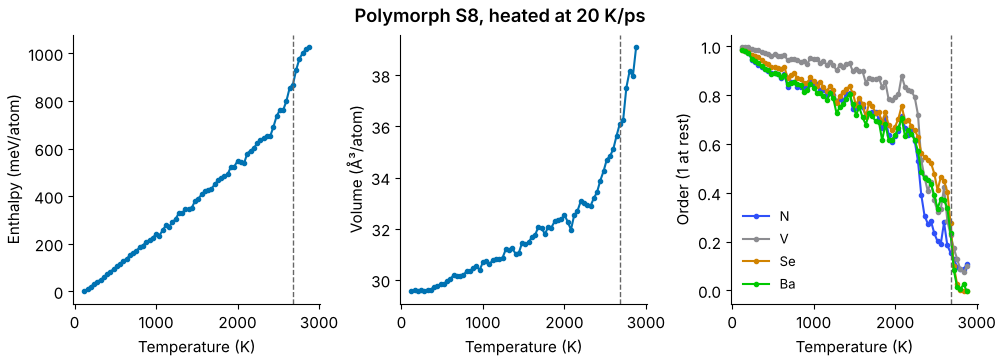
The enthalpy (from the first point), volume and each element's order as polymorph S8 is heated at 20 K/ps in the learned potential. The dashed line, at 2680 K, is where the order's mean over the atoms falls under 0.25 for good.

Heated at 20 K/ps, the crystal lost its order at about 2680 K and flowed from there. A perfect crystal with no surface superheats at this rate, so it would melt below where it flowed.

Another run, with the order's mean over the atoms, and the least move among the elements:

| T (K) | Enthalpy (meV/atom) | V (Å³/atom) | Mean order | Move |
| --- | --- | --- | --- | --- |
| 120 | 0.0 | 29.523 | 0.99 | 0.00 |
| 160 | 9.9 | 29.549 | 0.99 | 0.00 |
| 200 | 22.4 | 29.597 | 0.98 | 0.00 |
| 240 | 32.2 | 29.678 | 0.98 | 0.00 |
| 280 | 44.3 | 29.623 | 0.95 | 0.03 |
| 320 | 53.5 | 29.634 | 0.93 | 0.04 |
| 360 | 61.0 | 29.720 | 0.92 | 0.01 |
| 400 | 74.1 | 29.853 | 0.89 | 0.00 |
| 440 | 83.4 | 29.779 | 0.90 | 0.00 |
| 480 | 91.8 | 29.919 | 0.92 | 0.01 |
| 520 | 104.9 | 29.946 | 0.90 | 0.02 |
| 560 | 120.8 | 29.959 | 0.90 | 0.01 |
| 600 | 127.9 | 30.032 | 0.90 | 0.01 |
| 640 | 138.9 | 30.053 | 0.87 | 0.01 |
| 680 | 150.4 | 29.856 | 0.90 | 0.01 |
| 720 | 156.2 | 30.292 | 0.90 | 0.02 |
| 760 | 166.0 | 30.217 | 0.89 | 0.00 |
| 800 | 179.6 | 30.246 | 0.89 | 0.02 |
| 840 | 188.4 | 30.367 | 0.88 | 0.01 |
| 880 | 207.8 | 30.409 | 0.87 | 0.02 |
| 920 | 214.9 | 30.485 | 0.87 | 0.01 |
| 960 | 224.3 | 30.554 | 0.84 | 0.03 |
| 1000 | 238.4 | 30.607 | 0.83 | 0.03 |
| 1040 | 243.4 | 30.800 | 0.84 | 0.02 |
| 1080 | 266.6 | 30.820 | 0.80 | 0.04 |
| 1120 | 276.5 | 30.696 | 0.81 | 0.02 |
| 1160 | 283.2 | 30.824 | 0.81 | 0.02 |
| 1200 | 303.7 | 30.858 | 0.77 | 0.04 |
| 1240 | 313.5 | 31.006 | 0.79 | 0.03 |
| 1280 | 316.0 | 30.895 | 0.81 | 0.02 |
| 1320 | 319.7 | 31.065 | 0.82 | 0.02 |
| 1360 | 336.0 | 30.866 | 0.79 | 0.01 |
| 1400 | 362.6 | 31.336 | 0.76 | 0.03 |
| 1440 | 367.8 | 31.419 | 0.75 | 0.03 |
| 1480 | 383.5 | 31.604 | 0.73 | 0.04 |
| 1520 | 381.9 | 31.532 | 0.75 | 0.01 |
| 1560 | 406.7 | 31.448 | 0.75 | 0.03 |
| 1600 | 414.2 | 31.626 | 0.77 | 0.10 |
| 1640 | 432.5 | 32.008 | 0.77 | 0.06 |
| 1680 | 430.1 | 31.906 | 0.78 | 0.02 |
| 1720 | 446.8 | 31.985 | 0.77 | 0.03 |
| 1760 | 453.9 | 31.938 | 0.75 | 0.03 |
| 1800 | 485.9 | 31.906 | 0.72 | 0.09 |
| 1840 | 475.3 | 32.016 | 0.73 | 0.06 |
| 1880 | 509.1 | 32.281 | 0.73 | 0.05 |
| 1920 | 523.1 | 32.347 | 0.68 | 0.11 |
| 1960 | 523.8 | 32.216 | 0.67 | 0.13 |
| 2000 | 545.6 | 32.316 | 0.65 | 0.19 |
| 2040 | 560.8 | 32.662 | 0.63 | 0.10 |
| 2080 | 576.8 | 32.581 | 0.65 | 0.07 |
| 2120 | 580.1 | 32.560 | 0.68 | 0.06 |
| 2160 | 584.5 | 32.470 | 0.69 | 0.10 |
| 2200 | 599.2 | 32.353 | 0.69 | 0.08 |
| 2240 | 621.0 | 32.651 | 0.66 | 0.08 |
| 2280 | 627.0 | 32.920 | 0.66 | 0.10 |
| 2320 | 641.9 | 33.485 | 0.62 | 0.18 |
| 2360 | 673.8 | 33.436 | 0.57 | 0.18 |
| 2400 | 678.4 | 33.441 | 0.59 | 0.14 |
| 2440 | 673.2 | 33.191 | 0.53 | 0.13 |
| 2480 | 694.2 | 33.368 | 0.56 | 0.18 |
| 2520 | 736.7 | 33.296 | 0.45 | 0.23 |
| 2560 | 767.3 | 34.445 | 0.48 | 0.29 |
| 2600 | 833.8 | 34.925 | 0.37 | 0.72 |
| 2640 | 843.1 | 35.490 | 0.31 | 1.05 |
| 2680 | 904.5 | 36.332 | 0.17 | 3.24 |
| 2720 | 972.9 | 37.501 | 0.03 | 5.41 |
| 2760 | 1006.7 | 39.191 | 0.03 | 9.15 |
| 2800 | 989.0 | 37.795 | 0.02 | 9.39 |
| 2840 | 996.1 | 37.711 | 0.01 | 8.06 |

Another run, with the order's mean over the atoms, and the least move among the elements:

| T (K) | Enthalpy (meV/atom) | V (Å³/atom) | Mean order | Move |
| --- | --- | --- | --- | --- |
| 120 | 0.0 | 29.539 | 0.99 | 0.00 |
| 160 | 9.2 | 29.550 | 0.99 | 0.00 |
| 200 | 20.2 | 29.623 | 0.98 | 0.00 |
| 240 | 31.0 | 29.669 | 0.97 | 0.00 |
| 280 | 38.3 | 29.624 | 0.94 | 0.03 |
| 320 | 50.4 | 29.576 | 0.95 | 0.01 |
| 360 | 62.0 | 29.740 | 0.94 | 0.00 |
| 400 | 72.8 | 29.715 | 0.94 | 0.00 |
| 440 | 85.1 | 29.879 | 0.92 | 0.04 |
| 480 | 96.8 | 29.979 | 0.90 | 0.01 |
| 520 | 107.5 | 29.942 | 0.90 | 0.01 |
| 560 | 116.7 | 29.902 | 0.87 | 0.01 |
| 600 | 123.7 | 29.980 | 0.87 | 0.02 |
| 640 | 135.4 | 29.992 | 0.89 | 0.02 |
| 680 | 146.9 | 30.269 | 0.88 | 0.03 |
| 720 | 164.9 | 30.374 | 0.88 | 0.00 |
| 760 | 173.2 | 30.373 | 0.86 | 0.02 |
| 800 | 185.4 | 30.338 | 0.88 | 0.03 |
| 840 | 197.3 | 30.514 | 0.87 | 0.00 |
| 880 | 200.7 | 30.369 | 0.86 | 0.01 |
| 920 | 207.8 | 30.191 | 0.85 | 0.01 |
| 960 | 228.4 | 30.467 | 0.85 | 0.01 |
| 1000 | 230.6 | 30.463 | 0.86 | 0.02 |
| 1040 | 246.6 | 30.607 | 0.82 | 0.02 |
| 1080 | 256.7 | 30.447 | 0.80 | 0.01 |
| 1120 | 265.0 | 30.662 | 0.82 | 0.01 |
| 1160 | 278.2 | 30.780 | 0.79 | 0.03 |
| 1200 | 287.1 | 30.824 | 0.78 | 0.04 |
| 1240 | 303.8 | 30.973 | 0.77 | 0.02 |
| 1280 | 305.9 | 30.995 | 0.78 | 0.02 |
| 1320 | 329.7 | 31.056 | 0.76 | 0.02 |
| 1360 | 336.8 | 31.204 | 0.77 | 0.05 |
| 1400 | 348.9 | 31.155 | 0.79 | 0.03 |
| 1440 | 356.6 | 31.451 | 0.79 | 0.02 |
| 1480 | 370.3 | 31.241 | 0.77 | 0.03 |
| 1520 | 375.7 | 31.440 | 0.78 | 0.03 |
| 1560 | 370.0 | 31.292 | 0.77 | 0.05 |
| 1600 | 395.9 | 31.264 | 0.74 | 0.08 |
| 1640 | 404.3 | 31.488 | 0.74 | 0.04 |
| 1680 | 422.7 | 31.534 | 0.74 | 0.11 |
| 1720 | 461.8 | 31.967 | 0.72 | 0.03 |
| 1760 | 471.9 | 31.920 | 0.73 | 0.03 |
| 1800 | 471.5 | 31.729 | 0.74 | 0.03 |
| 1840 | 484.8 | 31.798 | 0.68 | 0.12 |
| 1880 | 498.5 | 32.342 | 0.69 | 0.06 |
| 1920 | 511.9 | 32.125 | 0.73 | 0.11 |
| 1960 | 522.6 | 32.498 | 0.69 | 0.13 |
| 2000 | 555.6 | 32.789 | 0.70 | 0.04 |
| 2040 | 546.3 | 32.589 | 0.70 | 0.06 |
| 2080 | 567.6 | 32.721 | 0.68 | 0.05 |
| 2120 | 574.3 | 32.703 | 0.66 | 0.04 |
| 2160 | 603.3 | 33.056 | 0.61 | 0.17 |
| 2200 | 622.6 | 33.240 | 0.58 | 0.20 |
| 2240 | 597.9 | 32.463 | 0.65 | 0.26 |
| 2280 | 622.2 | 33.076 | 0.64 | 0.20 |
| 2320 | 630.4 | 33.034 | 0.63 | 0.15 |
| 2360 | 664.6 | 33.395 | 0.61 | 0.09 |
| 2400 | 687.4 | 33.381 | 0.56 | 0.40 |
| 2440 | 718.6 | 34.279 | 0.51 | 0.35 |
| 2480 | 711.5 | 34.062 | 0.52 | 0.36 |
| 2520 | 758.0 | 34.493 | 0.44 | 0.47 |
| 2560 | 779.1 | 35.008 | 0.47 | 0.27 |
| 2600 | 802.2 | 34.478 | 0.43 | 0.39 |
| 2640 | 813.5 | 34.695 | 0.44 | 0.48 |
| 2680 | 860.3 | 36.102 | 0.37 | 1.38 |
| 2720 | 908.9 | 36.168 | 0.11 | 4.26 |
| 2760 | 963.9 | 37.310 | 0.03 | 4.74 |
| 2800 | 990.9 | 37.541 | 0.01 | 7.58 |
| 2840 | 995.2 | 38.048 | 0.02 | 8.38 |
| 2880 | 1062.1 | 39.300 | 0.01 | 8.15 |

Read in the same way, the runs give:

| Run | Order lost (K) | Flows (K) |
| --- | --- | --- |
| 1 | 2680 | 2680 |
| 2 | 2680 | 2680 |
| 3 | 2720 | 2720 |

Over 3 independent heating runs the order was lost at 2693 ± 20 K. That error is the runs' scatter, and leaves out the potential's own. It is the standard error of the mean, or half the step between rows if that is larger.

### The crystal beside its own melt

A second copy of the box was melted, and cooled to 1920 K. That melt and the crystal were each followed there for 8 ps at zero pressure. The enthalpy is from the crystal at rest. Errors are from five blocks, and are doubled, since blocks so short are correlated.

|  | Enthalpy (meV/atom) | V (Å³/atom) |
| --- | --- | --- |
| Crystal | 544.9 ± 10.2 | 32.437 ± 0.274 |
| Melt | 716.9 ± 10.6 | 34.809 ± 0.256 |

So the heat of melting at that temperature is 716.9 − 544.9 = 172 ± 15 meV per atom, and the volume changes by 34.809/32.437 − 1 = 7%. A melt that is thick at that temperature may not have had time to settle, which those errors leave out.

A surface takes away the barrier to melting, so such a melt was stacked on a slab of the crystal 36.1 Å thick, cut across the a axis where that leaves the least dipole. That gave 1152 atoms, 56.8 Å long, with two interfaces of 688 Å². Copies settled for 4 ps at each temperature and then ran for 40 ps at zero pressure. Melting takes up heat and freezing gives it out, so the enthalpy shows which side grows. The table has it in meV per atom, from the mean of each run's first three values.

| Time (ps) | 1520 K | 1710 K | 1900 K | 2090 K | 2280 K | 2480 K |
| --- | --- | --- | --- | --- | --- | --- |
| 1 | 8.3 | 9.5 | -2.3 | -10.1 | -1.5 | -11.4 |
| 3 | -2.0 | 2.5 | -2.3 | 4.5 | -5.9 | -3.7 |
| 5 | -6.3 | -12.0 | 4.6 | 5.5 | 7.4 | 15.1 |
| 7 | -3.7 | -7.8 | 0.6 | -5.5 | 10.2 | 39.6 |
| 9 | -9.1 | -5.6 | -3.2 | 4.2 | 3.8 | 29.8 |
| 11 | -3.6 | -11.5 | -7.5 | -10.5 | 11.3 | 25.3 |
| 13 | -15.9 | -8.3 | 1.6 | -3.1 | 22.3 | 46.1 |
| 15 | -15.3 | -11.1 | -1.7 | 4.0 | 26.4 | 51.0 |
| 17 | -12.7 | -19.3 | -9.7 | 8.8 | 50.1 | 36.9 |
| 19 | -17.9 | -23.0 | -6.7 | 15.2 | 52.1 | 35.5 |
| 21 | -26.7 | -22.2 | -10.1 | 18.4 | 57.1 | 38.6 |
| 23 | -17.8 | -24.0 | -6.7 | 6.0 | 57.3 | 41.1 |
| 25 | -25.3 | -29.8 | -7.2 | 26.2 | 57.8 | 36.5 |
| 27 | -37.0 | -34.1 | -14.4 | 33.3 | 61.3 | 60.9 |
| 29 | -30.2 | -32.4 | -6.9 | 19.1 | 71.5 | 68.6 |
| 31 | -31.2 | -34.9 | -9.0 | 23.5 | 79.0 | 76.5 |
| 33 | -20.8 | -34.2 | -18.2 | 22.0 | 67.8 | 71.0 |
| 35 | -27.5 | -32.8 | -21.4 | 26.8 | 68.2 | 44.3 |
| 37 | -33.6 | -27.9 | -9.5 | 24.2 | 79.3 | 41.3 |
| 39 | -39.8 | -34.9 | -25.6 | 34.0 | 64.4 | 40.8 |

The mean of the last three values, over the heat of melting of 172 meV per atom, is the run's rise, which is about the share of the box that melted between those times. It misses what melted sooner, so it can be small in a hot run whose slab has gone. Its error is from the scatter between successive values, taken 1.6 times since they are correlated. The table also gives the share of each element's atoms in the slab that ended within 1.5 Å of where they began, and the share of the melt's atoms within 0.7 Å of the crystal's lattice, carried on beyond its faces, at the start and at the end. A run melts if its rise is over 6% and over twice its error. If instead no element kept 30% of its places, its slab counts as gone, by melting while it settled, provided that a colder run melted. Otherwise it has only left its places, as sliding would do too. It grows if half the melt ends on the lattice, or if the enthalpy fell by 6% and the share on the lattice rose by 10 points, since a cold melt also gives out heat by relaxing.

| T (K) | Rise (%) | N kept (%) | V kept (%) | Se kept (%) | Ba kept (%) | Melt on the lattice (%) | Verdict |
| --- | --- | --- | --- | --- | --- | --- | --- |
| 1520 | -20 ± 4 | 84 | 97 | 99 | 97 | 5 to 21 | grows |
| 1710 | -19 ± 3 | 82 | 95 | 95 | 93 | 5 to 12 | steady |
| 1900 | -11 ± 4 | 81 | 97 | 91 | 89 | 6 to 17 | grows |
| 2090 | 16 ± 5 | 29 | 39 | 55 | 51 | 4 to 1 | melts |
| 2280 | 41 ± 5 | 5 | 2 | 1 | 1 | 3 to 3 | melts |
| 2480 | 24 ± 7 | 0 | 2 | 0 | 1 | 2 to 2 | melts |

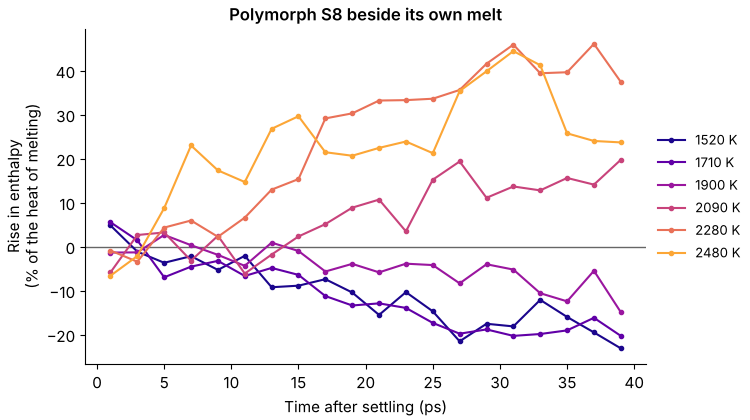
The enthalpy of a box of polymorph S8 and its melt against time, at 6 temperatures, from each run's start and as a share of the heat of melting. A rising line is melting, and a falling one is growth or a relaxing melt. A level line is a slab that neither melts nor grows, or one that has already gone.

Beside its own melt it grew at 1900 K and melted from 2090 K, so the potential's melting point lies between the two. A complex crystal grows far more slowly than it melts, and a slab this thin can melt a little below the bulk. This is melting to a liquid of the same composition, and a real sample may first split into other compounds, which takes longer than any of these runs.

### Runs at fixed temperatures

Independent runs began from the crystal at rest. Each settled for 10 ps and was measured for 20 ps at zero pressure, and then ran for 20 ps in its mean cell with a weak thermostat, so that the vibrations are undisturbed. The temperatures were chosen from the runs above. The enthalpy is measured from the crystal at rest, and errors are from five blocks.

| T set (K) | T found (K) | Enthalpy (meV/atom) | V (Å³/atom) | a (Å) | b (Å) | c (Å) | α (°) | β (°) | γ (°) |
| --- | --- | --- | --- | --- | --- | --- | --- | --- | --- |
| 300 | 301 | 78.3 ± 1.1 | 29.612 ± 0.015 | 9.229 ± 0.003 | 9.230 ± 0.002 | 17.914 ± 0.021 | 74.96 ± 0.12 | 75.22 ± 0.18 | 89.95 ± 0.04 |
| 700 | 709 | 188.1 ± 1.3 | 30.184 ± 0.014 | 9.288 ± 0.013 | 9.272 ± 0.010 | 18.102 ± 0.025 | 75.06 ± 0.15 | 74.70 ± 0.05 | 90.02 ± 0.03 |
| 1100 | 1088 | 293.0 ± 1.7 | 30.695 ± 0.047 | 9.330 ± 0.016 | 9.322 ± 0.007 | 18.097 ± 0.023 | 75.72 ± 0.19 | 75.52 ± 0.12 | 90.01 ± 0.10 |
| 1525 | 1543 | 424.5 ± 5.3 | 31.404 ± 0.065 | 9.362 ± 0.011 | 9.384 ± 0.012 | 18.323 ± 0.044 | 75.48 ± 0.35 | 75.91 ± 0.24 | 90.21 ± 0.18 |
| 1925 | 1927 | 548.5 ± 1.1 | 32.402 ± 0.026 | 9.454 ± 0.022 | 9.393 ± 0.010 | 18.605 ± 0.028 | 75.54 ± 0.35 | 76.96 ± 0.26 | 90.04 ± 0.23 |

A run that is still changing shows a drift. These are successive tenths of each measured stretch, as the enthalpy in meV per atom and V in Å³ per atom.

| Tenth | 300 K | 700 K | 1100 K | 1525 K | 1925 K |
| --- | --- | --- | --- | --- | --- |
| 1 | 80.7, 29.606 | 185.5, 30.249 | 289.7, 30.900 | 416.1, 31.191 | 552.1, 32.268 |
| 2 | 78.9, 29.643 | 196.5, 30.167 | 301.3, 30.809 | 407.4, 31.311 | 551.3, 32.415 |
| 3 | 80.3, 29.687 | 188.8, 30.256 | 295.0, 30.718 | 416.4, 31.347 | 547.6, 32.366 |
| 4 | 81.1, 29.636 | 189.2, 30.196 | 292.3, 30.574 | 408.5, 31.167 | 542.8, 32.315 |
| 5 | 78.8, 29.560 | 193.8, 30.181 | 296.3, 30.595 | 428.4, 31.264 | 554.0, 32.567 |
| 6 | 80.1, 29.647 | 182.4, 30.175 | 298.2, 30.887 | 435.9, 31.584 | 543.1, 32.274 |
| 7 | 79.5, 29.604 | 189.3, 30.299 | 292.9, 30.601 | 436.6, 31.604 | 548.6, 32.298 |
| 8 | 73.1, 29.593 | 188.7, 30.015 | 288.6, 30.694 | 439.8, 31.531 | 546.1, 32.617 |
| 9 | 75.1, 29.605 | 185.7, 30.189 | 291.2, 30.758 | 441.7, 31.452 | 548.5, 32.365 |
| 10 | 74.9, 29.536 | 181.2, 30.115 | 284.6, 30.416 | 413.7, 31.591 | 551.0, 32.534 |

Straight lines were put through the runs at 300, 700, 1100, 1525 and 1925 K. They take the two coldest runs, and further ones for as long as the framework stands, no element diffuses and the relaxed frame stays within 3 meV per atom of the coldest's (below). A line's slope is Σ (T − T̄) y / Σ (T − T̄)², where T is the temperature found and Σ (T − T̄)² = 1670679 K². With y = ln V, the volume's expansion is 89.807/1670679 = 54 ± 4 × 10⁻⁶/K. The same for a, b and c gives 14 ± 2, 12 ± 1 and 22 ± 4 × 10⁻⁶/K. With y the enthalpy in meV, the heat capacity is 481223/1670679 = 0.2880 meV/K per atom, or 3.34 ± 0.07 k. The errors are from the blocks' errors, or from the points' scatter about the line where that is larger. These are means over that range with classical nuclei, and a classical harmonic crystal has exactly 3 k.

### Whether it survives

The last frame of each run was relaxed at 0 K, cell and all. A crystal that only vibrated returns to its starting energy, one that gathered defects ends above it, and an end below it is a lower structure or distortion that this box can hold. The framework counts as standing if the order's mean over the atoms is over 0.2 and some element's is over 0.3.

| T (K) | N order | V order | Se order | Ba order | Mean order | Relaxed energy (meV/atom) | Relaxed V (Å³/atom) | Atoms off their sites |
| --- | --- | --- | --- | --- | --- | --- | --- | --- |
| 300 | 0.91 | 0.97 | 0.93 | 0.91 | 0.92 | 0.0 | 29.256 | 8 N |
| 700 | 0.87 | 0.95 | 0.89 | 0.85 | 0.88 | -0.1 | 29.268 | 8 N |
| 1100 | 0.83 | 0.93 | 0.84 | 0.80 | 0.83 | -0.3 | 29.275 | 8 N |
| 1525 | 0.76 | 0.90 | 0.79 | 0.75 | 0.78 | 0.0 | 29.315 | 6 N, 4 Se, 4 Ba |
| 1925 | 0.69 | 0.85 | 0.71 | 0.66 | 0.69 | 0.0 | 29.356 | 4 N |

The framework stood for 50 ps at 300, 700, 1100, 1525 and 1925 K. That from 1525 K ended level with the starting structure, with 14 atoms more than 0.7 Å from any starting site of their element, and 300, 700, 1100 and 1925 K gave such a state too. No element's own diffusion was resolved while the framework stood.

### Thermal motion

The atoms' paths were followed over the last 40 ps of each run.

The mean squared displacement of N, in Å²:

| Time (ps) | 300 K | 700 K | 1100 K | 1525 K | 1925 K |
| --- | --- | --- | --- | --- | --- |
| 0.05 | 0.058 | 0.135 | 0.209 | 0.294 | 0.377 |
| 0.10 | 0.072 | 0.176 | 0.289 | 0.426 | 0.579 |
| 0.15 | 0.069 | 0.176 | 0.301 | 0.465 | 0.660 |
| 0.25 | 0.096 | 0.227 | 0.372 | 0.563 | 0.799 |
| 0.45 | 0.101 | 0.251 | 0.425 | 0.670 | 0.961 |
| 0.75 | 0.100 | 0.248 | 0.403 | 0.671 | 0.997 |
| 1.35 | 0.110 | 0.270 | 0.439 | 0.710 | 1.024 |
| 2.30 | 0.105 | 0.264 | 0.418 | 0.676 | 1.044 |
| 4.00 | 0.095 | 0.233 | 0.415 | 0.672 | 1.061 |
| 6.00 | 0.094 | 0.261 | 0.431 | 0.667 | 1.096 |
| 8.00 | 0.097 | 0.247 | 0.435 | 0.689 | 1.098 |
| 10.00 | 0.116 | 0.267 | 0.407 | 0.706 | 1.058 |
| 12.00 | 0.107 | 0.254 | 0.431 | 0.706 | 1.108 |
| 14.00 | 0.106 | 0.253 | 0.452 | 0.731 | 1.047 |
| 16.00 | 0.108 | 0.254 | 0.409 | 0.636 | 1.078 |

The mean squared displacement of V, in Å²:

| Time (ps) | 300 K | 700 K | 1100 K | 1525 K | 1925 K |
| --- | --- | --- | --- | --- | --- |
| 0.05 | 0.021 | 0.048 | 0.076 | 0.108 | 0.140 |
| 0.10 | 0.036 | 0.083 | 0.136 | 0.199 | 0.271 |
| 0.15 | 0.043 | 0.098 | 0.159 | 0.239 | 0.337 |
| 0.25 | 0.054 | 0.119 | 0.196 | 0.299 | 0.431 |
| 0.45 | 0.065 | 0.141 | 0.233 | 0.379 | 0.559 |
| 0.75 | 0.065 | 0.139 | 0.211 | 0.375 | 0.583 |
| 1.35 | 0.071 | 0.152 | 0.236 | 0.404 | 0.587 |
| 2.30 | 0.068 | 0.140 | 0.216 | 0.353 | 0.580 |
| 4.00 | 0.057 | 0.118 | 0.210 | 0.352 | 0.604 |
| 6.00 | 0.056 | 0.135 | 0.227 | 0.362 | 0.621 |
| 8.00 | 0.060 | 0.126 | 0.223 | 0.378 | 0.613 |
| 10.00 | 0.073 | 0.143 | 0.211 | 0.374 | 0.607 |
| 12.00 | 0.070 | 0.141 | 0.217 | 0.378 | 0.616 |
| 14.00 | 0.067 | 0.135 | 0.236 | 0.422 | 0.578 |
| 16.00 | 0.070 | 0.134 | 0.205 | 0.324 | 0.599 |

The mean squared displacement of Se, in Å²:

| Time (ps) | 300 K | 700 K | 1100 K | 1525 K | 1925 K |
| --- | --- | --- | --- | --- | --- |
| 0.05 | 0.022 | 0.050 | 0.078 | 0.110 | 0.141 |
| 0.10 | 0.062 | 0.145 | 0.230 | 0.327 | 0.427 |
| 0.15 | 0.084 | 0.200 | 0.326 | 0.478 | 0.645 |
| 0.25 | 0.070 | 0.178 | 0.308 | 0.488 | 0.719 |
| 0.45 | 0.083 | 0.208 | 0.358 | 0.555 | 0.794 |
| 0.75 | 0.084 | 0.195 | 0.315 | 0.506 | 0.736 |
| 1.35 | 0.093 | 0.210 | 0.342 | 0.535 | 0.767 |
| 2.30 | 0.095 | 0.215 | 0.332 | 0.511 | 0.768 |
| 4.00 | 0.084 | 0.183 | 0.323 | 0.529 | 0.768 |
| 6.00 | 0.080 | 0.203 | 0.338 | 0.525 | 0.762 |
| 8.00 | 0.086 | 0.192 | 0.326 | 0.534 | 0.775 |
| 10.00 | 0.092 | 0.212 | 0.336 | 0.526 | 0.811 |
| 12.00 | 0.086 | 0.194 | 0.324 | 0.529 | 0.764 |
| 14.00 | 0.091 | 0.199 | 0.341 | 0.529 | 0.795 |
| 16.00 | 0.093 | 0.200 | 0.331 | 0.519 | 0.784 |

The mean squared displacement of Ba, in Å²:

| Time (ps) | 300 K | 700 K | 1100 K | 1525 K | 1925 K |
| --- | --- | --- | --- | --- | --- |
| 0.05 | 0.013 | 0.030 | 0.048 | 0.066 | 0.085 |
| 0.10 | 0.043 | 0.100 | 0.159 | 0.222 | 0.286 |
| 0.15 | 0.072 | 0.170 | 0.273 | 0.388 | 0.507 |
| 0.25 | 0.093 | 0.231 | 0.381 | 0.568 | 0.780 |
| 0.45 | 0.074 | 0.191 | 0.325 | 0.522 | 0.765 |
| 0.75 | 0.084 | 0.198 | 0.314 | 0.508 | 0.735 |
| 1.35 | 0.092 | 0.210 | 0.339 | 0.544 | 0.766 |
| 2.30 | 0.095 | 0.218 | 0.329 | 0.502 | 0.759 |
| 4.00 | 0.084 | 0.184 | 0.321 | 0.522 | 0.782 |
| 6.00 | 0.078 | 0.200 | 0.336 | 0.525 | 0.768 |
| 8.00 | 0.083 | 0.194 | 0.330 | 0.532 | 0.799 |
| 10.00 | 0.095 | 0.208 | 0.340 | 0.514 | 0.787 |
| 12.00 | 0.086 | 0.197 | 0.322 | 0.535 | 0.782 |
| 14.00 | 0.090 | 0.199 | 0.330 | 0.550 | 0.755 |
| 16.00 | 0.094 | 0.205 | 0.327 | 0.513 | 0.782 |

U is the variance of an atom's position along one direction, for the atoms that kept to one site, with their mean position over each picosecond within 1 Å of it, and B = 8π²U is the thermal factor that diffraction would measure. Their errors are from the scatter among copies of one site, and from how far the run was off its temperature, and are doubled, since the copies don't move independently. The counts and the furthest move compare an atom's mean position in the last picosecond with that in the first, so they leave out vibration and fast turning. D is a sixth of the slope of the mean squared displacement, between a tenth and four tenths of the run. It is resolved if it's over three times its error, from resampling the atoms, and ten atoms went beyond 2 Å, or if it's over twice its error and five went beyond 6 Å. The element then diffuses if two went beyond 6 Å, and otherwise D is an upper limit. Short of that, it changes place if any atom went beyond 2 Å, and strays if over a quarter of its atoms didn't keep to one site. Otherwise it vibrates, off its site if half its atoms ended over 0.5 Å from any.

| T (K) | Element | Atoms | Kept one site | Median from a site (Å) | U (Å²) | B (Å²) | Over 2 Å | Over 6 Å | Furthest (Å) | D (cm²/s) | Verdict |
| --- | --- | --- | --- | --- | --- | --- | --- | --- | --- | --- | --- |
| 300 | N | 64 | 56 | 0.29 | 0.0167 ± 0.0003 | 1.32 ± 0.03 | 0 | 0 | 0.4 | not resolved | vibrates |
| 300 | V | 32 | 32 | 0.27 | 0.0108 ± 0.0002 | 0.86 ± 0.01 | 0 | 0 | 0.2 | not resolved | vibrates |
| 300 | Se | 128 | 128 | 0.17 | 0.0145 ± 0.0002 | 1.14 ± 0.01 | 0 | 0 | 0.2 | not resolved | vibrates |
| 300 | Ba | 160 | 160 | 0.22 | 0.0144 ± 0.0002 | 1.13 ± 0.01 | 0 | 0 | 0.2 | not resolved | vibrates |
| 700 | N | 64 | 50 | 0.30 | 0.0395 ± 0.0014 | 3.12 ± 0.11 | 0 | 0 | 0.8 | not resolved | vibrates |
| 700 | V | 32 | 32 | 0.29 | 0.0237 ± 0.0008 | 1.87 ± 0.06 | 0 | 0 | 0.3 | not resolved | vibrates |
| 700 | Se | 128 | 125 | 0.19 | 0.0339 ± 0.0010 | 2.67 ± 0.08 | 0 | 0 | 0.6 | not resolved | vibrates |
| 700 | Ba | 160 | 160 | 0.26 | 0.0345 ± 0.0010 | 2.73 ± 0.08 | 0 | 0 | 0.5 | not resolved | vibrates |
| 1100 | N | 64 | 52 | 0.24 | 0.0643 ± 0.0020 | 5.07 ± 0.16 | 0 | 0 | 0.7 | not resolved | vibrates |
| 1100 | V | 32 | 32 | 0.26 | 0.0377 ± 0.0012 | 2.97 ± 0.09 | 0 | 0 | 0.3 | not resolved | vibrates |
| 1100 | Se | 128 | 127 | 0.18 | 0.0552 ± 0.0013 | 4.36 ± 0.10 | 0 | 0 | 0.6 | not resolved | vibrates |
| 1100 | Ba | 160 | 160 | 0.21 | 0.0555 ± 0.0013 | 4.38 ± 0.10 | 0 | 0 | 0.6 | not resolved | vibrates |
| 1525 | N | 64 | 46 | 0.31 | 0.0993 ± 0.0034 | 7.84 ± 0.27 | 0 | 0 | 1.2 | not resolved | strays |
| 1525 | V | 32 | 31 | 0.33 | 0.0628 ± 0.0021 | 4.96 ± 0.17 | 0 | 0 | 0.5 | not resolved | vibrates |
| 1525 | Se | 128 | 122 | 0.30 | 0.0858 ± 0.0023 | 6.77 ± 0.18 | 0 | 0 | 0.9 | not resolved | vibrates |
| 1525 | Ba | 160 | 158 | 0.30 | 0.0870 ± 0.0022 | 6.87 ± 0.18 | 0 | 0 | 0.8 | not resolved | vibrates |
| 1925 | N | 64 | 34 | 0.42 | 0.1399 ± 0.0038 | 11.05 ± 0.30 | 0 | 0 | 1.7 | not resolved | strays |
| 1925 | V | 32 | 27 | 0.35 | 0.1002 ± 0.0031 | 7.91 ± 0.25 | 0 | 0 | 1.3 | not resolved | vibrates |
| 1925 | Se | 128 | 117 | 0.44 | 0.1256 ± 0.0016 | 9.92 ± 0.13 | 0 | 0 | 1.4 | not resolved | vibrates |
| 1925 | Ba | 160 | 154 | 0.45 | 0.1275 ± 0.0015 | 10.06 ± 0.12 | 0 | 0 | 1.3 | not resolved | vibrates |

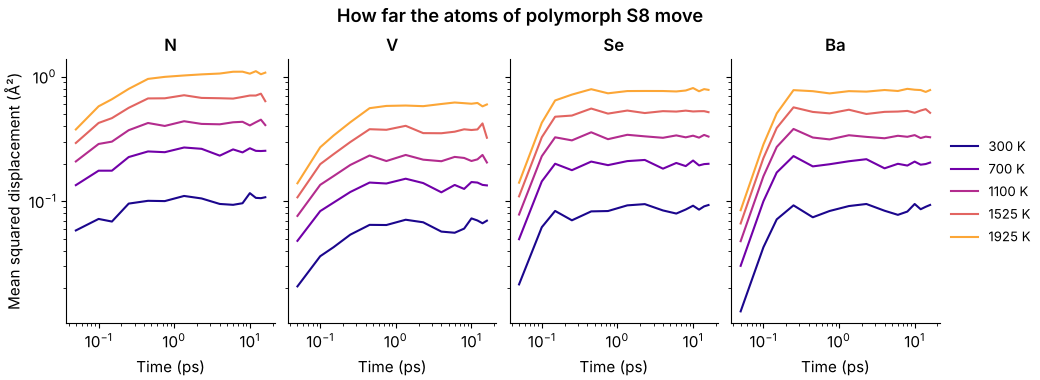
Each element's mean squared displacement against time in polymorph S8, with no defects put in. A level line is bounded motion, such as vibration or a group's turning, and one that keeps rising is hopping, diffusion or the sliding of layers or chains.

### Radial distributions

g(r) is the density of one element's atoms at a distance r from another's, over their mean density. It was gathered in the mean cell in steps of 0.05 Å, and is printed in steps of 0.1 Å from the first that isn't empty.

At 300 K:

| r (Å) | N–N | N–V | N–Se | N–Ba | V–V | V–Se | V–Ba | Se–Se | Se–Ba | Ba–Ba |
| --- | --- | --- | --- | --- | --- | --- | --- | --- | --- | --- |
| 1.65 | 0 | 4.60 | 0 | 0 | 0 | 0 | 0 | 0 | 0 | 0 |
| 1.75 | 0 | 46.67 | 0 | 0 | 0 | 0 | 0 | 0 | 0 | 0 |
| 1.85 | 0 | 45.93 | 0 | 0 | 0 | 0 | 0 | 0 | 0 | 0 |
| 1.95 | 0 | 21.95 | 0 | 0 | 0 | 0 | 0 | 0 | 0 | 0 |
| 2.05 | 0 | 5.89 | 0 | 0 | 0 | 0 | 0 | 0 | 0 | 0 |
| 2.15 | 0 | 0.74 | 0 | 0 | 0 | 0 | 0 | 0 | 0 | 0 |
| 2.25 | 0 | 0.02 | 0 | 0 | 0 | 0 | 0 | 0 | 0 | 0 |
| 2.35 | 0 | 0 | 0 | 0 | 0 | 0.04 | 0 | 0 | 0 | 0 |
| 2.45 | 0 | 0 | 0 | 0.01 | 0 | 0.80 | 0 | 0 | 0 | 0 |
| 2.55 | 0 | 0 | 0 | 0.19 | 0 | 4.46 | 0 | 0 | 0 | 0 |
| 2.65 | 0 | 0 | 0 | 1.58 | 0 | 3.92 | 0 | 0 | 0 | 0 |
| 2.75 | 0.08 | 0 | 0 | 4.27 | 0 | 1.05 | 0 | 0 | 0 | 0 |
| 2.85 | 2.13 | 0 | 0 | 5.32 | 0 | 0.14 | 0 | 0 | 0 | 0 |
| 2.95 | 11.85 | 0 | 0 | 4.16 | 0 | 0.01 | 0 | 0 | 0.17 | 0 |
| 3.05 | 18.20 | 0 | 0.01 | 2.99 | 0 | 0 | 0 | 0 | 1.97 | 0 |
| 3.15 | 10.37 | 0 | 0.10 | 2.29 | 0 | 0 | 0.38 | 0 | 7.06 | 0 |
| 3.25 | 2.51 | 0 | 0.64 | 1.74 | 0 | 0 | 2.74 | 0 | 10.18 | 0 |
| 3.35 | 0.39 | 0 | 1.60 | 1.23 | 0 | 0 | 5.80 | 0 | 7.07 | 0 |
| 3.45 | 0.01 | 0 | 2.00 | 0.72 | 0 | 0 | 5.01 | 0 | 2.91 | 0.01 |
| 3.55 | 0.09 | 0 | 1.29 | 0.41 | 0.42 | 0 | 3.27 | 0 | 0.82 | 0.08 |
| 3.65 | 0.38 | 0 | 0.82 | 0.24 | 8.48 | 0 | 1.60 | 0 | 0.20 | 0.28 |
| 3.75 | 1.08 | 0 | 0.82 | 0.11 | 21.01 | 0 | 0.94 | 0 | 0.04 | 0.55 |
| 3.85 | 2.00 | 0 | 0.66 | 0.10 | 9.08 | 0 | 1.17 | 0 | 0.01 | 0.51 |
| 3.95 | 2.28 | 0 | 0.44 | 0.15 | 1.03 | 0 | 1.94 | 0 | 0 | 0.57 |
| 4.05 | 1.91 | 0 | 0.45 | 0.35 | 0.07 | 0 | 2.45 | 0.05 | 0 | 0.73 |
| 4.15 | 0.87 | 0 | 0.60 | 0.50 | 0 | 0 | 2.68 | 0.23 | 0 | 0.83 |
| 4.25 | 0.35 | 0.05 | 0.68 | 0.41 | 0 | 0 | 2.13 | 0.86 | 0.01 | 0.96 |
| 4.35 | 0.26 | 0.47 | 0.66 | 0.22 | 0 | 0 | 1.45 | 2.37 | 0.01 | 1.57 |
| 4.45 | 0.53 | 1.68 | 0.83 | 0.17 | 0 | 0 | 0.80 | 5.09 | 0.03 | 3.13 |
| 4.55 | 0.86 | 4.22 | 0.95 | 0.24 | 0 | 0.04 | 0.58 | 7.89 | 0.08 | 5.27 |
| 4.65 | 0.98 | 6.72 | 0.89 | 0.58 | 0 | 0.16 | 0.62 | 7.89 | 0.16 | 6.19 |
| 4.75 | 0.65 | 8.71 | 0.78 | 0.98 | 0 | 0.60 | 0.62 | 5.25 | 0.26 | 4.77 |
| 4.85 | 0.67 | 7.12 | 0.73 | 1.29 | 0 | 1.20 | 0.43 | 2.45 | 0.35 | 2.44 |
| 4.95 | 1.49 | 4.44 | 0.79 | 1.59 | 0 | 1.78 | 0.27 | 0.92 | 0.37 | 0.94 |
| 5.05 | 2.93 | 2.47 | 0.89 | 1.96 | 0 | 1.86 | 0.12 | 0.25 | 0.35 | 0.32 |
| 5.15 | 4.14 | 1.34 | 0.86 | 1.86 | 0 | 1.52 | 0.03 | 0.06 | 0.28 | 0.16 |
| 5.25 | 4.73 | 1.12 | 0.72 | 1.74 | 0.10 | 1.26 | 0.01 | 0.01 | 0.30 | 0.09 |
| 5.35 | 3.58 | 1.53 | 0.66 | 1.52 | 1.25 | 1.26 | 0 | 0 | 0.66 | 0.04 |
| 5.45 | 2.17 | 1.48 | 0.86 | 1.34 | 3.97 | 1.91 | 0.02 | 0 | 1.47 | 0.05 |
| 5.55 | 1.11 | 0.61 | 1.04 | 1.10 | 6.08 | 2.40 | 0.11 | 0 | 2.42 | 0.10 |
| 5.65 | 0.95 | 0.21 | 1.10 | 1.01 | 4.99 | 1.99 | 0.48 | 0 | 2.90 | 0.18 |
| 5.75 | 1.25 | 0.31 | 1.12 | 0.96 | 3.46 | 1.24 | 0.82 | 0 | 2.52 | 0.34 |
| 5.85 | 1.78 | 1.16 | 1.06 | 0.86 | 6.08 | 0.89 | 1.03 | 0 | 1.55 | 0.49 |
| 5.95 | 1.52 | 2.16 | 0.97 | 0.78 | 6.19 | 0.82 | 1.01 | 0 | 0.64 | 0.57 |

At 700 K:

| r (Å) | N–N | N–V | N–Se | N–Ba | V–V | V–Se | V–Ba | Se–Se | Se–Ba | Ba–Ba |
| --- | --- | --- | --- | --- | --- | --- | --- | --- | --- | --- |
| 1.65 | 0 | 10.13 | 0 | 0 | 0 | 0 | 0 | 0 | 0 | 0 |
| 1.75 | 0 | 42.16 | 0 | 0 | 0 | 0 | 0 | 0 | 0 | 0 |
| 1.85 | 0 | 40.77 | 0 | 0 | 0 | 0 | 0 | 0 | 0 | 0 |
| 1.95 | 0 | 23.32 | 0 | 0 | 0 | 0 | 0 | 0 | 0 | 0 |
| 2.05 | 0 | 8.56 | 0 | 0 | 0 | 0 | 0 | 0 | 0 | 0 |
| 2.15 | 0 | 2.07 | 0 | 0 | 0 | 0 | 0 | 0 | 0 | 0 |
| 2.25 | 0 | 0.36 | 0 | 0 | 0 | 0.01 | 0 | 0 | 0 | 0 |
| 2.35 | 0 | 0.05 | 0 | 0.01 | 0 | 0.16 | 0 | 0 | 0 | 0 |
| 2.45 | 0 | 0 | 0 | 0.16 | 0 | 1.45 | 0 | 0 | 0 | 0 |
| 2.55 | 0.01 | 0 | 0 | 0.85 | 0 | 3.36 | 0 | 0 | 0 | 0 |
| 2.65 | 0.04 | 0 | 0 | 2.24 | 0 | 2.93 | 0 | 0 | 0 | 0 |
| 2.75 | 0.83 | 0 | 0 | 3.50 | 0 | 1.68 | 0 | 0 | 0.01 | 0 |
| 2.85 | 4.50 | 0 | 0.01 | 4.19 | 0 | 0.63 | 0 | 0 | 0.13 | 0 |
| 2.95 | 10.05 | 0 | 0 | 3.85 | 0 | 0.18 | 0.02 | 0 | 0.87 | 0 |
| 3.05 | 13.50 | 0 | 0.08 | 2.99 | 0 | 0.04 | 0.20 | 0 | 3.18 | 0 |
| 3.15 | 10.34 | 0 | 0.24 | 2.32 | 0 | 0.01 | 0.99 | 0 | 6.18 | 0 |
| 3.25 | 4.57 | 0 | 0.72 | 1.63 | 0 | 0 | 2.74 | 0 | 7.13 | 0 |
| 3.35 | 1.77 | 0 | 1.24 | 1.31 | 0.06 | 0 | 4.55 | 0 | 5.87 | 0.01 |
| 3.45 | 0.54 | 0 | 1.66 | 0.87 | 0.18 | 0 | 4.57 | 0 | 3.82 | 0.04 |
| 3.55 | 0.30 | 0 | 1.43 | 0.61 | 1.53 | 0 | 3.13 | 0 | 1.96 | 0.13 |
| 3.65 | 0.59 | 0 | 1.10 | 0.40 | 8.69 | 0 | 2.08 | 0 | 0.91 | 0.26 |
| 3.75 | 1.00 | 0 | 0.77 | 0.30 | 16.01 | 0 | 1.63 | 0.01 | 0.36 | 0.42 |
| 3.85 | 1.45 | 0 | 0.62 | 0.28 | 10.63 | 0 | 1.56 | 0.02 | 0.16 | 0.50 |
| 3.95 | 1.67 | 0 | 0.54 | 0.26 | 2.86 | 0 | 1.69 | 0.06 | 0.06 | 0.62 |
| 4.05 | 1.39 | 0.01 | 0.46 | 0.31 | 0.58 | 0 | 2.06 | 0.22 | 0.02 | 0.72 |
| 4.15 | 1.26 | 0.08 | 0.53 | 0.38 | 0.13 | 0 | 2.06 | 0.66 | 0.01 | 0.92 |
| 4.25 | 0.91 | 0.32 | 0.62 | 0.37 | 0 | 0 | 1.97 | 1.45 | 0.02 | 1.38 |
| 4.35 | 0.65 | 0.98 | 0.71 | 0.34 | 0 | 0.01 | 1.58 | 2.68 | 0.04 | 1.96 |
| 4.45 | 0.71 | 2.29 | 0.79 | 0.37 | 0 | 0.03 | 1.08 | 4.38 | 0.06 | 3.09 |
| 4.55 | 0.71 | 4.05 | 0.85 | 0.44 | 0 | 0.12 | 0.86 | 5.57 | 0.10 | 4.09 |
| 4.65 | 0.98 | 5.91 | 0.89 | 0.59 | 0 | 0.31 | 0.64 | 6.01 | 0.16 | 4.53 |
| 4.75 | 0.90 | 7.34 | 0.81 | 0.79 | 0 | 0.73 | 0.55 | 5.04 | 0.22 | 4.10 |
| 4.85 | 1.28 | 5.99 | 0.87 | 1.05 | 0 | 1.04 | 0.48 | 3.63 | 0.29 | 3.10 |
| 4.95 | 1.77 | 4.47 | 0.79 | 1.36 | 0 | 1.45 | 0.34 | 2.10 | 0.30 | 1.91 |
| 5.05 | 2.57 | 3.02 | 0.83 | 1.67 | 0.03 | 1.69 | 0.25 | 1.04 | 0.34 | 0.99 |
| 5.15 | 3.16 | 2.17 | 0.81 | 1.79 | 0.04 | 1.55 | 0.14 | 0.43 | 0.42 | 0.48 |
| 5.25 | 3.36 | 1.72 | 0.80 | 1.71 | 0.41 | 1.40 | 0.07 | 0.17 | 0.60 | 0.24 |
| 5.35 | 3.25 | 1.42 | 0.82 | 1.58 | 1.26 | 1.43 | 0.06 | 0.05 | 0.89 | 0.14 |
| 5.45 | 2.37 | 1.23 | 0.89 | 1.39 | 2.78 | 1.65 | 0.11 | 0.02 | 1.36 | 0.11 |
| 5.55 | 2.05 | 0.91 | 0.88 | 1.23 | 4.60 | 1.75 | 0.23 | 0.01 | 1.83 | 0.14 |
| 5.65 | 1.57 | 0.69 | 0.98 | 1.11 | 4.53 | 1.78 | 0.45 | 0 | 2.09 | 0.22 |
| 5.75 | 1.57 | 0.80 | 0.97 | 0.96 | 5.13 | 1.48 | 0.63 | 0 | 2.00 | 0.30 |
| 5.85 | 1.56 | 1.08 | 0.97 | 0.84 | 5.85 | 1.19 | 0.72 | 0 | 1.65 | 0.39 |
| 5.95 | 1.46 | 1.68 | 0.94 | 0.81 | 5.26 | 1.05 | 0.81 | 0.01 | 1.14 | 0.45 |

At 1100 K:

| r (Å) | N–N | N–V | N–Se | N–Ba | V–V | V–Se | V–Ba | Se–Se | Se–Ba | Ba–Ba |
| --- | --- | --- | --- | --- | --- | --- | --- | --- | --- | --- |
| 1.55 | 0 | 0.59 | 0 | 0 | 0 | 0 | 0 | 0 | 0 | 0 |
| 1.65 | 0 | 13.68 | 0 | 0 | 0 | 0 | 0 | 0 | 0 | 0 |
| 1.75 | 0 | 39.27 | 0 | 0 | 0 | 0 | 0 | 0 | 0 | 0 |
| 1.85 | 0 | 39.30 | 0 | 0 | 0 | 0 | 0 | 0 | 0 | 0 |
| 1.95 | 0 | 21.92 | 0 | 0 | 0 | 0 | 0 | 0 | 0 | 0 |
| 2.05 | 0 | 9.66 | 0 | 0 | 0 | 0 | 0 | 0 | 0 | 0 |
| 2.15 | 0 | 3.40 | 0 | 0 | 0 | 0 | 0 | 0 | 0 | 0 |
| 2.25 | 0 | 1.06 | 0 | 0 | 0 | 0.06 | 0 | 0 | 0 | 0 |
| 2.35 | 0 | 0.18 | 0 | 0.07 | 0 | 0.52 | 0 | 0 | 0 | 0 |
| 2.45 | 0.02 | 0.03 | 0 | 0.39 | 0 | 1.70 | 0 | 0 | 0 | 0 |
| 2.55 | 0.04 | 0 | 0 | 1.25 | 0 | 2.60 | 0 | 0 | 0 | 0 |
| 2.65 | 0.45 | 0 | 0 | 2.64 | 0 | 2.45 | 0 | 0 | 0 | 0 |
| 2.75 | 2.08 | 0 | 0 | 3.44 | 0 | 1.47 | 0 | 0 | 0.06 | 0 |
| 2.85 | 4.73 | 0 | 0.01 | 3.53 | 0 | 0.86 | 0.01 | 0 | 0.47 | 0 |
| 2.95 | 9.68 | 0 | 0.04 | 3.23 | 0 | 0.44 | 0.10 | 0 | 1.57 | 0 |
| 3.05 | 10.96 | 0 | 0.16 | 2.69 | 0.04 | 0.21 | 0.47 | 0 | 3.59 | 0 |
| 3.15 | 9.22 | 0 | 0.35 | 2.23 | 0.11 | 0.08 | 1.37 | 0 | 5.26 | 0 |
| 3.25 | 5.32 | 0 | 0.76 | 1.66 | 0.04 | 0.04 | 2.61 | 0 | 5.79 | 0.01 |
| 3.35 | 2.60 | 0 | 1.12 | 1.23 | 0.03 | 0.01 | 3.69 | 0 | 4.95 | 0.02 |
| 3.45 | 1.42 | 0 | 1.38 | 0.94 | 0.67 | 0.03 | 4.00 | 0 | 3.56 | 0.09 |
| 3.55 | 0.78 | 0 | 1.32 | 0.70 | 3.47 | 0 | 3.18 | 0 | 2.39 | 0.14 |
| 3.65 | 0.71 | 0 | 1.18 | 0.51 | 9.03 | 0 | 2.68 | 0.01 | 1.44 | 0.25 |
| 3.75 | 0.88 | 0.01 | 0.88 | 0.48 | 12.47 | 0 | 2.02 | 0.03 | 0.82 | 0.41 |
| 3.85 | 1.04 | 0.01 | 0.71 | 0.43 | 9.51 | 0 | 1.86 | 0.09 | 0.47 | 0.51 |
| 3.95 | 1.29 | 0.05 | 0.55 | 0.38 | 4.50 | 0 | 1.77 | 0.28 | 0.24 | 0.64 |
| 4.05 | 1.06 | 0.10 | 0.54 | 0.36 | 1.32 | 0 | 1.75 | 0.54 | 0.13 | 0.84 |
| 4.15 | 1.22 | 0.24 | 0.58 | 0.42 | 0.17 | 0 | 1.71 | 1.07 | 0.09 | 1.12 |
| 4.25 | 1.08 | 0.69 | 0.64 | 0.42 | 0.04 | 0.02 | 1.62 | 1.82 | 0.07 | 1.54 |
| 4.35 | 1.06 | 1.48 | 0.69 | 0.45 | 0 | 0.05 | 1.45 | 2.63 | 0.08 | 2.16 |
| 4.45 | 0.94 | 2.69 | 0.74 | 0.52 | 0 | 0.13 | 1.06 | 3.65 | 0.09 | 2.89 |
| 4.55 | 0.89 | 3.94 | 0.83 | 0.53 | 0 | 0.26 | 0.98 | 4.39 | 0.12 | 3.40 |
| 4.65 | 0.99 | 5.15 | 0.80 | 0.60 | 0 | 0.51 | 0.70 | 4.63 | 0.17 | 3.63 |
| 4.75 | 1.20 | 5.89 | 0.89 | 0.76 | 0 | 0.77 | 0.62 | 4.30 | 0.21 | 3.44 |
| 4.85 | 1.55 | 5.59 | 0.86 | 0.92 | 0 | 1.06 | 0.50 | 3.54 | 0.22 | 2.88 |
| 4.95 | 1.95 | 4.15 | 0.86 | 1.23 | 0.04 | 1.30 | 0.38 | 2.67 | 0.30 | 2.23 |
| 5.05 | 2.25 | 3.28 | 0.82 | 1.45 | 0.04 | 1.45 | 0.30 | 1.78 | 0.39 | 1.52 |
| 5.15 | 2.65 | 2.50 | 0.85 | 1.55 | 0.17 | 1.42 | 0.24 | 1.08 | 0.53 | 0.98 |
| 5.25 | 2.73 | 1.92 | 0.87 | 1.62 | 0.56 | 1.50 | 0.20 | 0.60 | 0.73 | 0.61 |
| 5.35 | 2.58 | 1.56 | 0.90 | 1.57 | 1.09 | 1.57 | 0.20 | 0.29 | 0.97 | 0.35 |
| 5.45 | 2.42 | 1.31 | 0.82 | 1.43 | 2.05 | 1.49 | 0.24 | 0.15 | 1.22 | 0.26 |
| 5.55 | 2.19 | 1.13 | 0.82 | 1.25 | 3.09 | 1.44 | 0.30 | 0.07 | 1.48 | 0.21 |
| 5.65 | 1.96 | 1.09 | 0.84 | 1.09 | 5.00 | 1.42 | 0.44 | 0.03 | 1.62 | 0.24 |
| 5.75 | 1.86 | 1.15 | 0.84 | 1.00 | 5.25 | 1.40 | 0.55 | 0.01 | 1.64 | 0.27 |
| 5.85 | 1.60 | 1.19 | 0.87 | 0.86 | 5.63 | 1.28 | 0.61 | 0.02 | 1.44 | 0.33 |
| 5.95 | 1.51 | 1.40 | 0.84 | 0.78 | 4.99 | 1.13 | 0.62 | 0.04 | 1.20 | 0.37 |

At 1525 K:

| r (Å) | N–N | N–V | N–Se | N–Ba | V–V | V–Se | V–Ba | Se–Se | Se–Ba | Ba–Ba |
| --- | --- | --- | --- | --- | --- | --- | --- | --- | --- | --- |
| 1.55 | 0 | 1.03 | 0 | 0 | 0 | 0 | 0 | 0 | 0 | 0 |
| 1.65 | 0 | 15.59 | 0 | 0 | 0 | 0 | 0 | 0 | 0 | 0 |
| 1.75 | 0 | 39.68 | 0 | 0 | 0 | 0 | 0 | 0 | 0 | 0 |
| 1.85 | 0 | 36.20 | 0 | 0 | 0 | 0 | 0 | 0 | 0 | 0 |
| 1.95 | 0 | 21.04 | 0 | 0 | 0 | 0 | 0 | 0 | 0 | 0 |
| 2.05 | 0 | 9.96 | 0 | 0 | 0 | 0 | 0 | 0 | 0 | 0 |
| 2.15 | 0 | 4.82 | 0 | 0 | 0 | 0 | 0 | 0 | 0 | 0 |
| 2.25 | 0 | 1.80 | 0 | 0.03 | 0 | 0.10 | 0 | 0 | 0 | 0 |
| 2.35 | 0 | 0.77 | 0 | 0.25 | 0 | 0.61 | 0 | 0 | 0 | 0 |
| 2.45 | 0.02 | 0.25 | 0 | 0.73 | 0 | 1.58 | 0 | 0 | 0 | 0 |
| 2.55 | 0.20 | 0.04 | 0 | 1.62 | 0 | 2.32 | 0 | 0 | 0 | 0 |
| 2.65 | 0.73 | 0.03 | 0 | 2.49 | 0 | 2.12 | 0 | 0 | 0.01 | 0 |
| 2.75 | 2.98 | 0 | 0.01 | 3.15 | 0 | 1.40 | 0 | 0 | 0.18 | 0 |
| 2.85 | 5.71 | 0 | 0.04 | 3.17 | 0 | 0.97 | 0.04 | 0 | 0.78 | 0 |
| 2.95 | 8.31 | 0 | 0.09 | 2.89 | 0.13 | 0.56 | 0.22 | 0 | 2.00 | 0 |
| 3.05 | 9.48 | 0 | 0.20 | 2.51 | 0.04 | 0.21 | 0.64 | 0 | 3.54 | 0 |
| 3.15 | 8.20 | 0 | 0.51 | 2.01 | 0.11 | 0.19 | 1.47 | 0 | 4.62 | 0.01 |
| 3.25 | 5.72 | 0 | 0.63 | 1.62 | 0.18 | 0.15 | 2.58 | 0 | 4.90 | 0.03 |
| 3.35 | 3.39 | 0 | 0.90 | 1.28 | 0.43 | 0.09 | 3.26 | 0 | 4.47 | 0.03 |
| 3.45 | 2.12 | 0 | 1.19 | 1.10 | 1.41 | 0.04 | 3.64 | 0.01 | 3.38 | 0.07 |
| 3.55 | 1.04 | 0.01 | 1.23 | 0.80 | 3.59 | 0.04 | 3.11 | 0.02 | 2.47 | 0.15 |
| 3.65 | 0.87 | 0.03 | 1.09 | 0.68 | 9.02 | 0.02 | 2.70 | 0.05 | 1.75 | 0.24 |
| 3.75 | 0.86 | 0.02 | 1.02 | 0.60 | 9.73 | 0.01 | 2.32 | 0.09 | 1.14 | 0.38 |
| 3.85 | 1.06 | 0.08 | 0.82 | 0.49 | 8.61 | 0.01 | 1.94 | 0.21 | 0.74 | 0.54 |
| 3.95 | 1.06 | 0.13 | 0.64 | 0.40 | 5.49 | 0.01 | 1.72 | 0.40 | 0.46 | 0.64 |
| 4.05 | 1.17 | 0.23 | 0.61 | 0.42 | 2.43 | 0.01 | 1.68 | 0.77 | 0.30 | 0.94 |
| 4.15 | 1.03 | 0.58 | 0.58 | 0.44 | 0.85 | 0.03 | 1.67 | 1.26 | 0.21 | 1.20 |
| 4.25 | 1.04 | 0.98 | 0.65 | 0.48 | 0.08 | 0.06 | 1.57 | 1.83 | 0.16 | 1.66 |
| 4.35 | 1.14 | 1.64 | 0.68 | 0.46 | 0.06 | 0.13 | 1.22 | 2.56 | 0.13 | 2.16 |
| 4.45 | 1.14 | 2.72 | 0.75 | 0.52 | 0.04 | 0.22 | 1.13 | 3.12 | 0.14 | 2.58 |
| 4.55 | 1.14 | 3.80 | 0.74 | 0.58 | 0.02 | 0.33 | 1.00 | 3.67 | 0.14 | 2.98 |
| 4.65 | 1.15 | 4.84 | 0.87 | 0.67 | 0 | 0.49 | 0.72 | 3.84 | 0.17 | 3.13 |
| 4.75 | 1.45 | 5.12 | 0.82 | 0.76 | 0 | 0.75 | 0.67 | 3.68 | 0.19 | 3.07 |
| 4.85 | 1.59 | 4.71 | 0.83 | 0.91 | 0.02 | 0.97 | 0.56 | 3.45 | 0.26 | 2.72 |
| 4.95 | 1.87 | 4.25 | 0.84 | 1.11 | 0.03 | 1.15 | 0.49 | 2.76 | 0.33 | 2.36 |
| 5.05 | 2.10 | 3.26 | 0.92 | 1.31 | 0.12 | 1.40 | 0.38 | 2.10 | 0.41 | 1.77 |
| 5.15 | 2.31 | 2.50 | 0.86 | 1.42 | 0.20 | 1.42 | 0.28 | 1.54 | 0.56 | 1.32 |
| 5.25 | 2.41 | 2.06 | 0.86 | 1.48 | 0.62 | 1.39 | 0.32 | 1.07 | 0.71 | 0.89 |
| 5.35 | 2.30 | 1.78 | 0.85 | 1.47 | 0.90 | 1.38 | 0.27 | 0.64 | 0.92 | 0.62 |
| 5.45 | 2.33 | 1.55 | 0.87 | 1.38 | 1.70 | 1.44 | 0.30 | 0.39 | 1.05 | 0.45 |
| 5.55 | 2.22 | 1.39 | 0.82 | 1.33 | 3.07 | 1.40 | 0.37 | 0.21 | 1.28 | 0.35 |
| 5.65 | 2.06 | 1.28 | 0.77 | 1.12 | 3.73 | 1.32 | 0.43 | 0.13 | 1.37 | 0.29 |
| 5.75 | 2.00 | 1.31 | 0.79 | 0.98 | 4.94 | 1.31 | 0.48 | 0.09 | 1.40 | 0.30 |
| 5.85 | 1.84 | 1.31 | 0.82 | 0.90 | 5.32 | 1.25 | 0.53 | 0.08 | 1.35 | 0.31 |
| 5.95 | 1.66 | 1.40 | 0.83 | 0.87 | 5.08 | 1.26 | 0.55 | 0.13 | 1.19 | 0.34 |

At 1925 K:

| r (Å) | N–N | N–V | N–Se | N–Ba | V–V | V–Se | V–Ba | Se–Se | Se–Ba | Ba–Ba |
| --- | --- | --- | --- | --- | --- | --- | --- | --- | --- | --- |
| 1.45 | 0 | 0.04 | 0 | 0 | 0 | 0 | 0 | 0 | 0 | 0 |
| 1.55 | 0 | 2.20 | 0 | 0 | 0 | 0 | 0 | 0 | 0 | 0 |
| 1.65 | 0 | 19.38 | 0 | 0 | 0 | 0 | 0 | 0 | 0 | 0 |
| 1.75 | 0 | 38.68 | 0 | 0 | 0 | 0 | 0 | 0 | 0 | 0 |
| 1.85 | 0 | 34.42 | 0 | 0 | 0 | 0 | 0 | 0 | 0 | 0 |
| 1.95 | 0 | 21.65 | 0 | 0 | 0 | 0 | 0 | 0 | 0 | 0 |
| 2.05 | 0 | 10.44 | 0 | 0 | 0 | 0 | 0 | 0 | 0 | 0 |
| 2.15 | 0 | 5.11 | 0 | 0.02 | 0 | 0.05 | 0 | 0 | 0 | 0 |
| 2.25 | 0 | 2.36 | 0 | 0.08 | 0 | 0.23 | 0 | 0 | 0 | 0 |
| 2.35 | 0 | 0.72 | 0 | 0.44 | 0 | 0.70 | 0 | 0 | 0 | 0 |
| 2.45 | 0.27 | 0.42 | 0 | 1.10 | 0.07 | 1.48 | 0 | 0 | 0 | 0 |
| 2.55 | 0.49 | 0.07 | 0 | 1.83 | 0.18 | 1.67 | 0 | 0 | 0 | 0 |
| 2.65 | 1.87 | 0.18 | 0 | 2.52 | 0.22 | 1.67 | 0.01 | 0 | 0.09 | 0 |
| 2.75 | 3.73 | 0.04 | 0.02 | 3.02 | 0.15 | 1.32 | 0.04 | 0 | 0.40 | 0 |
| 2.85 | 5.91 | 0.05 | 0.05 | 2.79 | 0.43 | 0.87 | 0.09 | 0 | 1.17 | 0 |
| 2.95 | 8.13 | 0.02 | 0.12 | 2.43 | 0.40 | 0.60 | 0.33 | 0 | 2.33 | 0 |
| 3.05 | 8.05 | 0.01 | 0.26 | 2.15 | 0.29 | 0.34 | 0.89 | 0 | 3.42 | 0 |
| 3.15 | 7.69 | 0.01 | 0.48 | 1.77 | 0.43 | 0.27 | 1.53 | 0 | 4.03 | 0.01 |
| 3.25 | 5.40 | 0.01 | 0.62 | 1.49 | 0.69 | 0.19 | 2.35 | 0 | 4.21 | 0.03 |
| 3.35 | 3.80 | 0.02 | 0.86 | 1.41 | 1.59 | 0.17 | 3.04 | 0.01 | 3.92 | 0.05 |
| 3.45 | 2.41 | 0.02 | 1.03 | 1.06 | 3.30 | 0.10 | 3.15 | 0.03 | 3.08 | 0.12 |
| 3.55 | 1.32 | 0.04 | 1.09 | 0.88 | 4.44 | 0.09 | 3.15 | 0.06 | 2.55 | 0.16 |
| 3.65 | 1.22 | 0.07 | 1.03 | 0.86 | 8.19 | 0.07 | 2.73 | 0.11 | 1.86 | 0.26 |
| 3.75 | 1.05 | 0.17 | 1.00 | 0.65 | 8.73 | 0.08 | 2.41 | 0.21 | 1.33 | 0.39 |
| 3.85 | 0.83 | 0.25 | 0.80 | 0.64 | 7.00 | 0.06 | 2.01 | 0.39 | 0.98 | 0.54 |
| 3.95 | 0.96 | 0.45 | 0.70 | 0.55 | 5.07 | 0.06 | 1.82 | 0.58 | 0.71 | 0.78 |
| 4.05 | 1.00 | 0.64 | 0.66 | 0.52 | 2.13 | 0.06 | 1.71 | 0.84 | 0.55 | 0.98 |
| 4.15 | 1.06 | 0.94 | 0.77 | 0.51 | 1.06 | 0.11 | 1.47 | 1.26 | 0.37 | 1.28 |
| 4.25 | 1.18 | 1.53 | 0.67 | 0.52 | 0.32 | 0.17 | 1.30 | 1.75 | 0.28 | 1.64 |
| 4.35 | 1.12 | 2.13 | 0.73 | 0.56 | 0.16 | 0.20 | 1.19 | 2.26 | 0.25 | 1.97 |
| 4.45 | 1.19 | 2.93 | 0.80 | 0.51 | 0.10 | 0.33 | 1.05 | 2.74 | 0.22 | 2.31 |
| 4.55 | 1.36 | 3.74 | 0.77 | 0.64 | 0.08 | 0.44 | 0.90 | 3.04 | 0.21 | 2.61 |
| 4.65 | 1.44 | 4.03 | 0.82 | 0.70 | 0.04 | 0.59 | 0.77 | 3.27 | 0.21 | 2.73 |
| 4.75 | 1.56 | 4.21 | 0.82 | 0.78 | 0.03 | 0.85 | 0.65 | 3.25 | 0.26 | 2.70 |
| 4.85 | 1.67 | 4.35 | 0.84 | 0.94 | 0.11 | 0.97 | 0.64 | 2.99 | 0.29 | 2.50 |
| 4.95 | 1.96 | 3.69 | 0.82 | 1.05 | 0.11 | 1.04 | 0.52 | 2.76 | 0.33 | 2.19 |
| 5.05 | 2.07 | 3.14 | 0.79 | 1.17 | 0.15 | 1.19 | 0.45 | 2.26 | 0.45 | 1.96 |
| 5.15 | 2.03 | 2.57 | 0.83 | 1.31 | 0.34 | 1.11 | 0.45 | 1.81 | 0.54 | 1.56 |
| 5.25 | 2.19 | 2.06 | 0.83 | 1.32 | 0.67 | 1.22 | 0.40 | 1.45 | 0.67 | 1.22 |
| 5.35 | 2.28 | 1.99 | 0.87 | 1.36 | 1.15 | 1.31 | 0.36 | 1.08 | 0.81 | 0.94 |
| 5.45 | 2.15 | 1.61 | 0.77 | 1.32 | 1.78 | 1.32 | 0.40 | 0.75 | 0.95 | 0.73 |
| 5.55 | 2.21 | 1.48 | 0.80 | 1.19 | 2.36 | 1.31 | 0.49 | 0.50 | 1.05 | 0.56 |
| 5.65 | 2.04 | 1.41 | 0.83 | 1.09 | 3.26 | 1.30 | 0.47 | 0.35 | 1.11 | 0.46 |
| 5.75 | 2.05 | 1.44 | 0.82 | 1.02 | 3.93 | 1.29 | 0.44 | 0.27 | 1.19 | 0.40 |
| 5.85 | 1.75 | 1.42 | 0.80 | 0.96 | 4.56 | 1.28 | 0.45 | 0.22 | 1.20 | 0.37 |
| 5.95 | 1.81 | 1.30 | 0.84 | 0.87 | 4.52 | 1.18 | 0.53 | 0.25 | 1.14 | 0.43 |

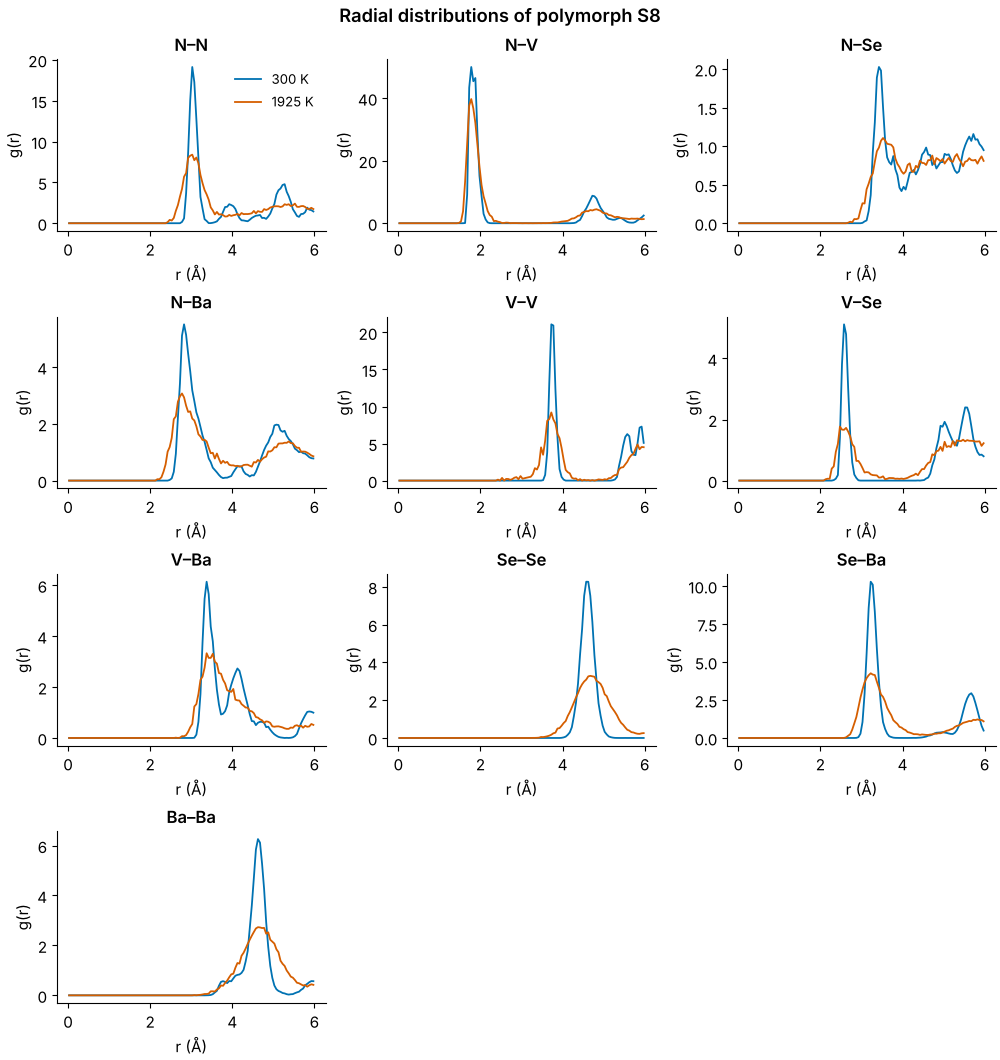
The radial distribution of each pair of elements in polymorph S8, at 300 and 1925 K.

The number of neighbours is the integral of 4πr²ρ g(r) out to the minimum after the first peak, on the finer steps. A peak under 0.8 doesn't count, and a pair is left out unless g(r), smoothed, then falls to under 1 and under 0.6 of the peak within the range gathered.

| T (K) | Pair | Peak (Å) | Height | Minimum (Å) | Of the second round the first | Of the first round the second |
| --- | --- | --- | --- | --- | --- | --- |
| 300 | N–N | 3.03 | 19.1 | 3.50 | 3.00 | 3.00 |
| 700 | N–N | 3.03 | 13.8 | 3.55 | 3.02 | 3.02 |
| 1100 | N–N | 3.08 | 11.0 | 3.65 | 3.08 | 3.08 |
| 1525 | N–N | 3.03 | 9.9 | 3.75 | 3.14 | 3.14 |
| 1925 | N–N | 3.03 | 8.4 | 3.90 | 3.26 | 3.26 |
| 300 | N–V | 1.78 | 50.0 | 2.40 | 1.50 | 3.00 |
| 700 | N–V | 1.78 | 47.6 | 2.50 | 1.50 | 3.00 |
| 1100 | N–V | 1.78 | 43.3 | 2.65 | 1.50 | 3.00 |
| 1525 | N–V | 1.78 | 44.1 | 2.85 | 1.50 | 3.00 |
| 1925 | N–V | 1.78 | 39.7 | 3.20 | 1.50 | 3.01 |
| 300 | N–Se | 3.43 | 2.0 | 4.05 | 1.54 | 0.77 |
| 700 | N–Se | 3.48 | 1.7 | 4.05 | 1.51 | 0.76 |
| 1100 | N–Se | 3.53 | 1.4 | 4.05 | 1.50 | 0.75 |
| 1525 | N–Se | 3.58 | 1.3 | 4.15 | 1.61 | 0.81 |
| 300 | N–Ba | 2.83 | 5.5 | 3.85 | 4.00 | 1.60 |
| 700 | N–Ba | 2.83 | 4.3 | 3.95 | 4.04 | 1.61 |
| 1100 | N–Ba | 2.78 | 3.7 | 4.05 | 4.09 | 1.63 |
| 1525 | N–Ba | 2.78 | 3.2 | 4.05 | 4.02 | 1.61 |
| 1925 | N–Ba | 2.78 | 3.1 | 4.20 | 4.12 | 1.65 |
| 300 | V–V | 3.73 | 21.1 | 4.20 | 2.00 | 2.00 |
| 700 | V–V | 3.78 | 16.1 | 4.35 | 2.00 | 2.00 |
| 1100 | V–V | 3.78 | 13.0 | 4.45 | 2.00 | 2.00 |
| 1525 | V–V | 3.78 | 10.1 | 4.70 | 2.00 | 2.00 |
| 1925 | V–V | 3.73 | 9.2 | 4.70 | 2.00 | 2.00 |
| 300 | V–Se | 2.58 | 5.1 | 3.10 | 1.00 | 0.25 |
| 700 | V–Se | 2.58 | 3.5 | 3.35 | 1.00 | 0.25 |
| 1100 | V–Se | 2.58 | 2.8 | 3.65 | 1.00 | 0.25 |
| 1525 | V–Se | 2.53 | 2.4 | 4.00 | 1.00 | 0.25 |
| 1925 | V–Se | 2.48 | 1.8 | 3.95 | 0.96 | 0.24 |
| 1100 | V–Ba | 3.43 | 4.1 | 5.35 | 8.94 | 1.79 |
| 1525 | V–Ba | 3.48 | 3.7 | 5.35 | 8.82 | 1.76 |
| 1925 | V–Ba | 3.38 | 3.3 | 5.35 | 8.55 | 1.71 |
| 300 | Se–Se | 4.58 | 8.3 | 5.70 | 10.00 | 10.00 |
| 700 | Se–Se | 4.62 | 6.1 | 5.85 | 10.00 | 10.00 |
| 1100 | Se–Se | 4.67 | 4.6 | 5.80 | 10.00 | 10.00 |
| 1525 | Se–Se | 4.67 | 4.0 | 5.85 | 9.99 | 9.99 |
| 300 | Se–Ba | 3.23 | 10.3 | 4.10 | 5.75 | 4.60 |
| 700 | Se–Ba | 3.23 | 7.2 | 4.15 | 5.75 | 4.60 |
| 1100 | Se–Ba | 3.28 | 5.8 | 4.25 | 5.77 | 4.62 |
| 1525 | Se–Ba | 3.23 | 4.9 | 4.45 | 5.84 | 4.67 |
| 1925 | Se–Ba | 3.23 | 4.3 | 4.60 | 5.90 | 4.72 |
| 300 | Ba–Ba | 4.62 | 6.3 | 5.40 | 10.80 | 10.80 |
| 700 | Ba–Ba | 4.62 | 4.6 | 5.45 | 10.82 | 10.82 |
| 1100 | Ba–Ba | 4.67 | 3.7 | 5.60 | 10.98 | 10.98 |
| 1525 | Ba–Ba | 4.67 | 3.2 | 5.70 | 11.08 | 11.08 |
| 1925 | Ba–Ba | 4.62 | 2.7 | 5.85 | 11.23 | 11.23 |

### Vibrational spectra

Each element's spectrum is the power of the Fourier transform of its velocities, in overlapping windows of 4 ps, with the frequencies corrected for the time step. For comparison the 1152 harmonic modes of the same box were found at 0 K by finite displacements, up to 24.5 THz, and none is imaginary beyond 0.3i THz. The difference between the two is from expansion and anharmonic motion.

The spectrum of N in 1/THz, smoothed by a Gaussian of σ = 0.30 THz, up to 27.8 THz and without the empty rows:

| THz | Harmonic | 300 K | 700 K | 1100 K | 1525 K | 1925 K |
| --- | --- | --- | --- | --- | --- | --- |
| 0.25 | 0.001 | 0.002 | 0.002 | 0.002 | 0.003 | 0.004 |
| 0.75 | 0.004 | 0.007 | 0.006 | 0.008 | 0.010 | 0.012 |
| 1.25 | 0.011 | 0.012 | 0.012 | 0.016 | 0.016 | 0.019 |
| 1.75 | 0.012 | 0.013 | 0.015 | 0.017 | 0.018 | 0.023 |
| 2.25 | 0.013 | 0.016 | 0.017 | 0.020 | 0.022 | 0.028 |
| 2.75 | 0.013 | 0.017 | 0.020 | 0.025 | 0.028 | 0.033 |
| 3.25 | 0.015 | 0.020 | 0.026 | 0.030 | 0.033 | 0.041 |
| 3.75 | 0.025 | 0.026 | 0.032 | 0.038 | 0.042 | 0.049 |
| 4.25 | 0.031 | 0.030 | 0.040 | 0.047 | 0.055 | 0.058 |
| 4.75 | 0.031 | 0.038 | 0.054 | 0.066 | 0.071 | 0.070 |
| 5.25 | 0.055 | 0.071 | 0.083 | 0.086 | 0.081 | 0.076 |
| 5.75 | 0.087 | 0.111 | 0.102 | 0.092 | 0.084 | 0.077 |
| 6.25 | 0.113 | 0.133 | 0.109 | 0.089 | 0.084 | 0.078 |
| 6.75 | 0.130 | 0.120 | 0.092 | 0.078 | 0.078 | 0.077 |
| 7.25 | 0.086 | 0.077 | 0.068 | 0.072 | 0.075 | 0.075 |
| 7.75 | 0.071 | 0.059 | 0.065 | 0.076 | 0.076 | 0.074 |
| 8.25 | 0.102 | 0.082 | 0.081 | 0.081 | 0.078 | 0.072 |
| 8.75 | 0.084 | 0.099 | 0.088 | 0.079 | 0.078 | 0.071 |
| 9.25 | 0.095 | 0.086 | 0.084 | 0.078 | 0.072 | 0.070 |
| 9.75 | 0.075 | 0.076 | 0.072 | 0.068 | 0.067 | 0.067 |
| 10.25 | 0.065 | 0.056 | 0.054 | 0.059 | 0.066 | 0.065 |
| 10.75 | 0.047 | 0.049 | 0.056 | 0.064 | 0.066 | 0.066 |
| 11.25 | 0.037 | 0.066 | 0.072 | 0.069 | 0.066 | 0.064 |
| 11.75 | 0.072 | 0.069 | 0.067 | 0.060 | 0.057 | 0.053 |
| 12.25 | 0.089 | 0.056 | 0.051 | 0.047 | 0.046 | 0.042 |
| 12.75 | 0.056 | 0.043 | 0.041 | 0.036 | 0.035 | 0.033 |
| 13.25 | 0.051 | 0.033 | 0.029 | 0.026 | 0.027 | 0.027 |
| 13.75 | 0.033 | 0.021 | 0.021 | 0.020 | 0.021 | 0.024 |
| 14.25 | 0.022 | 0.016 | 0.018 | 0.018 | 0.021 | 0.022 |
| 14.75 | 0.004 | 0.015 | 0.018 | 0.020 | 0.022 | 0.021 |
| 15.25 | 0.000 | 0.016 | 0.020 | 0.023 | 0.023 | 0.022 |
| 15.75 | 0.000 | 0.020 | 0.023 | 0.026 | 0.026 | 0.023 |
| 16.25 | 0.002 | 0.030 | 0.029 | 0.028 | 0.027 | 0.025 |
| 16.75 | 0.030 | 0.040 | 0.035 | 0.028 | 0.027 | 0.024 |
| 17.25 | 0.038 | 0.036 | 0.031 | 0.025 | 0.025 | 0.023 |
| 17.75 | 0.028 | 0.024 | 0.022 | 0.021 | 0.022 | 0.022 |
| 18.25 | 0.038 | 0.015 | 0.016 | 0.018 | 0.019 | 0.021 |
| 18.75 | 0.004 | 0.011 | 0.012 | 0.015 | 0.016 | 0.020 |
| 19.25 | 0.000 | 0.009 | 0.010 | 0.013 | 0.014 | 0.018 |
| 19.75 | 0.000 | 0.007 | 0.008 | 0.012 | 0.013 | 0.017 |
| 20.25 | 0.000 | 0.005 | 0.008 | 0.011 | 0.013 | 0.018 |
| 20.75 | 0.000 | 0.005 | 0.008 | 0.013 | 0.015 | 0.019 |
| 21.25 | 0.013 | 0.005 | 0.011 | 0.019 | 0.021 | 0.022 |
| 21.75 | 0.032 | 0.011 | 0.022 | 0.030 | 0.030 | 0.025 |
| 22.25 | 0.019 | 0.036 | 0.049 | 0.045 | 0.036 | 0.029 |
| 22.75 | 0.034 | 0.062 | 0.065 | 0.049 | 0.039 | 0.034 |
| 23.25 | 0.070 | 0.063 | 0.055 | 0.042 | 0.035 | 0.032 |
| 23.75 | 0.084 | 0.045 | 0.032 | 0.032 | 0.026 | 0.028 |
| 24.25 | 0.058 | 0.022 | 0.015 | 0.019 | 0.017 | 0.020 |
| 24.75 | 0.017 | 0.006 | 0.007 | 0.010 | 0.011 | 0.014 |
| 25.25 | 0.001 | 0.002 | 0.004 | 0.006 | 0.007 | 0.009 |
| 25.75 | 0.000 | 0.002 | 0.003 | 0.004 | 0.005 | 0.006 |
| 26.25 | 0.000 | 0.001 | 0.002 | 0.003 | 0.004 | 0.005 |
| 26.75 | 0.000 | 0.001 | 0.002 | 0.002 | 0.003 | 0.004 |
| 27.25 | 0.000 | 0.001 | 0.001 | 0.002 | 0.002 | 0.003 |
| 27.75 | 0.000 | 0.001 | 0.001 | 0.001 | 0.002 | 0.002 |

The spectrum of V in 1/THz, smoothed by a Gaussian of σ = 0.30 THz, up to 27.8 THz and without the empty rows:

| THz | Harmonic | 300 K | 700 K | 1100 K | 1525 K | 1925 K |
| --- | --- | --- | --- | --- | --- | --- |
| 0.25 | 0.004 | 0.007 | 0.004 | 0.005 | 0.008 | 0.010 |
| 0.75 | 0.012 | 0.020 | 0.015 | 0.022 | 0.025 | 0.031 |
| 1.25 | 0.030 | 0.033 | 0.031 | 0.040 | 0.038 | 0.047 |
| 1.75 | 0.032 | 0.037 | 0.039 | 0.040 | 0.042 | 0.051 |
| 2.25 | 0.035 | 0.045 | 0.045 | 0.046 | 0.050 | 0.056 |
| 2.75 | 0.038 | 0.050 | 0.049 | 0.053 | 0.056 | 0.062 |
| 3.25 | 0.041 | 0.054 | 0.058 | 0.059 | 0.063 | 0.076 |
| 3.75 | 0.065 | 0.072 | 0.076 | 0.075 | 0.081 | 0.094 |
| 4.25 | 0.081 | 0.086 | 0.097 | 0.096 | 0.109 | 0.110 |
| 4.75 | 0.081 | 0.095 | 0.116 | 0.126 | 0.131 | 0.123 |
| 5.25 | 0.132 | 0.135 | 0.143 | 0.135 | 0.124 | 0.115 |
| 5.75 | 0.149 | 0.133 | 0.115 | 0.107 | 0.098 | 0.094 |
| 6.25 | 0.100 | 0.083 | 0.073 | 0.078 | 0.078 | 0.083 |
| 6.75 | 0.065 | 0.051 | 0.053 | 0.061 | 0.072 | 0.080 |
| 7.25 | 0.044 | 0.038 | 0.052 | 0.066 | 0.078 | 0.083 |
| 7.75 | 0.045 | 0.048 | 0.066 | 0.086 | 0.086 | 0.080 |
| 8.25 | 0.075 | 0.090 | 0.092 | 0.093 | 0.087 | 0.076 |
| 8.75 | 0.087 | 0.121 | 0.104 | 0.089 | 0.080 | 0.068 |
| 9.25 | 0.120 | 0.102 | 0.096 | 0.079 | 0.066 | 0.059 |
| 9.75 | 0.093 | 0.086 | 0.074 | 0.059 | 0.054 | 0.049 |
| 10.25 | 0.059 | 0.053 | 0.046 | 0.046 | 0.047 | 0.043 |
| 10.75 | 0.042 | 0.036 | 0.039 | 0.045 | 0.046 | 0.042 |
| 11.25 | 0.031 | 0.042 | 0.046 | 0.044 | 0.045 | 0.041 |
| 11.75 | 0.046 | 0.045 | 0.046 | 0.042 | 0.045 | 0.038 |
| 12.25 | 0.052 | 0.046 | 0.046 | 0.044 | 0.043 | 0.034 |
| 12.75 | 0.049 | 0.057 | 0.050 | 0.040 | 0.034 | 0.028 |
| 13.25 | 0.045 | 0.049 | 0.037 | 0.028 | 0.025 | 0.023 |
| 13.75 | 0.048 | 0.024 | 0.022 | 0.019 | 0.017 | 0.018 |
| 14.25 | 0.057 | 0.012 | 0.013 | 0.013 | 0.014 | 0.016 |
| 14.75 | 0.010 | 0.008 | 0.010 | 0.012 | 0.013 | 0.014 |
| 15.25 | 0.000 | 0.008 | 0.009 | 0.011 | 0.012 | 0.013 |
| 15.75 | 0.000 | 0.008 | 0.009 | 0.011 | 0.011 | 0.012 |
| 16.25 | 0.001 | 0.011 | 0.011 | 0.011 | 0.011 | 0.012 |
| 16.75 | 0.009 | 0.014 | 0.012 | 0.010 | 0.011 | 0.011 |
| 17.25 | 0.012 | 0.013 | 0.011 | 0.010 | 0.010 | 0.011 |
| 17.75 | 0.012 | 0.009 | 0.009 | 0.009 | 0.009 | 0.010 |
| 18.25 | 0.017 | 0.007 | 0.007 | 0.008 | 0.009 | 0.010 |
| 18.75 | 0.002 | 0.006 | 0.006 | 0.007 | 0.008 | 0.010 |
| 19.25 | 0.000 | 0.005 | 0.005 | 0.006 | 0.007 | 0.009 |
| 19.75 | 0.000 | 0.004 | 0.004 | 0.006 | 0.007 | 0.009 |
| 20.25 | 0.000 | 0.003 | 0.004 | 0.006 | 0.007 | 0.009 |
| 20.75 | 0.000 | 0.003 | 0.005 | 0.007 | 0.008 | 0.010 |
| 21.25 | 0.008 | 0.003 | 0.007 | 0.011 | 0.012 | 0.012 |
| 21.75 | 0.021 | 0.007 | 0.014 | 0.018 | 0.017 | 0.014 |
| 22.25 | 0.012 | 0.022 | 0.030 | 0.026 | 0.020 | 0.016 |
| 22.75 | 0.019 | 0.037 | 0.037 | 0.027 | 0.022 | 0.018 |
| 23.25 | 0.035 | 0.036 | 0.030 | 0.022 | 0.018 | 0.017 |
| 23.75 | 0.042 | 0.024 | 0.017 | 0.016 | 0.014 | 0.014 |
| 24.25 | 0.030 | 0.011 | 0.008 | 0.009 | 0.009 | 0.010 |
| 24.75 | 0.009 | 0.003 | 0.004 | 0.005 | 0.005 | 0.007 |
| 25.25 | 0.000 | 0.001 | 0.002 | 0.003 | 0.003 | 0.004 |
| 25.75 | 0.000 | 0.001 | 0.001 | 0.002 | 0.002 | 0.003 |
| 26.25 | 0.000 | 0.001 | 0.001 | 0.001 | 0.002 | 0.002 |
| 26.75 | 0.000 | 0.000 | 0.001 | 0.001 | 0.001 | 0.002 |
| 27.25 | 0.000 | 0.000 | 0.001 | 0.001 | 0.001 | 0.001 |
| 27.75 | 0.000 | 0.000 | 0.001 | 0.001 | 0.001 | 0.001 |

The spectrum of Se in 1/THz, smoothed by a Gaussian of σ = 0.30 THz, up to 27.8 THz and without the empty rows:

| THz | Harmonic | 300 K | 700 K | 1100 K | 1525 K | 1925 K |
| --- | --- | --- | --- | --- | --- | --- |
| 0.25 | 0.006 | 0.009 | 0.006 | 0.008 | 0.011 | 0.013 |
| 0.75 | 0.021 | 0.028 | 0.028 | 0.039 | 0.045 | 0.054 |
| 1.25 | 0.068 | 0.072 | 0.080 | 0.099 | 0.106 | 0.121 |
| 1.75 | 0.120 | 0.122 | 0.136 | 0.142 | 0.155 | 0.176 |
| 2.25 | 0.142 | 0.140 | 0.151 | 0.164 | 0.186 | 0.219 |
| 2.75 | 0.171 | 0.183 | 0.212 | 0.234 | 0.265 | 0.292 |
| 3.25 | 0.311 | 0.345 | 0.378 | 0.379 | 0.380 | 0.353 |
| 3.75 | 0.532 | 0.485 | 0.455 | 0.412 | 0.358 | 0.295 |
| 4.25 | 0.394 | 0.332 | 0.276 | 0.232 | 0.199 | 0.176 |
| 4.75 | 0.125 | 0.133 | 0.115 | 0.108 | 0.106 | 0.105 |
| 5.25 | 0.044 | 0.061 | 0.061 | 0.066 | 0.068 | 0.067 |
| 5.75 | 0.023 | 0.040 | 0.043 | 0.045 | 0.044 | 0.042 |
| 6.25 | 0.012 | 0.023 | 0.026 | 0.027 | 0.027 | 0.027 |
| 6.75 | 0.010 | 0.010 | 0.012 | 0.015 | 0.016 | 0.018 |
| 7.25 | 0.008 | 0.005 | 0.006 | 0.009 | 0.010 | 0.011 |
| 7.75 | 0.003 | 0.003 | 0.004 | 0.006 | 0.007 | 0.008 |
| 8.25 | 0.002 | 0.002 | 0.003 | 0.004 | 0.005 | 0.005 |
| 8.75 | 0.003 | 0.002 | 0.002 | 0.003 | 0.003 | 0.004 |
| 9.25 | 0.002 | 0.001 | 0.001 | 0.002 | 0.002 | 0.003 |
| 9.75 | 0.001 | 0.001 | 0.001 | 0.001 | 0.002 | 0.002 |
| 10.25 | 0.000 | 0.000 | 0.001 | 0.001 | 0.001 | 0.001 |
| 10.75 | 0.000 | 0.000 | 0.000 | 0.001 | 0.001 | 0.001 |
| 11.25 | 0.000 | 0.000 | 0.000 | 0.000 | 0.001 | 0.001 |
| 11.75 | 0.000 | 0.000 | 0.000 | 0.000 | 0.000 | 0.001 |

The spectrum of Ba in 1/THz, smoothed by a Gaussian of σ = 0.30 THz, up to 27.8 THz and without the empty rows:

| THz | Harmonic | 300 K | 700 K | 1100 K | 1525 K | 1925 K |
| --- | --- | --- | --- | --- | --- | --- |
| 0.25 | 0.011 | 0.017 | 0.012 | 0.016 | 0.023 | 0.028 |
| 0.75 | 0.043 | 0.060 | 0.059 | 0.081 | 0.098 | 0.117 |
| 1.25 | 0.153 | 0.166 | 0.189 | 0.222 | 0.242 | 0.272 |
| 1.75 | 0.312 | 0.318 | 0.357 | 0.359 | 0.377 | 0.398 |
| 2.25 | 0.421 | 0.417 | 0.415 | 0.407 | 0.392 | 0.377 |
| 2.75 | 0.346 | 0.339 | 0.327 | 0.321 | 0.305 | 0.276 |
| 3.25 | 0.254 | 0.247 | 0.246 | 0.227 | 0.217 | 0.197 |
| 3.75 | 0.223 | 0.206 | 0.185 | 0.165 | 0.145 | 0.128 |
| 4.25 | 0.144 | 0.121 | 0.100 | 0.087 | 0.076 | 0.072 |
| 4.75 | 0.047 | 0.050 | 0.045 | 0.042 | 0.042 | 0.043 |
| 5.25 | 0.019 | 0.024 | 0.024 | 0.025 | 0.026 | 0.027 |
| 5.75 | 0.009 | 0.012 | 0.014 | 0.015 | 0.016 | 0.017 |
| 6.25 | 0.005 | 0.007 | 0.008 | 0.009 | 0.010 | 0.012 |
| 6.75 | 0.003 | 0.004 | 0.005 | 0.006 | 0.007 | 0.008 |
| 7.25 | 0.002 | 0.002 | 0.003 | 0.004 | 0.005 | 0.006 |
| 7.75 | 0.001 | 0.002 | 0.002 | 0.003 | 0.004 | 0.004 |
| 8.25 | 0.001 | 0.001 | 0.002 | 0.002 | 0.003 | 0.003 |
| 8.75 | 0.001 | 0.001 | 0.001 | 0.002 | 0.002 | 0.002 |
| 9.25 | 0.001 | 0.001 | 0.001 | 0.001 | 0.001 | 0.002 |
| 9.75 | 0.000 | 0.001 | 0.001 | 0.001 | 0.001 | 0.001 |
| 10.25 | 0.000 | 0.000 | 0.000 | 0.001 | 0.001 | 0.001 |
| 10.75 | 0.000 | 0.000 | 0.000 | 0.000 | 0.001 | 0.001 |
| 11.25 | 0.000 | 0.000 | 0.000 | 0.000 | 0.000 | 0.001 |

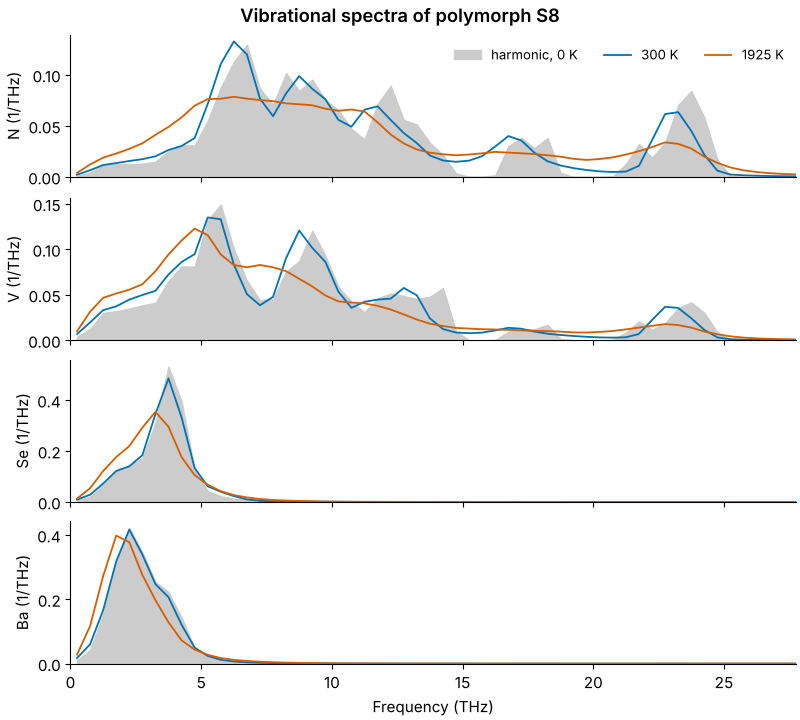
Each element's vibrational spectrum in polymorph S8, from its velocities at 300 and 1925 K, over the harmonic spectrum of the same box at 0 K (grey). Each curve has an area of 1.

Each element's mean frequency is the first moment of its spectrum before smoothing, from 0.2 THz to a quarter above the highest harmonic mode. Broad tails count in it, so it can rise while the peaks fall. The table has it in THz, with the error from the scatter between parts of the run, and its change from the harmonic one.

| Element | Harmonic | 300 K | 700 K | 1100 K | 1525 K | 1925 K |
| --- | --- | --- | --- | --- | --- | --- |
| N | 11.56 | 11.11 ± 0.22 (−3.8%) | 11.20 ± 0.05 (−3.1%) | 11.13 ± 0.11 (−3.6%) | 10.97 ± 0.08 (−5.1%) | 10.96 ± 0.08 (−5.2%) |
| V | 9.26 | 8.86 ± 0.12 (−4.3%) | 8.82 ± 0.02 (−4.8%) | 8.63 ± 0.07 (−6.8%) | 8.45 ± 0.03 (−8.7%) | 8.26 ± 0.07 (−10.8%) |
| Se | 3.52 | 3.51 ± 0.01 (−0.2%) | 3.46 ± 0.02 (−1.6%) | 3.40 ± 0.01 (−3.3%) | 3.34 ± 0.01 (−5.1%) | 3.26 ± 0.01 (−7.3%) |
| Ba | 2.72 | 2.68 ± 0.01 (−1.2%) | 2.64 ± 0.01 (−2.8%) | 2.58 ± 0.01 (−5.0%) | 2.53 ± 0.01 (−6.8%) | 2.48 ± 0.01 (−8.8%) |

## Field gradients and hyperfine fields at the nuclei of Ba5VSe4N2, polymorph S8

A nucleus with a spin above 1/2 isn't spherical, so its energy depends on its direction in the gradient of the electric field at its site. That gradient is a traceless tensor, zero at a cubic site, and comes mostly from the atom's own p and d electrons close to the nucleus. It is therefore a sensitive mark of how a site is bonded. Its principal values are ordered so that |Vxx| ≤ |Vyy| ≤ |Vzz|, and it is described by Vzz and the asymmetry η = |Vxx − Vyy|/|Vzz|. The sign of Vzz means little where η is near 1.

VASP finds the tensor from the all-electron density that the PAW method rebuilds inside each atom. The structures are held as they were relaxed in r²SCAN+rVV10, and the dispersion term, which hardly touches the density, is left out here. Each run is made in r²SCAN+U and again in LAK, a meta-GGA of another design, and the difference is the error bar. Each functional has its own zero of total energy, so the two energies can't be compared. The bar shows how far a value hangs on the functional, and leaves out the error of the structure, vibrations and spin–orbit coupling. Like atoms' values are averaged. A gradient under 0.005×10²¹ V/m² gets no η or coupling, as all of it could be numerical noise.

The coupling C_Q = eQVzz/h sets the levels of H = h C_Q [3Iz² − I(I + 1) + η(Ix² − Iy²)]/(4I(2I − 1)), whose transitions in no magnetic field are the lines of quadrupole resonance. Nuclear constants, which are inputs: ¹⁴N, spin 1, Q = 20.44 mb; ⁵¹V, spin 7/2, Q = -52 mb; ¹³⁷Ba, spin 3/2, Q = 236 mb. The usual NMR nuclei of Se have no quadrupole moment, so their gradients split no NMR line.

In a magnet, the spin density at and around a nucleus gives it a field. The contact part has a share from the valence electrons and one from the core, which their exchange polarises. VASP estimates the core's share afterwards, and in PBE whatever the valence's functional. The field at an ion with a large moment also hangs strongly on how exchange is treated, so it is far less sure than the change between two meta-GGAs says. The core here is only what the PAW file freezes, so a semicore s shell that the file treats as valence counts in the valence share. The two shares have opposite signs at an ion with a large moment. The dipolar part, from the spin density round the nucleus, is a traceless tensor, of which the principal value of largest size is given. The orbital part is left out.

Polymorph S8 has the space group P1 and 48 atoms in its cell. Taken as metals: VN.

Spins in S8 are parallel (ferromagnetic), the lowest order found in this cell. U − J is 1.8 eV on V (set by HSE06's moment in polymorph S1), in r²SCAN and LAK alike. The orbitals' filling isn't controlled, so a shell that can be filled in several ways need not be in the lowest, or in the same one in every run. There is no Hubbard U in Ba2VN3 and VN, since metals and phases without spin get none, so a comparison between a phase with it and one without mixes two methods, which ± leaves out.

For reference, BaSe, Ba2VN3 and VN are relaxed in the same way and put through the same calculation, but for the U. They made up the lowest mixture of competing phases at 0 K in the learned potential of the structure search. DFT may favour another mixture, so a sample that split could hold other phases, with other spectra.

### Ba5VSe4N2, polymorph S8

Within 0.02 Å its space group is P1, and its cell of 48 atoms has these vectors in Å, which fix x, y and z: a₁ = (9.2548, -0.0031, -0.0122); a₂ = (-0.0006, 9.2518, -0.0062); a₃ = (4.1247, 4.2203, 16.7286). Each atom's number in VASP's tables for this cell (a supercell has its own), its site and its fractional coordinates are:

```
  1 N1    0.46111 0.35223 0.72272
  2 N2    0.68799 0.34536 0.81913
  3 N3    0.49493 0.60511 0.80000
  4 N4    0.44721 0.93096 0.73029
  5 N5    0.68695 0.86051 0.81345
  6 N6    0.02156 0.86474 0.73301
  7 N7    0.92142 0.10312 0.82006
  8 N8    0.00992 0.43839 0.80304
  9 V1    0.50271 0.40589 0.80268
 10 V2    0.50569 0.80568 0.80583
 11 V3    0.89603 0.91022 0.81210
 12 V4    0.87533 0.29238 0.83697
 13 Se1   0.49050 0.90780 0.15091
 14 Se2   0.15315 0.06726 0.35135
 15 Se3   0.32411 0.76162 0.94668
 16 Se4   0.82168 0.23290 0.53969
 17 Se5   0.98824 0.90747 0.15683
 18 Se6   0.15321 0.56938 0.34788
 19 Se7   0.33288 0.25024 0.93844
 20 Se8   0.31034 0.23067 0.55063
 21 Se9   0.99379 0.40754 0.14911
 22 Se10  0.65078 0.56635 0.35384
 23 Se11  0.81264 0.24082 0.98513
 24 Se12  0.31014 0.72602 0.54748
 25 Se13  0.48598 0.40911 0.15475
 26 Se14  0.64591 0.06260 0.36213
 27 Se15  0.83788 0.74119 0.96182
 28 Se16  0.81882 0.72590 0.55006
 29 Ba1   0.90313 0.31734 0.34797
 30 Ba2   0.73157 0.15282 0.16778
 31 Ba3   0.07442 0.48913 0.94792
 32 Ba4   0.24081 0.66443 0.73675
 33 Ba5   0.06132 0.97503 0.56384
 34 Ba6   0.40123 0.31569 0.35375
 35 Ba7   0.73941 0.65528 0.15611
 36 Ba8   0.58197 0.50546 0.95548
 37 Ba9   0.81007 0.63359 0.73755
 38 Ba10  0.06943 0.48061 0.53721
 39 Ba11  0.40231 0.81842 0.35086
 40 Ba12  0.24080 0.66070 0.14870
 41 Ba13  0.58884 0.00425 0.95057
 42 Ba14  0.68658 0.14577 0.72437
 43 Ba15  0.55679 0.47477 0.56165
 44 Ba16  0.89999 0.81813 0.35440
 45 Ba17  0.24215 0.15849 0.15164
 46 Ba18  0.05833 0.00012 0.96338
 47 Ba19  0.23797 0.14619 0.74399
 48 Ba20  0.55555 0.96928 0.56442
```

| Site | Atoms in the cell | Neighbours (within 1.2 times either atom's nearest, as they are or scaled by covalent radii, with no atom but hydrogen between; a cation among anions lists only those) |
| --- | --- | --- |
| N1 | 1 | 1 V at 1.73 Å; 3 Ba at 2.71–2.83 Å |
| N2 | 1 | 2 V at 1.87–1.88 Å; 4 Ba at 2.78–3.43 Å |
| N3 | 1 | 2 V at 1.83–1.89 Å; 3 Ba at 2.83–2.99 Å |
| N4 | 1 | 1 V at 1.74 Å; 4 Ba at 2.79–3.08 Å |
| N5 | 1 | 2 V at 1.80–1.98 Å; 3 Ba at 2.74–3.00 Å |
| N6 | 1 | 1 V at 1.74 Å; 3 Ba at 2.75–2.87 Å |
| N7 | 1 | 2 V at 1.84–1.88 Å; 4 Ba at 2.91–3.37 Å |
| N8 | 1 | 1 V at 1.73 Å; 3 Ba at 2.83–2.91 Å |
| V1 | 1 | 3 N at 1.73–1.87 Å; 1 Se at 2.64 Å |
| V2 | 1 | 3 N at 1.74–1.89 Å; 1 Se at 2.61 Å |
| V3 | 1 | 3 N at 1.74–1.98 Å; 1 Se at 2.68 Å |
| V4 | 1 | 3 N at 1.73–1.88 Å; 1 Se at 2.48 Å |
| Se1 | 1 | 6 Ba at 3.26–3.35 Å |
| Se2 | 1 | 6 Ba at 3.26–3.56 Å |
| Se3 | 1 | 1 V at 2.61 Å; 5 Ba at 3.31–3.41 Å |
| Se4 | 1 | 6 Ba at 3.13–3.35 Å |
| Se5 | 1 | 6 Ba at 3.24–3.31 Å |
| Se6 | 1 | 6 Ba at 3.17–3.33 Å |
| Se7 | 1 | 1 V at 2.64 Å; 5 Ba at 3.26–3.57 Å |
| Se8 | 1 | 6 Ba at 3.22–3.32 Å |
| Se9 | 1 | 6 Ba at 3.26–3.37 Å |
| Se10 | 1 | 6 Ba at 3.27–3.48 Å |
| Se11 | 1 | 1 V at 2.48 Å; 5 Ba at 3.06–3.28 Å |
| Se12 | 1 | 6 Ba at 3.18–3.31 Å |
| Se13 | 1 | 6 Ba at 3.25–3.34 Å |
| Se14 | 1 | 6 Ba at 3.25–3.39 Å |
| Se15 | 1 | 1 V at 2.68 Å; 5 Ba at 3.16–3.36 Å |
| Se16 | 1 | 6 Ba at 3.21–3.33 Å |
| Ba1 | 1 | 6 Se at 3.21–3.33 Å |
| Ba2 | 1 | 6 Se at 3.06–3.29 Å |
| Ba3 | 1 | 1 N at 2.91 Å; 5 Se at 3.18–3.41 Å |
| Ba4 | 1 | 4 N at 2.75–3.08 Å; 1 Se at 3.18 Å |
| Ba5 | 1 | 1 N at 2.87 Å; 5 Se at 3.23–3.56 Å |
| Ba6 | 1 | 6 Se at 3.26–3.33 Å |
| Ba7 | 1 | 6 Se at 3.25–3.31 Å |
| Ba8 | 1 | 2 N at 2.99–3.10 Å; 5 Se at 3.26–3.41 Å |
| Ba9 | 1 | 5 N at 2.81–2.87 Å; 1 Se at 3.21 Å |
| Ba10 | 1 | 5 Se at 3.17–3.25 Å |
| Ba11 | 1 | 6 Se at 3.26–3.35 Å |
| Ba12 | 1 | 6 Se at 3.25–3.38 Å |
| Ba13 | 1 | 1 N at 3.00 Å; 5 Se at 3.27–3.36 Å; 2 N at 3.37–3.43 Å |
| Ba14 | 1 | 5 N at 2.74–3.02 Å; 1 Se at 3.13 Å |
| Ba15 | 1 | 1 N at 2.74 Å; 5 Se at 3.27–3.48 Å |
| Ba16 | 1 | 6 Se at 3.27–3.31 Å |
| Ba17 | 1 | 6 Se at 3.25–3.57 Å |
| Ba18 | 1 | 1 N at 3.05 Å; 5 Se at 3.16–3.32 Å |
| Ba19 | 1 | 3 N at 2.71–2.91 Å; 1 Se at 3.24 Å |
| Ba20 | 1 | 1 N at 2.82 Å; 5 Se at 3.31–3.39 Å |

The main run is in r²SCAN+U, on a 3×3×2 mesh of k-points. Its settings, its last cycles and its gradients are:

```
ENCUT = 600
LASPH = True
EDIFF = 9.6e-06
ISMEAR = 0
SIGMA = 0.03
ISPIN = 2
LDAU = True
LDAUL = -1 2 -1 -1
LDAUU = 0.0 1.8 0.0 0.0
METAGGA = R2SCAN
LEFG = True
LHYPERFINE = True
NGYROMAG = 1 1 1 1

       N       E                     dE             d eps       ncg     rms          rms(c)
DAV:  22    -0.100731140399E+04   -0.79275E-04   -0.54065E-04 16305   0.110E-01    0.403E-02
DAV:  23    -0.100731146680E+04   -0.62811E-04   -0.38217E-04 15930   0.640E-02    0.384E-02
DAV:  24    -0.100731147487E+04   -0.80667E-05   -0.58640E-05  8835   0.396E-02
   1 F= -.10073115E+04 E0= -.10073115E+04  d E =-.127018E-10  mag=     4.0001

Electric field gradients (V/A^2)
---------------------------------------------------------------------
 ion       V_xx      V_yy      V_zz      V_xy      V_xz      V_yz
---------------------------------------------------------------------
   1      12.837     5.584   -18.421    -0.062   -15.009   -18.386
   2     -28.767    -5.641    34.408     9.814   -10.240    -2.851
   3       9.785   -30.381    20.596     1.071   -18.904     1.078
   4       7.618     3.402   -11.020    -0.840   -17.242    22.086
   5     -22.133     3.086    19.047    -9.249    -2.253    10.332
   6       5.946     5.625   -11.572     4.928    23.908   -17.515
   7       8.807   -35.950    27.143    -1.483    14.773    -6.685
   8      -9.215   -12.710    21.925   -19.800    13.050    23.798
   9      -7.442   -21.187    28.629    21.054   -48.879   -33.108
  10      -5.248   -42.960    48.208   -18.682   -33.800    45.503
  11     -11.253   -10.791    22.044   -25.632    23.870   -30.780
  12     -27.222   -52.645    79.867    -2.758     3.727    20.362
  13      -9.513   -12.050    21.563    -2.181     6.246     6.242
  14     -15.154   -17.042    32.196     0.284     1.774    -0.842
  15     -21.017   -48.841    69.859     6.733   -14.844    -5.060
  16      12.325    12.415   -24.739     3.377     6.081    -0.709
  17      -3.701    -5.014     8.716     1.143    -4.436     1.674
  18      -5.589    -6.812    12.400    -0.411     2.748     0.142
  19     -51.560   -30.334    81.894    32.593   -25.881   -15.549
  20      -2.905    -4.104     7.009    -9.221    -9.489     3.842
  21      -9.832   -10.442    20.274    -1.476    -8.687     2.803
  22      -9.117    -7.747    16.864    -0.264    -2.897     1.443
  23     -21.449   -22.416    43.865    -0.932    -1.444     1.443
  24       3.794    -2.112    -1.682     9.342    -0.900    -3.783
  25      -7.825    -8.779    16.604     2.033    12.851    -5.584
  26      -4.628    -3.709     8.337     0.343    -2.299    -1.283
  27     -49.231   -14.809    64.040    -8.155   -28.640   -13.053
  28       4.176     6.695   -10.871    -5.679     3.507    -2.230
  29      -1.313    -0.286     1.599     6.592     9.353     5.287
  30      12.169    16.125   -28.294     0.055    -0.597     3.720
  31     -30.749   -40.852    71.602     5.412   -36.943   -61.775
  32    -119.261   -26.666   145.927     7.392   -26.639    46.785
  33      -1.301   -11.058    12.359    -0.266   -28.716    15.828
  34      -9.947   -11.089    21.036    -7.228    -9.431     6.414
  35      -7.254    -2.553     9.807    -0.499     5.456    -1.180
  36       5.886    -4.355    -1.530    15.847   -68.316   -13.623
  37     -49.434   -57.118   106.552   -29.300   -13.786    57.914
  38     -62.997   -65.427   128.424     1.287    -8.327     2.944
  39     -12.100   -12.695    24.795     6.584    -7.971    -6.743
  40     -22.825   -26.427    49.252    -1.589     0.158    -0.106
  41     -11.676   -35.661    47.337    -5.133    15.294   -46.841
  42      15.838   -60.742    44.905    24.936   -60.232    17.499
  43       9.508    18.789   -28.297   -12.658    22.053    25.561
  44      -6.674    -4.956    11.630    -6.311     6.388    -5.454
  45     -32.841   -35.512    68.353     3.485     2.994     2.720
  46     -42.385   -36.692    79.078     1.269   -41.271    -0.018
  47    -112.461   -26.007   138.469   -42.237    87.658   -17.997
  48      17.453    22.303   -39.757    13.790    26.698   -16.306
```

For an error bar it is repeated in LAK+U, on a 3×3×2 mesh of k-points. Its settings, its last cycles and its gradients are:

```
ENCUT = 600
LASPH = True
EDIFF = 9.6e-06
ISMEAR = 0
SIGMA = 0.03
ISPIN = 2
LDAU = True
LDAUL = -1 2 -1 -1
LDAUU = 0.0 1.8 0.0 0.0
METAGGA = LAK
LEFG = True
LHYPERFINE = True
NGYROMAG = 1 1 1 1

       N       E                     dE             d eps       ncg     rms          rms(c)
DAV:  28     0.792638928090E+03   -0.25287E-04   -0.32340E-04 14550   0.766E-02    0.271E-02
DAV:  29     0.792638917214E+03   -0.10876E-04   -0.57725E-05 10185   0.411E-02    0.198E-02
DAV:  30     0.792638913273E+03   -0.39405E-05   -0.21563E-05  8565   0.322E-02
   1 F= 0.79263891E+03 E0= 0.79263891E+03  d E =-.841722E-19  mag=     4.0000

Electric field gradients (V/A^2)
---------------------------------------------------------------------
 ion       V_xx      V_yy      V_zz      V_xy      V_xz      V_yz
---------------------------------------------------------------------
   1      11.819     4.995   -16.814     0.794   -12.476   -15.861
   2     -26.455    -7.672    34.127     8.536   -10.272    -3.053
   3       8.118   -27.577    19.460     0.873   -19.143     1.269
   4       7.350     2.806   -10.156    -2.173   -14.997    19.265
   5     -18.980     2.063    16.916    -7.889    -1.792     9.905
   6       5.324     4.620    -9.944     3.246    21.420   -15.324
   7       6.409   -33.182    26.773    -1.843    16.310    -6.387
   8      -9.047   -11.899    20.946   -16.445    11.315    22.764
   9      -8.999   -18.607    27.606    23.677   -47.826   -27.803
  10      -2.068   -45.313    47.381   -20.001   -29.546    43.860
  11     -12.969    -8.706    21.675   -27.261    24.108   -29.333
  12     -21.966   -55.119    77.085    -1.050     2.041    21.083
  13      -9.761   -12.116    21.878    -2.342     6.450     6.306
  14     -15.310   -17.028    32.338     0.259     1.743    -0.963
  15     -20.056   -47.452    67.508     6.251   -14.347    -5.535
  16      10.734    11.467   -22.201     3.642     7.675    -0.388
  17      -3.972    -5.426     9.398     1.321    -4.731     1.721
  18      -6.571    -7.775    14.347    -0.411     2.715     0.245
  19     -49.799   -30.471    80.270    32.619   -24.821   -13.456
  20      -3.631    -4.942     8.572    -9.616   -11.928     4.944
  21      -9.787   -10.372    20.158    -1.656    -9.105     2.673
  22      -8.933    -7.717    16.650    -0.268    -2.815     1.317
  23     -20.603   -23.326    43.929    -0.972    -2.944     3.065
  24       2.854    -3.144     0.290     9.462    -0.207    -5.034
  25      -8.061    -8.888    16.949     2.223    13.250    -5.372
  26      -4.447    -3.540     7.987     0.285    -2.308    -1.161
  27     -48.494   -14.697    63.191    -6.830   -28.863   -13.260
  28       2.827     5.990    -8.817    -6.073     3.494    -3.041
  29      -1.286    -0.180     1.466     6.595     9.601     5.404
  30      13.952    18.093   -32.045    -0.094    -0.466     3.726
  31     -32.689   -43.842    76.531     5.801   -37.217   -64.403
  32    -125.077   -22.946   148.023     6.399   -28.189    50.234
  33      -3.550   -14.466    18.016    -0.653   -29.623    17.377
  34     -10.586   -11.823    22.409    -7.287    -9.705     6.573
  35      -7.587    -2.474    10.061    -0.564     5.834    -1.284
  36       5.656    -4.283    -1.373    16.212   -73.607   -14.688
  37     -49.216   -57.934   107.150   -30.111   -11.823    60.256
  38     -67.074   -69.876   136.950     1.436    -8.375     2.397
  39     -12.858   -13.506    26.365     6.598    -8.269    -6.929
  40     -23.872   -27.852    51.724    -1.549     0.126    -0.128
  41     -12.524   -38.208    50.733    -5.098    15.932   -50.136
  42      18.977   -61.611    42.634    25.578   -64.135    18.406
  43       7.729    17.667   -25.396   -12.400    22.899    27.167
  44      -7.054    -5.226    12.280    -6.348     6.619    -5.610
  45     -35.289   -38.374    73.662     3.577     3.139     2.722
  46     -45.346   -38.061    83.407     0.379   -42.855    -0.851
  47    -117.880   -22.839   140.720   -44.283    93.528   -17.306
  48      16.914    22.041   -38.954    12.939    28.017   -17.494
```

In r²SCAN, every nucleus was given a gyromagnetic ratio of 1 MHz/T, so a coupling in MHz, times half of the cell's moment of 4.000 μB, is a field in tesla.

```
Fermi contact (isotropic) hyperfine coupling parameter (MHz)
 -------------------------------------------------------------
  ion      A_pw      A_1PS     A_1AE     A_1c      A_tot
 -------------------------------------------------------------
   1      -0.426    -0.428    -1.106     0.457    -1.104
   2      -0.767    -0.771    -2.451     0.798    -2.447
   3      -0.681    -0.685    -2.161     0.709    -2.158
   4      -0.355    -0.357    -0.947     0.379    -0.945
   5      -0.472    -0.474    -1.621     0.484    -1.619
   6      -0.627    -0.630    -1.665     0.670    -1.662
   7      -0.846    -0.851    -2.780     0.875    -2.776
   8      -0.538    -0.540    -1.411     0.576    -1.408
   9       4.809     4.806     6.000    -7.340     6.003
  10       4.263     4.260     6.182    -6.491     6.185
  11       6.404     6.401    10.568    -9.708    10.571
  12       5.100     5.098     5.885    -7.790     5.888
  13      -0.000    -0.000     0.012     0.000     0.012
  14       0.000     0.000    -0.003     0.000    -0.003
  15       0.004     0.004     0.728     0.007     0.728
  16      -0.000    -0.000     0.020     0.000     0.020
  17      -0.000    -0.000     0.045     0.000     0.045
  18      -0.000    -0.000     0.057     0.000     0.057
  19       0.006     0.006     0.177     0.007     0.177
  20      -0.000    -0.000     0.028     0.000     0.028
  21       0.000     0.000     0.006     0.000     0.006
  22       0.000     0.000     0.006     0.000     0.006
  23       0.012     0.012    -0.480     0.009    -0.480
  24       0.000     0.000    -0.012     0.000    -0.012
  25      -0.001    -0.001     0.075    -0.000     0.075
  26       0.000     0.000    -0.024     0.000    -0.024
  27       0.005     0.006     1.180     0.010     1.180
  28      -0.000    -0.000     0.020    -0.000     0.020
  29       0.000     0.000    -0.004     0.000    -0.004
  30       0.001     0.001    -0.294    -0.000    -0.294
  31       0.002     0.002    -0.529    -0.002    -0.528
  32      -0.000    -0.001    -0.592     0.003    -0.592
  33       0.001     0.001    -0.602    -0.001    -0.602
  34      -0.000    -0.000     0.022     0.000     0.022
  35      -0.000    -0.000     0.255     0.002     0.255
  36      -0.003    -0.003     1.137     0.011     1.137
  37      -0.000    -0.001    -0.502     0.001    -0.501
  38      -0.002    -0.002     0.543     0.005     0.543
  39       0.000     0.000    -0.003     0.000    -0.003
  40      -0.000    -0.000     0.199     0.002     0.199
  41      -0.002    -0.002     0.339     0.008     0.339
  42      -0.006    -0.007     0.948     0.010     0.949
  43       0.001     0.001    -0.597    -0.001    -0.597
  44       0.000     0.000    -0.001     0.000    -0.001
  45      -0.001    -0.001     0.205     0.002     0.205
  46      -0.002    -0.003    -0.073     0.011    -0.072
  47       0.002     0.001    -0.704    -0.002    -0.704
  48       0.001     0.001    -0.398    -0.000    -0.398

Dipolar hyperfine coupling parameters (MHz)
 ---------------------------------------------------------------------
  ion      A_xx      A_yy      A_zz      A_xy      A_xz      A_yz
 ---------------------------------------------------------------------
   1      -0.082     0.013     0.069    -0.116     0.114     0.153
   2       0.538     0.424    -0.962    -0.199     0.254     0.138
   3      -0.155     0.620    -0.465    -0.001     0.514    -0.093
   4      -0.044     0.032     0.012     0.118     0.045    -0.160
   5       0.205     0.093    -0.299     0.186    -0.085    -0.042
   6      -0.054    -0.028     0.082    -0.025    -0.223     0.090
   7       0.022     0.610    -0.632     0.102    -0.437     0.117
   8       0.024     0.162    -0.186     0.041    -0.110    -0.181
   9       0.630    -1.207     0.577    -1.009    -1.257    -1.208
  10      -0.935     0.884     0.051     0.418    -1.865     0.545
  11       0.727    -0.987     0.260     0.814     2.219    -1.933
  12      -0.683    -0.967     1.649    -1.392     0.906     0.346
  13       0.012     0.000    -0.013     0.008    -0.002     0.002
  14       0.002    -0.000    -0.002    -0.002     0.003    -0.003
  15       0.098     0.248    -0.346     0.169     0.264    -0.365
  16      -0.016    -0.011     0.027     0.004     0.012    -0.002
  17      -0.009     0.034    -0.025    -0.006     0.003    -0.045
  18      -0.008    -0.009     0.018    -0.001     0.002    -0.005
  19       0.177     0.260    -0.438    -0.404     0.525     0.308
  20       0.003    -0.015     0.012    -0.008    -0.011     0.013
  21      -0.002     0.018    -0.016     0.005    -0.004    -0.000
  22       0.003     0.001    -0.004     0.003    -0.006    -0.002
  23       0.468     0.359    -0.828    -0.154    -0.164    -0.136
  24      -0.005    -0.004     0.009     0.004     0.001    -0.004
  25      -0.006    -0.012     0.018    -0.009    -0.025     0.002
  26       0.008     0.007    -0.015    -0.003    -0.003    -0.003
  27       0.234     0.106    -0.340     0.117    -0.389     0.220
  28      -0.023     0.005     0.017     0.002    -0.013    -0.007
  29      -0.005    -0.004     0.009     0.000    -0.000    -0.000
  30       0.031     0.031    -0.061    -0.002     0.009     0.006
  31       0.017     0.083    -0.100     0.023    -0.048    -0.056
  32      -0.155     0.120     0.035     0.006     0.100     0.022
  33       0.050     0.049    -0.099    -0.032    -0.032     0.040
  34      -0.006    -0.006     0.011    -0.000     0.001    -0.000
  35      -0.004    -0.002     0.006     0.004     0.022    -0.008
  36      -0.063     0.031     0.033     0.108     0.048     0.026
  37      -0.041     0.206    -0.165    -0.083     0.092     0.148
  38      -0.073    -0.069     0.141     0.001    -0.022    -0.018
  39      -0.004    -0.005     0.009     0.000    -0.000     0.000
  40      -0.008    -0.007     0.015     0.003    -0.002     0.022
  41      -0.046    -0.059     0.106     0.028    -0.046     0.013
  42       0.124     0.065    -0.189    -0.174    -0.112    -0.030
  43       0.037     0.053    -0.090     0.011     0.015     0.032
  44      -0.006    -0.005     0.011    -0.000     0.001     0.001
  45      -0.020    -0.017     0.036    -0.003    -0.013     0.003
  46      -0.172    -0.057     0.229     0.038    -0.023     0.090
  47      -0.115     0.056     0.059     0.032    -0.042    -0.054
  48       0.030     0.040    -0.070    -0.012     0.032    -0.009
```

In LAK, every nucleus was given a gyromagnetic ratio of 1 MHz/T, so a coupling in MHz, times half of the cell's moment of 4.000 μB, is a field in tesla.

```
Fermi contact (isotropic) hyperfine coupling parameter (MHz)
 -------------------------------------------------------------
  ion      A_pw      A_1PS     A_1AE     A_1c      A_tot
 -------------------------------------------------------------
   1      -0.439    -0.441    -1.270     0.468    -1.269
   2      -0.839    -0.842    -3.050     0.860    -3.047
   3      -0.724    -0.727    -2.619     0.743    -2.616
   4      -0.373    -0.374    -1.106     0.396    -1.105
   5      -0.474    -0.475    -1.776     0.482    -1.775
   6      -0.647    -0.649    -1.899     0.687    -1.897
   7      -0.935    -0.939    -3.425     0.956    -3.422
   8      -0.557    -0.558    -1.637     0.591    -1.635
   9       4.969     4.967     7.167    -7.540     7.170
  10       4.426     4.423     7.690    -6.696     7.693
  11       6.384     6.381    12.341    -9.621    12.345
  12       5.164     5.161     7.049    -7.840     7.051
  13      -0.000    -0.000     0.034    -0.000     0.034
  14       0.000     0.000    -0.001     0.000    -0.001
  15       0.003     0.004     0.697     0.007     0.696
  16      -0.000    -0.000     0.026    -0.000     0.026
  17      -0.000    -0.000     0.068     0.000     0.068
  18      -0.000    -0.000     0.071     0.000     0.071
  19       0.005     0.006     0.054     0.006     0.054
  20      -0.000    -0.000     0.031     0.000     0.031
  21       0.000     0.000     0.006     0.000     0.006
  22       0.000     0.000     0.006     0.000     0.006
  23       0.013     0.014    -0.824     0.008    -0.825
  24       0.000     0.000    -0.001     0.000    -0.001
  25      -0.001    -0.001     0.086    -0.000     0.086
  26       0.000     0.000    -0.021     0.000    -0.021
  27       0.004     0.004     1.138     0.009     1.137
  28      -0.001    -0.001     0.027    -0.000     0.027
  29       0.000     0.000    -0.013     0.000    -0.013
  30       0.001     0.001    -0.391    -0.000    -0.391
  31       0.002     0.003    -0.843    -0.002    -0.843
  32      -0.000     0.000    -0.992     0.002    -0.992
  33       0.001     0.002    -0.764    -0.002    -0.764
  34      -0.000    -0.000     0.005     0.000     0.005
  35      -0.001    -0.000     0.182     0.003     0.182
  36      -0.004    -0.003     0.708     0.012     0.707
  37      -0.001     0.000    -1.438     0.002    -1.440
  38      -0.004    -0.003     0.449     0.006     0.448
  39      -0.000    -0.000    -0.017     0.000    -0.017
  40      -0.001    -0.001     0.139     0.003     0.139
  41      -0.003    -0.002    -0.114     0.009    -0.115
  42      -0.010    -0.007    -0.099     0.013    -0.101
  43       0.002     0.002    -0.759    -0.002    -0.760
  44      -0.000    -0.000    -0.017     0.000    -0.017
  45      -0.001    -0.001     0.147     0.003     0.147
  46      -0.004    -0.003    -0.990     0.012    -0.992
  47       0.001     0.002    -1.025    -0.002    -1.025
  48       0.001     0.001    -0.578    -0.001    -0.578

Dipolar hyperfine coupling parameters (MHz)
 ---------------------------------------------------------------------
  ion      A_xx      A_yy      A_zz      A_xy      A_xz      A_yz
 ---------------------------------------------------------------------
   1      -0.072     0.014     0.059    -0.104     0.103     0.138
   2       0.526     0.417    -0.942    -0.186     0.268     0.144
   3      -0.145     0.582    -0.436     0.005     0.488    -0.097
   4      -0.039     0.024     0.015     0.109     0.047    -0.143
   5       0.195     0.069    -0.263     0.177    -0.091    -0.044
   6      -0.060    -0.021     0.081    -0.014    -0.223     0.084
   7       0.025     0.618    -0.642     0.119    -0.474     0.116
   8       0.029     0.144    -0.173     0.027    -0.098    -0.176
   9       0.686    -1.309     0.623    -1.067    -1.177    -1.335
  10      -1.011     0.966     0.045     0.447    -1.915     0.553
  11       0.775    -1.059     0.284     0.813     2.080    -1.891
  12      -0.858    -0.776     1.634    -1.379     0.937     0.273
  13       0.009    -0.003    -0.006     0.006    -0.001    -0.001
  14       0.001    -0.001     0.000    -0.002     0.003    -0.004
  15       0.074     0.213    -0.287     0.153     0.243    -0.367
  16      -0.016    -0.013     0.029     0.006     0.025     0.002
  17      -0.013     0.027    -0.014    -0.005     0.006    -0.049
  18      -0.012    -0.013     0.025    -0.001     0.003    -0.004
  19       0.122     0.248    -0.370    -0.374     0.504     0.236
  20       0.001    -0.013     0.012    -0.008    -0.012     0.015
  21      -0.002     0.014    -0.013     0.007    -0.008    -0.001
  22       0.001     0.000    -0.001     0.003    -0.007    -0.002
  23       0.417     0.366    -0.783    -0.123    -0.140    -0.182
  24      -0.006    -0.003     0.009     0.002     0.001    -0.004
  25      -0.008    -0.012     0.020    -0.007    -0.023     0.000
  26       0.006     0.006    -0.012    -0.003    -0.002    -0.004
  27       0.180     0.055    -0.235     0.089    -0.404     0.197
  28      -0.024     0.005     0.019     0.003    -0.022    -0.007
  29      -0.005    -0.005     0.010     0.000    -0.000    -0.000
  30       0.026     0.026    -0.052    -0.001     0.007     0.013
  31       0.022     0.082    -0.105     0.038    -0.041    -0.046
  32      -0.170     0.124     0.046    -0.007     0.101     0.016
  33       0.051     0.048    -0.099    -0.032    -0.034     0.048
  34      -0.006    -0.006     0.012     0.000     0.001    -0.001
  35      -0.010    -0.010     0.020     0.004     0.030    -0.006
  36      -0.063     0.024     0.039     0.107     0.049     0.021
  37      -0.057     0.211    -0.155    -0.096     0.097     0.163
  38      -0.096    -0.092     0.188     0.001    -0.026    -0.019
  39      -0.005    -0.005     0.010     0.000    -0.000     0.000
  40      -0.013    -0.013     0.026     0.002     0.001     0.032
  41      -0.044    -0.057     0.101     0.015    -0.052     0.015
  42       0.168     0.047    -0.215    -0.157    -0.134    -0.029
  43       0.037     0.053    -0.090     0.010     0.016     0.035
  44      -0.007    -0.006     0.013    -0.000     0.001     0.002
  45      -0.025    -0.022     0.047    -0.003    -0.018     0.006
  46      -0.183    -0.066     0.249     0.047    -0.025     0.131
  47      -0.127     0.074     0.052     0.039    -0.048    -0.071
  48       0.032     0.039    -0.071    -0.012     0.035    -0.010
```

At Ba19, atom 47 of the table, the tensor's principal values are -20.59, -150.09 and 170.68 V/Å². As 1 V/Å² is 10²⁰ V/m², Vzz = 17.068×10²¹ V/m², and η = |-2.059 − (-15.009)|/17.068 = 0.76. Its coupling is C_Q = eQVzz/h = 0.02418 × (236) × (17.068) = 97.397 MHz.

| Site | Atoms | Vzz (10²¹ V/m²) | η |
| --- | --- | --- | --- |
| N1 | 1 | -3.234 ± 0.425 | 0.42 ± 0.03 |
| N2 | 1 | +3.649 ± 0.022 | 0.84 ± 0.13 |
| N3 | 1 | +3.485 ± 0.109 | 0.75 ± 0.11 |
| N4 | 1 | -3.191 ± 0.425 | 0.68 ± 0.08 |
| N5 | 1 | -2.519 ± 0.266 | 0.98 ± 0.06 |
| N6 | 1 | -3.555 ± 0.456 | 0.42 ± 0.07 |
| N7 | 1 | -3.665 ± 0.023 | 0.96 ± 0.10 |
| N8 | 1 | -4.188 ± 0.447 | 0.64 ± 0.12 |
| V1 | 1 | +7.816 ± 0.349 | 0.07 ± 0.08 |
| V2 | 1 | +8.363 ± 0.387 | 0.49 ± 0.11 |
| V3 | 1 | +5.730 ± 0.019 | 0.30 ± 0.04 |
| V4 | 1 | +8.302 ± 0.262 | 0.35 ± 0.10 |
| Se1 | 1 | +2.369 ± 0.037 | 0.29 ± 0.01 |
| Se2 | 1 | +3.228 ± 0.014 | 0.06 ± 0.01 |
| Se3 | 1 | +7.253 ± 0.237 | 0.39 ± <0.01 |
| Se4 | 1 | -2.575 ± 0.181 | 0.25 ± 0.04 |
| Se5 | 1 | +1.024 ± 0.076 | 0.31 ± 0.01 |
| Se6 | 1 | +1.281 ± 0.188 | 0.09 ± 0.01 |
| Se7 | 1 | +9.067 ± 0.256 | 0.68 ± 0.02 |
| Se8 | 1 | +1.620 ± 0.331 | 0.68 ± 0.13 |
| Se9 | 1 | +2.289 ± 0.010 | 0.09 ± 0.02 |
| Se10 | 1 | +1.727 ± 0.024 | 0.09 ± 0.01 |
| Se11 | 1 | +4.393 ± 0.028 | 0.05 ± 0.03 |
| Se12 | 1 | +1.133 ± 0.012 | 0.73 ± 0.16 |
| Se13 | 1 | +2.272 ± 0.046 | 0.40 ± 0.01 |
| Se14 | 1 | +0.887 ± 0.035 | 0.14 ± 0.01 |
| Se15 | 1 | +7.223 ± 0.053 | 0.63 ± 0.02 |
| Se16 | 1 | +1.194 ± 0.024 | 0.96 ± 0.26 |
| Ba1 | 1 | +1.435 ± 0.024 | 0.36 ± 0.01 |
| Ba2 | 1 | -2.861 ± 0.371 | 0.15 ± 0.01 |
| Ba3 | 1 | +10.826 ± 0.535 | 0.32 ± <0.01 |
| Ba4 | 1 | +15.986 ± 0.409 | 0.55 ± 0.03 |
| Ba5 | 1 | +3.835 ± 0.424 | 0.55 ± 0.10 |
| Ba6 | 1 | +2.552 ± 0.133 | 0.40 ± 0.01 |
| Ba7 | 1 | +1.152 ± 0.043 | 0.54 ± 0.03 |
| Ba8 | 1 | +7.602 ± 0.540 | 0.74 ± 0.01 |
| Ba9 | 1 | +12.775 ± 0.147 | 0.41 ± 0.02 |
| Ba10 | 1 | +12.883 ± 0.849 | 0.03 ± <0.01 |
| Ba11 | 1 | +2.801 ± 0.157 | 0.36 ± 0.02 |
| Ba12 | 1 | +4.925 ± 0.247 | 0.10 ± <0.01 |
| Ba13 | 1 | +7.152 ± 0.487 | 0.59 ± <0.01 |
| Ba14 | 1 | +9.235 ± 0.370 | 0.73 ± 0.02 |
| Ba15 | 1 | -5.022 ± 0.001 | 0.22 ± 0.01 |
| Ba16 | 1 | +1.612 ± 0.067 | 0.52 ± 0.02 |
| Ba17 | 1 | +6.852 ± 0.531 | 0.11 ± <0.01 |
| Ba18 | 1 | +9.178 ± 0.460 | 0.20 ± 0.01 |
| Ba19 | 1 | +17.068 ± 0.499 | 0.76 ± 0.04 |
| Ba20 | 1 | -5.557 ± 0.073 | 0.24 ± 0.06 |

| Site | Nucleus | C_Q (MHz) | Lines with no applied or hyperfine field (MHz) |
| --- | --- | --- | --- |
| N1 | ¹⁴N | -1.60 ± 0.21 | 1.03, 1.37 |
| N2 | ¹⁴N | +1.80 ± 0.01 | 0.98, 1.73 |
| N3 | ¹⁴N | +1.72 ± 0.05 | 0.97, 1.61 |
| N4 | ¹⁴N | -1.58 ± 0.21 | 0.91, 1.45 |
| N5 | ¹⁴N | -1.24 ± 0.13 | 0.63, 1.24 |
| N6 | ¹⁴N | -1.76 ± 0.23 | 1.13, 1.50 |
| N7 | ¹⁴N | -1.81 ± 0.01 | 0.92, 1.79 |
| N8 | ¹⁴N | -2.07 ± 0.22 | 1.22, 1.88 |
| V1 | ⁵¹V | -9.83 ± 0.44 | 0.72, 1.40, 2.10 |
| V2 | ⁵¹V | -10.51 ± 0.49 | 1.22, 1.39, 2.20 |
| V3 | ⁵¹V | -7.20 ± 0.02 | 0.66, 0.99, 1.53 |
| V4 | ⁵¹V | -10.44 ± 0.33 | 1.02, 1.42, 2.21 |
| Ba1 | ¹³⁷Ba | +8.19 ± 0.14 | 4.18 |
| Ba2 | ¹³⁷Ba | -16.33 ± 2.12 | 8.19 |
| Ba3 | ¹³⁷Ba | +61.8 ± 3.1 | 31.4 |
| Ba4 | ¹³⁷Ba | +91.2 ± 2.3 | 47.8 |
| Ba5 | ¹³⁷Ba | +21.88 ± 2.42 | 11.48 |
| Ba6 | ¹³⁷Ba | +14.56 ± 0.76 | 7.47 |
| Ba7 | ¹³⁷Ba | +6.57 ± 0.25 | 3.44 |
| Ba8 | ¹³⁷Ba | +43.4 ± 3.1 | 23.6 |
| Ba9 | ¹³⁷Ba | +72.9 ± 0.8 | 37.5 |
| Ba10 | ¹³⁷Ba | +73.5 ± 4.8 | 36.8 |
| Ba11 | ¹³⁷Ba | +15.99 ± 0.89 | 8.16 |
| Ba12 | ¹³⁷Ba | +28.11 ± 1.41 | 14.08 |
| Ba13 | ¹³⁷Ba | +40.8 ± 2.8 | 21.6 |
| Ba14 | ¹³⁷Ba | +52.7 ± 2.1 | 28.6 |
| Ba15 | ¹³⁷Ba | -28.66 ± 0.01 | 14.44 |
| Ba16 | ¹³⁷Ba | +9.20 ± 0.38 | 4.80 |
| Ba17 | ¹³⁷Ba | +39.1 ± 3.0 | 19.6 |
| Ba18 | ¹³⁷Ba | +52.4 ± 2.6 | 26.4 |
| Ba19 | ¹³⁷Ba | +97.4 ± 2.8 | 53.2 |
| Ba20 | ¹³⁷Ba | -31.7 ± 0.4 | 16.0 |

A contact field is the valence coupling A_tot and the core's A_1c together. The table's values are r²SCAN's, but for its last column. At V3 the field is (10.571 + (-9.708)) × 2.000 = 1.73 T. A negative field opposes the cell's net magnetic moment. Moments are those inside a sphere round each atom.

| Site | Moment (μB) | Valence part (T) | Core part (T) | Contact field (T) | Largest dipolar part (T) | Contact field in LAK (T) |
| --- | --- | --- | --- | --- | --- | --- |
| N1 | -0.078 | -2.21 | +0.91 | -1.29 ± 0.31 | -0.52 | -1.60 |
| N2 | -0.139 | -4.89 | +1.60 | -3.30 ± 1.08 | -2.05 | -4.37 |
| N3 | -0.123 | -4.32 | +1.42 | -2.90 ± 0.85 | -1.70 | -3.75 |
| N4 | -0.065 | -1.89 | +0.76 | -1.13 ± 0.29 | -0.43 | -1.42 |
| N5 | -0.085 | -3.24 | +0.97 | -2.27 ± 0.32 | +0.71 | -2.59 |
| N6 | -0.115 | -3.32 | +1.34 | -1.98 ± 0.44 | +0.55 | -2.42 |
| N7 | -0.152 | -5.55 | +1.75 | -3.80 ± 1.13 | -1.73 | -4.93 |
| N8 | -0.099 | -2.82 | +1.15 | -1.66 ± 0.42 | -0.57 | -2.09 |
| V1 | +0.658 | +12.01 | -14.68 | -2.67 ± 1.93 | -5.05 | -0.74 |
| V2 | +0.579 | +12.37 | -12.98 | -0.61 ± 2.61 | -5.00 | +1.99 |
| V3 | +0.875 | +21.14 | -19.42 | +1.73 ± 3.72 | -6.82 | +5.45 |
| V4 | +0.698 | +11.78 | -15.58 | -3.80 ± 2.23 | -4.82 | -1.58 |
| Se1 | +0.000 | +0.02 | +0.00 | +0.02 ± 0.04 | +0.03 | +0.07 |
| Se2 | +0.000 | -0.01 | +0.00 | -0.01 ± <0.01 | +0.01 | +0.00 |
| Se3 | +0.001 | +1.46 | +0.01 | +1.47 ± 0.06 | -1.30 | +1.41 |
| Se4 | +0.000 | +0.04 | +0.00 | +0.04 ± 0.01 | +0.06 | +0.05 |
| Se5 | +0.000 | +0.09 | +0.00 | +0.09 ± 0.05 | +0.12 | +0.14 |
| Se6 | +0.000 | +0.11 | +0.00 | +0.11 ± 0.03 | +0.04 | +0.14 |
| Se7 | -0.002 | +0.35 | +0.01 | +0.37 ± 0.25 | -1.86 | +0.12 |
| Se8 | +0.000 | +0.06 | +0.00 | +0.06 ± 0.01 | +0.05 | +0.06 |
| Se9 | +0.000 | +0.01 | +0.00 | +0.01 ± <0.01 | +0.04 | +0.01 |
| Se10 | +0.000 | +0.01 | +0.00 | +0.01 ± <0.01 | +0.02 | +0.01 |
| Se11 | -0.006 | -0.96 | +0.02 | -0.94 ± 0.69 | -1.74 | -1.63 |
| Se12 | +0.000 | -0.02 | +0.00 | -0.02 ± 0.02 | +0.02 | +0.00 |
| Se13 | +0.001 | +0.15 | +0.00 | +0.15 ± 0.02 | +0.07 | +0.17 |
| Se14 | +0.000 | -0.05 | +0.00 | -0.05 ± 0.01 | -0.03 | -0.04 |
| Se15 | +0.001 | +2.36 | +0.02 | +2.38 ± 0.09 | -1.24 | +2.29 |
| Se16 | +0.000 | +0.04 | +0.00 | +0.04 ± 0.01 | -0.05 | +0.05 |
| Ba1 | +0.000 | -0.01 | +0.00 | -0.01 ± 0.02 | +0.02 | -0.03 |
| Ba2 | +0.001 | -0.59 | +0.00 | -0.59 ± 0.19 | -0.12 | -0.78 |
| Ba3 | +0.003 | -1.06 | +0.00 | -1.06 ± 0.63 | -0.25 | -1.69 |
| Ba4 | +0.004 | -1.18 | +0.01 | -1.18 ± 0.80 | -0.40 | -1.98 |
| Ba5 | +0.000 | -1.20 | +0.00 | -1.21 ± 0.33 | -0.23 | -1.53 |
| Ba6 | +0.000 | +0.04 | +0.00 | +0.04 ± 0.03 | +0.02 | +0.01 |
| Ba7 | +0.001 | +0.51 | +0.00 | +0.51 ± 0.14 | -0.05 | +0.37 |
| Ba8 | +0.007 | +2.27 | +0.02 | +2.30 ± 0.86 | -0.28 | +1.44 |
| Ba9 | +0.010 | -1.00 | +0.00 | -1.00 ± 1.88 | -0.55 | -2.88 |
| Ba10 | +0.002 | +1.09 | +0.01 | +1.10 ± 0.19 | +0.29 | +0.91 |
| Ba11 | +0.000 | -0.01 | +0.00 | -0.01 ± 0.03 | +0.02 | -0.03 |
| Ba12 | +0.001 | +0.40 | +0.00 | +0.40 ± 0.12 | +0.06 | +0.28 |
| Ba13 | +0.007 | +0.68 | +0.02 | +0.69 ± 0.91 | +0.24 | -0.21 |
| Ba14 | +0.016 | +1.90 | +0.02 | +1.92 ± 2.09 | +0.56 | -0.18 |
| Ba15 | +0.001 | -1.19 | +0.00 | -1.20 ± 0.33 | -0.20 | -1.52 |
| Ba16 | +0.000 | +0.00 | +0.00 | +0.00 ± 0.03 | +0.02 | -0.03 |
| Ba17 | +0.001 | +0.41 | +0.00 | +0.41 ± 0.11 | +0.08 | +0.30 |
| Ba18 | +0.013 | -0.14 | +0.02 | -0.12 ± 1.84 | +0.51 | -1.96 |
| Ba19 | +0.003 | -1.41 | +0.00 | -1.41 ± 0.64 | -0.25 | -2.05 |
| Ba20 | +0.001 | -0.80 | +0.00 | -0.80 ± 0.36 | -0.16 | -1.16 |

### BaSe, a competing phase

Within 0.02 Å its space group is Fm-3m, and its cell of 2 atoms has these vectors in Å, which fix x, y and z: a₁ = (0.0000, 3.3071, 3.3071); a₂ = (3.3071, 0.0000, 3.3071); a₃ = (3.3071, 3.3071, 0.0000). Each atom's number in VASP's tables for this cell (a supercell has its own), its site and its fractional coordinates are:

```
  1 Se1   0.00000 0.00000 0.00000
  2 Ba1   0.50000 0.50000 0.50000
```

| Site | Atoms in the cell | Neighbours (within 1.2 times either atom's nearest, as they are or scaled by covalent radii, with no atom but hydrogen between; a cation among anions lists only those) |
| --- | --- | --- |
| Se1 | 1 | 6 Ba at 3.31 Å |
| Ba1 | 1 | 6 Se at 3.31 Å |

The main run is in r²SCAN, on a 6×6×6 mesh of k-points. Its settings, its last cycles and its gradients are:

```
ENCUT = 600
LASPH = True
EDIFF = 4e-07
ISMEAR = 0
SIGMA = 0.03
METAGGA = R2SCAN
LEFG = True

       N       E                     dE             d eps       ncg     rms          rms(c)
DAV:   7    -0.468502417245E+02   -0.11245E-05   -0.18136E-05   960   0.218E-02    0.314E-03
DAV:   8    -0.468502410666E+02    0.65788E-06   -0.85025E-07   752   0.676E-03    0.147E-03
DAV:   9    -0.468502407968E+02    0.26979E-06   -0.16724E-07   848   0.231E-03
   1 F= -.46850241E+02 E0= -.46850241E+02  d E =-.261783E-16

Electric field gradients (V/A^2)
---------------------------------------------------------------------
 ion       V_xx      V_yy      V_zz      V_xy      V_xz      V_yz
---------------------------------------------------------------------
   1       0.000     0.000    -0.000    -0.000    -0.000    -0.000
   2      -0.000    -0.000     0.000     0.002     0.002     0.002
```

For an error bar it is repeated in LAK, on a 6×6×6 mesh of k-points. Its settings, its last cycles and its gradients are:

```
ENCUT = 600
LASPH = True
EDIFF = 4e-07
ISMEAR = 0
SIGMA = 0.03
METAGGA = LAK
LEFG = True

       N       E                     dE             d eps       ncg     rms          rms(c)
DAV:   8     0.460356662850E+02    0.91731E-05   -0.28313E-05   864   0.346E-02    0.120E-02
DAV:   9     0.460356674314E+02    0.11464E-05   -0.26812E-06   800   0.124E-02    0.415E-03
DAV:  10     0.460356676795E+02    0.24813E-06   -0.47483E-07   912   0.426E-03
   1 F= 0.46035668E+02 E0= 0.46035668E+02  d E =-.301313E-26

Electric field gradients (V/A^2)
---------------------------------------------------------------------
 ion       V_xx      V_yy      V_zz      V_xy      V_xz      V_yz
---------------------------------------------------------------------
   1       0.000     0.000    -0.000    -0.000    -0.000    -0.000
   2      -0.000    -0.000     0.000     0.001     0.001     0.001
```

Every gradient is under 0.005×10²¹ V/m², which is the numerical noise.

| Site | Atoms | Vzz (10²¹ V/m²) | η |
| --- | --- | --- | --- |
| Se1 | 1 | +0.000 ± <0.001 | none |
| Ba1 | 1 | +0.000 ± <0.001 | none |

### Ba2VN3, a competing phase

Within 0.02 Å its space group is Cmce, and its cell of 24 atoms has these vectors in Å, which fix x, y and z: a₁ = (-5.8598, 0.0000, 0.0000); a₂ = (-2.9299, 5.7545, 0.0000); a₃ = (0.0000, 0.0000, -12.9648). Each atom's number in VASP's tables for this cell (a supercell has its own), its site and its fractional coordinates are:

```
  1 N1    0.97043 0.55914 0.75000
  2 N1    0.52957 0.44086 0.25000
  3 N1    0.02957 0.44086 0.25000
  4 N1    0.47043 0.55914 0.75000
  5 N2    0.90380 0.19240 0.63488
  6 N2    0.09620 0.80760 0.36512
  7 N2    0.59620 0.80760 0.13488
  8 N3    0.16618 0.66764 0.94367
  9 N3    0.66618 0.66764 0.55633
 10 N3    0.33382 0.33236 0.44367
 11 N3    0.83382 0.33236 0.05633
 12 N2    0.40380 0.19240 0.86512
 13 V1    0.25396 0.49208 0.83232
 14 V1    0.24604 0.50792 0.33232
 15 V1    0.74604 0.50792 0.16768
 16 V1    0.75396 0.49208 0.66768
 17 Ba1   0.35961 0.28078 0.07728
 18 Ba1   0.85961 0.28078 0.42271
 19 Ba1   0.14039 0.71922 0.57728
 20 Ba1   0.64039 0.71922 0.92271
 21 Ba2   0.94468 0.11064 0.85395
 22 Ba2   0.05532 0.88936 0.14605
 23 Ba2   0.55532 0.88936 0.35395
 24 Ba2   0.44468 0.11064 0.64605
```

| Site | Atoms in the cell | Neighbours (within 1.2 times either atom's nearest, as they are or scaled by covalent radii, with no atom but hydrogen between; a cation among anions lists only those) |
| --- | --- | --- |
| N1 | 4 | 2 V at 1.85 Å; 2 Ba at 2.83 Å; 2 Ba at 3.26 Å |
| N2 | 4 | 1 V at 1.78 Å; 5 Ba at 2.80–2.97 Å |
| N3 | 4 | 1 V at 1.76 Å; 5 Ba at 2.80–2.96 Å |
| V1 | 4 | 4 N at 1.76–1.85 Å |
| Ba1 | 4 | 7 N at 2.80–2.96 Å |
| Ba2 | 4 | 7 N at 2.80–3.26 Å |

The main run is in r²SCAN, on a 5×4×2 mesh of k-points. Its settings, its last cycles and its gradients are:

```
ENCUT = 600
LASPH = True
EDIFF = 4.8e-06
ISMEAR = 0
SIGMA = 0.03
METAGGA = R2SCAN
LEFG = True

       N       E                     dE             d eps       ncg     rms          rms(c)
DAV:   9    -0.428079651635E+03   -0.97630E-05   -0.16067E-04  7480   0.115E-01    0.245E-02
DAV:  10    -0.428079656307E+03   -0.46723E-05   -0.53643E-05  6560   0.783E-02    0.633E-03
DAV:  11    -0.428079657630E+03   -0.13227E-05   -0.91213E-06  4528   0.425E-02
   1 F= -.42807966E+03 E0= -.42807966E+03  d E =-.377161E-40

Electric field gradients (V/A^2)
---------------------------------------------------------------------
 ion       V_xx      V_yy      V_zz      V_xy      V_xz      V_yz
---------------------------------------------------------------------
   1     -15.129     8.181     6.947     0.001   -13.190     0.000
   2     -15.129     8.182     6.947     0.001    13.190    -0.000
   3     -15.129     8.181     6.947     0.001   -13.190     0.000
   4     -15.129     8.181     6.947     0.001    13.190     0.000
   5      22.535   -17.325    -5.210     0.001    -0.000     7.431
   6      22.534   -17.324    -5.210     0.001     0.000     7.431
   7      22.534   -17.324    -5.210     0.001     0.000    -7.431
   8      20.794    -4.053   -16.741    -0.000    -0.000     4.971
   9      20.794    -4.053   -16.741    -0.000    -0.000    -4.971
  10      20.794    -4.053   -16.741    -0.000     0.000    -4.971
  11      20.794    -4.053   -16.741    -0.000     0.000     4.971
  12      22.534   -17.324    -5.210     0.001    -0.000    -7.430
  13      30.699   -18.724   -11.976     0.005     0.001     6.128
  14      30.700   -18.724   -11.976     0.005     0.000    -6.129
  15      30.700   -18.724   -11.976     0.005     0.000     6.128
  16      30.699   -18.724   -11.976     0.005     0.000    -6.129
  17      29.034    72.897  -101.931     0.000     0.000   -23.496
  18      29.034    72.897  -101.931     0.000    -0.000    23.495
  19      29.034    72.897  -101.931     0.000    -0.000    23.496
  20      29.034    72.897  -101.931     0.000     0.000   -23.495
  21      21.879    34.082   -55.961    -0.000     0.000   -64.120
  22      21.879    34.082   -55.960    -0.000    -0.000   -64.120
  23      21.879    34.082   -55.961    -0.001    -0.000    64.120
  24      21.878    34.082   -55.961    -0.000     0.000    64.120
```

For an error bar it is repeated in LAK, on a 5×4×2 mesh of k-points. Its settings, its last cycles and its gradients are:

```
ENCUT = 600
LASPH = True
EDIFF = 4.8e-06
ISMEAR = 0
SIGMA = 0.03
METAGGA = LAK
LEFG = True

       N       E                     dE             d eps       ncg     rms          rms(c)
DAV:  13     0.143722492672E+03    0.63177E-04   -0.88400E-05  6512   0.825E-02    0.517E-03
DAV:  14     0.143722484583E+03   -0.80895E-05   -0.42614E-05  6816   0.465E-02    0.890E-03
DAV:  15     0.143722487896E+03    0.33137E-05   -0.37183E-06  4048   0.357E-02
   1 F= 0.14372249E+03 E0= 0.14372249E+03  d E =-.360143E-30

Electric field gradients (V/A^2)
---------------------------------------------------------------------
 ion       V_xx      V_yy      V_zz      V_xy      V_xz      V_yz
---------------------------------------------------------------------
   1     -13.222     6.620     6.602     0.001    -9.976     0.000
   2     -13.222     6.621     6.602     0.001     9.976    -0.000
   3     -13.222     6.620     6.602     0.002    -9.976     0.000
   4     -13.222     6.620     6.602     0.001     9.976     0.000
   5      19.736   -13.409    -6.327     0.001    -0.000     6.005
   6      19.735   -13.409    -6.327     0.001     0.000     6.005
   7      19.736   -13.408    -6.327     0.001     0.000    -6.005
   8      17.936    -3.842   -14.093    -0.000    -0.000     2.139
   9      17.935    -3.842   -14.093     0.000    -0.000    -2.139
  10      17.936    -3.842   -14.093    -0.000     0.000    -2.139
  11      17.935    -3.842   -14.093    -0.000     0.000     2.139
  12      19.736   -13.409    -6.327     0.001    -0.000    -6.005
  13      28.976   -17.347   -11.629     0.005     0.001     5.710
  14      28.977   -17.347   -11.630     0.005     0.000    -5.711
  15      28.977   -17.347   -11.630     0.005     0.000     5.710
  16      28.976   -17.347   -11.629     0.005     0.000    -5.711
  17      30.063    75.758  -105.821     0.000     0.000   -23.084
  18      30.063    75.758  -105.821     0.000    -0.000    23.084
  19      30.063    75.758  -105.821     0.000    -0.000    23.084
  20      30.063    75.758  -105.821     0.000     0.000   -23.084
  21      20.630    36.207   -56.838    -0.000     0.000   -68.422
  22      20.630    36.207   -56.837    -0.000    -0.000   -68.422
  23      20.631    36.207   -56.837    -0.000    -0.000    68.422
  24      20.630    36.207   -56.838    -0.000     0.000    68.422
```

At Ba1, atom 17 of the table, the tensor's principal values are 29.03, 76.00 and -105.03 V/Å². As 1 V/Å² is 10²⁰ V/m², Vzz = -10.503×10²¹ V/m², and η = |2.903 − (7.600)|/10.503 = 0.45. Its coupling is C_Q = eQVzz/h = 0.02418 × (236) × (-10.503) = -59.937 MHz.

| Site | Atoms | Vzz (10²¹ V/m²) | η |
| --- | --- | --- | --- |
| N1 | 4 | -2.129 ± 0.392 | 0.23 ± 0.01 |
| N2 | 4 | +2.253 ± 0.280 | 0.85 ± 0.14 |
| N3 | 4 | +2.079 ± 0.286 | 0.78 ± 0.16 |
| V1 | 4 | +3.070 ± 0.172 | 0.46 ± 0.01 |
| Ba1 | 4 | -10.503 ± 0.368 | 0.45 ± <0.01 |
| Ba2 | 4 | -8.929 ± 0.377 | 0.51 ± 0.05 |

| Site | Nucleus | C_Q (MHz) | Lines with no applied or hyperfine field (MHz) |
| --- | --- | --- | --- |
| N1 | ¹⁴N | -1.05 ± 0.19 | 0.73, 0.85 |
| N2 | ¹⁴N | +1.11 ± 0.14 | 0.60, 1.07 |
| N3 | ¹⁴N | +1.03 ± 0.14 | 0.57, 0.97 |
| V1 | ⁵¹V | -3.86 ± 0.22 | 0.43, 0.51, 0.81 |
| Ba1 | ¹³⁷Ba | -59.9 ± 2.1 | 31.0 |
| Ba2 | ¹³⁷Ba | -51.0 ± 2.2 | 26.6 |

### VN, a competing phase

Within 0.02 Å its space group is P-6m2, and its cell of 2 atoms has these vectors in Å, which fix x, y and z: a₁ = (0.0000, 0.0000, 2.6305); a₂ = (2.7228, 0.0000, 0.0000); a₃ = (-1.3614, 2.3580, 0.0000). Each atom's number in VASP's tables for this cell (a supercell has its own), its site and its fractional coordinates are:

```
  1 N1    0.50000 0.00000 0.00000
  2 V1    0.00000 0.33333 0.66667
```

| Site | Atoms in the cell | Neighbours (within 1.2 times either atom's nearest, as they are or scaled by covalent radii, with no atom but hydrogen between; a cation among anions lists only those) |
| --- | --- | --- |
| N1 | 1 | 6 V at 2.05 Å |
| V1 | 1 | 6 N at 2.05 Å |

The main run is in r²SCAN, on a 16×17×17 mesh of k-points. Its settings, its last cycles and its gradients are:

```
ENCUT = 600
LASPH = True
EDIFF = 4e-07
ISMEAR = 0
SIGMA = 0.1
METAGGA = R2SCAN
LEFG = True

       N       E                     dE             d eps       ncg     rms          rms(c)
DAV:  11    -0.280126417687E+02    0.10039E-04   -0.36780E-05 14624   0.210E-01    0.140E-02
DAV:  12    -0.280126407702E+02    0.99853E-06   -0.24856E-06 15280   0.553E-02    0.357E-03
DAV:  13    -0.280126406816E+02    0.88597E-07   -0.18097E-07  6248   0.163E-02
   1 F= -.28012641E+02 E0= -.28012103E+02  d E =-.107546E-02

Electric field gradients (V/A^2)
---------------------------------------------------------------------
 ion       V_xx      V_yy      V_zz      V_xy      V_xz      V_yz
---------------------------------------------------------------------
   1       0.814     0.797    -1.611     0.001    -0.000    -0.000
   2       3.877     3.887    -7.764    -0.005     0.000     0.000
```

For an error bar it is repeated in LAK, on a 16×17×17 mesh of k-points. Its settings, its last cycles and its gradients are:

```
ENCUT = 600
LASPH = True
EDIFF = 4e-07
ISMEAR = 0
SIGMA = 0.1
METAGGA = LAK
LEFG = True

       N       E                     dE             d eps       ncg     rms          rms(c)
DAV:  10    -0.137817260806E+02   -0.18970E-05   -0.13026E-06 11216   0.482E-02    0.195E-03
DAV:  11    -0.137817252939E+02    0.78667E-06   -0.29902E-07  6760   0.965E-03    0.741E-04
DAV:  12    -0.137817254770E+02   -0.18314E-06   -0.75162E-08  5784   0.973E-03
   1 F= -.13781725E+02 E0= -.13781278E+02  d E =-.895471E-03

Electric field gradients (V/A^2)
---------------------------------------------------------------------
 ion       V_xx      V_yy      V_zz      V_xy      V_xz      V_yz
---------------------------------------------------------------------
   1       0.631     0.617    -1.249     0.001    -0.000     0.000
   2       3.977     3.993    -7.970    -0.005     0.000     0.000
```

At V1, atom 2 of the table, the tensor's principal values are 3.87, 3.89 and -7.76 V/Å². As 1 V/Å² is 10²⁰ V/m², Vzz = -0.776×10²¹ V/m², and η = |0.387 − (0.389)|/0.776 = 0.00. Its coupling is C_Q = eQVzz/h = 0.02418 × (-52) × (-0.776) = 0.976 MHz.

| Site | Atoms | Vzz (10²¹ V/m²) | η |
| --- | --- | --- | --- |
| N1 | 1 | -0.161 ± 0.036 | 0.01 ± <0.01 |
| V1 | 1 | -0.776 ± 0.021 | 0.00 ± <0.01 |

| Site | Nucleus | C_Q (MHz) | Lines with no applied or hyperfine field (MHz) |
| --- | --- | --- | --- |
| N1 | ¹⁴N | -0.080 ± 0.018 | 0.060, 0.060 |
| V1 | ⁵¹V | +0.976 ± 0.026 | 0.070, 0.139, 0.209 |

### Pictures

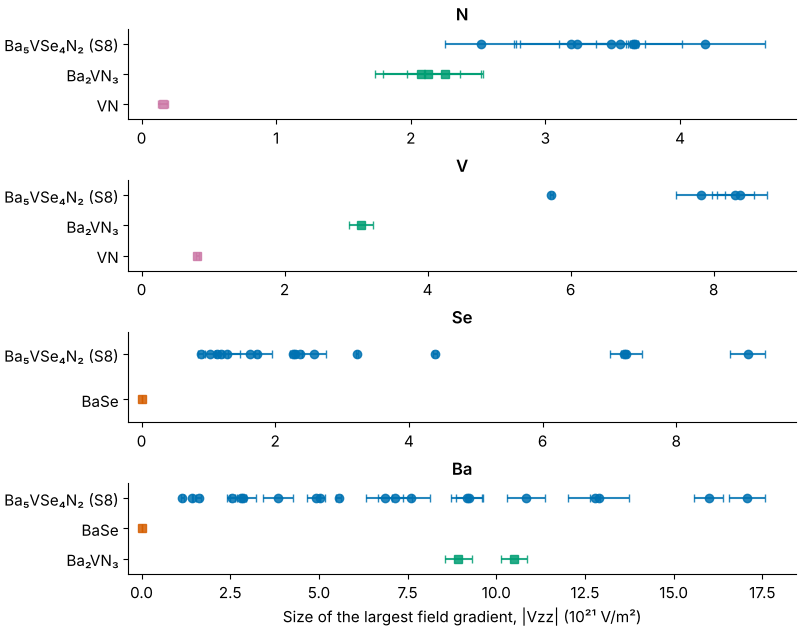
The size of the largest principal field gradient, |Vzz|, at each site of Ba5VSe4N2 (S8), as circles, and of its competing phases, as squares, in VASP's r²SCAN+U (with no U in Ba2VN3 and VN). A bar is the change to LAK. Each element has its own scale.

### Wall times

Each is the whole time from the start to the converged result. Like runs can differ several times over from one machine to another.

```
VASP, r²SCAN+U, field gradients and hyperfine couplings with parallel spins, Ba5VSe4N2 (S8), 48 atoms, 600 eV, 3×3×2 k-points: 42.7 min on 60 virtual CPU cores (Intel(R) Xeon(R) Processor)
VASP, LAK+U, field gradients and hyperfine couplings with parallel spins, Ba5VSe4N2 (S8), 48 atoms, 600 eV, 3×3×2 k-points: 49.2 min on 60 virtual CPU cores (Intel(R) Xeon(R) Processor)
VASP, r²SCAN, field gradients, BaSe, 2 atoms, 600 eV, 6×6×6 k-points: 0.20 min on 16 virtual CPU cores (AMD EPYC)
VASP, LAK, field gradients, BaSe, 2 atoms, 600 eV, 6×6×6 k-points: 0.37 min on 16 virtual CPU cores (AMD EPYC)
VASP, r²SCAN, field gradients, Ba2VN3, 24 atoms, 600 eV, 5×4×2 k-points: 7.9 min on 16 virtual CPU cores (AMD EPYC)
VASP, LAK, field gradients, Ba2VN3, 24 atoms, 600 eV, 5×4×2 k-points: 9.8 min on 16 virtual CPU cores (AMD EPYC)
VASP, r²SCAN, field gradients, VN, 2 atoms, 600 eV, 16×17×17 k-points: 0.28 min on 16 virtual CPU cores (AMD EPYC)
VASP, LAK, field gradients, VN, 2 atoms, 600 eV, 16×17×17 k-points: 0.25 min on 16 virtual CPU cores (AMD EPYC)
```

Further known sources of error: the PAW files or their frozen cores.

## Core-level photoemission of Ba5VSe4N2, polymorph S8

A core electron's binding energy is the cost of taking it out, and has two parts. The first is the depth of its level in the ground state, which follows the electrostatic potential at the atom. The second is the energy that the other electrons gain as they screen the hole. The second's change between crystals can outweigh the first's, so both are calculated. What the hole adds to the depth is E(hole) − E(ground) + the level in that supercell + the images' correction, or in a metal less the Fermi level in place of that correction. Softer PAW files move the zero of all levels, so a supercell's level differs from that in the crystal's own cell.

The depths come from the crystal's own cell, in r²SCAN+U at a cutoff of 500 eV, on the structure that r²SCAN+rVV10 relaxed. They are repeated in LAK, a meta-GGA of another design, for an error bar. A level includes exchange and correlation, and feels the potential over its own shell, so its shifts differ from shell to shell, and from those of the electrostatic potential at the core. The holes are made one at a time in supercells, in the same functional at 450 eV with the atoms held, and with softer PAW files for the atoms that only screen. They are made on sites that are picked to differ in depth and in neighbours, and each other site takes the screening of the one that is most like it in both.

Every energy with a hole holds a constant of that atom's PAW file, so the sums below aren't binding energies, and only their differences between crystals or sites have meaning. Each crystal's energies are counted from its own valence top, or from its Fermi level if it has no gap. A spectrometer counts from the Fermi level, whose place in a gap depends on the sample, so a measurement would shift all of one insulator's lines together, and their spacings are the safer test. Spin–orbit partners, multiplets and satellites aren't calculated.

Polymorph S8 has the space group P1 and 48 atoms in its cell. Taken as metals: VN.

Spins in S8 are parallel (ferromagnetic), the lowest order that the magnetic study's r²SCAN+U in our DFT code found in this cell, with its own U and structure. Other methods can rank the orders differently. U − J is 1.8 eV on V (set by HSE06's moment in polymorph S1), in r²SCAN and LAK alike. The orbitals' filling isn't controlled, so a shell that can be filled in several ways need not be in the lowest, or in the same one in every run. There is no Hubbard U in Ba2VN3 and VN, since metals and phases without spin get none, so a comparison between a phase with it and one without mixes two methods, which ± leaves out.

For reference, BaSe, Ba2VN3 and VN are relaxed in r²SCAN+rVV10 with no U and put through the same calculation, but for the U. They made up the lowest mixture of competing phases at 0 K in the learned potential of the structure search. DFT may favour another mixture, so a sample that split could hold other phases, with other spectra.

### Ba5VSe4N2, polymorph S8

Within 0.02 Å its space group is P1, and its cell of 48 atoms has these vectors in Å, which fix x, y and z: a₁ = (9.2548, -0.0031, -0.0122); a₂ = (-0.0006, 9.2518, -0.0062); a₃ = (4.1247, 4.2203, 16.7286). Each atom's number in VASP's tables for this cell (a supercell has its own), its site and its fractional coordinates are:

(This output is printed above, under “Field gradients and hyperfine fields at the nuclei of Ba5VSe4N2, polymorph S8”.)

(This table is printed above, under “Field gradients and hyperfine fields at the nuclei of Ba5VSe4N2, polymorph S8”.)

The ground state in r²SCAN+U, on a 3×3×2 mesh, where the highest filled level is at 4.9426 and the lowest empty one at 5.2446 eV. Its core levels, by atom, are:

```
       N       E                     dE             d eps       ncg     rms          rms(c)
DAV:  24    -0.100717409952E+04   -0.90003E-05   -0.42240E-05  8535   0.348E-02
   1 F= -.10071741E+04 E0= -.10071741E+04  d E =-.607390E-13  mag=     4.0001

the core state eigenenergies are
   1-  1s   -382.0709
   2-  1s   -382.5389
   3-  1s   -382.4366
   4-  1s   -382.1149
   5-  1s   -382.3393
   6-  1s   -382.0971
   7-  1s   -382.5782
   8-  1s   -382.2013
   9-  1s  -5401.8200  2s   -607.6983  2p   -508.8790
  10-  1s  -5401.8641  2s   -607.7709  2p   -508.9496
  11-  1s  -5401.5484  2s   -607.3396  2p   -508.5266
  12-  1s  -5401.7280  2s   -607.6095  2p   -508.7898
  13-  1s -12567.5239  2s  -1621.5633  2p  -1429.4607  3s   -213.5583  3p   -152.2469
       3d    -50.5043
  14-  1s -12567.4338  2s  -1621.4698  2p  -1429.3676  3s   -213.4587  3p   -152.1470
       3d    -50.4037
  15-  1s -12567.7934  2s  -1621.8264  2p  -1429.7244  3s   -213.8183  3p   -152.5065
       3d    -50.7625
  16-  1s -12567.5635  2s  -1621.6160  2p  -1429.5116  3s   -213.6350  3p   -152.3244
       3d    -50.5849
  17-  1s -12567.5620  2s  -1621.6063  2p  -1429.5030  3s   -213.6103  3p   -152.2991
       3d    -50.5577
  18-  1s -12567.5912  2s  -1621.6373  2p  -1429.5337  3s   -213.6442  3p   -152.3332
       3d    -50.5922
  19-  1s -12567.8470  2s  -1621.8791  2p  -1429.7771  3s   -213.8694  3p   -152.5575
       3d    -50.8133
  20-  1s -12567.5730  2s  -1621.6203  2p  -1429.5165  3s   -213.6295  3p   -152.3186
       3d    -50.5779
  21-  1s -12567.5113  2s  -1621.5510  2p  -1429.4483  3s   -213.5466  3p   -152.2352
       3d    -50.4927
  22-  1s -12567.4261  2s  -1621.4636  2p  -1429.3612  3s   -213.4551  3p   -152.1435
       3d    -50.4006
  23-  1s -12567.6582  2s  -1621.7312  2p  -1429.6235  3s   -213.8014  3p   -152.4926
       3d    -50.7578
  24-  1s -12567.6456  2s  -1621.6945  2p  -1429.5905  3s   -213.7067  3p   -152.3958
       3d    -50.6555
  25-  1s -12567.5230  2s  -1621.5651  2p  -1429.4621  3s   -213.5650  3p   -152.2537
       3d    -50.5118
  26-  1s -12567.4795  2s  -1621.5241  2p  -1429.4208  3s   -213.5286  3p   -152.2174
       3d    -50.4761
  27-  1s -12567.6031  2s  -1621.6548  2p  -1429.5502  3s   -213.6804  3p   -152.3700
       3d    -50.6303
  28-  1s -12567.5854  2s  -1621.6308  2p  -1429.5274  3s   -213.6368  3p   -152.3257
       3d    -50.5846
  29-  1s -37376.2210  2s  -5928.6315  2p  -5322.0835  3s  -1255.8876  3p  -1060.2703
       3d   -776.5375  4s   -244.0137  4p   -180.3064  4d    -87.2798
  30-  1s -37376.1787  2s  -5928.5891  2p  -5322.0410  3s  -1255.8483  3p  -1060.2309
       3d   -776.4977  4s   -243.9808  4p   -180.2740  4d    -87.2488
  31-  1s -37376.3934  2s  -5928.7970  2p  -5322.2498  3s  -1256.0466  3p  -1060.4293
       3d   -776.6970  4s   -244.1632  4p   -180.4549  4d    -87.4259
  32-  1s -37375.9666  2s  -5928.3698  2p  -5321.8224  3s  -1255.6226  3p  -1060.0053
       3d   -776.2726  4s   -243.7466  4p   -180.0391  4d    -87.0115
  33-  1s -37376.3375  2s  -5928.7452  2p  -5322.1977  3s  -1255.9967  3p  -1060.3794
       3d   -776.6471  4s   -244.1148  4p   -180.4067  4d    -87.3784
  34-  1s -37376.2648  2s  -5928.6749  2p  -5322.1271  3s  -1255.9301  3p  -1060.3127
       3d   -776.5800  4s   -244.0541  4p   -180.3465  4d    -87.3195
  35-  1s -37376.2970  2s  -5928.7065  2p  -5322.1587  3s  -1255.9610  3p  -1060.3437
       3d   -776.6111  4s   -244.0842  4p   -180.3766  4d    -87.3494
  36-  1s -37376.3195  2s  -5928.7245  2p  -5322.1771  3s  -1255.9755  3p  -1060.3582
       3d   -776.6258  4s   -244.0942  4p   -180.3860  4d    -87.3576
  37-  1s -37375.4904  2s  -5927.8963  2p  -5321.3481  3s  -1255.1621  3p  -1059.5446
       3d   -775.8102  4s   -243.3094  4p   -179.6040  4d    -86.5809
  38-  1s -37376.6771  2s  -5929.0837  2p  -5322.5360  3s  -1256.3379  3p  -1060.7206
       3d   -776.9878  4s   -244.4617  4p   -180.7541  4d    -87.7266
  39-  1s -37376.2811  2s  -5928.6912  2p  -5322.1434  3s  -1255.9462  3p  -1060.3288
       3d   -776.5962  4s   -244.0700  4p   -180.3624  4d    -87.3353
  40-  1s -37376.4051  2s  -5928.8139  2p  -5322.2662  3s  -1256.0666  3p  -1060.4493
       3d   -776.7169  4s   -244.1865  4p   -180.4785  4d    -87.4506
  41-  1s -37376.3737  2s  -5928.7776  2p  -5322.2304  3s  -1256.0258  3p  -1060.4085
       3d   -776.6765  4s   -244.1389  4p   -180.4301  4d    -87.4004
  42-  1s -37375.4110  2s  -5927.8168  2p  -5321.2684  3s  -1255.0861  3p  -1059.4686
       3d   -775.7337  4s   -243.2401  4p   -179.5354  4d    -86.5134
  43-  1s -37376.1856  2s  -5928.5935  2p  -5322.0459  3s  -1255.8464  3p  -1060.2291
       3d   -776.4966  4s   -243.9678  4p   -180.2599  4d    -87.2323
  44-  1s -37376.2515  2s  -5928.6618  2p  -5322.1139  3s  -1255.9172  3p  -1060.2998
       3d   -776.5671  4s   -244.0416  4p   -180.3341  4d    -87.3072
  45-  1s -37376.4899  2s  -5928.8980  2p  -5322.3504  3s  -1256.1493  3p  -1060.5319
       3d   -776.7997  4s   -244.2664  4p   -180.5581  4d    -87.5296
  46-  1s -37376.3755  2s  -5928.7801  2p  -5322.2325  3s  -1256.0349  3p  -1060.4175
       3d   -776.6846  4s   -244.1608  4p   -180.4533  4d    -87.4260
  47-  1s -37376.1141  2s  -5928.5136  2p  -5321.9669  3s  -1255.7571  3p  -1060.1399
       3d   -776.4082  4s   -243.8646  4p   -180.1554  4d    -87.1245
  48-  1s -37376.4159  2s  -5928.8228  2p  -5322.2754  3s  -1256.0725  3p  -1060.4552
       3d   -776.7231  4s   -244.1878  4p   -180.4794  4d    -87.4506
```

The ground state in LAK+U, on a 3×3×2 mesh, where the highest filled level is at 5.1230 and the lowest empty one at 5.5191 eV. Its core levels, by atom, are:

```
       N       E                     dE             d eps       ncg     rms          rms(c)
DAV:  30     0.792810656021E+03   -0.36489E-07   -0.13781E-05  8130   0.351E-02
   1 F= 0.79281066E+03 E0= 0.79281066E+03  d E =-.534947E-11  mag=     3.9999

the core state eigenenergies are
   1-  1s   -382.2209
   2-  1s   -382.6928
   3-  1s   -382.5644
   4-  1s   -382.2646
   5-  1s   -382.4614
   6-  1s   -382.2727
   7-  1s   -382.7563
   8-  1s   -382.3812
   9-  1s  -5410.3526  2s   -611.5436  2p   -513.1492
  10-  1s  -5410.3991  2s   -611.6243  2p   -513.2269
  11-  1s  -5410.1564  2s   -611.2809  2p   -512.8889
  12-  1s  -5410.3314  2s   -611.5341  2p   -513.1388
  13-  1s -12581.6956  2s  -1628.7018  2p  -1437.4217  3s   -216.8857  3p   -155.2734
       3d    -52.7664
  14-  1s -12581.5986  2s  -1628.6019  2p  -1437.3222  3s   -216.7803  3p   -155.1679
       3d    -52.6604
  15-  1s -12581.9485  2s  -1628.9503  2p  -1437.6705  3s   -217.1337  3p   -155.5213
       3d    -53.0133
  16-  1s -12581.7377  2s  -1628.7562  2p  -1437.4745  3s   -216.9632  3p   -155.3518
       3d    -52.8475
  17-  1s -12581.7343  2s  -1628.7453  2p  -1437.4646  3s   -216.9382  3p   -155.3263
       3d    -52.8202
  18-  1s -12581.7648  2s  -1628.7774  2p  -1437.4965  3s   -216.9732  3p   -155.3614
       3d    -52.8559
  19-  1s -12582.0119  2s  -1629.0126  2p  -1437.7329  3s   -217.1937  3p   -155.5812
       3d    -53.0728
  20-  1s -12581.7419  2s  -1628.7555  2p  -1437.4745  3s   -216.9534  3p   -155.3416
       3d    -52.8362
  21-  1s -12581.6805  2s  -1628.6871  2p  -1437.4069  3s   -216.8718  3p   -155.2596
       3d    -52.7526
  22-  1s -12581.5879  2s  -1628.5925  2p  -1437.3127  3s   -216.7735  3p   -155.1612
       3d    -52.6539
  23-  1s -12581.8250  2s  -1628.8666  2p  -1437.5813  3s   -217.1291  3p   -155.5193
       3d    -53.0206
  24-  1s -12581.8161  2s  -1628.8313  2p  -1437.5500  3s   -217.0318  3p   -155.4201
       3d    -52.9150
  25-  1s -12581.6959  2s  -1628.7047  2p  -1437.4243  3s   -216.8933  3p   -155.2813
       3d    -52.7748
  26-  1s -12581.6452  2s  -1628.6565  2p  -1437.3757  3s   -216.8498  3p   -155.2379
       3d    -52.7321
  27-  1s -12581.7689  2s  -1628.7890  2p  -1437.5068  3s   -217.0061  3p   -155.3949
       3d    -52.8912
  28-  1s -12581.7610  2s  -1628.7725  2p  -1437.4918  3s   -216.9664  3p   -155.3545
       3d    -52.8486
  29-  1s -37402.2718  2s  -5943.5600  2p  -5338.2186  3s  -1261.8069  3p  -1066.4189
       3d   -783.5976  4s   -247.1558  4p   -183.3394  4d    -89.8489
  30-  1s -37402.2339  2s  -5943.5226  2p  -5338.1810  3s  -1261.7732  3p  -1066.3852
       3d   -783.5634  4s   -247.1293  4p   -183.3136  4d    -89.8240
  31-  1s -37402.4569  2s  -5943.7384  2p  -5338.3977  3s  -1261.9792  3p  -1066.5913
       3d   -783.7704  4s   -247.3189  4p   -183.5015  4d    -90.0079
  32-  1s -37402.0103  2s  -5943.2917  2p  -5337.9507  3s  -1261.5364  3p  -1066.1484
       3d   -783.3270  4s   -246.8841  4p   -183.0674  4d    -89.5744
  33-  1s -37402.3872  2s  -5943.6723  2p  -5338.3313  3s  -1261.9142  3p  -1066.5263
       3d   -783.7054  4s   -247.2546  4p   -183.4374  4d    -89.9451
  34-  1s -37402.3189  2s  -5943.6064  2p  -5338.2652  3s  -1261.8521  3p  -1066.4641
       3d   -783.6429  4s   -247.1985  4p   -183.3819  4d    -89.8910
  35-  1s -37402.3579  2s  -5943.6449  2p  -5338.3037  3s  -1261.8899  3p  -1066.5019
       3d   -783.6808  4s   -247.2355  4p   -183.4188  4d    -89.9275
  36-  1s -37402.3934  2s  -5943.6765  2p  -5338.3356  3s  -1261.9190  3p  -1066.5311
       3d   -783.7101  4s   -247.2613  4p   -183.4441  4d    -89.9512
  37-  1s -37401.5292  2s  -5942.8149  2p  -5337.4728  3s  -1261.0747  3p  -1065.6867
       3d   -782.8635  4s   -246.4489  4p   -182.6341  4d    -89.1449
  38-  1s -37402.7228  2s  -5944.0072  2p  -5338.6661  3s  -1262.2524  3p  -1066.8644
       3d   -784.0431  4s   -247.5990  4p   -183.7823  4d    -90.2900
  39-  1s -37402.3345  2s  -5943.6220  2p  -5338.2808  3s  -1261.8675  3p  -1066.4795
       3d   -783.6584  4s   -247.2138  4p   -183.3971  4d    -89.9062
  40-  1s -37402.4616  2s  -5943.7476  2p  -5338.4066  3s  -1261.9906  3p  -1066.6026
       3d   -783.7817  4s   -247.3325  4p   -183.5155  4d    -90.0236
  41-  1s -37402.4494  2s  -5943.7308  2p  -5338.3902  3s  -1261.9703  3p  -1066.5823
       3d   -783.7617  4s   -247.3064  4p   -183.4886  4d    -89.9945
  42-  1s -37401.4460  2s  -5942.7322  2p  -5337.3898  3s  -1260.9961  3p  -1065.6080
       3d   -782.7843  4s   -246.3776  4p   -182.5634  4d    -89.0749
  43-  1s -37402.2250  2s  -5943.5104  2p  -5338.1693  3s  -1261.7539  3p  -1066.3659
       3d   -783.5449  4s   -247.0977  4p   -183.2808  4d    -89.7889
  44-  1s -37402.3035  2s  -5943.5914  2p  -5338.2501  3s  -1261.8373  3p  -1066.4493
       3d   -783.6281  4s   -247.1843  4p   -183.3678  4d    -89.8770
  45-  1s -37402.5525  2s  -5943.8375  2p  -5338.4966  3s  -1262.0787  3p  -1066.6907
       3d   -783.8700  4s   -247.4173  4p   -183.6000  4d    -90.1074
  46-  1s -37402.4374  2s  -5943.7206  2p  -5338.3795  3s  -1261.9674  3p  -1066.5794
       3d   -783.7578  4s   -247.3173  4p   -183.5007  4d    -90.0085
  47-  1s -37402.1641  2s  -5943.4407  2p  -5338.1006  3s  -1261.6749  3p  -1066.2870
       3d   -783.4668  4s   -247.0043  4p   -183.1859  4d    -89.6899
  48-  1s -37402.4605  2s  -5943.7446  2p  -5338.4039  3s  -1261.9848  3p  -1066.5968
       3d   -783.7762  4s   -247.3222  4p   -183.5048  4d    -90.0120
```

A level's depth is the highest filled level less its own energy:

| Site | Shell | Depth in r²SCAN (eV) | Depth in LAK (eV) |
| --- | --- | --- | --- |
| N1 | 1s | 387.014 | 387.344 |
| N2 | 1s | 387.482 | 387.816 |
| N3 | 1s | 387.379 | 387.687 |
| N4 | 1s | 387.058 | 387.388 |
| N5 | 1s | 387.282 | 387.584 |
| N6 | 1s | 387.040 | 387.396 |
| N7 | 1s | 387.521 | 387.879 |
| N8 | 1s | 387.144 | 387.504 |
| V1 | 2p | 513.822 | 518.272 |
| V2 | 2p | 513.892 | 518.350 |
| V3 | 2p | 513.469 | 518.012 |
| V4 | 2p | 513.732 | 518.262 |
| Se1 | 3d | 55.447 | 57.889 |
| Se2 | 3d | 55.346 | 57.783 |
| Se3 | 3d | 55.705 | 58.136 |
| Se4 | 3d | 55.527 | 57.970 |
| Se5 | 3d | 55.500 | 57.943 |
| Se6 | 3d | 55.535 | 57.979 |
| Se7 | 3d | 55.756 | 58.196 |
| Se8 | 3d | 55.520 | 57.959 |
| Se9 | 3d | 55.435 | 57.876 |
| Se10 | 3d | 55.343 | 57.777 |
| Se11 | 3d | 55.700 | 58.144 |
| Se12 | 3d | 55.598 | 58.038 |
| Se13 | 3d | 55.454 | 57.898 |
| Se14 | 3d | 55.419 | 57.855 |
| Se15 | 3d | 55.573 | 58.014 |
| Se16 | 3d | 55.527 | 57.972 |
| Ba1 | 3d | 781.480 | 788.721 |
| Ba2 | 3d | 781.440 | 788.686 |
| Ba3 | 3d | 781.640 | 788.893 |
| Ba4 | 3d | 781.215 | 788.450 |
| Ba5 | 3d | 781.590 | 788.828 |
| Ba6 | 3d | 781.523 | 788.766 |
| Ba7 | 3d | 781.554 | 788.804 |
| Ba8 | 3d | 781.568 | 788.833 |
| Ba9 | 3d | 780.753 | 787.987 |
| Ba10 | 3d | 781.930 | 789.166 |
| Ba11 | 3d | 781.539 | 788.781 |
| Ba12 | 3d | 781.659 | 788.905 |
| Ba13 | 3d | 781.619 | 788.885 |
| Ba14 | 3d | 780.676 | 787.907 |
| Ba15 | 3d | 781.439 | 788.668 |
| Ba16 | 3d | 781.510 | 788.751 |
| Ba17 | 3d | 781.742 | 788.993 |
| Ba18 | 3d | 781.627 | 788.881 |
| Ba19 | 3d | 781.351 | 788.590 |
| Ba20 | 3d | 781.666 | 788.899 |

Its holes are made in a supercell of 96 atoms, in which a hole's images lie at least 13.1 Å away. The electron leaves the cell, whose charge a uniform background cancels.

The charge's images are screened by the electrons' permittivity, which r²SCAN gives, for independent particles, at zero frequency and on a 2×2×1 mesh, as:

```
  frequency dependent      REAL DIELECTRIC FUNCTION (independent particle, no local field effects) density-density
     E(ev)        X           Y           Z          XY          YZ          ZX
  --------------------------------------------------------------------------------------------------------------
    0.000000    6.354796    6.424488    5.941137   -0.004542   -0.023704    0.115486
```

With it, Ewald's sum for a point charge in this supercell gives 0.224 eV, which the images have taken off the hole's energy and is added back.

A hole in N5's 1s shell, on a 2×2×2 mesh, with a net moment of 8 μB before it. The net moment is held, since making a hole flips no spin. The settings with the hole are below, and then the last cycles without it and with it.

```
ENCUT = 450
LREAL = Auto
NBANDS = 407
ISMEAR = 0
SIGMA = 0.03
ISPIN = 2
LDAU = True
LDAUL = -1 -1 2 -1 -1
LDAUU = 0.0 0.0 1.8 0.0 0.0
METAGGA = R2SCAN
ICORELEVEL = 2
CLNT = 1
CLN = 1
CLL = 0
CLZ = 1
NELECT = 776.0
NUPDOWN = 8

       N       E                     dE             d eps       ncg     rms          rms(c)
DAV:  27    -0.195719655035E+04   -0.17861E-03   -0.13113E-03 10725   0.962E-02    0.477E-02
DAV:  28    -0.195719663824E+04   -0.87890E-04   -0.82243E-04 10170   0.913E-02
   1 F= -.19571966E+04 E0= -.19571966E+04  d E =-.106866E-09  mag=     8.0018
the core state eigenenergies are
   1-  1s   -383.8896

       N       E                     dE             d eps       ncg     rms          rms(c)
DAV:  16    -0.204470100748E+04   -0.20832E-03   -0.25886E-03 17490   0.126E-01    0.596E-02
DAV:  17    -0.204470107175E+04   -0.64277E-04   -0.64650E-04  9390   0.795E-02
   1 F= -.20447011E+04 E0= -.20447011E+04  d E =-.461913E-11  mag=     8.0000
```

VASP's list of core levels for the supercell without the hole has it at -383.8896 eV. So the hole adds (-2044.701) − (-1957.197) + (-383.890) + 0.224 = -471.170 eV to the level's depth.

A hole in N8's 1s shell, on a 2×2×2 mesh, with a net moment of 8 μB before it. The net moment is held, since making a hole flips no spin. The settings with the hole are below, and then the last cycles without it and with it.

```
ENCUT = 450
LREAL = Auto
NBANDS = 407
ISMEAR = 0
SIGMA = 0.03
ISPIN = 2
LDAU = True
LDAUL = -1 -1 2 -1 -1
LDAUU = 0.0 0.0 1.8 0.0 0.0
METAGGA = R2SCAN
ICORELEVEL = 2
CLNT = 1
CLN = 1
CLL = 0
CLZ = 1
NELECT = 776.0
NUPDOWN = 8

       N       E                     dE             d eps       ncg     rms          rms(c)
DAV:  27    -0.195719950297E+04   -0.11958E-03   -0.95500E-04 10215   0.820E-02    0.622E-02
DAV:  28    -0.195719958746E+04   -0.84494E-04   -0.69637E-04  9660   0.868E-02
   1 F= -.19571996E+04 E0= -.19571996E+04  d E =-.119819E-09  mag=     8.0015
the core state eigenenergies are
   1-  1s   -383.7522

       N       E                     dE             d eps       ncg     rms          rms(c)
DAV:  16    -0.204507135034E+04   -0.25667E-03   -0.30070E-03 19980   0.150E-01    0.809E-02
DAV:  17    -0.204507141966E+04   -0.69327E-04   -0.83027E-04  9390   0.972E-02
   1 F= -.20450714E+04 E0= -.20450714E+04  d E =-.377733E-13  mag=     8.0000
```

VASP's list of core levels for the supercell without the hole has it at -383.7522 eV. So the hole adds (-2045.071) − (-1957.200) + (-383.752) + 0.224 = -471.400 eV to the level's depth.

A hole in V1's 2p shell, on a 2×2×2 mesh, with a net moment of 8 μB before it. The atom's own moment goes from 0.65 to 1.61 μB. The net moment is held, since making a hole flips no spin. The settings with the hole are below, and then the last cycles without it and with it.

```
ENCUT = 450
LREAL = Auto
NBANDS = 407
ISMEAR = 0
SIGMA = 0.1
ISPIN = 2
LDAU = True
LDAUL = -1 2 2 -1 -1
LDAUU = 0.0 1.8 1.8 0.0 0.0
METAGGA = R2SCAN
ICORELEVEL = 2
CLNT = 2
CLN = 2
CLL = 1
CLZ = 1
NELECT = 776.0
NUPDOWN = 8

       N       E                     dE             d eps       ncg     rms          rms(c)
DAV:  28    -0.195719875903E+04   -0.22612E-03   -0.17449E-03  9504   0.111E-01    0.725E-02
DAV:  29    -0.195719885447E+04   -0.95437E-04   -0.79162E-04  7680   0.904E-02
   1 F= -.19571989E+04 E0= -.19571952E+04  d E =-.734430E-02  mag=     7.9772
the core state eigenenergies are
  17-  1s  -5403.3009  2s   -609.2052  2p   -510.3825

       N       E                     dE             d eps       ncg     rms          rms(c)
DAV:  23    -0.224818416488E+04   -0.18573E-03   -0.15747E-03 12496   0.117E-01    0.797E-02
DAV:  24    -0.224818424033E+04   -0.75446E-04   -0.67714E-04  8424   0.987E-02
   1 F= -.22481842E+04 E0= -.22481795E+04  d E =-.947782E-02  mag=     8.0000
```

VASP's list of core levels for the supercell without the hole has it at -510.3825 eV. So the hole adds (-2248.180) − (-1957.195) + (-510.382) + 0.224 = -801.143 eV to the level's depth.

A hole in V3's 2p shell, on a 2×2×2 mesh, with a net moment of 8 μB before it. The atom's own moment goes from 0.88 to 1.84 μB. The net moment is held, since making a hole flips no spin. The hole pulls an empty level down to the valence top or below it, and the gap, which is negative if an empty level of one spin lies under a filled one of the other, goes from 0.25 to 0.06 eV. Electrons flow into that level, and the charge may spread. The settings with the hole are below, and then the last cycles without it and with it.

```
ENCUT = 450
LREAL = Auto
NBANDS = 407
ISMEAR = 0
SIGMA = 0.1
ISPIN = 2
LDAU = True
LDAUL = -1 2 2 -1 -1
LDAUU = 0.0 1.8 1.8 0.0 0.0
METAGGA = R2SCAN
ICORELEVEL = 2
CLNT = 2
CLN = 2
CLL = 1
CLZ = 1
NELECT = 776.0
NUPDOWN = 8

       N       E                     dE             d eps       ncg     rms          rms(c)
DAV:  28    -0.195719875903E+04   -0.22612E-03   -0.17449E-03  9504   0.111E-01    0.725E-02
DAV:  29    -0.195719885447E+04   -0.95437E-04   -0.79162E-04  7680   0.904E-02
   1 F= -.19571989E+04 E0= -.19571952E+04  d E =-.734430E-02  mag=     7.9772
the core state eigenenergies are
  17-  1s  -5403.0107  2s   -608.8255  2p   -510.0093

       N       E                     dE             d eps       ncg     rms          rms(c)
DAV:  26    -0.224836609579E+04   -0.15644E-03   -0.13291E-03 11280   0.108E-01    0.552E-02
DAV:  27    -0.224836618287E+04   -0.87087E-04   -0.75545E-04  8624   0.941E-02
   1 F= -.22483662E+04 E0= -.22483447E+04  d E =-.428911E-01  mag=     8.0000
```

VASP's list of core levels for the supercell without the hole has it at -510.0093 eV. So the hole adds (-2248.345) − (-1957.195) + (-510.009) + 0.224 = -800.935 eV to the level's depth.

A hole in Se7's 3d shell, on a 2×2×2 mesh, with a net moment of 8 μB before it. The net moment is held, since making a hole flips no spin. The settings with the hole are below, and then the last cycles without it and with it.

```
ENCUT = 450
LREAL = Auto
NBANDS = 407
ISMEAR = 0
SIGMA = 0.03
ISPIN = 2
LDAU = True
LDAUL = -1 2 -1 -1 -1
LDAUU = 0.0 1.8 0.0 0.0 0.0
METAGGA = R2SCAN
ICORELEVEL = 2
CLNT = 3
CLN = 3
CLL = 2
CLZ = 1
NELECT = 776.0
NUPDOWN = 8

       N       E                     dE             d eps       ncg     rms          rms(c)
DAV:  28    -0.195720236287E+04   -0.22109E-03   -0.17997E-03  9760   0.116E-01    0.705E-02
DAV:  29    -0.195720245795E+04   -0.95086E-04   -0.79233E-04  7680   0.919E-02
   1 F= -.19572025E+04 E0= -.19572025E+04  d E =-.190367E-09  mag=     7.9954
the core state eigenenergies are
  25-  1s -12569.3775  2s  -1623.4106  2p  -1431.3085  3s   -215.4027  3p   -154.0910
       3d    -52.3470

       N       E                     dE             d eps       ncg     rms          rms(c)
DAV:  17    -0.200578965559E+04   -0.20971E-03   -0.22870E-03 13712   0.123E-01    0.618E-02
DAV:  18    -0.200578965625E+04   -0.66146E-06   -0.72072E-04  8608   0.111E-01
   1 F= -.20057897E+04 E0= -.20057897E+04  d E =-.575586E-14  mag=     8.0000
```

VASP's list of core levels for the supercell without the hole has it at -52.3470 eV. So the hole adds (-2005.790) − (-1957.202) + (-52.347) + 0.224 = -100.710 eV to the level's depth.

A hole in Se8's 3d shell, on a 2×2×2 mesh, with a net moment of 8 μB before it. The net moment is held, since making a hole flips no spin. The settings with the hole are below, and then the last cycles without it and with it.

```
ENCUT = 450
LREAL = Auto
NBANDS = 407
ISMEAR = 0
SIGMA = 0.03
ISPIN = 2
LDAU = True
LDAUL = -1 2 -1 -1 -1
LDAUU = 0.0 1.8 0.0 0.0 0.0
METAGGA = R2SCAN
ICORELEVEL = 2
CLNT = 3
CLN = 3
CLL = 2
CLZ = 1
NELECT = 776.0
NUPDOWN = 8

       N       E                     dE             d eps       ncg     rms          rms(c)
DAV:  29    -0.195720147834E+04   -0.10105E-03   -0.83057E-04  7680   0.920E-02    0.730E-02
DAV:  30    -0.195720140461E+04    0.73733E-04   -0.36789E-04  7680   0.949E-02
   1 F= -.19572014E+04 E0= -.19572014E+04  d E =-.199256E-09  mag=     7.9992
the core state eigenenergies are
  25-  1s -12569.1148  2s  -1623.1630  2p  -1431.0592  3s   -215.1740  3p   -153.8631
       3d    -52.1227

       N       E                     dE             d eps       ncg     rms          rms(c)
DAV:  16    -0.200587702546E+04   -0.14893E-03   -0.11206E-03  8856   0.102E-01    0.437E-02
DAV:  17    -0.200587710710E+04   -0.81637E-04   -0.81723E-04  8176   0.993E-02
   1 F= -.20058771E+04 E0= -.20058769E+04  d E =-.383631E-03  mag=     8.0000
```

VASP's list of core levels for the supercell without the hole has it at -52.1227 eV. So the hole adds (-2005.877) − (-1957.201) + (-52.123) + 0.224 = -100.574 eV to the level's depth.

The hole in Ba4 gave nothing, since it ran out of time.

The hole in Ba9 gave nothing, since it ran out of time.

The hole in Ba11 gave nothing, since it ran out of time.

The hole in Ba13 gave nothing, since it ran out of time.

The hole in Ba19 gave nothing, since it ran out of time.

The hole in Ba20 gave nothing, since it ran out of time.

| Site | Depth (eV) | Hole taken from | What it adds (eV) | Sum (eV) |
| --- | --- | --- | --- | --- |
| N1 | 387.014 | N8 | -471.400 | -84.386 |
| N2 | 387.482 | N5 | -471.170 | -83.688 |
| N3 | 387.379 | N5 | -471.170 | -83.791 |
| N4 | 387.058 | N8 | -471.400 | -84.342 |
| N5 | 387.282 | N5 | -471.170 | -83.888 |
| N6 | 387.040 | N8 | -471.400 | -84.360 |
| N7 | 387.521 | N5 | -471.170 | -83.649 |
| N8 | 387.144 | N8 | -471.400 | -84.256 |
| V1 | 513.822 | V1 | -801.143 | -287.321 |
| V2 | 513.892 | V1 | -801.143 | -287.250 |
| V3 | 513.469 | V3 | -800.935 | -287.465 |
| V4 | 513.732 | V1 | -801.143 | -287.410 |
| Se1 | 55.447 | Se8 | -100.574 | -45.127 |
| Se2 | 55.346 | Se8 | -100.574 | -45.228 |
| Se3 | 55.705 | Se7 | -100.710 | -45.005 |
| Se4 | 55.527 | Se8 | -100.574 | -45.046 |
| Se5 | 55.500 | Se8 | -100.574 | -45.074 |
| Se6 | 55.535 | Se8 | -100.574 | -45.039 |
| Se7 | 55.756 | Se7 | -100.710 | -44.954 |
| Se8 | 55.520 | Se8 | -100.574 | -45.053 |
| Se9 | 55.435 | Se8 | -100.574 | -45.139 |
| Se10 | 55.343 | Se8 | -100.574 | -45.231 |
| Se11 | 55.700 | Se7 | -100.710 | -45.010 |
| Se12 | 55.598 | Se8 | -100.574 | -44.976 |
| Se13 | 55.454 | Se8 | -100.574 | -45.120 |
| Se14 | 55.419 | Se8 | -100.574 | -45.155 |
| Se15 | 55.573 | Se7 | -100.710 | -45.137 |
| Se16 | 55.527 | Se8 | -100.574 | -45.047 |

### BaSe, a competing phase

Within 0.02 Å its space group is Fm-3m, and its cell of 2 atoms has these vectors in Å, which fix x, y and z: a₁ = (0.0000, 3.3071, 3.3071); a₂ = (3.3071, 0.0000, 3.3071); a₃ = (3.3071, 3.3071, 0.0000). Each atom's number in VASP's tables for this cell (a supercell has its own), its site and its fractional coordinates are:

```
  1 Se1   0.00000 0.00000 0.00000
  2 Ba1   0.50000 0.50000 0.50000
```

| Site | Atoms in the cell | Neighbours (within 1.2 times either atom's nearest, as they are or scaled by covalent radii, with no atom but hydrogen between; a cation among anions lists only those) |
| --- | --- | --- |
| Se1 | 1 | 6 Ba at 3.31 Å |
| Ba1 | 1 | 6 Se at 3.31 Å |

The ground state in r²SCAN, on a 6×6×6 mesh, where the highest filled level is at 2.3567 and the lowest empty one at 4.7236 eV. Its core levels, by atom, are:

```
       N       E                     dE             d eps       ncg     rms          rms(c)
DAV:   9    -0.468475836436E+02    0.36326E-07   -0.71422E-08   672   0.153E-03
   1 F= -.46847584E+02 E0= -.46847584E+02  d E =-.111250E-16

the core state eigenenergies are
   1-  1s -12567.9849  2s  -1622.0231  2p  -1429.9206  3s   -214.0156  3p   -152.7040
       3d    -50.9612
   2-  1s -37376.8350  2s  -5929.2443  2p  -5322.6966  3s  -1256.4967  3p  -1060.8794
       3d   -777.1470  4s   -244.6155  4p   -180.9074  4d    -87.8794
```

The ground state in LAK, on a 6×6×6 mesh, where the highest filled level is at 2.4843 and the lowest empty one at 4.9824 eV. Its core levels, by atom, are:

```
       N       E                     dE             d eps       ncg     rms          rms(c)
DAV:  10     0.460363224401E+02    0.59723E-07   -0.48751E-07   896   0.367E-03
   1 F= 0.46036322E+02 E0= 0.46036322E+02  d E =-.404236E-27

the core state eigenenergies are
   1-  1s -12582.1598  2s  -1629.1648  2p  -1437.8849  3s   -217.3461  3p   -155.7338
       3d    -53.2266
   2-  1s -37402.8997  2s  -5944.1858  2p  -5338.8448  3s  -1262.4277  3p  -1067.0398
       3d   -784.2190  4s   -247.7675  4p   -183.9503  4d    -90.4582
```

A level's depth is the highest filled level less its own energy:

| Site | Shell | Depth in r²SCAN (eV) | Depth in LAK (eV) |
| --- | --- | --- | --- |
| Se1 | 3d | 53.318 | 55.711 |
| Ba1 | 3d | 779.504 | 786.703 |

Its holes are made in a supercell of 26 atoms, in which a hole's images lie at least 10.5 Å away. The electron leaves the cell, whose charge a uniform background cancels.

The charge's images are screened by the electrons' permittivity, which r²SCAN gives, for independent particles, at zero frequency and on a 7×7×7 mesh, as:

```
  frequency dependent      REAL DIELECTRIC FUNCTION (independent particle, no local field effects) density-density
     E(ev)        X           Y           Z          XY          YZ          ZX
  --------------------------------------------------------------------------------------------------------------
    0.000000    5.107010    5.107010    5.107010   -0.000000   -0.000000   -0.000000
```

With it, Ewald's sum for a point charge in this supercell gives 0.415 eV, which the images have taken off the hole's energy and is added back.

A hole in Se1's 3d shell, on a 2×2×2 mesh. The settings with the hole are below, and then the last cycles without it and with it.

```
ENCUT = 450
LREAL = Auto
NBANDS = 112
ISMEAR = 0
SIGMA = 0.03
METAGGA = R2SCAN
ICORELEVEL = 2
CLNT = 1
CLN = 3
CLL = 2
CLZ = 1
NELECT = 208.0

       N       E                     dE             d eps       ncg     rms          rms(c)
DAV:   7    -0.590683616099E+03   -0.62889E-04   -0.25647E-04   928   0.386E-02    0.467E-02
DAV:   8    -0.590683612520E+03    0.35785E-05   -0.80980E-06   496   0.933E-03
   1 F= -.59068361E+03 E0= -.59068361E+03  d E =-.466502E-17
the core state eigenenergies are
   1-  1s -12569.4265  2s  -1623.4657  2p  -1431.3631  3s   -215.4600  3p   -154.1485
       3d    -52.4060

       N       E                     dE             d eps       ncg     rms          rms(c)
DAV:  11    -0.639230757606E+03    0.91637E-05   -0.29867E-04   848   0.350E-02    0.263E-02
DAV:  12    -0.639230766648E+03   -0.90420E-05   -0.61244E-05   680   0.164E-02
   1 F= -.63923077E+03 E0= -.63923077E+03  d E =-.351105E-21
```

VASP's list of core levels for the supercell without the hole has it at -52.4060 eV. So the hole adds (-639.231) − (-590.684) + (-52.406) + 0.415 = -100.538 eV to the level's depth.

The hole in Ba1 gave nothing, since the electrons didn't settle.

| Site | Depth (eV) | Hole taken from | What it adds (eV) | Sum (eV) |
| --- | --- | --- | --- | --- |
| Se1 | 53.318 | Se1 | -100.538 | -47.220 |

### Ba2VN3, a competing phase

Within 0.02 Å its space group is Cmce, and its cell of 24 atoms has these vectors in Å, which fix x, y and z: a₁ = (-5.8598, 0.0000, 0.0000); a₂ = (-2.9299, 5.7545, 0.0000); a₃ = (0.0000, 0.0000, -12.9648). Each atom's number in VASP's tables for this cell (a supercell has its own), its site and its fractional coordinates are:

(This output is printed above, under “Field gradients and hyperfine fields at the nuclei of Ba5VSe4N2, polymorph S8”.)

(This table is printed above, under “Field gradients and hyperfine fields at the nuclei of Ba5VSe4N2, polymorph S8”.)

The ground state in r²SCAN, on a 5×4×2 mesh, where the highest filled level is at 5.6042 and the lowest empty one at 7.4178 eV. Its core levels, by atom, are:

```
       N       E                     dE             d eps       ncg     rms          rms(c)
DAV:  11    -0.427979271857E+03    0.50091E-06   -0.55223E-06  4104   0.423E-02
   1 F= -.42797927E+03 E0= -.42797927E+03  d E =-.193363E-36

the core state eigenenergies are
   1-  1s   -380.6372
   2-  1s   -380.6372
   3-  1s   -380.6372
   4-  1s   -380.6373
   5-  1s   -380.1050
   6-  1s   -380.1052
   7-  1s   -380.1053
   8-  1s   -380.1455
   9-  1s   -380.1455
  10-  1s   -380.1453
  11-  1s   -380.1453
  12-  1s   -380.1049
  13-  1s  -5399.8209  2s   -605.8979  2p   -507.0636
  14-  1s  -5399.8209  2s   -605.8979  2p   -507.0636
  15-  1s  -5399.8207  2s   -605.8977  2p   -507.0634
  16-  1s  -5399.8208  2s   -605.8978  2p   -507.0635
  17-  1s -37373.1214  2s  -5925.5307  2p  -5318.9820  3s  -1252.8020  3p  -1057.1846
       3d   -773.4496  4s   -240.9611  4p   -177.2570  4d    -84.2369
  18-  1s -37373.1215  2s  -5925.5307  2p  -5318.9820  3s  -1252.8021  3p  -1057.1847
       3d   -773.4497  4s   -240.9611  4p   -177.2571  4d    -84.2370
  19-  1s -37373.1215  2s  -5925.5307  2p  -5318.9820  3s  -1252.8021  3p  -1057.1847
       3d   -773.4497  4s   -240.9611  4p   -177.2571  4d    -84.2370
  20-  1s -37373.1215  2s  -5925.5308  2p  -5318.9821  3s  -1252.8022  3p  -1057.1847
       3d   -773.4497  4s   -240.9612  4p   -177.2572  4d    -84.2371
  21-  1s -37374.0467  2s  -5926.4495  2p  -5319.9021  3s  -1253.7043  3p  -1058.0870
       3d   -774.3539  4s   -241.8334  4p   -178.1264  4d    -85.0999
  22-  1s -37374.0468  2s  -5926.4496  2p  -5319.9021  3s  -1253.7044  3p  -1058.0871
       3d   -774.3540  4s   -241.8335  4p   -178.1264  4d    -85.1000
  23-  1s -37374.0467  2s  -5926.4496  2p  -5319.9021  3s  -1253.7044  3p  -1058.0870
       3d   -774.3539  4s   -241.8334  4p   -178.1264  4d    -85.1000
  24-  1s -37374.0468  2s  -5926.4496  2p  -5319.9021  3s  -1253.7044  3p  -1058.0870
       3d   -774.3540  4s   -241.8334  4p   -178.1264  4d    -85.1000
```

The ground state in LAK, on a 5×4×2 mesh, where the highest filled level is at 5.8460 and the lowest empty one at 7.8284 eV. Its core levels, by atom, are:

```
       N       E                     dE             d eps       ncg     rms          rms(c)
DAV:  15     0.143890958707E+03    0.76111E-06   -0.21237E-06  4048   0.222E-02
   1 F= 0.14389096E+03 E0= 0.14389096E+03  d E =-.476846E-29

the core state eigenenergies are
   1-  1s   -380.7542
   2-  1s   -380.7542
   3-  1s   -380.7542
   4-  1s   -380.7543
   5-  1s   -380.2318
   6-  1s   -380.2320
   7-  1s   -380.2321
   8-  1s   -380.2621
   9-  1s   -380.2621
  10-  1s   -380.2619
  11-  1s   -380.2619
  12-  1s   -380.2317
  13-  1s  -5408.4249  2s   -609.8001  2p   -511.3968
  14-  1s  -5408.4248  2s   -609.8001  2p   -511.3968
  15-  1s  -5408.4246  2s   -609.7999  2p   -511.3966
  16-  1s  -5408.4247  2s   -609.7999  2p   -511.3967
  17-  1s -37399.1299  2s  -5940.4199  2p  -5335.0773  3s  -1258.6863  3p  -1063.2983
       3d   -780.4744  4s   -244.0738  4p   -180.2605  4d    -86.7745
  18-  1s -37399.1300  2s  -5940.4200  2p  -5335.0774  3s  -1258.6864  3p  -1063.2984
       3d   -780.4745  4s   -244.0739  4p   -180.2605  4d    -86.7746
  19-  1s -37399.1300  2s  -5940.4200  2p  -5335.0774  3s  -1258.6864  3p  -1063.2984
       3d   -780.4745  4s   -244.0739  4p   -180.2605  4d    -86.7746
  20-  1s -37399.1301  2s  -5940.4201  2p  -5335.0775  3s  -1258.6865  3p  -1063.2984
       3d   -780.4746  4s   -244.0740  4p   -180.2606  4d    -86.7747
  21-  1s -37400.0889  2s  -5941.3705  2p  -5336.0294  3s  -1259.6183  3p  -1064.2303
       3d   -781.4085  4s   -244.9727  4p   -181.1565  4d    -87.6645
  22-  1s -37400.0890  2s  -5941.3706  2p  -5336.0294  3s  -1259.6184  3p  -1064.2304
       3d   -781.4086  4s   -244.9728  4p   -181.1566  4d    -87.6646
  23-  1s -37400.0889  2s  -5941.3705  2p  -5336.0294  3s  -1259.6183  3p  -1064.2303
       3d   -781.4085  4s   -244.9727  4p   -181.1565  4d    -87.6646
  24-  1s -37400.0890  2s  -5941.3705  2p  -5336.0294  3s  -1259.6183  3p  -1064.2303
       3d   -781.4086  4s   -244.9728  4p   -181.1566  4d    -87.6646
```

A level's depth is the highest filled level less its own energy:

| Site | Shell | Depth in r²SCAN (eV) | Depth in LAK (eV) |
| --- | --- | --- | --- |
| N1 | 1s | 386.241 | 386.600 |
| N2 | 1s | 385.709 | 386.078 |
| N3 | 1s | 385.750 | 386.108 |
| V1 | 2p | 512.668 | 517.243 |
| Ba1 | 3d | 779.054 | 786.320 |
| Ba2 | 3d | 779.958 | 787.255 |

Its holes are made in a supercell of 72 atoms, in which a hole's images lie at least 10.5 Å away. The electron leaves the cell, whose charge a uniform background cancels.

The charge's images are screened by the electrons' permittivity, which r²SCAN gives, for independent particles, at zero frequency and on a 5×5×2 mesh, as:

```
  frequency dependent      REAL DIELECTRIC FUNCTION (independent particle, no local field effects) density-density
     E(ev)        X           Y           Z          XY          YZ          ZX
  --------------------------------------------------------------------------------------------------------------
    0.000000    7.021046    7.265708    7.482517    0.000000   -0.000000    0.000000
```

With it, Ewald's sum for a point charge in this supercell gives 0.255 eV, which the images have taken off the hole's energy and is added back.

A hole in N1's 1s shell, on a 3×3×2 mesh. The settings with the hole are below, and then the last cycles without it and with it.

```
ENCUT = 450
LREAL = Auto
NBANDS = 287
ISMEAR = 0
SIGMA = 0.03
METAGGA = R2SCAN
ICORELEVEL = 2
CLNT = 1
CLN = 1
CLL = 0
CLZ = 1
NELECT = 552.0

       N       E                     dE             d eps       ncg     rms          rms(c)
DAV:   9    -0.122292595168E+04    0.13688E-04   -0.10594E-03  4928   0.986E-02    0.838E-02
DAV:  10    -0.122292595090E+04    0.78069E-06   -0.46905E-04  4344   0.565E-02
   1 F= -.12229260E+04 E0= -.12229260E+04  d E =-.107071E-22
the core state eigenenergies are
   1-  1s   -383.4389

       N       E                     dE             d eps       ncg     rms          rms(c)
DAV:  14    -0.131091923186E+04    0.14953E-03   -0.21079E-03  5672   0.910E-02    0.722E-02
DAV:  15    -0.131091924768E+04   -0.15821E-04   -0.25729E-04  3616   0.445E-02
   1 F= -.13109192E+04 E0= -.13109192E+04  d E =-.101864E-28
```

VASP's list of core levels for the supercell without the hole has it at -383.4389 eV. So the hole adds (-1310.919) − (-1222.926) + (-383.439) + 0.255 = -471.178 eV to the level's depth.

A hole in N2's 1s shell, on a 3×3×2 mesh. The settings with the hole are below, and then the last cycles without it and with it.

```
ENCUT = 450
LREAL = Auto
NBANDS = 287
ISMEAR = 0
SIGMA = 0.03
METAGGA = R2SCAN
ICORELEVEL = 2
CLNT = 1
CLN = 1
CLL = 0
CLZ = 1
NELECT = 552.0

       N       E                     dE             d eps       ncg     rms          rms(c)
DAV:  10    -0.122292711085E+04   -0.42018E-04   -0.13146E-03  6208   0.948E-02    0.551E-02
DAV:  11    -0.122292710275E+04    0.81042E-05   -0.14886E-04  3664   0.490E-02
   1 F= -.12229271E+04 E0= -.12229271E+04  d E =-.186869E-21
the core state eigenenergies are
   1-  1s   -382.8984

       N       E                     dE             d eps       ncg     rms          rms(c)
DAV:  15    -0.131147604119E+04   -0.78770E-04   -0.14879E-03  6968   0.955E-02    0.135E-01
DAV:  16    -0.131147597363E+04    0.67563E-04   -0.40796E-04  5168   0.491E-02
   1 F= -.13114760E+04 E0= -.13114760E+04  d E =-.930502E-21
```

VASP's list of core levels for the supercell without the hole has it at -382.8984 eV. So the hole adds (-1311.476) − (-1222.927) + (-382.898) + 0.255 = -471.193 eV to the level's depth.

A hole in N3's 1s shell, on a 3×3×2 mesh. The settings with the hole are below, and then the last cycles without it and with it.

```
ENCUT = 450
LREAL = Auto
NBANDS = 287
ISMEAR = 0
SIGMA = 0.03
METAGGA = R2SCAN
ICORELEVEL = 2
CLNT = 1
CLN = 1
CLL = 0
CLZ = 1
NELECT = 552.0

       N       E                     dE             d eps       ncg     rms          rms(c)
DAV:  10    -0.122292766889E+04   -0.56715E-04   -0.15108E-03  6264   0.104E-01    0.759E-02
DAV:  11    -0.122292765557E+04    0.13321E-04   -0.25076E-04  4528   0.529E-02
   1 F= -.12229277E+04 E0= -.12229277E+04  d E =-.527296E-22
the core state eigenenergies are
   1-  1s   -382.9387

       N       E                     dE             d eps       ncg     rms          rms(c)
DAV:  15    -0.131145998133E+04    0.30022E-03   -0.83705E-04  6176   0.674E-02    0.111E-01
DAV:  16    -0.131145994295E+04    0.38377E-04   -0.10260E-04  3752   0.289E-02
   1 F= -.13114599E+04 E0= -.13114599E+04  d E =-.693232E-21
```

VASP's list of core levels for the supercell without the hole has it at -382.9387 eV. So the hole adds (-1311.460) − (-1222.928) + (-382.939) + 0.255 = -471.216 eV to the level's depth.

A hole in V1's 2p shell, on a 3×3×2 mesh. The settings with the hole are below, and then the last cycles without it and with it.

```
ENCUT = 450
LREAL = Auto
NBANDS = 288
ISMEAR = 0
SIGMA = 0.03
NELECT = 554.0
METAGGA = R2SCAN
ICORELEVEL = 2
CLNT = 2
CLN = 2
CLL = 1
CLZ = 1

       N       E                     dE             d eps       ncg     rms          rms(c)
DAV:   9    -0.122505660578E+04    0.28813E-05   -0.14157E-03  7416   0.131E-01    0.927E-02
DAV:  10    -0.122505661660E+04   -0.10820E-04   -0.54665E-04  6208   0.901E-02
   1 F= -.12250566E+04 E0= -.12250566E+04  d E =-.303312E-37
the core state eigenenergies are
  37-  1s  -5402.4923  2s   -608.5924  2p   -509.7550

       N       E                     dE             d eps       ncg     rms          rms(c)
DAV:  15    -0.151573919092E+04    0.15460E-03   -0.24519E-03  7776   0.220E-01    0.119E-01
DAV:  16    -0.151573913617E+04    0.54759E-04   -0.16184E-04  3800   0.567E-02
   1 F= -.15157391E+04 E0= -.15157391E+04  d E =-.787884E-12
```

VASP's list of core levels for the supercell without the hole has it at -509.7550 eV. So the hole adds (-1515.739) − (-1225.057) + (-509.755) + 0.255 = -800.183 eV to the level's depth.

A hole in Ba1's 3d shell, on a 3×3×2 mesh. The settings with the hole are below, and then the last cycles without it and with it.

```
ENCUT = 450
LREAL = Auto
NBANDS = 287
ISMEAR = 0
SIGMA = 0.03
METAGGA = R2SCAN
ICORELEVEL = 2
CLNT = 3
CLN = 3
CLL = 2
CLZ = 1
NELECT = 552.0

       N       E                     dE             d eps       ncg     rms          rms(c)
DAV:  10    -0.122441434027E+04   -0.12536E-03   -0.19622E-03  7248   0.110E-01    0.853E-02
DAV:  11    -0.122441431554E+04    0.24733E-04   -0.42152E-04  5376   0.741E-02
   1 F= -.12244143E+04 E0= -.12244143E+04  d E =-.125458E-22
the core state eigenenergies are
  49-  1s -37375.8132  2s  -5928.2221  2p  -5321.6735  3s  -1255.4933  3p  -1059.8759
       3d   -776.1409  4s   -243.6521  4p   -179.9480  4d    -86.9278

       N       E                     dE             d eps       ncg     rms          rms(c)
DAV:  69    -0.125662842073E+04   -0.15767E-02   -0.18289E-04  3936   0.450E-02    0.191E+00
DAV:  70    -0.125662847668E+04   -0.55950E-04   -0.11762E-04  3464   0.280E-02
   1 F= -.12566285E+04 E0= -.12566285E+04  d E =-.269003E-12
```

VASP's list of core levels for the supercell without the hole has it at -776.1409 eV. So the hole adds (-1256.628) − (-1224.414) + (-776.141) + 0.255 = -808.100 eV to the level's depth.

The hole in Ba2 gave nothing, since the electrons didn't settle.

A site of Ba has no hole and is too unlike any that has, so Ba's line isn't given.

| Site | Depth (eV) | Hole taken from | What it adds (eV) | Sum (eV) |
| --- | --- | --- | --- | --- |
| N1 | 386.241 | N1 | -471.178 | -84.936 |
| N2 | 385.709 | N2 | -471.193 | -85.483 |
| N3 | 385.750 | N3 | -471.216 | -85.467 |
| V1 | 512.668 | V1 | -800.183 | -287.515 |

### VN, a competing phase

Within 0.02 Å its space group is P-6m2, and its cell of 2 atoms has these vectors in Å, which fix x, y and z: a₁ = (0.0000, 0.0000, 2.6305); a₂ = (2.7228, 0.0000, 0.0000); a₃ = (-1.3614, 2.3580, 0.0000). Each atom's number in VASP's tables for this cell (a supercell has its own), its site and its fractional coordinates are:

```
  1 N1    0.50000 0.00000 0.00000
  2 V1    0.00000 0.33333 0.66667
```

| Site | Atoms in the cell | Neighbours (within 1.2 times either atom's nearest, as they are or scaled by covalent radii, with no atom but hydrogen between; a cation among anions lists only those) |
| --- | --- | --- |
| N1 | 1 | 6 V at 2.05 Å |
| V1 | 1 | 6 N at 2.05 Å |

The ground state in r²SCAN, on a 13×14×14 mesh, where the Fermi level is at 12.2309 eV. Its core levels, by atom, are:

```
       N       E                     dE             d eps       ncg     rms          rms(c)
DAV:  14    -0.279931112345E+02    0.33853E-07   -0.70027E-08  2960   0.991E-03
   1 F= -.27993111E+02 E0= -.27992611E+02  d E =-.999613E-03

the core state eigenenergies are
   1-  1s   -375.8440
   2-  1s  -5394.4438  2s   -600.2839  2p   -501.4677
```

The ground state in LAK, on a 13×14×14 mesh, where the Fermi level is at 12.5662 eV. Its core levels, by atom, are:

```
       N       E                     dE             d eps       ncg     rms          rms(c)
DAV:  10    -0.137483592012E+02   -0.50429E-07   -0.10740E-06  6216   0.412E-02
   1 F= -.13748359E+02 E0= -.13747964E+02  d E =-.789918E-03

the core state eigenenergies are
   1-  1s   -376.0214
   2-  1s  -5403.0597  2s   -604.2064  2p   -505.8187
```

A level's depth is the Fermi level less its own energy:

| Site | Shell | Depth in r²SCAN (eV) | Depth in LAK (eV) |
| --- | --- | --- | --- |
| N1 | 1s | 388.075 | 388.588 |
| V1 | 2p | 513.699 | 518.385 |

Its holes are made in a supercell of 60 atoms, in which a hole's images lie at least 8.3 Å away. It has no gap, so the electron stays in the cell, at the Fermi level.

A hole in N1's 1s shell, on a 4×4×5 mesh. The settings with the hole are below, and then the last cycles without it and with it.

```
ENCUT = 450
LREAL = Auto
NBANDS = 267
ISMEAR = 0
SIGMA = 0.1
METAGGA = R2SCAN
ICORELEVEL = 2
CLNT = 1
CLN = 1
CLL = 0
CLZ = 1
NELECT = 481.0

       N       E                     dE             d eps       ncg     rms          rms(c)
DAV:  11    -0.777547529684E+03    0.39654E-04   -0.82868E-04 26892   0.112E-01    0.385E-02
DAV:  12    -0.777547527426E+03    0.22581E-05   -0.83903E-05 15048   0.509E-02
   1 F= -.77754753E+03 E0= -.77753163E+03  d E =-.317943E-01
the core state eigenenergies are
   1-  1s   -379.7765

       N       E                     dE             d eps       ncg     rms          rms(c)
DAV:  16    -0.860728770241E+03   -0.21479E-04   -0.10575E-03 26640   0.105E-01    0.598E-02
DAV:  17    -0.860728749924E+03    0.20317E-04   -0.12549E-04 15372   0.442E-02
   1 F= -.86072875E+03 E0= -.86071420E+03  d E =-.290968E-01
```

VASP's list of core levels for the supercell without the hole has it at -379.7765 eV, and that run has its Fermi level at 8.3422 eV. So the hole adds (-860.714) − (-777.532) + (-379.776) − (8.342) = -471.301 eV to the level's depth.

A hole in V1's 2p shell, on a 4×4×5 mesh. The settings with the hole are below, and then the last cycles without it and with it.

```
ENCUT = 450
LREAL = Auto
NBANDS = 268
ISMEAR = 0
SIGMA = 0.1
NELECT = 483.0
METAGGA = R2SCAN
ICORELEVEL = 2
CLNT = 2
CLN = 2
CLL = 1
CLZ = 1

       N       E                     dE             d eps       ncg     rms          rms(c)
DAV:  11    -0.779621443490E+03    0.14178E-03   -0.26530E-03 32440   0.224E-01    0.827E-02
DAV:  12    -0.779621422054E+03    0.21437E-04   -0.51743E-04 22220   0.105E-01
   1 F= -.77962142E+03 E0= -.77960555E+03  d E =-.317473E-01
the core state eigenenergies are
  31-  1s  -5398.2124  2s   -604.0752  2p   -505.2560

       N       E                     dE             d eps       ncg     rms          rms(c)
DAV:  15    -0.106718340783E+04    0.21026E-03   -0.13472E-03 32176   0.169E-01    0.991E-02
DAV:  16    -0.106718337602E+04    0.31818E-04   -0.32620E-04 20724   0.554E-02
   1 F= -.10671834E+04 E0= -.10671682E+04  d E =-.304149E-01
```

VASP's list of core levels for the supercell without the hole has it at -505.2560 eV, and that run has its Fermi level at 8.4172 eV. So the hole adds (-1067.168) − (-779.606) + (-505.256) − (8.417) = -801.236 eV to the level's depth.

| Site | Depth (eV) | Hole taken from | What it adds (eV) | Sum (eV) |
| --- | --- | --- | --- | --- |
| N1 | 388.075 | N1 | -471.301 | -83.226 |
| V1 | 513.699 | V1 | -801.236 | -287.537 |

### Shifts

The mean of N's sums in Ba2VN3, weighted by atoms, is -85.295 eV. So N1's line lies at -84.386 − (-85.295) = +0.91 eV from it. The column without the hole is the same difference of the depths alone, and the error bar is how much that changes in LAK.

| Element | Reference | Mean of its sums (eV) |
| --- | --- | --- |
| N | Ba2VN3 | -85.295 |
| V | Ba2VN3 | -287.515 |
| Se | BaSe | -47.220 |

| Line | Phase | Site | Atoms | Reference | Shift (eV) | That shell's level, without the hole (eV) | Own hole |
| --- | --- | --- | --- | --- | --- | --- | --- |
| N 1s | S8 | N1 | 1 | Ba2VN3 | +0.91 ± 0.03 | +1.11 | no |
| N 1s | S8 | N2 | 1 | Ba2VN3 | +1.61 ± 0.03 | +1.58 | no |
| N 1s | S8 | N3 | 1 | Ba2VN3 | +1.50 ± 0.05 | +1.48 | no |
| N 1s | S8 | N4 | 1 | Ba2VN3 | +0.95 ± 0.03 | +1.16 | no |
| N 1s | S8 | N5 | 1 | Ba2VN3 | +1.41 ± 0.06 | +1.38 | yes |
| N 1s | S8 | N6 | 1 | Ba2VN3 | +0.94 ± 0.01 | +1.14 | no |
| N 1s | S8 | N7 | 1 | Ba2VN3 | +1.65 ± <0.01 | +1.62 | no |
| N 1s | S8 | N8 | 1 | Ba2VN3 | +1.04 ± <0.01 | +1.24 | yes |
| N 1s | Ba2VN3 | N1 | 4 | Ba2VN3 | +0.36 ± <0.01 | +0.34 | yes |
| N 1s | Ba2VN3 | N2 | 4 | Ba2VN3 | -0.19 ± 0.01 | -0.19 | yes |
| N 1s | Ba2VN3 | N3 | 4 | Ba2VN3 | -0.17 ± <0.01 | -0.15 | yes |
| N 1s | VN | N1 | 1 | Ba2VN3 | +2.07 ± 0.15 | +2.17 | yes |
| V 2p | S8 | V1 | 1 | Ba2VN3 | +0.19 ± 0.12 | +1.15 | yes |
| V 2p | S8 | V2 | 1 | Ba2VN3 | +0.26 ± 0.12 | +1.22 | no |
| V 2p | S8 | V3 | 1 | Ba2VN3 | +0.05 ± 0.26 | +0.80 | yes |
| V 2p | S8 | V4 | 1 | Ba2VN3 | +0.10 ± 0.05 | +1.06 | no |
| V 2p | VN | V1 | 1 | Ba2VN3 | -0.02 ± 0.11 | +1.03 | yes |
| Se 3d | S8 | Se1 | 1 | BaSe | +2.09 ± 0.05 | +2.13 | no |
| Se 3d | S8 | Se2 | 1 | BaSe | +1.99 ± 0.04 | +2.03 | no |
| Se 3d | S8 | Se3 | 1 | BaSe | +2.22 ± 0.04 | +2.39 | no |
| Se 3d | S8 | Se4 | 1 | BaSe | +2.17 ± 0.05 | +2.21 | no |
| Se 3d | S8 | Se5 | 1 | BaSe | +2.15 ± 0.05 | +2.18 | no |
| Se 3d | S8 | Se6 | 1 | BaSe | +2.18 ± 0.05 | +2.22 | no |
| Se 3d | S8 | Se7 | 1 | BaSe | +2.27 ± 0.05 | +2.44 | yes |
| Se 3d | S8 | Se8 | 1 | BaSe | +2.17 ± 0.05 | +2.20 | yes |
| Se 3d | S8 | Se9 | 1 | BaSe | +2.08 ± 0.05 | +2.12 | no |
| Se 3d | S8 | Se10 | 1 | BaSe | +1.99 ± 0.04 | +2.03 | no |
| Se 3d | S8 | Se11 | 1 | BaSe | +2.21 ± 0.05 | +2.38 | no |
| Se 3d | S8 | Se12 | 1 | BaSe | +2.24 ± 0.05 | +2.28 | no |
| Se 3d | S8 | Se13 | 1 | BaSe | +2.10 ± 0.05 | +2.14 | no |
| Se 3d | S8 | Se14 | 1 | BaSe | +2.06 ± 0.04 | +2.10 | no |
| Se 3d | S8 | Se15 | 1 | BaSe | +2.08 ± 0.05 | +2.26 | no |
| Se 3d | S8 | Se16 | 1 | BaSe | +2.17 ± 0.05 | +2.21 | no |

Where a site's hole closes the gap, its crystal's correction for images is in doubt for that site and those that borrow from it, and for the element's mean by their share of its atoms. The difference between the doubts of the two that are compared is added to the ± of a shift, and for each of its two elements to that of a spacing.

The spacing of two elements' lines needs no valence top, and no correction for images while both holes stay compact, so its change from a competing phase is the surer mark. Its error bar is how much the same change, taken from the depths alone, differs in LAK.

| Lines | Phase | Competing phase | Difference of the mean sums (eV) | The same in the competing phase (eV) | Change (eV) |
| --- | --- | --- | --- | --- | --- |
| V 2p − N 1s | S8 | Ba2VN3 | -203.317 | -202.220 | -1.10 ± 0.11 |
| V 2p − N 1s | S8 | VN | -203.317 | -204.311 | +0.99 ± 0.07 |

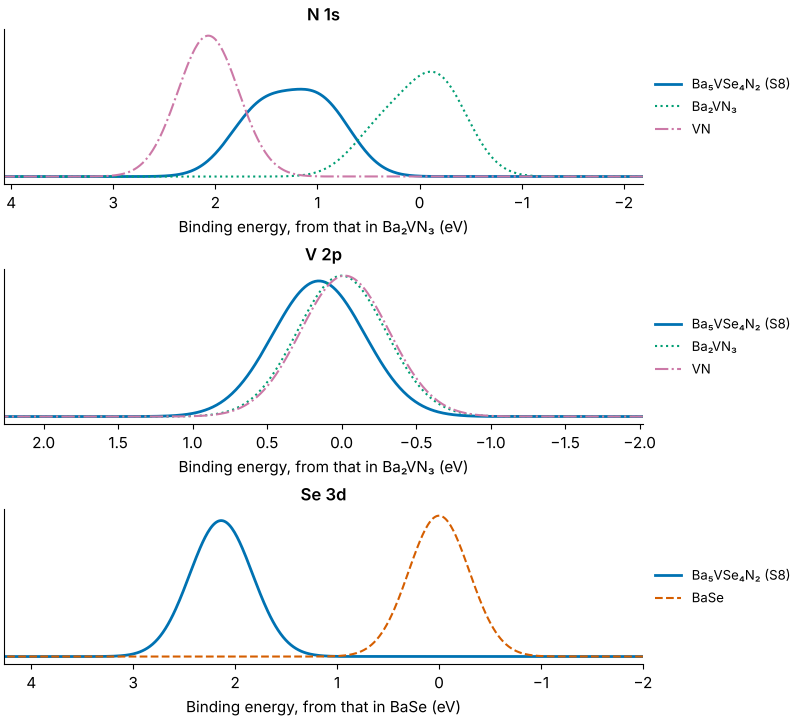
The core-level photoemission lines of Ba5VSe4N2 (S8) and of its competing phases, with a core hole, in r²SCAN+U (with no U in Ba2VN3 and VN). Each crystal's energies are counted from its own valence top, or Fermi level if it has no gap, so unless both are metals, an offset between two crystals' lines includes the difference between those zeros. Each panel's zero is the mean line of the phase that its axis names. Lines are drawn 0.7 eV wide, without spin–orbit partners or satellites.

### Wall times

Each is the whole time from the start to the converged result. Like runs can differ several times over from one machine to another.

```
VASP, r²SCAN+U, core levels, Ba5VSe4N2 (S8), 48 atoms, 500 eV, 3×3×2 k-points: 43.4 min on 60 virtual CPU cores (Intel(R) Xeon(R) Processor)
VASP, LAK+U, core levels, Ba5VSe4N2 (S8), 48 atoms, 500 eV, 3×3×2 k-points: 44.2 min on 60 virtual CPU cores (Intel(R) Xeon(R) Processor)
VASP, r²SCAN+U, permittivity, Ba5VSe4N2 (S8), 48 atoms, 450 eV, 2×2×1 k-points: 52.2 min on 16 virtual CPU cores (AMD EPYC)
VASP, r²SCAN+U, ground state, a hole in N5's 1s and its K edge, Ba5VSe4N2 (S8), 96 atoms, 450 eV, 2×2×2 k-points, then 2040 bands on 2×2×2: 116.8 min on 60 virtual CPU cores (Intel(R) Xeon(R) Processor)
VASP, r²SCAN+U, ground state, a hole in N8's 1s and its K edge, Ba5VSe4N2 (S8), 96 atoms, 450 eV, 2×2×2 k-points, then 2040 bands on 2×2×2: 342.3 min on 60 virtual CPU cores (AMD EPYC)
VASP, r²SCAN+U, ground state and a hole in V1's 2p, Ba5VSe4N2 (S8), 96 atoms, 450 eV, 2×2×2 k-points: 277.3 min on 16 virtual CPU cores (AMD EPYC)
VASP, r²SCAN+U, ground state and a hole in V3's 2p, Ba5VSe4N2 (S8), 96 atoms, 450 eV, 2×2×2 k-points: 215.7 min on 16 virtual CPU cores (AMD EPYC)
VASP, r²SCAN+U, ground state and a hole in Se7's 3d, Ba5VSe4N2 (S8), 96 atoms, 450 eV, 2×2×2 k-points: 196.8 min on 16 virtual CPU cores (AMD EPYC)
VASP, r²SCAN+U, ground state and a hole in Se8's 3d, Ba5VSe4N2 (S8), 96 atoms, 450 eV, 2×2×2 k-points: 244.0 min on 16 virtual CPU cores (AMD EPYC)
VASP, r²SCAN, core levels, BaSe, 2 atoms, 500 eV, 6×6×6 k-points: 0.23 min on 16 virtual CPU cores (AMD EPYC)
VASP, LAK, core levels, BaSe, 2 atoms, 500 eV, 6×6×6 k-points: 0.33 min on 16 virtual CPU cores (AMD EPYC)
VASP, r²SCAN, permittivity, BaSe, 2 atoms, 450 eV, 7×7×7 k-points: 0.15 min on 16 virtual CPU cores (AMD EPYC)
VASP, r²SCAN, ground state and a hole in Se1's 3d, BaSe, 26 atoms, 450 eV, 2×2×2 k-points: 3.4 min on 16 virtual CPU cores (Intel(R) Xeon(R) Processor @ 2.80GHz)
VASP, r²SCAN, core levels, Ba2VN3, 24 atoms, 500 eV, 5×4×2 k-points: 9.7 min on 16 virtual CPU cores (Intel(R) Xeon(R) Processor @ 2.80GHz)
VASP, LAK, core levels, Ba2VN3, 24 atoms, 500 eV, 5×4×2 k-points: 7.7 min on 16 virtual CPU cores (AMD EPYC)
VASP, r²SCAN, permittivity, Ba2VN3, 24 atoms, 450 eV, 5×5×2 k-points: 3.9 min on 16 virtual CPU cores (AMD EPYC)
VASP, r²SCAN, ground state, a hole in N1's 1s and its K edge, Ba2VN3, 72 atoms, 450 eV, 3×3×2 k-points, then 1024 bands on 3×3×2: 43.7 min on 16 virtual CPU cores (AMD EPYC)
VASP, r²SCAN, ground state, a hole in N2's 1s and its K edge, Ba2VN3, 72 atoms, 450 eV, 3×3×2 k-points, then 1024 bands on 3×3×2: 44.9 min on 16 virtual CPU cores (AMD EPYC)
VASP, r²SCAN, ground state, a hole in N3's 1s and its K edge, Ba2VN3, 72 atoms, 450 eV, 3×3×2 k-points, then 1024 bands on 3×3×2: 34.5 min on 16 virtual CPU cores (AMD EPYC)
VASP, r²SCAN, ground state and a hole in V1's 2p, Ba2VN3, 72 atoms, 450 eV, 3×3×2 k-points: 26.7 min on 16 virtual CPU cores (AMD EPYC)
VASP, r²SCAN, ground state and a hole in Ba1's 3d, Ba2VN3, 72 atoms, 450 eV, 3×3×2 k-points: 37.9 min on 16 virtual CPU cores (AMD EPYC)
VASP, r²SCAN, core levels, VN, 2 atoms, 500 eV, 13×14×14 k-points: 0.33 min on 16 virtual CPU cores (AMD EPYC)
VASP, LAK, core levels, VN, 2 atoms, 500 eV, 13×14×14 k-points: 0.30 min on 16 virtual CPU cores (Intel(R) Xeon(R) Processor)
VASP, r²SCAN, ground state, a hole in N1's 1s and its K edge, VN, 60 atoms, 450 eV, 4×4×5 k-points, then 540 bands on 5×5×5: 16.6 min on 60 virtual CPU cores (AMD EPYC)
VASP, r²SCAN, ground state and a hole in V1's 2p, VN, 60 atoms, 450 eV, 4×4×5 k-points: 54.3 min on 16 virtual CPU cores (AMD EPYC)
```

## Valence photoemission of Ba5VSe4N2, polymorph S8

An X-ray ejects a valence electron from close to a nucleus, where its orbital is much as in the free atom. So the spectrum is the density of filled states, with each element's s, p, d and f parts weighted by that atomic shell's cross-section: I(E) = Σ (σ/s) × D(E), with s the share that is explained below. The weights fall at different rates as the photons harden, so two photon energies tell the orbitals apart.

The states are from r²SCAN+U, at a cutoff of 500 eV, on the structure that r²SCAN+rVV10 relaxed, and are repeated in LAK, a meta-GGA of another design, for an error bar. Their energies are Kohn–Sham levels, which put localised bands at too small a binding energy. Spin–orbit splitting, satellites, lifetimes and the angle of emission are left out. Spectra are broadened to 0.6 eV at half height.

A cross-section is for a whole electron, while D(E) counts only the part of each state that lies inside the atoms' spheres. So each cross-section is divided by the share of the free atom's orbital that lies inside the same sphere. That is rough where the share is small, as for a cation's empty outer shells.

Nothing bound by more than 34 eV is shown.

Polymorph S8 has the space group P1 and 48 atoms in its cell. Taken as metals: VN.

Spins in S8 are parallel (ferromagnetic), the lowest order found in this cell. U − J is 1.8 eV on V (set by HSE06's moment in polymorph S1), in r²SCAN and LAK alike. The orbitals' filling isn't controlled, so a shell that can be filled in several ways need not be in the lowest, or in the same one in every run. There is no Hubbard U in Ba2VN3 and VN, since metals and phases without spin get none, so a comparison between a phase with it and one without mixes two methods, which ± leaves out.

For reference, BaSe, Ba2VN3 and VN are relaxed in the same way and put through the same calculation, but for the U. They made up the lowest mixture of competing phases at 0 K in the learned potential of the structure search. DFT may favour another mixture, so a sample that split could hold other phases, with other spectra.

The cross-sections are calculated for free atoms in their ground configurations, in the Hartree–Fock–Slater model, without relativity. For each electron of a shell l they are σ = (4π²αω/3)[l R(l − 1)² + (l + 1) R(l + 1)²]/(2l + 1), with R the radial dipole integral to the continuum. Each orbital is given the cross-section of the element's outermost shell of that kind. Where the filled s or p shell beneath is in the valence too, states within 6 eV of that deep band's peak are given the deep shell's cross-section instead. A d or f part with no such shell in the valence is mostly the neighbours' tails, and gets no weight.

| Shell | Level in the free atom (eV) | Barns per electron at 1.5 keV | Barns per electron at 6 keV | Radius set for the sphere (Å) | Share inside it |
| --- | --- | --- | --- | --- | --- |
| N 2s | -23.1 | 576 | 10.3 | 0.85 | 0.757 |
| N 2p | -11.5 | 28.1 | 0.124 | 0.85 | 0.681 |
| V 4s | -6.6 | 262 | 11.9 | 1.45 | 0.361 |
| V 4p | -3.5 | 66.4 | 1 | 1.45 | 0.122 |
| V 3d | -9.8 | 137 | 0.454 | 1.45 | 0.957 |
| Se 4s | -20.4 | 1070 | 63.6 | 1.2 | 0.805 |
| Se 4p | -9.6 | 695 | 18 | 1.2 | 0.602 |
| Ba 6s | -4.5 | 146 | 10.2 | 1.45 | 0.0748 |
| Ba 5s | -36.0 | 1490 | 103 | 1.45 | 0.961 |
| Ba 6p | -2.7 | 70.7 | 3.51 | 1.45 | 0.0259 |
| Ba 5p | -22.9 | 1370 | 68.1 | 1.45 | 0.907 |
| Ba 5d | -4.9 | 552 | 9.43 | 1.45 | 0.538 |

### Ba5VSe4N2, polymorph S8

In r²SCAN+U, on a 3×3×2 mesh, the highest filled level is at 4.9434 eV. The settings and the last cycles are below, and then, as a sample of VASP's projections, those of the highest filled band of spin up at the first k-point. The atoms are 8 N, 4 V, 16 Se, 20 Ba, in that order.

```
ENCUT = 500
ISMEAR = 0
SIGMA = 0.03
ISPIN = 2
LDAU = True
LDAUL = -1 2 -1 -1
LDAUU = 0.0 1.8 0.0 0.0
METAGGA = R2SCAN
LORBIT = 1
RWIGS = 0.85 1.45 1.2 1.45

       N       E                     dE             d eps       ncg     rms          rms(c)
DAV:  24    -0.100717407236E+04   -0.55827E-04   -0.35606E-04  9264   0.966E-02    0.359E-02
DAV:  25    -0.100717409260E+04   -0.20241E-04   -0.12656E-04  8072   0.812E-02
   1 F= -.10071741E+04 E0= -.10071741E+04  d E =-.103556E-12  mag=     4.0006

band   196 # energy    4.92837025 # occ.  1.00000000
ion      s     py     pz     px    dxy    dyz    dz2    dxz  x2-y2  fy3x2   fxyz   fyz2    fz3   fxz2   fzx2    fx3    tot
    1  0.000  0.011  0.007  0.002  0.000  0.000  0.000  0.000  0.000  0.000  0.000  0.000  0.000  0.000  0.000  0.000  0.020
    2  0.000  0.013  0.000  0.000  0.000  0.000  0.000  0.001  0.000  0.000  0.000  0.000  0.000  0.000  0.000  0.000  0.016
    3  0.000  0.000  0.002  0.000  0.000  0.000  0.000  0.000  0.000  0.000  0.000  0.000  0.000  0.000  0.000  0.000  0.002
    4  0.000  0.006  0.000  0.000  0.000  0.000  0.000  0.000  0.000  0.000  0.000  0.000  0.000  0.000  0.000  0.000  0.006
    5  0.000  0.002  0.002  0.001  0.000  0.000  0.000  0.000  0.000  0.000  0.000  0.000  0.000  0.000  0.000  0.000  0.005
    6  0.000  0.002  0.000  0.008  0.000  0.000  0.000  0.000  0.000  0.000  0.000  0.000  0.000  0.000  0.000  0.000  0.010
    7  0.000  0.000  0.002  0.001  0.000  0.001  0.000  0.000  0.000  0.000  0.000  0.000  0.000  0.000  0.000  0.000  0.004
    8  0.000  0.014  0.000  0.000  0.000  0.000  0.000  0.000  0.000  0.000  0.000  0.000  0.000  0.000  0.000  0.000  0.015
    9  0.006  0.000  0.008  0.003  0.011  0.002  0.004  0.123  0.035  0.000  0.000  0.000  0.000  0.000  0.000  0.000  0.194
   10  0.002  0.001  0.001  0.000  0.001  0.017  0.000  0.000  0.001  0.000  0.000  0.000  0.000  0.000  0.000  0.000  0.026
   11  0.004  0.000  0.005  0.000  0.036  0.052  0.000  0.004  0.001  0.000  0.000  0.000  0.000  0.000  0.000  0.000  0.102
   12  0.004  0.001  0.008  0.001  0.019  0.045  0.041  0.073  0.008  0.001  0.000  0.000  0.000  0.000  0.000  0.000  0.202
   13  0.000  0.000  0.000  0.000  0.000  0.000  0.000  0.000  0.000  0.000  0.000  0.000  0.000  0.000  0.000  0.000  0.000
   14  0.000  0.000  0.000  0.000  0.000  0.000  0.000  0.000  0.000  0.000  0.000  0.000  0.000  0.000  0.000  0.000  0.000
   15  0.000  0.000  0.002  0.000  0.000  0.000  0.000  0.000  0.000  0.000  0.000  0.000  0.000  0.000  0.000  0.000  0.002
   16  0.000  0.000  0.000  0.000  0.000  0.000  0.000  0.000  0.000  0.000  0.000  0.000  0.000  0.000  0.000  0.000  0.000
   17  0.000  0.000  0.000  0.000  0.000  0.000  0.000  0.000  0.000  0.000  0.000  0.000  0.000  0.000  0.000  0.000  0.000
   18  0.000  0.000  0.000  0.000  0.000  0.000  0.000  0.000  0.000  0.000  0.000  0.000  0.000  0.000  0.000  0.000  0.000
   19  0.000  0.001  0.006  0.001  0.000  0.000  0.001  0.000  0.000  0.000  0.000  0.000  0.000  0.000  0.000  0.000  0.009
   20  0.000  0.000  0.000  0.000  0.000  0.000  0.000  0.000  0.000  0.000  0.000  0.000  0.000  0.000  0.000  0.000  0.000
   21  0.000  0.000  0.000  0.000  0.000  0.000  0.000  0.000  0.000  0.000  0.000  0.000  0.000  0.000  0.000  0.000  0.001
   22  0.000  0.000  0.000  0.000  0.000  0.000  0.000  0.000  0.000  0.000  0.000  0.000  0.000  0.000  0.000  0.000  0.000
   23  0.000  0.001  0.006  0.003  0.000  0.000  0.001  0.001  0.000  0.000  0.000  0.000  0.000  0.000  0.000  0.000  0.011
   24  0.000  0.000  0.000  0.000  0.000  0.000  0.000  0.000  0.000  0.000  0.000  0.000  0.000  0.000  0.000  0.000  0.000
   25  0.000  0.000  0.000  0.000  0.000  0.000  0.000  0.000  0.000  0.000  0.000  0.000  0.000  0.000  0.000  0.000  0.000
   26  0.000  0.000  0.000  0.000  0.000  0.000  0.000  0.000  0.000  0.000  0.000  0.000  0.000  0.000  0.000  0.000  0.000
   27  0.000  0.000  0.008  0.000  0.000  0.000  0.000  0.000  0.000  0.000  0.000  0.000  0.000  0.000  0.000  0.000  0.009
   28  0.000  0.000  0.000  0.000  0.000  0.000  0.000  0.000  0.000  0.000  0.000  0.000  0.000  0.000  0.000  0.000  0.000
   29  0.000  0.000  0.000  0.000  0.000  0.000  0.000  0.000  0.000  0.000  0.000  0.000  0.000  0.000  0.000  0.000  0.000
   30  0.000  0.000  0.000  0.000  0.000  0.001  0.001  0.000  0.000  0.000  0.000  0.000  0.000  0.000  0.000  0.000  0.003
   31  0.000  0.000  0.000  0.000  0.000  0.001  0.001  0.000  0.000  0.000  0.000  0.000  0.000  0.000  0.000  0.000  0.003
   32  0.000  0.001  0.001  0.000  0.000  0.000  0.001  0.002  0.000  0.000  0.000  0.000  0.000  0.000  0.000  0.000  0.005
   33  0.000  0.000  0.000  0.000  0.000  0.001  0.000  0.000  0.000  0.000  0.000  0.000  0.000  0.000  0.000  0.000  0.002
   34  0.000  0.000  0.000  0.000  0.000  0.000  0.000  0.000  0.000  0.000  0.000  0.000  0.000  0.000  0.000  0.000  0.000
   35  0.000  0.000  0.000  0.000  0.000  0.000  0.000  0.000  0.000  0.000  0.000  0.000  0.000  0.000  0.000  0.000  0.001
   36  0.000  0.000  0.000  0.000  0.000  0.001  0.000  0.000  0.000  0.000  0.000  0.000  0.000  0.000  0.000  0.000  0.003
   37  0.000  0.000  0.000  0.000  0.002  0.000  0.000  0.002  0.003  0.000  0.000  0.000  0.000  0.000  0.000  0.000  0.009
   38  0.000  0.000  0.001  0.000  0.000  0.000  0.001  0.000  0.000  0.000  0.000  0.000  0.000  0.000  0.000  0.000  0.002
   39  0.000  0.000  0.000  0.000  0.000  0.000  0.000  0.001  0.000  0.000  0.000  0.000  0.000  0.000  0.000  0.000  0.001
   40  0.000  0.000  0.000  0.000  0.000  0.001  0.000  0.000  0.000  0.000  0.000  0.000  0.000  0.000  0.000  0.000  0.001
   41  0.000  0.000  0.000  0.000  0.000  0.001  0.000  0.002  0.000  0.000  0.000  0.000  0.000  0.000  0.000  0.000  0.004
   42  0.000  0.000  0.000  0.000  0.003  0.001  0.000  0.000  0.000  0.002  0.000  0.000  0.000  0.000  0.000  0.000  0.006
   43  0.000  0.000  0.000  0.000  0.000  0.003  0.000  0.000  0.000  0.000  0.000  0.000  0.000  0.000  0.000  0.000  0.003
   44  0.000  0.000  0.000  0.000  0.000  0.000  0.000  0.000  0.000  0.000  0.000  0.000  0.000  0.000  0.000  0.000  0.001
   45  0.000  0.000  0.000  0.000  0.000  0.001  0.000  0.000  0.000  0.000  0.000  0.000  0.000  0.000  0.000  0.000  0.001
   46  0.000  0.000  0.000  0.000  0.000  0.000  0.000  0.000  0.000  0.000  0.000  0.000  0.000  0.000  0.000  0.000  0.001
   47  0.000  0.000  0.000  0.000  0.000  0.001  0.000  0.000  0.000  0.000  0.000  0.000  0.000  0.000  0.000  0.000  0.002
   48  0.000  0.000  0.000  0.000  0.000  0.000  0.000  0.000  0.000  0.000  0.000  0.000  0.000  0.000  0.000  0.000  0.000
tot    0.018  0.055  0.062  0.021  0.074  0.132  0.054  0.212  0.050  0.004  0.001  0.001  0.001  0.001  0.001  0.001  0.688
```

In LAK+U, on a 3×3×2 mesh, the highest filled level is at 5.1239 eV. The settings and the last cycles are below, and then, as a sample of VASP's projections, those of the highest filled band of spin up at the first k-point. The atoms are 8 N, 4 V, 16 Se, 20 Ba, in that order.

```
ENCUT = 500
ISMEAR = 0
SIGMA = 0.03
ISPIN = 2
LDAU = True
LDAUL = -1 2 -1 -1
LDAUU = 0.0 1.8 0.0 0.0
METAGGA = LAK
LORBIT = 1
RWIGS = 0.85 1.45 1.2 1.45

       N       E                     dE             d eps       ncg     rms          rms(c)
DAV:  27     0.792810742136E+03   -0.77317E-04   -0.59013E-04 11208   0.106E-01    0.366E-02
DAV:  28     0.792810706801E+03   -0.35335E-04   -0.25223E-04  8952   0.832E-02
   1 F= 0.79281071E+03 E0= 0.79281071E+03  d E =-.444355E-20  mag=     4.0001

band   196 # energy    5.11139114 # occ.  1.00000000
ion      s     py     pz     px    dxy    dyz    dz2    dxz  x2-y2  fy3x2   fxyz   fyz2    fz3   fxz2   fzx2    fx3    tot
    1  0.000  0.013  0.007  0.002  0.000  0.000  0.000  0.000  0.000  0.000  0.000  0.000  0.000  0.000  0.000  0.000  0.022
    2  0.000  0.016  0.001  0.000  0.000  0.000  0.000  0.001  0.000  0.000  0.000  0.000  0.000  0.000  0.000  0.000  0.019
    3  0.000  0.000  0.003  0.000  0.000  0.000  0.000  0.000  0.000  0.000  0.000  0.000  0.000  0.000  0.000  0.000  0.004
    4  0.000  0.006  0.000  0.000  0.000  0.000  0.000  0.000  0.000  0.000  0.000  0.000  0.000  0.000  0.000  0.000  0.006
    5  0.000  0.002  0.002  0.001  0.000  0.000  0.000  0.000  0.000  0.000  0.000  0.000  0.000  0.000  0.000  0.000  0.005
    6  0.000  0.001  0.000  0.008  0.000  0.000  0.000  0.000  0.000  0.000  0.000  0.000  0.000  0.000  0.000  0.000  0.010
    7  0.000  0.000  0.003  0.001  0.000  0.001  0.000  0.000  0.000  0.000  0.000  0.000  0.000  0.000  0.000  0.000  0.005
    8  0.000  0.016  0.000  0.000  0.000  0.000  0.000  0.000  0.000  0.000  0.000  0.000  0.000  0.000  0.000  0.000  0.016
    9  0.007  0.000  0.009  0.003  0.014  0.004  0.005  0.135  0.041  0.000  0.001  0.000  0.000  0.000  0.000  0.000  0.219
   10  0.002  0.001  0.001  0.000  0.002  0.017  0.000  0.000  0.002  0.000  0.000  0.000  0.000  0.000  0.001  0.000  0.026
   11  0.003  0.000  0.005  0.000  0.027  0.047  0.000  0.002  0.000  0.000  0.000  0.000  0.000  0.000  0.000  0.000  0.086
   12  0.004  0.002  0.008  0.001  0.017  0.044  0.042  0.065  0.009  0.001  0.000  0.000  0.000  0.000  0.000  0.001  0.194
   13  0.000  0.000  0.000  0.000  0.000  0.000  0.000  0.000  0.000  0.000  0.000  0.000  0.000  0.000  0.000  0.000  0.000
   14  0.000  0.000  0.000  0.000  0.000  0.000  0.000  0.000  0.000  0.000  0.000  0.000  0.000  0.000  0.000  0.000  0.000
   15  0.000  0.000  0.002  0.000  0.000  0.000  0.000  0.000  0.000  0.000  0.000  0.000  0.000  0.000  0.000  0.000  0.002
   16  0.000  0.000  0.000  0.000  0.000  0.000  0.000  0.000  0.000  0.000  0.000  0.000  0.000  0.000  0.000  0.000  0.000
   17  0.000  0.000  0.000  0.000  0.000  0.000  0.000  0.000  0.000  0.000  0.000  0.000  0.000  0.000  0.000  0.000  0.000
   18  0.000  0.000  0.000  0.000  0.000  0.000  0.000  0.000  0.000  0.000  0.000  0.000  0.000  0.000  0.000  0.000  0.000
   19  0.000  0.001  0.006  0.001  0.000  0.000  0.001  0.000  0.000  0.000  0.000  0.000  0.000  0.000  0.000  0.000  0.010
   20  0.000  0.000  0.000  0.000  0.000  0.000  0.000  0.000  0.000  0.000  0.000  0.000  0.000  0.000  0.000  0.000  0.000
   21  0.000  0.000  0.000  0.000  0.000  0.000  0.000  0.000  0.000  0.000  0.000  0.000  0.000  0.000  0.000  0.000  0.001
   22  0.000  0.000  0.000  0.000  0.000  0.000  0.000  0.000  0.000  0.000  0.000  0.000  0.000  0.000  0.000  0.000  0.000
   23  0.000  0.001  0.006  0.003  0.000  0.000  0.001  0.001  0.000  0.000  0.000  0.000  0.000  0.000  0.000  0.000  0.011
   24  0.000  0.000  0.000  0.000  0.000  0.000  0.000  0.000  0.000  0.000  0.000  0.000  0.000  0.000  0.000  0.000  0.000
   25  0.000  0.000  0.000  0.000  0.000  0.000  0.000  0.000  0.000  0.000  0.000  0.000  0.000  0.000  0.000  0.000  0.000
   26  0.000  0.000  0.000  0.000  0.000  0.000  0.000  0.000  0.000  0.000  0.000  0.000  0.000  0.000  0.000  0.000  0.000
   27  0.000  0.000  0.006  0.000  0.000  0.000  0.000  0.000  0.000  0.000  0.000  0.000  0.000  0.000  0.000  0.000  0.007
   28  0.000  0.000  0.000  0.000  0.000  0.000  0.000  0.000  0.000  0.000  0.000  0.000  0.000  0.000  0.000  0.000  0.000
   29  0.000  0.000  0.000  0.000  0.000  0.000  0.000  0.000  0.000  0.000  0.000  0.000  0.000  0.000  0.000  0.000  0.000
   30  0.000  0.000  0.000  0.000  0.000  0.000  0.001  0.000  0.000  0.000  0.000  0.000  0.000  0.000  0.000  0.000  0.002
   31  0.000  0.000  0.000  0.000  0.000  0.001  0.001  0.000  0.000  0.000  0.000  0.000  0.000  0.000  0.000  0.000  0.003
   32  0.000  0.001  0.001  0.000  0.000  0.000  0.001  0.002  0.001  0.000  0.000  0.000  0.000  0.000  0.000  0.000  0.005
   33  0.000  0.000  0.000  0.000  0.000  0.001  0.000  0.000  0.000  0.000  0.000  0.000  0.000  0.000  0.000  0.000  0.001
   34  0.000  0.000  0.000  0.000  0.000  0.000  0.000  0.000  0.000  0.000  0.000  0.000  0.000  0.000  0.000  0.000  0.000
   35  0.000  0.000  0.000  0.000  0.000  0.000  0.000  0.000  0.000  0.000  0.000  0.000  0.000  0.000  0.000  0.000  0.001
   36  0.000  0.000  0.000  0.000  0.000  0.001  0.000  0.000  0.000  0.000  0.000  0.000  0.000  0.000  0.000  0.000  0.003
   37  0.000  0.000  0.000  0.000  0.002  0.000  0.000  0.002  0.004  0.001  0.000  0.000  0.000  0.000  0.000  0.000  0.010
   38  0.000  0.000  0.001  0.000  0.000  0.000  0.001  0.000  0.000  0.000  0.000  0.000  0.000  0.000  0.000  0.000  0.002
   39  0.000  0.000  0.000  0.000  0.000  0.000  0.000  0.001  0.000  0.000  0.000  0.000  0.000  0.000  0.000  0.000  0.001
   40  0.000  0.000  0.000  0.000  0.000  0.001  0.000  0.000  0.000  0.000  0.000  0.000  0.000  0.000  0.000  0.000  0.001
   41  0.000  0.000  0.000  0.000  0.000  0.001  0.000  0.002  0.000  0.000  0.000  0.000  0.000  0.000  0.000  0.000  0.004
   42  0.000  0.000  0.000  0.000  0.002  0.001  0.000  0.000  0.000  0.001  0.000  0.000  0.000  0.000  0.000  0.000  0.006
   43  0.000  0.000  0.000  0.000  0.000  0.003  0.000  0.000  0.000  0.000  0.000  0.000  0.000  0.000  0.000  0.000  0.003
   44  0.000  0.000  0.000  0.000  0.000  0.000  0.000  0.000  0.000  0.000  0.000  0.000  0.000  0.000  0.000  0.000  0.000
   45  0.000  0.000  0.000  0.000  0.000  0.000  0.000  0.000  0.000  0.000  0.000  0.000  0.000  0.000  0.000  0.000  0.001
   46  0.000  0.000  0.000  0.000  0.000  0.000  0.000  0.000  0.000  0.000  0.000  0.000  0.000  0.000  0.000  0.000  0.001
   47  0.000  0.000  0.000  0.000  0.000  0.001  0.000  0.000  0.000  0.000  0.000  0.000  0.000  0.000  0.000  0.000  0.002
   48  0.000  0.000  0.000  0.000  0.000  0.000  0.000  0.000  0.000  0.000  0.000  0.000  0.000  0.000  0.000  0.000  0.000
tot    0.019  0.062  0.063  0.022  0.065  0.126  0.055  0.213  0.057  0.004  0.001  0.001  0.001  0.001  0.001  0.002  0.693
```

The filled states of r²SCAN+U, per eV and atom, summed from VASP's projections with a Gaussian of standard deviation 0.15 eV, and the two spectra in barns per eV and atom, are below. Rows with next to no filled states are left out.

| Binding energy (eV) | N s | N p | V s | V p | V d | V f | Se s | Se p | Ba s | Ba p | Ba d | Ba f | At 1.5 keV | At 6 keV |
| --- | --- | --- | --- | --- | --- | --- | --- | --- | --- | --- | --- | --- | --- | --- |
| -0.2 | 0.000 | 0.001 | 0.000 | 0.000 | 0.009 | 0.000 | 0.000 | 0.000 | 0.000 | 0.000 | 0.001 | 0.000 | 5.71 | 0.0988 |
| 0.0 | 0.000 | 0.005 | 0.001 | 0.002 | 0.036 | 0.000 | 0.000 | 0.002 | 0.000 | 0.000 | 0.002 | 0.000 | 12.3 | 0.209 |
| 0.2 | 0.000 | 0.008 | 0.001 | 0.003 | 0.064 | 0.000 | 0.000 | 0.004 | 0.000 | 0.001 | 0.003 | 0.000 | 18.1 | 0.301 |
| 0.4 | 0.000 | 0.008 | 0.001 | 0.003 | 0.074 | 0.000 | 0.000 | 0.004 | 0.000 | 0.001 | 0.003 | 0.000 | 18.4 | 0.301 |
| 0.6 | 0.000 | 0.005 | 0.001 | 0.002 | 0.041 | 0.000 | 0.000 | 0.002 | 0.000 | 0.000 | 0.002 | 0.000 | 12.7 | 0.205 |
| 0.8 | 0.000 | 0.001 | 0.000 | 0.000 | 0.008 | 0.000 | 0.000 | 0.000 | 0.000 | 0.000 | 0.000 | 0.000 | 5.64 | 0.0917 |
| 1.4 | 0.000 | 0.005 | 0.000 | 0.000 | 0.001 | 0.000 | 0.000 | 0.000 | 0.000 | 0.000 | 0.000 | 0.000 | 6.24 | 0.169 |
| 1.6 | 0.000 | 0.031 | 0.000 | 0.001 | 0.003 | 0.002 | 0.000 | 0.004 | 0.000 | 0.001 | 0.002 | 0.000 | 20.3 | 0.558 |
| 1.8 | 0.000 | 0.072 | 0.001 | 0.004 | 0.008 | 0.005 | 0.000 | 0.015 | 0.000 | 0.003 | 0.005 | 0.001 | 53.3 | 1.49 |
| 2.0 | 0.000 | 0.095 | 0.002 | 0.007 | 0.014 | 0.006 | 0.000 | 0.046 | 0.000 | 0.006 | 0.007 | 0.002 | 124 | 3.54 |
| 2.2 | 0.000 | 0.108 | 0.002 | 0.009 | 0.023 | 0.006 | 0.000 | 0.125 | 0.000 | 0.013 | 0.010 | 0.003 | 265 | 7.62 |
| 2.4 | 0.000 | 0.144 | 0.003 | 0.015 | 0.041 | 0.006 | 0.000 | 0.291 | 0.001 | 0.027 | 0.020 | 0.004 | 488 | 14.1 |
| 2.6 | 0.001 | 0.175 | 0.004 | 0.020 | 0.065 | 0.006 | 0.001 | 0.517 | 0.001 | 0.047 | 0.037 | 0.005 | 735 | 21.3 |
| 2.8 | 0.001 | 0.181 | 0.005 | 0.022 | 0.081 | 0.005 | 0.001 | 0.642 | 0.002 | 0.059 | 0.053 | 0.004 | 890 | 25.7 |
| 3.0 | 0.001 | 0.156 | 0.005 | 0.018 | 0.087 | 0.004 | 0.001 | 0.633 | 0.003 | 0.051 | 0.061 | 0.002 | 884 | 25.3 |
| 3.2 | 0.001 | 0.119 | 0.004 | 0.013 | 0.085 | 0.003 | 0.001 | 0.491 | 0.005 | 0.034 | 0.048 | 0.001 | 752 | 21.5 |
| 3.4 | 0.001 | 0.099 | 0.003 | 0.011 | 0.084 | 0.003 | 0.001 | 0.359 | 0.008 | 0.022 | 0.032 | 0.001 | 597 | 17.1 |
| 3.6 | 0.000 | 0.095 | 0.003 | 0.011 | 0.084 | 0.002 | 0.001 | 0.314 | 0.011 | 0.017 | 0.024 | 0.001 | 475 | 13.7 |
| 3.8 | 0.000 | 0.091 | 0.003 | 0.011 | 0.084 | 0.002 | 0.001 | 0.239 | 0.011 | 0.013 | 0.017 | 0.000 | 367 | 10.6 |
| 4.0 | 0.001 | 0.118 | 0.005 | 0.013 | 0.103 | 0.003 | 0.000 | 0.133 | 0.007 | 0.009 | 0.011 | 0.000 | 261 | 7.54 |
| 4.2 | 0.001 | 0.152 | 0.009 | 0.016 | 0.130 | 0.003 | 0.000 | 0.073 | 0.006 | 0.007 | 0.008 | 0.000 | 179 | 5.11 |
| 4.4 | 0.001 | 0.135 | 0.019 | 0.014 | 0.112 | 0.004 | 0.000 | 0.043 | 0.004 | 0.004 | 0.005 | 0.000 | 122 | 3.49 |
| 4.6 | 0.001 | 0.089 | 0.029 | 0.009 | 0.061 | 0.004 | 0.000 | 0.022 | 0.001 | 0.002 | 0.002 | 0.000 | 78.6 | 2.3 |
| 4.8 | 0.001 | 0.048 | 0.022 | 0.004 | 0.028 | 0.003 | 0.000 | 0.009 | 0.000 | 0.001 | 0.001 | 0.000 | 43.2 | 1.31 |
| 5.0 | 0.000 | 0.011 | 0.006 | 0.001 | 0.006 | 0.001 | 0.000 | 0.002 | 0.000 | 0.000 | 0.000 | 0.000 | 18.1 | 0.565 |
| 5.2 | 0.000 | 0.001 | 0.000 | 0.000 | 0.000 | 0.000 | 0.000 | 0.000 | 0.000 | 0.000 | 0.000 | 0.000 | 5.13 | 0.164 |
| 11.8 | 0.000 | 0.000 | 0.000 | 0.000 | 0.000 | 0.000 | 0.003 | 0.000 | 0.000 | 0.002 | 0.000 | 0.000 | 67 | 3.6 |
| 12.0 | 0.002 | 0.000 | 0.000 | 0.000 | 0.000 | 0.000 | 0.043 | 0.000 | 0.000 | 0.031 | 0.000 | 0.000 | 246 | 13.1 |
| 12.2 | 0.020 | 0.000 | 0.001 | 0.002 | 0.003 | 0.001 | 0.203 | 0.000 | 0.000 | 0.167 | 0.000 | 0.000 | 582 | 30.7 |
| 12.4 | 0.066 | 0.001 | 0.005 | 0.006 | 0.010 | 0.002 | 0.373 | 0.000 | 0.001 | 0.362 | 0.001 | 0.000 | 924 | 48.4 |
| 12.6 | 0.083 | 0.002 | 0.005 | 0.008 | 0.013 | 0.003 | 0.408 | 0.000 | 0.001 | 0.412 | 0.002 | 0.000 | 1040 | 54.3 |
| 12.8 | 0.063 | 0.001 | 0.004 | 0.007 | 0.010 | 0.002 | 0.293 | 0.000 | 0.001 | 0.307 | 0.001 | 0.000 | 913 | 47.1 |
| 13.0 | 0.054 | 0.001 | 0.003 | 0.006 | 0.009 | 0.002 | 0.165 | 0.000 | 0.001 | 0.252 | 0.001 | 0.000 | 709 | 36 |
| 13.2 | 0.040 | 0.001 | 0.002 | 0.005 | 0.007 | 0.001 | 0.074 | 0.000 | 0.000 | 0.237 | 0.000 | 0.000 | 607 | 30.2 |
| 13.4 | 0.024 | 0.001 | 0.001 | 0.003 | 0.004 | 0.001 | 0.030 | 0.000 | 0.000 | 0.307 | 0.000 | 0.000 | 756 | 37.2 |
| 13.6 | 0.022 | 0.001 | 0.001 | 0.003 | 0.003 | 0.000 | 0.015 | 0.001 | 0.000 | 0.604 | 0.000 | 0.000 | 1310 | 64.4 |
| 13.8 | 0.029 | 0.001 | 0.001 | 0.003 | 0.004 | 0.000 | 0.012 | 0.003 | 0.000 | 1.528 | 0.000 | 0.000 | 2110 | 104 |
| 14.0 | 0.025 | 0.001 | 0.001 | 0.003 | 0.004 | 0.000 | 0.020 | 0.006 | 0.000 | 2.166 | 0.000 | 0.000 | 2500 | 124 |
| 14.2 | 0.023 | 0.000 | 0.001 | 0.003 | 0.003 | 0.000 | 0.045 | 0.005 | 0.000 | 1.308 | 0.000 | 0.000 | 2140 | 106 |
| 14.4 | 0.047 | 0.000 | 0.001 | 0.006 | 0.006 | 0.001 | 0.106 | 0.002 | 0.001 | 0.707 | 0.000 | 0.000 | 1580 | 78.2 |
| 14.6 | 0.094 | 0.000 | 0.002 | 0.011 | 0.011 | 0.002 | 0.159 | 0.001 | 0.001 | 0.663 | 0.000 | 0.000 | 1280 | 62.9 |
| 14.8 | 0.111 | 0.000 | 0.003 | 0.013 | 0.012 | 0.002 | 0.157 | 0.001 | 0.001 | 0.587 | 0.000 | 0.000 | 1050 | 51.1 |
| 15.0 | 0.080 | 0.000 | 0.004 | 0.009 | 0.008 | 0.002 | 0.094 | 0.000 | 0.000 | 0.334 | 0.000 | 0.000 | 713 | 34.3 |
| 15.2 | 0.057 | 0.000 | 0.006 | 0.005 | 0.005 | 0.002 | 0.025 | 0.000 | 0.000 | 0.100 | 0.000 | 0.000 | 388 | 17.9 |
| 15.4 | 0.079 | 0.000 | 0.013 | 0.005 | 0.005 | 0.003 | 0.007 | 0.000 | 0.000 | 0.056 | 0.000 | 0.000 | 206 | 8.6 |
| 15.6 | 0.073 | 0.000 | 0.013 | 0.004 | 0.004 | 0.003 | 0.004 | 0.000 | 0.000 | 0.043 | 0.000 | 0.000 | 121 | 4.61 |
| 15.8 | 0.022 | 0.000 | 0.004 | 0.001 | 0.001 | 0.001 | 0.001 | 0.000 | 0.000 | 0.011 | 0.000 | 0.000 | 60.2 | 2.19 |
| 16.0 | 0.002 | 0.000 | 0.000 | 0.000 | 0.000 | 0.000 | 0.000 | 0.000 | 0.000 | 0.001 | 0.000 | 0.000 | 19.5 | 0.698 |
| 28.0 | 0.000 | 0.000 | 0.000 | 0.000 | 0.000 | 0.000 | 0.000 | 0.000 | 0.003 | 0.000 | 0.000 | 0.000 | 44.6 | 3.1 |
| 28.2 | 0.000 | 0.000 | 0.000 | 0.000 | 0.000 | 0.000 | 0.000 | 0.000 | 0.061 | 0.000 | 0.000 | 0.000 | 131 | 9.1 |
| 28.4 | 0.000 | 0.000 | 0.000 | 0.000 | 0.000 | 0.000 | 0.000 | 0.000 | 0.197 | 0.000 | 0.000 | 0.000 | 248 | 17.2 |
| 28.6 | 0.000 | 0.000 | 0.000 | 0.000 | 0.000 | 0.000 | 0.000 | 0.000 | 0.171 | 0.000 | 0.000 | 0.000 | 425 | 29.5 |
| 28.8 | 0.000 | 0.000 | 0.000 | 0.000 | 0.000 | 0.000 | 0.000 | 0.000 | 0.359 | 0.000 | 0.000 | 0.000 | 818 | 56.8 |
| 29.0 | 0.000 | 0.000 | 0.000 | 0.000 | 0.000 | 0.000 | 0.000 | 0.000 | 1.057 | 0.000 | 0.000 | 0.000 | 1330 | 92.1 |
| 29.2 | 0.000 | 0.000 | 0.000 | 0.000 | 0.000 | 0.000 | 0.000 | 0.000 | 1.311 | 0.000 | 0.000 | 0.000 | 1420 | 98.4 |
| 29.4 | 0.000 | 0.000 | 0.000 | 0.000 | 0.000 | 0.000 | 0.000 | 0.000 | 0.502 | 0.000 | 0.000 | 0.000 | 937 | 65.1 |
| 29.6 | 0.000 | 0.000 | 0.000 | 0.000 | 0.000 | 0.000 | 0.000 | 0.000 | 0.118 | 0.000 | 0.000 | 0.000 | 393 | 27.3 |
| 29.8 | 0.000 | 0.000 | 0.000 | 0.000 | 0.000 | 0.000 | 0.000 | 0.000 | 0.016 | 0.000 | 0.000 | 0.000 | 111 | 7.72 |

The peaks at 1.5 keV are below. A peak's place in LAK is the energy that has the same share of the electrons above it.

| Phase | Binding energy (eV) | In LAK (eV) | Height (b/eV per atom) | Made of |
| --- | --- | --- | --- | --- |
| S8 | 2.9 ± <0.1 | 2.9 | 908 | Se p 75%, Ba p 15% |
| S8 | 12.6 ± 0.1 | 12.7 | 1040 | Ba p 50%, Se s 43% |
| S8 | 14.0 ± 0.1 | 14.1 | 2500 | Ba p 97% |
| S8 | 29.1 ± 0.1 | 29.2 | 1450 | Ba s 100% |

### BaSe, a competing phase

In r²SCAN, on a 7×7×7 mesh, the highest filled level is at 2.3565 eV. The settings and the last cycles are below, and then, as a sample of VASP's projections, those of the highest filled band at the first k-point. The atoms are 1 Se, 1 Ba, in that order.

```
ENCUT = 500
ISMEAR = 0
SIGMA = 0.03
METAGGA = R2SCAN
LORBIT = 1
RWIGS = 1.2 1.45

       N       E                     dE             d eps       ncg     rms          rms(c)
DAV:   6    -0.468477100849E+02    0.65347E-06   -0.33418E-05  1040   0.408E-02    0.806E-03
DAV:   7    -0.468477108184E+02   -0.73347E-06   -0.15096E-05  1168   0.196E-02
   1 F= -.46847711E+02 E0= -.46847711E+02  d E =-.463622E-17

band     8 # energy    2.35645385 # occ.  2.00000000
ion      s     py     pz     px    dxy    dyz    dz2    dxz  x2-y2  fy3x2   fxyz   fyz2    fz3   fxz2   fzx2    fx3    tot
    1  0.000  0.226  0.001  0.263  0.000  0.000  0.000  0.000  0.000  0.000  0.000  0.000  0.000  0.000  0.000  0.000  0.490
    2  0.000  0.007  0.000  0.008  0.000  0.000  0.000  0.000  0.000  0.004  0.000  0.002  0.000  0.003  0.000  0.005  0.029
tot    0.000  0.233  0.001  0.271  0.000  0.000  0.000  0.000  0.000  0.004  0.000  0.002  0.000  0.003  0.000  0.005  0.519
```

In LAK, on a 7×7×7 mesh, the highest filled level is at 2.4845 eV. The settings and the last cycles are below, and then, as a sample of VASP's projections, those of the highest filled band at the first k-point. The atoms are 1 Se, 1 Ba, in that order.

```
ENCUT = 500
ISMEAR = 0
SIGMA = 0.03
METAGGA = LAK
LORBIT = 1
RWIGS = 1.2 1.45

       N       E                     dE             d eps       ncg     rms          rms(c)
DAV:   8     0.460362273597E+02    0.35836E-05   -0.24289E-05  1152   0.321E-02    0.114E-02
DAV:   9     0.460362281856E+02    0.82594E-06   -0.16581E-06  1040   0.958E-03
   1 F= 0.46036228E+02 E0= 0.46036228E+02  d E =-.380995E-27

band     8 # energy    2.48453334 # occ.  2.00000000
ion      s     py     pz     px    dxy    dyz    dz2    dxz  x2-y2  fy3x2   fxyz   fyz2    fz3   fxz2   fzx2    fx3    tot
    1  0.000  0.162  0.162  0.162  0.000  0.000  0.000  0.000  0.000  0.000  0.000  0.000  0.000  0.000  0.000  0.000  0.487
    2  0.000  0.005  0.005  0.005  0.000  0.000  0.000  0.000  0.000  0.003  0.000  0.002  0.004  0.002  0.000  0.003  0.029
tot    0.000  0.167  0.167  0.167  0.000  0.000  0.000  0.000  0.000  0.003  0.000  0.002  0.004  0.002  0.000  0.003  0.515
```

The filled states of r²SCAN, per eV and atom, summed from VASP's projections with a Gaussian of standard deviation 0.15 eV, and the two spectra in barns per eV and atom, are below. Rows with next to no filled states are left out.

| Binding energy (eV) | Se s | Se p | Ba s | Ba p | Ba d | Ba f | At 1.5 keV | At 6 keV |
| --- | --- | --- | --- | --- | --- | --- | --- | --- |
| -0.4 | 0.000 | 0.001 | 0.000 | 0.000 | 0.000 | 0.000 | 17.6 | 0.501 |
| -0.2 | 0.000 | 0.014 | 0.000 | 0.001 | 0.000 | 0.000 | 87.5 | 2.5 |
| 0.0 | 0.000 | 0.122 | 0.000 | 0.007 | 0.002 | 0.003 | 288 | 8.28 |
| 0.2 | 0.000 | 0.432 | 0.000 | 0.027 | 0.014 | 0.007 | 660 | 19.1 |
| 0.4 | 0.001 | 0.830 | 0.001 | 0.062 | 0.037 | 0.011 | 1120 | 32.5 |
| 0.6 | 0.002 | 1.168 | 0.002 | 0.095 | 0.072 | 0.009 | 1450 | 41.9 |
| 0.8 | 0.001 | 1.174 | 0.003 | 0.077 | 0.099 | 0.006 | 1440 | 41.3 |
| 1.0 | 0.001 | 0.780 | 0.007 | 0.035 | 0.074 | 0.003 | 1140 | 32.5 |
| 1.2 | 0.002 | 0.490 | 0.014 | 0.022 | 0.035 | 0.002 | 816 | 23.6 |
| 1.4 | 0.002 | 0.438 | 0.019 | 0.017 | 0.027 | 0.002 | 600 | 17.8 |
| 1.6 | 0.001 | 0.316 | 0.017 | 0.009 | 0.019 | 0.001 | 419 | 12.6 |
| 1.8 | 0.000 | 0.140 | 0.009 | 0.003 | 0.008 | 0.000 | 235 | 7.11 |
| 2.0 | 0.000 | 0.033 | 0.002 | 0.000 | 0.002 | 0.000 | 96.1 | 2.92 |
| 2.2 | 0.000 | 0.003 | 0.000 | 0.000 | 0.000 | 0.000 | 26.9 | 0.82 |
| 9.6 | 0.001 | 0.000 | 0.000 | 0.001 | 0.000 | 0.000 | 48.1 | 2.67 |
| 9.8 | 0.026 | 0.000 | 0.000 | 0.015 | 0.000 | 0.000 | 214 | 11.9 |
| 10.0 | 0.201 | 0.000 | 0.000 | 0.116 | 0.000 | 0.000 | 595 | 33 |
| 10.2 | 0.581 | 0.001 | 0.001 | 0.321 | 0.002 | 0.001 | 1070 | 59.5 |
| 10.4 | 0.779 | 0.001 | 0.002 | 0.399 | 0.003 | 0.001 | 1280 | 71.5 |
| 10.6 | 0.575 | 0.001 | 0.002 | 0.259 | 0.003 | 0.000 | 1060 | 59.1 |
| 10.8 | 0.269 | 0.000 | 0.001 | 0.097 | 0.001 | 0.000 | 621 | 34.9 |
| 11.0 | 0.088 | 0.000 | 0.000 | 0.021 | 0.001 | 0.000 | 278 | 15.6 |
| 11.2 | 0.016 | 0.000 | 0.000 | 0.002 | 0.000 | 0.000 | 210 | 11 |
| 11.4 | 0.002 | 0.000 | 0.000 | 0.046 | 0.000 | 0.000 | 714 | 35.5 |
| 11.6 | 0.001 | 0.002 | 0.000 | 0.893 | 0.000 | 0.000 | 2120 | 105 |
| 11.8 | 0.006 | 0.010 | 0.000 | 3.486 | 0.000 | 0.000 | 3690 | 183 |
| 12.0 | 0.033 | 0.012 | 0.000 | 3.169 | 0.000 | 0.000 | 3840 | 191 |
| 12.2 | 0.116 | 0.005 | 0.001 | 1.186 | 0.000 | 0.000 | 2810 | 141 |
| 12.4 | 0.265 | 0.002 | 0.001 | 0.999 | 0.001 | 0.000 | 1960 | 99.8 |
| 12.6 | 0.273 | 0.001 | 0.001 | 0.873 | 0.001 | 0.000 | 1410 | 72.6 |
| 12.8 | 0.112 | 0.000 | 0.000 | 0.333 | 0.000 | 0.000 | 804 | 41.5 |
| 13.0 | 0.015 | 0.000 | 0.000 | 0.043 | 0.000 | 0.000 | 302 | 15.6 |
| 13.2 | 0.001 | 0.000 | 0.000 | 0.001 | 0.000 | 0.000 | 70 | 3.62 |
| 26.6 | 0.000 | 0.000 | 0.024 | 0.000 | 0.000 | 0.000 | 448 | 31.1 |
| 26.8 | 0.000 | 0.000 | 0.570 | 0.000 | 0.000 | 0.000 | 1340 | 92.9 |
| 27.0 | 0.000 | 0.000 | 2.261 | 0.000 | 0.000 | 0.000 | 2160 | 150 |
| 27.2 | 0.000 | 0.000 | 1.526 | 0.000 | 0.000 | 0.000 | 1880 | 131 |
| 27.4 | 0.000 | 0.000 | 0.175 | 0.000 | 0.000 | 0.000 | 888 | 61.7 |
| 27.6 | 0.000 | 0.000 | 0.003 | 0.000 | 0.000 | 0.000 | 226 | 15.7 |

The peaks at 1.5 keV are below. A peak's place in LAK is the energy that has the same share of the electrons above it.

| Phase | Binding energy (eV) | In LAK (eV) | Height (b/eV per atom) | Made of |
| --- | --- | --- | --- | --- |
| BaSe | 0.7 ± <0.1 | 0.7 | 1490 | Se p 81%, Ba p 13% |
| BaSe | 10.4 ± <0.1 | 10.4 | 1280 | Se s 63%, Ba p 36% |
| BaSe | 11.9 ± <0.1 | 11.9 | 3990 | Ba p 99% |
| BaSe | 27.1 ± 0.1 | 27.2 | 2180 | Ba s 100% |

### Ba2VN3, a competing phase

In r²SCAN, on a 5×5×2 mesh, the highest filled level is at 5.6043 eV. The settings and the last cycles are below, and then, as a sample of VASP's projections, those of the highest filled band at the first k-point. The atoms are 12 N, 4 V, 8 Ba, in that order.

```
ENCUT = 500
ISMEAR = 0
SIGMA = 0.03
METAGGA = R2SCAN
LORBIT = 1
RWIGS = 0.85 1.45 1.45

       N       E                     dE             d eps       ncg     rms          rms(c)
DAV:   8    -0.427979255432E+03   -0.17655E-05   -0.44491E-04  5616   0.240E-01    0.267E-02
DAV:   9    -0.427979258533E+03   -0.31013E-05   -0.85149E-05  4472   0.122E-01
   1 F= -.42797926E+03 E0= -.42797926E+03  d E =-.153901E-36

band    96 # energy    5.60434105 # occ.  2.00000000
ion      s     py     pz     px    dxy    dyz    dz2    dxz  x2-y2  fy3x2   fxyz   fyz2    fz3   fxz2   fzx2    fx3    tot
    1  0.000  0.047  0.000  0.000  0.000  0.000  0.000  0.000  0.000  0.000  0.000  0.000  0.000  0.000  0.000  0.000  0.047
    2  0.000  0.047  0.000  0.000  0.000  0.000  0.000  0.000  0.000  0.000  0.000  0.000  0.000  0.000  0.000  0.000  0.047
    3  0.000  0.047  0.000  0.000  0.000  0.000  0.000  0.000  0.000  0.000  0.000  0.000  0.000  0.000  0.000  0.000  0.047
    4  0.000  0.047  0.000  0.000  0.000  0.000  0.000  0.000  0.000  0.000  0.000  0.000  0.000  0.000  0.000  0.000  0.047
    5  0.000  0.000  0.000  0.054  0.000  0.000  0.000  0.000  0.000  0.000  0.000  0.000  0.000  0.000  0.000  0.000  0.054
    6  0.000  0.000  0.000  0.054  0.000  0.000  0.000  0.000  0.000  0.000  0.000  0.000  0.000  0.000  0.000  0.000  0.054
    7  0.000  0.000  0.000  0.054  0.000  0.000  0.000  0.000  0.000  0.000  0.000  0.000  0.000  0.000  0.000  0.000  0.054
    8  0.000  0.000  0.000  0.031  0.000  0.000  0.000  0.000  0.000  0.000  0.000  0.000  0.000  0.000  0.000  0.000  0.031
    9  0.000  0.000  0.000  0.031  0.000  0.000  0.000  0.000  0.000  0.000  0.000  0.000  0.000  0.000  0.000  0.000  0.031
   10  0.000  0.000  0.000  0.031  0.000  0.000  0.000  0.000  0.000  0.000  0.000  0.000  0.000  0.000  0.000  0.000  0.031
   11  0.000  0.000  0.000  0.031  0.000  0.000  0.000  0.000  0.000  0.000  0.000  0.000  0.000  0.000  0.000  0.000  0.031
   12  0.000  0.000  0.000  0.054  0.000  0.000  0.000  0.000  0.000  0.000  0.000  0.000  0.000  0.000  0.000  0.000  0.054
   13  0.000  0.000  0.000  0.000  0.009  0.000  0.000  0.003  0.000  0.000  0.005  0.000  0.000  0.002  0.000  0.003  0.022
   14  0.000  0.000  0.000  0.000  0.009  0.000  0.000  0.003  0.000  0.000  0.005  0.000  0.000  0.002  0.000  0.003  0.022
   15  0.000  0.000  0.000  0.000  0.009  0.000  0.000  0.003  0.000  0.000  0.005  0.000  0.000  0.002  0.000  0.003  0.022
   16  0.000  0.000  0.000  0.000  0.009  0.000  0.000  0.003  0.000  0.000  0.005  0.000  0.000  0.002  0.000  0.003  0.022
   17  0.000  0.000  0.000  0.001  0.000  0.000  0.000  0.001  0.000  0.000  0.000  0.000  0.000  0.001  0.000  0.000  0.004
   18  0.000  0.000  0.000  0.001  0.000  0.000  0.000  0.001  0.000  0.000  0.000  0.000  0.000  0.001  0.000  0.000  0.004
   19  0.000  0.000  0.000  0.001  0.000  0.000  0.000  0.001  0.000  0.000  0.000  0.000  0.000  0.001  0.000  0.000  0.004
   20  0.000  0.000  0.000  0.001  0.000  0.000  0.000  0.001  0.000  0.000  0.000  0.000  0.000  0.001  0.000  0.000  0.004
   21  0.000  0.000  0.000  0.002  0.000  0.000  0.000  0.000  0.000  0.000  0.000  0.000  0.000  0.000  0.000  0.001  0.003
   22  0.000  0.000  0.000  0.002  0.000  0.000  0.000  0.000  0.000  0.000  0.000  0.000  0.000  0.000  0.000  0.001  0.003
   23  0.000  0.000  0.000  0.002  0.000  0.000  0.000  0.000  0.000  0.000  0.000  0.000  0.000  0.000  0.000  0.001  0.003
   24  0.000  0.000  0.000  0.002  0.000  0.000  0.000  0.000  0.000  0.000  0.000  0.000  0.000  0.000  0.000  0.001  0.003
tot    0.000  0.189  0.000  0.352  0.037  0.000  0.000  0.017  0.000  0.000  0.020  0.000  0.000  0.012  0.000  0.016  0.643
```

In LAK, on a 5×5×2 mesh, the highest filled level is at 5.8454 eV. The settings and the last cycles are below, and then, as a sample of VASP's projections, those of the highest filled band at the first k-point. The atoms are 12 N, 4 V, 8 Ba, in that order.

```
ENCUT = 500
ISMEAR = 0
SIGMA = 0.03
METAGGA = LAK
LORBIT = 1
RWIGS = 0.85 1.45 1.45

       N       E                     dE             d eps       ncg     rms          rms(c)
DAV:  10     0.143890774598E+03    0.16555E-03   -0.13051E-03  6600   0.195E-01    0.335E-02
DAV:  11     0.143890782052E+03    0.74539E-05   -0.18759E-04  5192   0.137E-01
   1 F= 0.14389078E+03 E0= 0.14389078E+03  d E =-.762192E-30

band    96 # energy    5.84543128 # occ.  2.00000000
ion      s     py     pz     px    dxy    dyz    dz2    dxz  x2-y2  fy3x2   fxyz   fyz2    fz3   fxz2   fzx2    fx3    tot
    1  0.000  0.047  0.000  0.000  0.000  0.000  0.000  0.000  0.000  0.000  0.000  0.000  0.000  0.000  0.000  0.000  0.047
    2  0.000  0.047  0.000  0.000  0.000  0.000  0.000  0.000  0.000  0.000  0.000  0.000  0.000  0.000  0.000  0.000  0.047
    3  0.000  0.047  0.000  0.000  0.000  0.000  0.000  0.000  0.000  0.000  0.000  0.000  0.000  0.000  0.000  0.000  0.047
    4  0.000  0.047  0.000  0.000  0.000  0.000  0.000  0.000  0.000  0.000  0.000  0.000  0.000  0.000  0.000  0.000  0.047
    5  0.000  0.000  0.000  0.054  0.000  0.000  0.000  0.000  0.000  0.000  0.000  0.000  0.000  0.000  0.000  0.000  0.054
    6  0.000  0.000  0.000  0.054  0.000  0.000  0.000  0.000  0.000  0.000  0.000  0.000  0.000  0.000  0.000  0.000  0.054
    7  0.000  0.000  0.000  0.054  0.000  0.000  0.000  0.000  0.000  0.000  0.000  0.000  0.000  0.000  0.000  0.000  0.054
    8  0.000  0.000  0.000  0.031  0.000  0.000  0.000  0.000  0.000  0.000  0.000  0.000  0.000  0.000  0.000  0.000  0.031
    9  0.000  0.000  0.000  0.031  0.000  0.000  0.000  0.000  0.000  0.000  0.000  0.000  0.000  0.000  0.000  0.000  0.031
   10  0.000  0.000  0.000  0.031  0.000  0.000  0.000  0.000  0.000  0.000  0.000  0.000  0.000  0.000  0.000  0.000  0.031
   11  0.000  0.000  0.000  0.031  0.000  0.000  0.000  0.000  0.000  0.000  0.000  0.000  0.000  0.000  0.000  0.000  0.031
   12  0.000  0.000  0.000  0.054  0.000  0.000  0.000  0.000  0.000  0.000  0.000  0.000  0.000  0.000  0.000  0.000  0.054
   13  0.000  0.000  0.000  0.000  0.009  0.000  0.000  0.003  0.000  0.000  0.005  0.000  0.000  0.002  0.000  0.003  0.022
   14  0.000  0.000  0.000  0.000  0.009  0.000  0.000  0.003  0.000  0.000  0.005  0.000  0.000  0.002  0.000  0.003  0.022
   15  0.000  0.000  0.000  0.000  0.009  0.000  0.000  0.003  0.000  0.000  0.005  0.000  0.000  0.002  0.000  0.003  0.022
   16  0.000  0.000  0.000  0.000  0.009  0.000  0.000  0.003  0.000  0.000  0.005  0.000  0.000  0.002  0.000  0.003  0.022
   17  0.000  0.000  0.000  0.001  0.000  0.000  0.000  0.001  0.000  0.000  0.000  0.000  0.000  0.001  0.000  0.000  0.004
   18  0.000  0.000  0.000  0.001  0.000  0.000  0.000  0.001  0.000  0.000  0.000  0.000  0.000  0.001  0.000  0.000  0.004
   19  0.000  0.000  0.000  0.001  0.000  0.000  0.000  0.001  0.000  0.000  0.000  0.000  0.000  0.001  0.000  0.000  0.004
   20  0.000  0.000  0.000  0.001  0.000  0.000  0.000  0.001  0.000  0.000  0.000  0.000  0.000  0.001  0.000  0.000  0.004
   21  0.000  0.000  0.000  0.002  0.000  0.000  0.000  0.000  0.000  0.000  0.000  0.000  0.000  0.000  0.000  0.001  0.003
   22  0.000  0.000  0.000  0.002  0.000  0.000  0.000  0.000  0.000  0.000  0.000  0.000  0.000  0.000  0.000  0.001  0.003
   23  0.000  0.000  0.000  0.002  0.000  0.000  0.000  0.000  0.000  0.000  0.000  0.000  0.000  0.000  0.000  0.001  0.003
   24  0.000  0.000  0.000  0.002  0.000  0.000  0.000  0.000  0.000  0.000  0.000  0.000  0.000  0.000  0.000  0.001  0.003
tot    0.000  0.187  0.000  0.352  0.036  0.000  0.000  0.016  0.000  0.000  0.021  0.000  0.000  0.012  0.000  0.016  0.641
```

The filled states of r²SCAN, per eV and atom, summed from VASP's projections with a Gaussian of standard deviation 0.15 eV, and the two spectra in barns per eV and atom, are below. Rows with next to no filled states are left out.

| Binding energy (eV) | N s | N p | V s | V p | V d | V f | Ba s | Ba p | Ba d | Ba f | At 1.5 keV | At 6 keV |
| --- | --- | --- | --- | --- | --- | --- | --- | --- | --- | --- | --- | --- |
| -0.2 | 0.000 | 0.006 | 0.000 | 0.000 | 0.000 | 0.000 | 0.000 | 0.000 | 0.000 | 0.000 | 9.05 | 0.289 |
| 0.0 | 0.000 | 0.078 | 0.000 | 0.001 | 0.003 | 0.006 | 0.000 | 0.003 | 0.003 | 0.001 | 30.3 | 0.977 |
| 0.2 | 0.001 | 0.289 | 0.001 | 0.004 | 0.011 | 0.020 | 0.001 | 0.013 | 0.016 | 0.005 | 62.7 | 2.02 |
| 0.4 | 0.001 | 0.378 | 0.002 | 0.008 | 0.014 | 0.025 | 0.001 | 0.020 | 0.028 | 0.006 | 84.7 | 2.71 |
| 0.6 | 0.001 | 0.264 | 0.002 | 0.013 | 0.011 | 0.016 | 0.001 | 0.014 | 0.022 | 0.004 | 86.5 | 2.71 |
| 0.8 | 0.001 | 0.201 | 0.002 | 0.018 | 0.012 | 0.010 | 0.001 | 0.010 | 0.016 | 0.003 | 90.9 | 2.8 |
| 1.0 | 0.001 | 0.266 | 0.005 | 0.035 | 0.028 | 0.009 | 0.001 | 0.017 | 0.020 | 0.003 | 120 | 3.73 |
| 1.2 | 0.002 | 0.388 | 0.008 | 0.060 | 0.072 | 0.010 | 0.001 | 0.030 | 0.026 | 0.003 | 163 | 5.09 |
| 1.4 | 0.002 | 0.446 | 0.010 | 0.066 | 0.118 | 0.010 | 0.002 | 0.035 | 0.031 | 0.004 | 191 | 5.9 |
| 1.6 | 0.002 | 0.398 | 0.014 | 0.051 | 0.141 | 0.009 | 0.002 | 0.029 | 0.029 | 0.003 | 198 | 5.99 |
| 1.8 | 0.004 | 0.440 | 0.022 | 0.045 | 0.221 | 0.010 | 0.003 | 0.027 | 0.031 | 0.003 | 201 | 5.87 |
| 2.0 | 0.005 | 0.467 | 0.029 | 0.039 | 0.289 | 0.010 | 0.003 | 0.026 | 0.031 | 0.003 | 194 | 5.61 |
| 2.2 | 0.004 | 0.352 | 0.026 | 0.021 | 0.235 | 0.008 | 0.004 | 0.021 | 0.023 | 0.002 | 168 | 4.97 |
| 2.4 | 0.002 | 0.263 | 0.018 | 0.012 | 0.179 | 0.005 | 0.005 | 0.017 | 0.017 | 0.001 | 135 | 4.12 |
| 2.6 | 0.001 | 0.188 | 0.008 | 0.009 | 0.133 | 0.003 | 0.004 | 0.013 | 0.011 | 0.001 | 111 | 3.48 |
| 2.8 | 0.001 | 0.206 | 0.003 | 0.009 | 0.160 | 0.003 | 0.004 | 0.015 | 0.010 | 0.001 | 112 | 3.43 |
| 3.0 | 0.001 | 0.282 | 0.007 | 0.014 | 0.230 | 0.005 | 0.007 | 0.017 | 0.011 | 0.001 | 134 | 3.88 |
| 3.2 | 0.001 | 0.431 | 0.035 | 0.033 | 0.387 | 0.013 | 0.008 | 0.014 | 0.011 | 0.001 | 152 | 4.15 |
| 3.4 | 0.002 | 0.398 | 0.067 | 0.040 | 0.350 | 0.016 | 0.004 | 0.006 | 0.007 | 0.001 | 131 | 3.44 |
| 3.6 | 0.001 | 0.116 | 0.028 | 0.013 | 0.091 | 0.005 | 0.001 | 0.001 | 0.002 | 0.000 | 73.8 | 1.92 |
| 3.8 | 0.000 | 0.008 | 0.002 | 0.001 | 0.006 | 0.000 | 0.000 | 0.000 | 0.000 | 0.000 | 25.1 | 0.66 |
| 10.4 | 0.006 | 0.000 | 0.000 | 0.000 | 0.001 | 0.000 | 0.000 | 0.015 | 0.000 | 0.000 | 124 | 5.44 |
| 10.6 | 0.056 | 0.002 | 0.005 | 0.003 | 0.007 | 0.003 | 0.000 | 0.145 | 0.000 | 0.000 | 347 | 15.2 |
| 10.8 | 0.151 | 0.004 | 0.011 | 0.010 | 0.020 | 0.006 | 0.000 | 0.387 | 0.001 | 0.000 | 639 | 28.2 |
| 11.0 | 0.196 | 0.005 | 0.011 | 0.015 | 0.028 | 0.007 | 0.000 | 0.517 | 0.001 | 0.000 | 866 | 38.5 |
| 11.2 | 0.175 | 0.005 | 0.007 | 0.015 | 0.027 | 0.005 | 0.000 | 0.543 | 0.001 | 0.000 | 994 | 44.9 |
| 11.4 | 0.120 | 0.005 | 0.004 | 0.011 | 0.020 | 0.003 | 0.000 | 0.657 | 0.001 | 0.000 | 1080 | 50.2 |
| 11.6 | 0.089 | 0.005 | 0.003 | 0.008 | 0.016 | 0.003 | 0.000 | 0.733 | 0.001 | 0.000 | 1150 | 53.9 |
| 11.8 | 0.097 | 0.005 | 0.003 | 0.009 | 0.016 | 0.002 | 0.000 | 0.694 | 0.001 | 0.000 | 1190 | 56.4 |
| 12.0 | 0.107 | 0.005 | 0.004 | 0.011 | 0.016 | 0.003 | 0.000 | 0.789 | 0.001 | 0.000 | 1230 | 58.5 |
| 12.2 | 0.079 | 0.005 | 0.004 | 0.009 | 0.012 | 0.002 | 0.000 | 0.815 | 0.000 | 0.000 | 1200 | 57.1 |
| 12.4 | 0.049 | 0.004 | 0.002 | 0.005 | 0.008 | 0.001 | 0.000 | 0.670 | 0.000 | 0.000 | 1020 | 49.1 |
| 12.6 | 0.040 | 0.003 | 0.001 | 0.004 | 0.007 | 0.001 | 0.000 | 0.498 | 0.000 | 0.000 | 758 | 36.2 |
| 12.8 | 0.038 | 0.002 | 0.001 | 0.004 | 0.006 | 0.001 | 0.000 | 0.243 | 0.000 | 0.000 | 496 | 22.9 |
| 13.0 | 0.090 | 0.001 | 0.001 | 0.010 | 0.011 | 0.001 | 0.001 | 0.093 | 0.001 | 0.000 | 376 | 15.3 |
| 13.2 | 0.220 | 0.001 | 0.003 | 0.025 | 0.027 | 0.004 | 0.002 | 0.143 | 0.001 | 0.000 | 445 | 16.3 |
| 13.4 | 0.342 | 0.001 | 0.005 | 0.040 | 0.043 | 0.006 | 0.002 | 0.239 | 0.002 | 0.000 | 582 | 21 |
| 13.6 | 0.346 | 0.001 | 0.006 | 0.040 | 0.041 | 0.006 | 0.002 | 0.290 | 0.001 | 0.000 | 623 | 22.9 |
| 13.8 | 0.232 | 0.001 | 0.009 | 0.023 | 0.024 | 0.004 | 0.001 | 0.226 | 0.001 | 0.000 | 527 | 19.7 |
| 14.0 | 0.149 | 0.000 | 0.014 | 0.011 | 0.012 | 0.004 | 0.001 | 0.127 | 0.000 | 0.000 | 392 | 14.6 |
| 14.2 | 0.152 | 0.001 | 0.025 | 0.008 | 0.008 | 0.006 | 0.001 | 0.090 | 0.000 | 0.000 | 311 | 11.3 |
| 14.4 | 0.185 | 0.001 | 0.038 | 0.007 | 0.006 | 0.008 | 0.001 | 0.097 | 0.000 | 0.000 | 260 | 9.18 |
| 14.6 | 0.104 | 0.000 | 0.023 | 0.003 | 0.003 | 0.005 | 0.001 | 0.054 | 0.000 | 0.000 | 174 | 6.09 |
| 14.8 | 0.018 | 0.000 | 0.004 | 0.000 | 0.000 | 0.001 | 0.000 | 0.009 | 0.000 | 0.000 | 76.5 | 2.67 |
| 15.0 | 0.001 | 0.000 | 0.000 | 0.000 | 0.000 | 0.000 | 0.000 | 0.000 | 0.000 | 0.000 | 20.5 | 0.716 |
| 26.4 | 0.000 | 0.000 | 0.000 | 0.000 | 0.000 | 0.000 | 0.019 | 0.000 | 0.000 | 0.000 | 193 | 13.4 |
| 26.6 | 0.000 | 0.000 | 0.000 | 0.000 | 0.000 | 0.000 | 0.285 | 0.000 | 0.000 | 0.000 | 509 | 35.3 |
| 26.8 | 0.000 | 0.000 | 0.000 | 0.000 | 0.000 | 0.000 | 0.786 | 0.000 | 0.000 | 0.000 | 735 | 51.1 |
| 27.0 | 0.000 | 0.000 | 0.000 | 0.000 | 0.000 | 0.000 | 0.390 | 0.000 | 0.000 | 0.000 | 622 | 43.2 |
| 27.2 | 0.000 | 0.000 | 0.000 | 0.000 | 0.000 | 0.000 | 0.068 | 0.000 | 0.000 | 0.000 | 478 | 33.2 |
| 27.4 | 0.000 | 0.000 | 0.000 | 0.000 | 0.000 | 0.000 | 0.381 | 0.000 | 0.000 | 0.000 | 619 | 43 |
| 27.6 | 0.000 | 0.000 | 0.000 | 0.000 | 0.000 | 0.000 | 0.788 | 0.000 | 0.000 | 0.000 | 737 | 51.2 |
| 27.8 | 0.000 | 0.000 | 0.000 | 0.000 | 0.000 | 0.000 | 0.294 | 0.000 | 0.000 | 0.000 | 515 | 35.7 |
| 28.0 | 0.000 | 0.000 | 0.000 | 0.000 | 0.000 | 0.000 | 0.020 | 0.000 | 0.000 | 0.000 | 197 | 13.7 |

The peaks at 1.5 keV are below. A peak's place in LAK is the energy that has the same share of the electrons above it.

| Phase | Binding energy (eV) | In LAK (eV) | Height (b/eV per atom) | Made of |
| --- | --- | --- | --- | --- |
| Ba2VN3 | 1.8 ± <0.1 | 1.8 | 201 | Ba p 37%, Ba d 15%, V d 15%, V p 12% |
| Ba2VN3 | 3.2 ± <0.1 | 3.2 | 152 | V d 29%, Ba p 21%, V s 16% |
| Ba2VN3 | 12.0 ± 0.2 | 12.2 | 1230 | Ba p 93% |
| Ba2VN3 | 13.6 ± 0.3 | 13.9 | 623 | Ba p 59%, N s 36% |
| Ba2VN3 | 26.8 ± 0.1 | 26.9 | 735 | Ba s 100% |
| Ba2VN3 | 27.6 ± 0.2 | 27.8 | 737 | Ba s 100% |

### VN, a competing phase

In r²SCAN, on a 14×16×16 mesh, the Fermi level is at 12.2337 eV. The settings and the last cycles are below, and then, as a sample of VASP's projections, those of the highest filled band at the first k-point. The atoms are 1 N, 1 V, in that order.

```
ENCUT = 500
ISMEAR = 0
SIGMA = 0.1
METAGGA = R2SCAN
LORBIT = 1
RWIGS = 0.85 1.45

       N       E                     dE             d eps       ncg     rms          rms(c)
DAV:  12    -0.279928775853E+02    0.23477E-05   -0.14216E-06  4520   0.477E-02    0.110E-03
DAV:  13    -0.279928762981E+02    0.12871E-05   -0.15894E-07  4104   0.175E-02
   1 F= -.27992876E+02 E0= -.27992330E+02  d E =-.109321E-02

band     9 # energy   10.48515663 # occ.  2.00000000
ion      s     py     pz     px    dxy    dyz    dz2    dxz  x2-y2  fy3x2   fxyz   fyz2    fz3   fxz2   fzx2    fx3    tot
    1  0.000  0.000  0.645  0.000  0.000  0.000  0.000  0.000  0.000  0.000  0.000  0.000  0.000  0.000  0.000  0.000  0.645
    2  0.000  0.000  0.144  0.000  0.000  0.000  0.000  0.000  0.000  0.000  0.000  0.000  0.090  0.000  0.000  0.000  0.234
tot    0.000  0.000  0.788  0.000  0.000  0.000  0.000  0.000  0.000  0.000  0.000  0.000  0.090  0.000  0.000  0.000  0.879
```

In LAK, on a 14×16×16 mesh, the Fermi level is at 12.5681 eV. The settings and the last cycles are below, and then, as a sample of VASP's projections, those of the highest filled band at the first k-point. The atoms are 1 N, 1 V, in that order.

```
ENCUT = 500
ISMEAR = 0
SIGMA = 0.1
METAGGA = LAK
LORBIT = 1
RWIGS = 0.85 1.45

       N       E                     dE             d eps       ncg     rms          rms(c)
DAV:   9    -0.137481805383E+02   -0.56829E-05   -0.20718E-06  6856   0.419E-02    0.741E-03
DAV:  10    -0.137481798005E+02    0.73783E-06   -0.12043E-06  5656   0.373E-02
   1 F= -.13748180E+02 E0= -.13747753E+02  d E =-.854128E-03

band     9 # energy   10.70071795 # occ.  2.00000000
ion      s     py     pz     px    dxy    dyz    dz2    dxz  x2-y2  fy3x2   fxyz   fyz2    fz3   fxz2   fzx2    fx3    tot
    1  0.000  0.000  0.640  0.000  0.000  0.000  0.000  0.000  0.000  0.000  0.000  0.000  0.000  0.000  0.000  0.000  0.641
    2  0.000  0.000  0.145  0.000  0.000  0.000  0.000  0.000  0.000  0.000  0.000  0.000  0.092  0.000  0.000  0.000  0.236
tot    0.000  0.000  0.785  0.000  0.000  0.000  0.000  0.000  0.000  0.000  0.000  0.000  0.092  0.000  0.000  0.000  0.877
```

The filled states of r²SCAN, per eV and atom, summed from VASP's projections with a Gaussian of standard deviation 0.15 eV, and the two spectra in barns per eV and atom, are below. Rows with next to no filled states are left out.

| Binding energy (eV) | N s | N p | N d | V s | V p | V d | V f | At 1.5 keV | At 6 keV |
| --- | --- | --- | --- | --- | --- | --- | --- | --- | --- |
| -0.4 | 0.000 | 0.000 | 0.000 | 0.000 | 0.000 | 0.001 | 0.000 | 1.58 | 0.0119 |
| -0.2 | 0.000 | 0.001 | 0.000 | 0.000 | 0.001 | 0.011 | 0.000 | 7.08 | 0.058 |
| 0.0 | 0.000 | 0.005 | 0.001 | 0.001 | 0.007 | 0.063 | 0.001 | 21.8 | 0.189 |
| 0.2 | 0.000 | 0.013 | 0.001 | 0.003 | 0.025 | 0.189 | 0.004 | 48.2 | 0.429 |
| 0.4 | 0.000 | 0.020 | 0.002 | 0.006 | 0.048 | 0.382 | 0.007 | 79.9 | 0.721 |
| 0.6 | 0.001 | 0.026 | 0.004 | 0.009 | 0.053 | 0.510 | 0.010 | 106 | 0.969 |
| 0.8 | 0.001 | 0.034 | 0.005 | 0.015 | 0.051 | 0.650 | 0.013 | 119 | 1.08 |
| 1.0 | 0.001 | 0.033 | 0.005 | 0.015 | 0.039 | 0.640 | 0.013 | 110 | 0.96 |
| 1.2 | 0.001 | 0.033 | 0.003 | 0.006 | 0.021 | 0.422 | 0.011 | 82.8 | 0.654 |
| 1.4 | 0.000 | 0.031 | 0.002 | 0.001 | 0.011 | 0.269 | 0.008 | 56.1 | 0.377 |
| 1.6 | 0.000 | 0.028 | 0.002 | 0.001 | 0.008 | 0.209 | 0.006 | 40.4 | 0.235 |
| 1.8 | 0.000 | 0.032 | 0.002 | 0.000 | 0.009 | 0.187 | 0.006 | 32.1 | 0.178 |
| 2.0 | 0.000 | 0.024 | 0.001 | 0.000 | 0.006 | 0.147 | 0.005 | 24.7 | 0.138 |
| 2.2 | 0.000 | 0.012 | 0.001 | 0.000 | 0.004 | 0.082 | 0.002 | 17.2 | 0.102 |
| 2.4 | 0.000 | 0.015 | 0.000 | 0.000 | 0.004 | 0.049 | 0.002 | 12.3 | 0.0837 |
| 2.6 | 0.000 | 0.026 | 0.000 | 0.000 | 0.005 | 0.033 | 0.003 | 12.1 | 0.0945 |
| 2.8 | 0.000 | 0.049 | 0.000 | 0.000 | 0.007 | 0.044 | 0.006 | 19.5 | 0.159 |
| 3.0 | 0.000 | 0.133 | 0.001 | 0.001 | 0.019 | 0.106 | 0.015 | 36.7 | 0.303 |
| 3.2 | 0.000 | 0.259 | 0.001 | 0.002 | 0.036 | 0.217 | 0.027 | 59.1 | 0.495 |
| 3.4 | 0.001 | 0.341 | 0.001 | 0.004 | 0.047 | 0.294 | 0.033 | 76.8 | 0.663 |
| 3.6 | 0.001 | 0.336 | 0.001 | 0.004 | 0.051 | 0.276 | 0.031 | 87.8 | 0.805 |
| 3.8 | 0.001 | 0.368 | 0.001 | 0.005 | 0.067 | 0.276 | 0.030 | 98.4 | 0.985 |
| 4.0 | 0.002 | 0.415 | 0.001 | 0.009 | 0.080 | 0.310 | 0.030 | 110 | 1.21 |
| 4.2 | 0.003 | 0.421 | 0.002 | 0.017 | 0.084 | 0.322 | 0.029 | 114 | 1.37 |
| 4.4 | 0.003 | 0.366 | 0.002 | 0.019 | 0.074 | 0.289 | 0.025 | 105 | 1.35 |
| 4.6 | 0.003 | 0.256 | 0.001 | 0.015 | 0.050 | 0.211 | 0.018 | 88.1 | 1.21 |
| 4.8 | 0.003 | 0.201 | 0.001 | 0.016 | 0.045 | 0.157 | 0.014 | 76.5 | 1.13 |
| 5.0 | 0.004 | 0.203 | 0.001 | 0.017 | 0.051 | 0.149 | 0.016 | 74.3 | 1.19 |
| 5.2 | 0.005 | 0.205 | 0.001 | 0.023 | 0.056 | 0.138 | 0.016 | 75.2 | 1.29 |
| 5.4 | 0.005 | 0.186 | 0.001 | 0.024 | 0.052 | 0.124 | 0.014 | 72.7 | 1.28 |
| 5.6 | 0.005 | 0.173 | 0.000 | 0.017 | 0.049 | 0.118 | 0.013 | 66.1 | 1.15 |
| 5.8 | 0.004 | 0.142 | 0.000 | 0.014 | 0.039 | 0.099 | 0.010 | 60 | 1.04 |
| 6.0 | 0.004 | 0.133 | 0.000 | 0.016 | 0.037 | 0.097 | 0.008 | 60.2 | 1.1 |
| 6.2 | 0.005 | 0.154 | 0.000 | 0.026 | 0.039 | 0.120 | 0.009 | 67.9 | 1.34 |
| 6.4 | 0.005 | 0.168 | 0.000 | 0.032 | 0.044 | 0.132 | 0.009 | 81.5 | 1.7 |
| 6.6 | 0.004 | 0.200 | 0.000 | 0.044 | 0.053 | 0.156 | 0.009 | 102 | 2.24 |
| 6.8 | 0.005 | 0.288 | 0.001 | 0.070 | 0.072 | 0.225 | 0.012 | 124 | 2.84 |
| 7.0 | 0.005 | 0.305 | 0.001 | 0.082 | 0.071 | 0.238 | 0.011 | 130 | 3.11 |
| 7.2 | 0.003 | 0.231 | 0.000 | 0.073 | 0.049 | 0.177 | 0.008 | 113 | 2.87 |
| 7.4 | 0.002 | 0.151 | 0.000 | 0.060 | 0.030 | 0.106 | 0.005 | 85.6 | 2.33 |
| 7.6 | 0.001 | 0.092 | 0.000 | 0.046 | 0.019 | 0.055 | 0.003 | 58.8 | 1.73 |
| 7.8 | 0.001 | 0.050 | 0.000 | 0.030 | 0.011 | 0.025 | 0.002 | 36.8 | 1.17 |
| 8.0 | 0.000 | 0.022 | 0.000 | 0.017 | 0.004 | 0.010 | 0.001 | 21 | 0.711 |
| 8.2 | 0.000 | 0.011 | 0.000 | 0.010 | 0.001 | 0.004 | 0.001 | 11.1 | 0.403 |
| 8.4 | 0.000 | 0.005 | 0.000 | 0.005 | 0.000 | 0.002 | 0.000 | 5.42 | 0.207 |
| 8.6 | 0.000 | 0.001 | 0.000 | 0.002 | 0.000 | 0.001 | 0.000 | 2.21 | 0.0869 |
| 15.2 | 0.009 | 0.000 | 0.000 | 0.000 | 0.001 | 0.002 | 0.001 | 60.3 | 1.04 |
| 15.4 | 0.133 | 0.000 | 0.000 | 0.001 | 0.011 | 0.036 | 0.007 | 194 | 3.37 |
| 15.6 | 0.521 | 0.001 | 0.000 | 0.007 | 0.057 | 0.129 | 0.026 | 380 | 6.67 |
| 15.8 | 0.697 | 0.002 | 0.000 | 0.019 | 0.101 | 0.144 | 0.030 | 481 | 8.57 |
| 16.0 | 0.487 | 0.002 | 0.000 | 0.026 | 0.088 | 0.077 | 0.018 | 428 | 7.81 |
| 16.2 | 0.286 | 0.001 | 0.000 | 0.027 | 0.055 | 0.035 | 0.009 | 307 | 5.81 |
| 16.4 | 0.193 | 0.001 | 0.000 | 0.027 | 0.037 | 0.019 | 0.006 | 211 | 4.18 |
| 16.6 | 0.144 | 0.001 | 0.000 | 0.026 | 0.026 | 0.012 | 0.004 | 154 | 3.2 |
| 16.8 | 0.112 | 0.001 | 0.000 | 0.025 | 0.019 | 0.007 | 0.003 | 121 | 2.62 |
| 17.0 | 0.094 | 0.001 | 0.000 | 0.025 | 0.014 | 0.005 | 0.002 | 98.2 | 2.21 |
| 17.2 | 0.072 | 0.001 | 0.000 | 0.022 | 0.010 | 0.003 | 0.002 | 80.7 | 1.87 |
| 17.4 | 0.062 | 0.000 | 0.000 | 0.022 | 0.007 | 0.002 | 0.002 | 66.7 | 1.6 |
| 17.6 | 0.048 | 0.000 | 0.000 | 0.019 | 0.005 | 0.001 | 0.001 | 54.3 | 1.34 |
| 17.8 | 0.039 | 0.000 | 0.000 | 0.017 | 0.003 | 0.001 | 0.001 | 42.6 | 1.07 |
| 18.0 | 0.028 | 0.000 | 0.000 | 0.013 | 0.001 | 0.000 | 0.001 | 30.8 | 0.793 |
| 18.2 | 0.016 | 0.000 | 0.000 | 0.008 | 0.001 | 0.000 | 0.000 | 18.8 | 0.492 |
| 18.4 | 0.005 | 0.000 | 0.000 | 0.002 | 0.000 | 0.000 | 0.000 | 8.71 | 0.231 |
| 18.6 | 0.000 | 0.000 | 0.000 | 0.000 | 0.000 | 0.000 | 0.000 | 2.77 | 0.0738 |

The peaks at 1.5 keV are below. A peak's place in LAK is the energy that has the same share of the electrons above it.

| Phase | Binding energy (eV) | In LAK (eV) | Height (b/eV per atom) | Made of |
| --- | --- | --- | --- | --- |
| VN | 0.8 ± 0.1 | 0.9 | 119 | V d 70%, V p 21% |
| VN | 4.2 ± 0.1 | 4.3 | 114 | V d 38%, V p 37%, N p 14% |
| VN | 6.9 ± 0.1 | 7.0 | 130 | V s 39%, V p 27%, V d 23% |
| VN | 15.8 ± 0.5 | 16.3 | 481 | N s 85% |

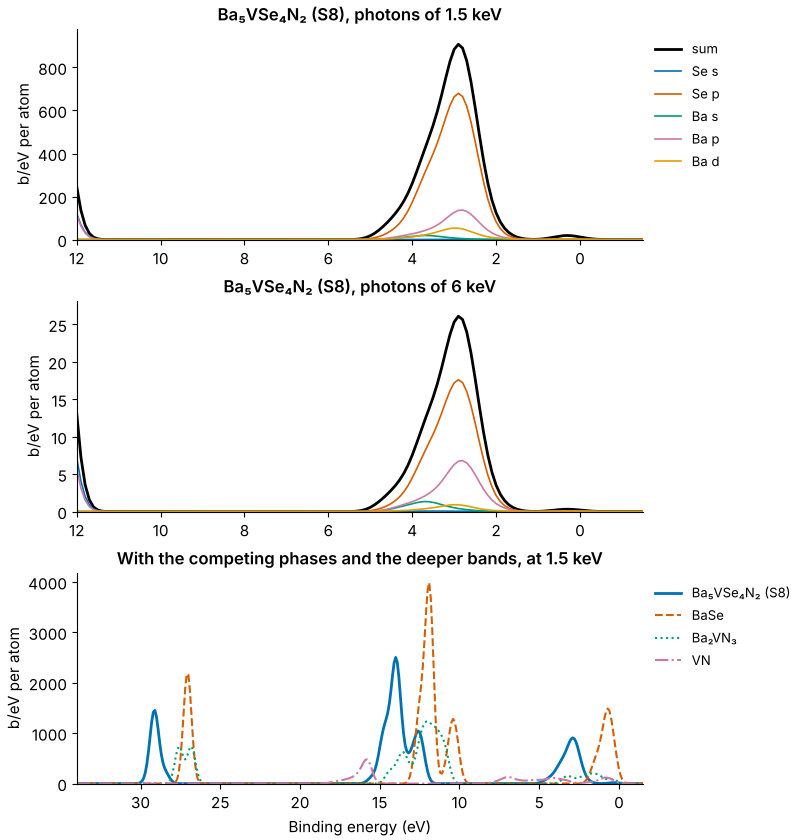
The valence photoemission of Ba5VSe4N2 (S8) in r²SCAN+U (with no U in Ba2VN3 and VN) without spin–orbit coupling, by orbital at two photon energies, and beside its competing phases. Each crystal's energies are counted from its own valence top, or Fermi level if it has no gap, and lines are drawn 0.6 eV wide. The first two panels are scaled to the upper band, so a deeper peak may run off them.

### Wall times

Each is the whole time from the start to the converged result. Like runs can differ several times over from one machine to another.

```
VASP, r²SCAN+U, valence states, Ba5VSe4N2 (S8), 48 atoms, 500 eV, 3×3×2 k-points: 65.3 min on 16 virtual CPU cores (AMD EPYC)
VASP, LAK+U, valence states, Ba5VSe4N2 (S8), 48 atoms, 500 eV, 3×3×2 k-points: 77.4 min on 16 virtual CPU cores (AMD EPYC)
VASP, r²SCAN, valence states, BaSe, 2 atoms, 500 eV, 7×7×7 k-points: 0.25 min on 16 virtual CPU cores (AMD EPYC)
VASP, LAK, valence states, BaSe, 2 atoms, 500 eV, 7×7×7 k-points: 0.22 min on 16 virtual CPU cores (AMD EPYC)
VASP, r²SCAN, valence states, Ba2VN3, 24 atoms, 500 eV, 5×5×2 k-points: 3.2 min on 16 virtual CPU cores (AMD EPYC)
VASP, LAK, valence states, Ba2VN3, 24 atoms, 500 eV, 5×5×2 k-points: 6.4 min on 16 virtual CPU cores (AMD EPYC)
VASP, r²SCAN, valence states, VN, 2 atoms, 500 eV, 14×16×16 k-points: 0.37 min on 16 virtual CPU cores (AMD EPYC)
VASP, LAK, valence states, VN, 2 atoms, 500 eV, 14×16×16 k-points: 0.67 min on 16 virtual CPU cores (Intel(R) Xeon(R) Processor @ 2.80GHz)
```

## Surface energies, cleavage and equilibrium shape of Ba₅VSe₄N₂, polymorph S8

### Set-up

The slabs are cut from polymorph S8, as DFT relaxed it. All the spins start parallel, as in the crystal's lowest order by the magnetic study's r²SCAN+U in our DFT code. No other order or filling of the orbitals was tried in the slabs. U is 1.8 eV on V, as calculated for polymorph S1. The crystal's cell and atoms were relaxed without U, and are kept. Miller indices refer to the conventional P1 cell with a = 9.252, b = 9.255 and c = 17.739 Å, α = 103.4°, β = 103.7° and γ = 90.0°.

A face's energy γ is what it costs to make a unit of its area, found from a slab with two faces: γ = (E_slab − N e_crystal)/2A, where the slab has N atoms and A is the area of one side. It sets which faces a crystal shows, where it cleaves, and how much small particles or thin films pay for their surface.

The many faces and cuts are ranked first in PET-OMat, an open machine-learned potential trained on PBE and PBE+U, with the D3 dispersion correction added. The faces tried are the lattice's densest planes and those whose planes of atoms lie furthest apart. Each is cut between every two planes of atoms, through a plane whose atoms can be shared between the two sides, and along the path that breaks the weakest bonds, which needn't be flat. Every slab has the crystal's own composition. The lowest cuts are relaxed with their middle held, first in their own symmetry and then after a random shake of 0.1 Å.

### The ranking in PET-OMat

| Face | Spacing of lattice planes (Å) | Widest empty space between planes of atoms (Å) | Faces of its kind, with their opposites |
| --- | --- | --- | --- |
| (001) | 16.74 | 3.01 | 2 |
| (010) | 8.99 | 0.76 | 2 |
| (100) | 8.97 | 0.65 | 2 |
| (1 0 −1) | 8.86 | 0.65 | 2 |
| (0 1 −1) | 8.85 | 0.85 | 2 |
| (011) | 7.23 | 0.72 | 2 |
| (101) | 7.21 | 0.65 | 2 |
| (1 0 −2) | 7.04 | 0.56 | 2 |
| (0 1 −2) | 7.01 | 0.53 | 2 |
| (1 −1 0) | 6.54 | 1.14 | 2 |
| (2 0 −1) | 4.62 | 1.63 | 2 |
| (0 2 −1) | 4.62 | 1.19 | 2 |
| (1 1 −1) | 6.54 | 0.98 | 2 |

For the cuts that were relaxed the program returned the following, with energies in J/m². Each relaxation has at most 90 steps, and a shake is kept only if it gains over 0.02 J/m² and 4%. A result is rejected if an atom moves over 3 Å, atoms come too close, the slab swells by 2.4 Å or its surface energy falls below −0.03 J/m², which may also drop a real reconstruction. Broken bonds are counted for one surface cell, whose area is given. A bond's cutoff is put in the widest gap among that pair's distances in the crystal, between 1.15 and 1.4 times the shortest, which gives 3.23 Å for Ba–N, 3.82 Å for Ba–Se, 2.21 Å for V–N and 3.17 Å for V–Se.

| Face | Atoms | Area (Å²) | Like sides | Broken bonds | Largest move (Å) | As cut | Relaxed | Shaken |
| --- | --- | --- | --- | --- | --- | --- | --- | --- |
| (001) | 48 | 85.6 | no | 3 Ba–N, 4 Ba–Se | 1.30 | 0.483 | 0.380 | 0.380 |
| (001) | 48 | 85.6 | no | 8 Ba–Se | 0.47 | 0.424 | 0.390 | 0.390 |
| (001) | 48 | 85.6 | no | 8 Ba–Se | 0.52 | 0.416 | 0.398 | 0.398 |
| (001) | 48 | 85.6 | no | 8 Ba–Se | 0.20 | 0.430 | 0.420 | 0.420 |
| (1 −1 0) | 96 | 219.0 | no | 6 Ba–N, 1 V–N, 16 Ba–Se | 2.14 | 0.596 | 0.514 | 0.514 |
| (1 −1 0) | 192 | 438.0 | no | 11 Ba–N, 2 V–N, 32 Ba–Se | 2.16 | 0.595 | 0.515 | 0.515 |
| (1 1 −1) | 96 | 219.2 | no | 7 Ba–N, 16 Ba–Se, 1 V–N | 1.44 | 0.607 | 0.518 | 0.518 |
| (1 1 −1) | 192 | 438.5 | no | 2 V–N, 13 Ba–N, 32 Ba–Se | 1.47 | 0.619 | 0.524 | 0.524 |
| (1 −1 0) | 96 | 219.0 | no | 5 Ba–N, 1 V–N, 16 Ba–Se | 0.76 | 0.595 | 0.524 | 0.524 |
| (1 1 −1) | 96 | 219.2 | no | 1 V–N, 6 Ba–N, 16 Ba–Se | 1.47 | 0.630 | 0.531 | 0.531 |
| (1 −1 0) | 192 | 438.0 | no | 13 Ba–N, 33 Ba–Se, 2 V–N | 2.12 | 0.620 | 0.532 | 0.532 |
| (1 1 −1) | 192 | 438.5 | no | 13 Ba–N, 36 Ba–Se, 1 V–Se, 2 V–N | 1.91 | 0.663 | 0.551 | 0.551 |
| (1 1 −1) | 96 | 219.2 | no | 19 Ba–Se, 6 Ba–N, 1 V–N | 2.09 | 0.661 | 0.554 | 0.554 |
| (010) | 96 | 159.4 | no | 17 Ba–Se, 3 Ba–N | 0.60 | 0.779 | 0.667 | 0.667 |
| (010) | 96 | 159.4 | no | 3 Ba–N, 19 Ba–Se | 0.87 | 0.803 | 0.667 | 0.667 |
| (010) | 96 | 159.4 | no | 16 Ba–Se, 4 Ba–N | 1.33 | 0.824 | 0.668 | 0.668 |
| (010) | 96 | 159.4 | no | 3 Ba–N, 18 Ba–Se | 0.82 | 0.849 | 0.682 | 0.682 |
| (010) | 192 | 318.9 | no | 36 Ba–Se, 6 Ba–N | 0.51 | 0.865 | 0.720 | 0.720 |
| (010) | 96 | 159.4 | no | 18 Ba–Se, 3 Ba–N | 0.51 | 0.865 | 0.720 | 0.720 |
| (0 1 −1) | 192 | 324.0 | no | 36 Ba–Se, 12 Ba–N | 1.12 | 0.915 | 0.732 | 0.732 |
| (0 1 −1) | 96 | 162.0 | no | 18 Ba–Se, 6 Ba–N | 1.12 | 0.915 | 0.732 | 0.732 |
| (2 0 −1) | 96 | 309.9 | no | 2 V–N, 9 Ba–N, 33 Ba–Se | 1.40 | 0.912 | 0.756 | 0.756 |
| (011) | 96 | 198.1 | no | 24 Ba–Se, 4 Ba–N | 1.15 | 0.991 | 0.757 | 0.757 |
| (0 2 −1) | 96 | 309.8 | no | 2 V–N, 32 Ba–Se, 7 Ba–N | 0.69 | 0.840 | 0.763 | 0.763 |
| (0 2 −1) | 192 | 619.7 | no | 15 Ba–N, 65 Ba–Se, 4 V–N | 0.66 | 0.878 | 0.774 | 0.774 |
| (0 2 −1) | 192 | 619.7 | no | 67 Ba–Se, 15 Ba–N, 4 V–N | 2.61 | 0.906 | 0.774 | 0.774 |
| (2 0 −1) | 96 | 309.9 | no | 7 Ba–N, 33 Ba–Se, 2 V–N | 2.68 | 0.909 | 0.776 (cut to 40 steps, as more were rejected) | rejected |
| (2 0 −1) | 192 | 619.8 | no | 14 Ba–N, 65 Ba–Se, 4 V–N | 1.81 | 0.889 | 0.777 (cut to 40 steps, as more were rejected) | 0.776 |
| (2 0 −1) | 96 | 309.9 | no | 33 Ba–Se, 8 Ba–N, 2 V–N | 1.84 | 0.906 | 0.780 | 0.780 |
| (011) | 96 | 198.1 | no | 26 Ba–Se, 3 Ba–N | 0.73 | 0.951 | 0.780 | 0.780 |
| (011) | 96 | 198.1 | no | 25 Ba–Se, 3 Ba–N | 2.57 | 1.055 | 0.781 | 0.781 |
| (100) | 192 | 319.4 | no | 36 Ba–Se, 2 V–N, 8 Ba–N | 0.75 | 0.997 | 0.784 | 0.784 |
| (2 0 −1) | 96 | 309.9 | no | 2 V–N, 7 Ba–N, 32 Ba–Se | 0.53 | 0.869 | 0.787 | 0.787 |
| (1 0 −1) | 192 | 323.5 | no | 36 Ba–Se, 14 Ba–N, 2 V–N | 1.07 | 1.014 | 0.792 | 0.792 |
| (1 0 −1) | 96 | 161.8 | no | 18 Ba–Se, 7 Ba–N, 1 V–N | 1.07 | 1.014 | 0.792 | 0.792 |
| (0 2 −1) | 96 | 309.8 | no | 32 Ba–Se, 9 Ba–N, 2 V–N | 1.51 | 0.906 | 0.808 | 0.808 |
| (1 0 −1) | 96 | 161.8 | no | 20 Ba–Se, 6 Ba–N, 1 V–N | 2.67 | 1.015 | 0.808 | 0.808 |
| (100) | 96 | 159.7 | no | 20 Ba–Se, 1 V–N, 6 Ba–N | 1.56 | 1.014 | 0.818 | 0.818 |
| (0 1 −2) | 192 | 408.6 | no | 48 Ba–Se, 16 Ba–N | 2.49 | 1.239 | 0.823 (cut to 40 steps, as more were rejected) | rejected |
| (0 1 −2) | 96 | 204.3 | no | 24 Ba–Se, 8 Ba–N | 2.49 | 1.239 | 0.823 (cut to 40 steps, as more were rejected) | rejected |
| (100) | 192 | 319.4 | no | 35 Ba–Se, 9 Ba–N, 2 V–N | 0.68 | 0.986 | 0.824 | 0.824 |
| (0 1 −1) | 96 | 162.0 | no | 3 Ba–N, 21 Ba–Se | 2.95 | 1.135 | 0.831 | 0.831 |
| (101) | 96 | 198.8 | no | 24 Ba–Se, 1 V–N, 5 Ba–N | 2.29 | 1.180 | 0.843 | 0.842 |
| (101) | 192 | 397.6 | no | 48 Ba–Se, 2 V–N, 10 Ba–N | 2.28 | 1.180 | 0.843 | 0.842 |
| (101) | 192 | 397.6 | no | 48 Ba–Se, 2 V–N, 10 Ba–N | 2.52 | 1.230 | 0.857 | 0.857 |
| (011) | 192 | 396.2 | no | 48 Ba–Se, 8 Ba–N | 2.26 | 1.148 | 0.867 (cut to 40 steps, as more were rejected) | rejected |
| (011) | 96 | 198.1 | no | 24 Ba–Se, 4 Ba–N | 2.26 | 1.148 | 0.867 (cut to 40 steps, as more were rejected) | rejected |
| (1 0 −2) | 192 | 407.4 | no | 48 Ba–Se, 2 V–N, 18 Ba–N | 2.47 | 1.284 | 0.874 | 0.874 |
| (1 0 −2) | 96 | 203.7 | no | 28 Ba–Se, 6 Ba–N, 1 V–N | 1.06 | 1.071 | 0.874 | 0.874 |
| (1 0 −2) | 96 | 203.7 | no | 24 Ba–Se, 6 Ba–N, 1 V–N | 2.93 | 1.269 | 0.878 | rejected |
| (0 2 −1) | 96 | 309.8 | no | 6 Ba–N, 40 Ba–Se | 1.01 | 0.987 | 0.891 | 0.891 |
| (0 2 −1) | 96 | 309.8 | no | 6 Ba–N, 38 Ba–Se | 1.10 | 1.007 | 0.900 | 0.900 |
| (0 1 −2) | 96 | 204.3 | no | 26 Ba–Se, 5 Ba–N, 2 V–Se | 2.15 | 1.124 | 0.905 | 0.904 |
| (100) | 96 | 159.7 | no | 20 Ba–Se, 1 V–N, 6 Ba–N | 2.47 | 1.303 | 0.917 | 0.916 |
| (011) | 96 | 198.1 | no | 28 Ba–Se, 4 Ba–N | 1.96 | 1.135 | 0.919 | 0.919 |
| (101) | 96 | 198.8 | no | 28 Ba–Se, 6 Ba–N, 1 V–N | 1.42 | 1.156 | 0.929 | 0.930 |
| (101) | 96 | 198.8 | no | 27 Ba–Se, 1 V–Se, 1 V–N, 3 Ba–N | 1.52 | 1.174 | 0.949 | 0.949 |
| (1 −1 0) | 96 | 219.0 | no | 9 Ba–N, 1 V–N, 29 Ba–Se | 2.03 | 1.173 | 0.950 (cut to 40 steps, as more were rejected) | rejected |
| (0 1 −1) | 96 | 162.0 | no | 3 Ba–N, 21 Ba–Se | 2.48 | 1.221 | 0.980 | 0.980 |
| (0 1 −2) | 96 | 204.3 | no | 29 Ba–Se, 3 Ba–N | 1.17 | 1.109 | 0.981 | 0.981 |
| (0 1 −2) | 96 | 204.3 | no | 26 Ba–Se, 5 Ba–N, 2 V–Se | 1.97 | 1.200 | 0.985 | 0.985 |
| (1 0 −2) | 96 | 203.7 | no | 4 Ba–N, 1 V–N, 26 Ba–Se | 1.12 | 1.191 | 0.994 (cut to 40 steps, as more were rejected) | rejected |
| (0 1 −2) | 96 | 204.3 | no | 29 Ba–Se, 3 Ba–N | 1.13 | 1.113 | 0.998 (cut to 15 steps, as more were rejected) | rejected |
| (1 0 −2) | 96 | 203.7 | no | 26 Ba–Se, 2 V–N, 1 Ba–N | 0.66 | 1.176 | 1.002 | 1.002 |
| (1 0 −2) | 96 | 203.7 | no | 28 Ba–Se, 6 Ba–N, 1 V–N | 2.53 | 1.247 | 1.004 | 1.004 |
| (1 0 −1) | 96 | 161.8 | no | 20 Ba–Se, 6 Ba–N, 1 V–N | 2.76 | 1.311 | 1.018 | rejected |

A face's best cut is its lowest, though a tie within 5% goes to one with like sides, and then to the one with fewest atoms. The whole ranking took 20 minutes on a machine with 16 CPU cores.

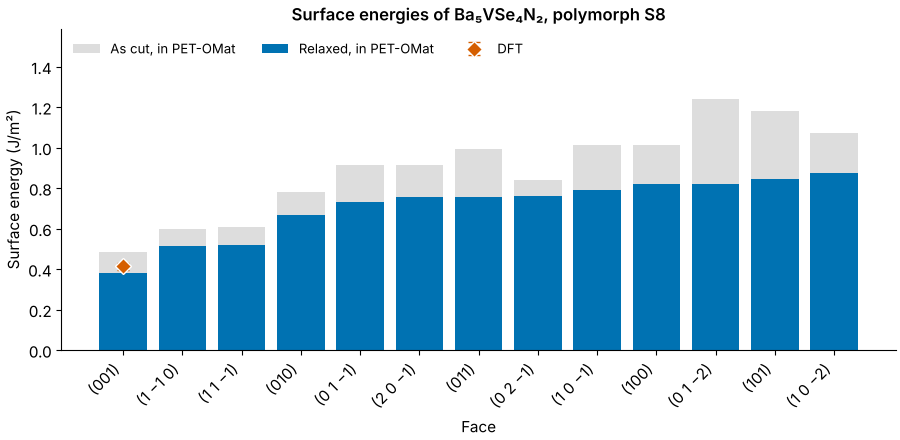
The energy of each face's best cut, before and after relaxing in PET-OMat, and in DFT for the faces that were run there, with their numerical errors where those are larger than the markers.

### The equilibrium shape

By Wulff's construction, the shape of least surface energy for its volume has each face at a distance from the centre in proportion to its γ. A face whose plane lies outside the others' doesn't appear. Where a slab's sides differ, both get their mean energy.

| Face | γ (J/m²) | Share of the area |
| --- | --- | --- |
| (001) | 0.380 | 40% |
| (1 −1 0) | 0.514 | 28% |
| (1 1 −1) | 0.518 | 28% |
| (010) | 0.667 | 3% |
| (0 1 −1) | 0.732 | 1% |
| (2 0 −1) | 0.756 | none |
| (011) | 0.757 | none |
| (0 2 −1) | 0.763 | none |
| (1 0 −1) | 0.792 | under 1% |
| (100) | 0.818 | none |
| (0 1 −2) | 0.823 | none |
| (101) | 0.843 | none |
| (1 0 −2) | 0.874 | none |

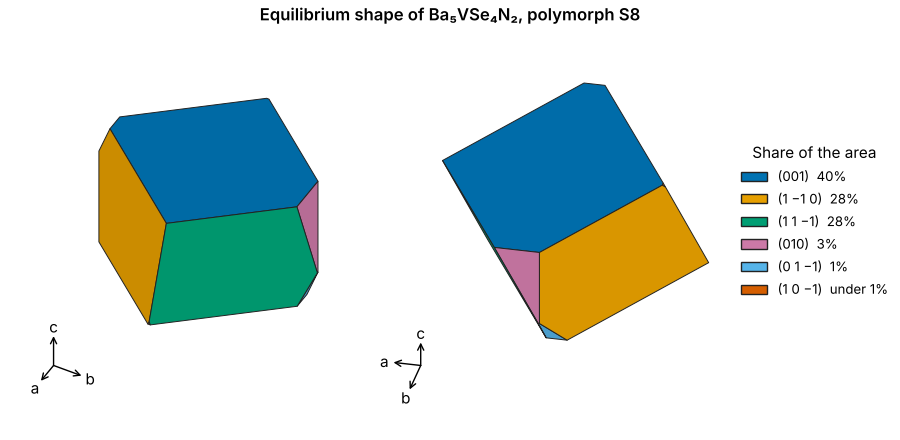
The equilibrium shape by Wulff's construction from PET-OMat's surface energies, seen from two directions. Faces that symmetry makes equal share a colour with their opposites, and the arrows are the cell's edges.

The mean over the area is Σ share × γ = 0.468 J/m², and the faces' spread about it is 17% of that. With the distances in units of γ, the shape has an area of 5.147 and a volume of 0.8022, so its shape factor A/V^(2/3) is 5.96, against (36π)^(1/3) = 4.84 for a sphere. The crystal has 29.86 Å³ an atom, so a particle whose volume is that of a cube of side L has a surface energy per atom of 29.19 meV/Å² × 5.96 × 29.86 Å³/L, which is 104 meV for 5 nm, 26 meV for 20 nm and 5 meV for 100 nm.

### Slabs in DFT

The face (001) is calculated in r²SCAN+rVV10+U, in VASP with a 600 eV cutoff. Each run starts from PET-OMat's slab. After each DFT point, the next geometry is the least of PET-OMat's energy with its slope corrected to DFT's forces, within 0.2 Å.

#### The (001) face

The slab has 48 atoms in 1 repeat of the crystal, and as cut is 14.1 Å thick between its outermost atoms, with 15.8 Å of vacuum. Its surface cell is 9.252 by 9.255 Å at 90.0°, with an area of 85.62 Å², and its k-mesh is 3×3×1. The cut breaks 3 Ba–N bonds and 4 Ba–Se bonds in each surface cell. For speed the projectors are applied in real space, here and in the crystal's run. Its two sides differ, so a dipole correction is applied, and the energy is the mean of the two. The 8 atoms nearest the middle are held.

The crystal itself is calculated first, in a cell with the same surface vectors and a 3×3×2 mesh, so that errors of the mesh cancel. VASP printed:

```
  FREE ENERGIE OF THE ION-ELECTRON SYSTEM (eV)
  ---------------------------------------------------
  free  energy   TOTEN  =      -994.71371006 eV

  energy  without entropy=     -994.71371006  energy(sigma->0) =     -994.71371006

 POSITION                                       TOTAL-FORCE (eV/Angst)
 -----------------------------------------------------------------------------------
      6.30261      2.02205      7.78085        -0.231632      0.120452     -0.282571
      6.64398     -0.47321      9.39438        -0.123789     -0.242528      0.054566
      8.96732      1.39205      9.07424        -0.300760      0.038715      0.053364
      2.43698      2.11967      7.90758         0.160306      0.202526     -0.273386
     11.38614     -0.44031      9.29937         0.002185     -0.061173      0.039637
     11.08918      6.04781      7.95310        -0.240148     -0.215487     -0.334655
      4.40953      6.61748      9.40998        -0.112108     -0.113815      0.072999
      7.43941      5.86829      9.12509         0.269532     -0.271623     -0.115215
      7.13545      1.30902      9.11911         0.274971      0.221195      0.110573
     10.84750      1.26857      9.17182         0.192392     -0.015140      0.097382
      2.59142      6.88506      9.27676         0.175675      0.049799      0.208666
      6.22813     -2.28020      9.69297         0.044056      0.290446      0.040485
      3.99288     -0.00677     14.94743         0.005325     -0.005075     -0.006260
      2.10424      6.39586      1.56528        -0.011059     -0.010414     -0.005673
     11.03328      2.37115     11.52921        -0.020638      0.075680      0.112215
      4.42689     -0.56395      4.71744         0.018624      0.000948     -0.012928
      4.01662      4.61729     15.04648        -0.004234     -0.010135     -0.000104
      6.73512      6.40963      1.50711        -0.016791     -0.003715     -0.022339
      6.26736      2.32380     11.39133        -0.034929     -0.013815      0.070103
      4.45415      4.12348      4.90060         0.009752      0.014260     -0.013108
      8.61068      4.59760     14.91729        -0.013338      0.019360     -0.008638
      6.73033      1.78022      1.60689        -0.010290     -0.005466     -0.004372
      6.37496     -2.30789     12.17271        -0.025411     -0.021214      0.126777
      9.02383      4.13829      4.84779         0.001132     -0.009838     -0.022121
      8.64707      0.01930     15.01169         0.020934      0.008833      0.008626
      2.10458      1.79122      1.74571         0.009759      0.002051      0.000107
     10.90608     -2.44585     11.78259        -0.028693     -0.036600      0.071395
      9.03171     -0.58009      4.89102         0.004843     -0.017467     -0.005978
      4.40465      8.72363      1.50870        -0.001145      0.002580      0.008188
      6.32989     -2.30700     15.22978        -0.001469      0.003445      0.006905
      8.51845      4.67690     11.55006        -0.005566      0.000254     -0.011980
      9.25084      4.00341      8.01562        -0.003970      0.028766     -0.015039
      2.14557      6.37394      5.12171        -0.002481     -0.009242      0.025565
      4.41178      4.09008      1.60540         0.001520     -0.002637      0.007840
     10.92938     -2.33164     15.03445        -0.002283      0.006523      0.006187
      8.69947     -0.05141     11.67656         0.011998      0.004081     -0.009926
      8.96680     -1.26833      8.02907         0.027148     -0.014827     -0.007274
      6.71107      6.40816      4.67604         0.002820     -0.005609      0.007734
      9.05087      4.09195      1.55703         0.002353     -0.003583      0.007548
     10.95018      2.31328     14.91039        -0.004960      0.000955      0.001696
      4.04162     -0.09487     11.59443        -0.008684      0.010181     -0.020895
      4.39857     -0.07135      7.80841        -0.032524      0.025160     -0.007644
      6.75804      1.79742      5.08497        -0.004226      0.007534      0.024240
      9.06493      8.72628      1.61638         0.000500      0.000979      0.010763
      6.31621      2.28872     14.95968         0.001032     -0.000881      0.001659
      4.05933      4.76236     11.80880         0.002336     -0.004924      0.007530
      4.48670      3.99992      8.13686        -0.000247     -0.043928     -0.033127
      2.09303      1.79754      5.13145         0.002182      0.004413      0.030480
 -----------------------------------------------------------------------------------
    total drift:                               -0.006933     -0.014618      0.022834
```

Its 48 atoms have −994.7137 eV, or −20.72320 eV each, and its largest force is 0.465 eV/Å. Those leftover forces are taken off the slab's, and the work that they do is added back to its energy, so that only the face moves the atoms.

The slab's point 1:

```
       N       E                     dE             d eps       ncg     rms          rms(c)
DAV:   1    -0.990113056543E+03   -0.99011E+03   -0.57298E-01  8565   0.462E+00    0.103E+00
DAV:   2    -0.989777855200E+03    0.33520E+00   -0.53364E-01  8370   0.373E+00    0.320E-01
DAV:   3    -0.989703326159E+03    0.74529E-01   -0.79679E-02  8385   0.124E+00    0.173E-01
DAV:   4    -0.989695346744E+03    0.79794E-02   -0.46972E-02  8700   0.745E-01    0.224E-01
DAV:   5    -0.989698079540E+03   -0.27328E-02   -0.74505E-02  7665   0.712E-01    0.124E-01
DAV:   6    -0.989697422917E+03    0.65662E-03   -0.44708E-03  7425   0.223E-01    0.897E-02
DAV:   7    -0.989698828517E+03   -0.14056E-02   -0.24472E-03  8235   0.198E-01    0.836E-02
DAV:   8    -0.989699685637E+03   -0.85712E-03   -0.24990E-03  7395   0.226E-01    0.518E-02
DAV:   9    -0.989699035267E+03    0.65037E-03   -0.87667E-04  7245   0.754E-02    0.338E-02
DAV:  10    -0.989699364179E+03   -0.32891E-03   -0.58126E-04  8130   0.634E-02    0.234E-02
DAV:  11    -0.989699592987E+03   -0.22881E-03   -0.15528E-04  7440   0.400E-02    0.201E-02
DAV:  12    -0.989699657163E+03   -0.64176E-04   -0.80030E-05  5670   0.341E-02    0.140E-02
DAV:  13    -0.989699767505E+03   -0.11034E-03   -0.13605E-04  6615   0.397E-02    0.104E-02
DAV:  14    -0.989699848759E+03   -0.81254E-04   -0.46432E-05  4845   0.356E-02    0.852E-03
DAV:  15    -0.989699933357E+03   -0.84598E-04   -0.11077E-04  6810   0.405E-02    0.974E-03
DAV:  16    -0.989699900846E+03    0.32511E-04   -0.28502E-05  4740   0.266E-02    0.860E-03
DAV:  17    -0.989699879128E+03    0.21718E-04   -0.13503E-05  4290   0.258E-02    0.822E-03
DAV:  18    -0.989699891823E+03   -0.12695E-04   -0.21221E-05  4395   0.272E-02
   1 F= -.98969989E+03 E0= -.98969762E+03  d E =-.454415E-02  mag=     2.0935

  FREE ENERGIE OF THE ION-ELECTRON SYSTEM (eV)
  ---------------------------------------------------
  free  energy   TOTEN  =      -989.69989182 eV

  energy  without entropy=     -989.69534768  energy(sigma->0) =     -989.69761975

 dipolmoment           0.000000      0.000000     -0.345566 electrons x Angstroem

 POSITION                                       TOTAL-FORCE (eV/Angst)
 -----------------------------------------------------------------------------------
      5.57872      2.85909      8.44754        -0.398570      0.370462     -0.295158
      1.85237      2.84657      8.33906         0.062689      0.228021     -0.160852
      0.95690      6.52860      8.61231        -0.195429     -0.279751     -0.124925
      8.37581      2.03788      9.30258        -0.173890      0.349238      0.160906
      6.61073      6.52376      8.58889         0.599043     -0.376891     -0.236428
      1.56471      0.09240      9.38583        -0.283054      0.718559      0.117406
      6.01448      0.07852      9.40595         0.048273      0.715899      0.310249
      3.78932      7.13975      9.48317         0.195497      0.077074      0.053928
      6.50527      1.88906      9.50068         0.558084     -0.934518     -0.472007
      0.98369      1.89648      9.44982         0.402092     -0.690037     -0.350312
      1.93955      7.52566      9.59078        -0.007976     -0.428671     -0.368095
      5.63309      7.49156      9.59218        -0.696572     -0.319766     -0.364080
      6.12221      2.50157     11.89094         0.028715      0.148367      0.320251
      1.54738      2.54295     11.82309        -0.013222      0.090855      0.140417
      1.48970      7.06360     12.00900        -0.006565     -0.091118      0.229326
      6.16952      7.08785     12.04649         0.207052     -0.010836      0.249116
      8.61068      4.59760     15.03644        -0.014146      0.143308     -0.019101
      3.99660      9.24806     15.06659        -0.036606     -0.006001      0.142662
      8.64707      0.01930     15.13084        -0.068503     -0.036745      0.007176
      4.01662      4.61729     15.16564        -0.046094      0.086376     -0.176482
      1.68832      2.30427     18.39247        -0.012140      0.009851      0.173860
      6.30565      2.29571     18.43260         0.016357     -0.008232      0.176536
      1.67891      6.92584     18.47664        -0.009143     -0.005037      0.164583
      6.31949      6.93101     18.55236        -0.003658      0.003804      0.186104
      8.62380      4.60758     21.72215        -0.026195      0.025156      0.158419
      3.99100      9.24043     21.71003         0.008394     -0.018233      0.223854
      3.99384      4.61478     21.74190         0.023142     -0.001924      0.187955
      8.62617      9.25114     21.73412        -0.006557     -0.037408      0.209611
      3.76611      0.84444      7.77768         0.142322     -0.046540      0.216726
      8.32152      4.42054      7.79145        -0.029646     -0.006895      0.311808
      8.39019      8.53902      7.90506        -0.084950     -0.033476      0.183953
      3.66470      4.92422      7.85303         0.050743      0.118902      0.346712
      8.46271      4.79698     11.66074        -0.009121     -0.048989      0.031536
      3.84045      0.16217     11.76473         0.048745     -0.059592     -0.128617
      8.46445      0.10841     11.80077        -0.044656     -0.003740     -0.089725
      3.89580      4.87268     11.79071        -0.034827      0.116843     -0.082677
      1.69834      2.31328     15.02955        -0.060023      0.073209      0.313526
      6.31621      2.28872     15.07884        -0.064116      0.105654      0.273941
      1.68126      6.92318     15.15360        -0.029889      0.042959      0.204996
      6.33361      6.94783     15.34894        -0.068501     -0.005518     -0.494209
      8.63008      4.60068     18.46733        -0.009781      0.015547     -0.158058
      3.98791      9.24667     18.46807         0.010363     -0.013470     -0.174306
      8.63744      9.25398     18.49350        -0.004961     -0.008232     -0.171383
      3.99420      4.61125     18.49798         0.004844      0.010944     -0.160068
      1.68335      2.29837     21.68593        -0.005299      0.019646     -0.101195
      1.67553      6.92626     21.84911         0.021043     -0.003060     -0.386799
      6.29738      2.29600     21.76284         0.029492      0.021116     -0.247735
      6.31414      6.93190     21.85543        -0.012800     -0.017109     -0.333346
 -----------------------------------------------------------------------------------
    total drift:                               -0.011778     -0.026613     -0.035936
```

The slab's point 2:

```
       N       E                     dE             d eps       ncg     rms          rms(c)
DAV:   1    -0.937344393327E+03   -0.93734E+03   -0.45067E+03  8520   0.387E+02    0.295E+01
DAV:   2    -0.988306107573E+03   -0.50962E+02   -0.51272E+02 10125   0.939E+01    0.971E+00
DAV:   3    -0.989948627541E+03   -0.16425E+01   -0.21664E+01 10155   0.246E+01    0.712E+00
DAV:   4    -0.989932048375E+03    0.16579E-01   -0.19853E+00 10065   0.677E+00    0.586E+00
DAV:   5    -0.989862070346E+03    0.69978E-01   -0.90364E-01  8940   0.382E+00    0.367E+00
DAV:   6    -0.989900472454E+03   -0.38402E-01   -0.47425E-01 10005   0.341E+00    0.215E+00
DAV:   7    -0.989978657487E+03   -0.78185E-01   -0.20024E-01  9060   0.171E+00    0.114E+00
DAV:   8    -0.989994757285E+03   -0.16100E-01   -0.10718E-01  9810   0.116E+00    0.610E-01
DAV:   9    -0.989997468962E+03   -0.27117E-02   -0.19623E-02  9615   0.617E-01    0.416E-01
DAV:  10    -0.990008413183E+03   -0.10944E-01   -0.26115E-02  8430   0.500E-01    0.298E-01
DAV:  11    -0.990007894104E+03    0.51908E-03   -0.65871E-03  9525   0.275E-01    0.189E-01
DAV:  12    -0.990008677465E+03   -0.78336E-03   -0.34315E-03  9060   0.200E-01    0.118E-01
DAV:  13    -0.990011510492E+03   -0.28330E-02   -0.35424E-03  8205   0.163E-01    0.767E-02
DAV:  14    -0.990012018740E+03   -0.50825E-03   -0.11744E-03  9390   0.982E-02    0.612E-02
DAV:  15    -0.990012963507E+03   -0.94477E-03   -0.13518E-03  8640   0.927E-02    0.631E-02
DAV:  16    -0.990013841276E+03   -0.87777E-03   -0.10821E-03  8445   0.102E-01    0.429E-02
DAV:  17    -0.990014272228E+03   -0.43095E-03   -0.57362E-04  8475   0.674E-02    0.311E-02
DAV:  18    -0.990014646762E+03   -0.37453E-03   -0.34920E-04  6975   0.662E-02    0.227E-02
DAV:  19    -0.990015050316E+03   -0.40355E-03   -0.48839E-04  7305   0.731E-02    0.177E-02
DAV:  20    -0.990015258017E+03   -0.20770E-03   -0.40714E-04  6780   0.637E-02    0.133E-02
DAV:  21    -0.990015398947E+03   -0.14093E-03   -0.39899E-04  6705   0.670E-02    0.105E-02
DAV:  22    -0.990015473296E+03   -0.74350E-04   -0.32415E-04  6720   0.599E-02    0.887E-03
DAV:  23    -0.990015507308E+03   -0.34012E-04   -0.29182E-04  6495   0.560E-02    0.603E-03
DAV:  24    -0.990015511774E+03   -0.44664E-05   -0.23207E-04  6405   0.504E-02    0.444E-03
DAV:  25    -0.990015522093E+03   -0.10319E-04   -0.17876E-04  5985   0.429E-02    0.335E-03
DAV:  26    -0.990015539920E+03   -0.17827E-04   -0.15715E-04  5865   0.406E-02    0.280E-03
DAV:  27    -0.990015542565E+03   -0.26454E-05   -0.13767E-04  5415   0.366E-02
   1 F= -.99001554E+03 E0= -.99001338E+03  d E =-.432164E-02  mag=     2.1272

  FREE ENERGIE OF THE ION-ELECTRON SYSTEM (eV)
  ---------------------------------------------------
  free  energy   TOTEN  =      -990.01554257 eV

  energy  without entropy=     -990.01122092  energy(sigma->0) =     -990.01338174

 dipolmoment           0.000000      0.000000     -0.070150 electrons x Angstroem
```

The slab's point 3:

```
       N       E                     dE             d eps       ncg     rms          rms(c)
DAV:   1    -0.943209723665E+03   -0.94321E+03   -0.41282E+03  8475   0.374E+02    0.233E+01
DAV:   2    -0.988648607702E+03   -0.45439E+02   -0.45423E+02  9765   0.805E+01    0.783E+00
DAV:   3    -0.990194364908E+03   -0.15458E+01   -0.19570E+01 10095   0.220E+01    0.632E+00
DAV:   4    -0.990128054947E+03    0.66310E-01   -0.17572E+00  9990   0.603E+00    0.528E+00
DAV:   5    -0.990031423411E+03    0.96632E-01   -0.13870E+00  9450   0.443E+00    0.259E+00
DAV:   6    -0.990089165304E+03   -0.57742E-01   -0.39005E-01  9675   0.222E+00    0.201E+00
DAV:   7    -0.990088427443E+03    0.73786E-03   -0.11444E-01  9180   0.121E+00    0.132E+00
DAV:   8    -0.990105980806E+03   -0.17553E-01   -0.71050E-02  9555   0.103E+00    0.464E-01
DAV:   9    -0.990108056262E+03   -0.20755E-02   -0.12508E-02 10185   0.466E-01    0.318E-01
DAV:  10    -0.990111247045E+03   -0.31908E-02   -0.55951E-03  9450   0.291E-01    0.204E-01
DAV:  11    -0.990114292930E+03   -0.30459E-02   -0.20268E-03  9345   0.178E-01    0.127E-01
DAV:  12    -0.990117423297E+03   -0.31304E-02   -0.24434E-03  8670   0.148E-01    0.651E-02
DAV:  13    -0.990118631764E+03   -0.12085E-02   -0.93722E-04  9570   0.963E-02    0.538E-02
DAV:  14    -0.990119060553E+03   -0.42879E-03   -0.31991E-04  7380   0.486E-02    0.447E-02
DAV:  15    -0.990120011632E+03   -0.95108E-03   -0.11747E-03  7560   0.809E-02    0.279E-02
DAV:  16    -0.990120192220E+03   -0.18059E-03   -0.56340E-04  8115   0.546E-02    0.214E-02
DAV:  17    -0.990120247551E+03   -0.55331E-04   -0.33230E-04  6345   0.432E-02    0.146E-02
DAV:  18    -0.990120239491E+03    0.80599E-05   -0.12289E-04  5865   0.365E-02
   1 F= -.99012024E+03 E0= -.99011809E+03  d E =-.430456E-02  mag=     2.0919

  FREE ENERGIE OF THE ION-ELECTRON SYSTEM (eV)
  ---------------------------------------------------
  free  energy   TOTEN  =      -990.12023949 eV

  energy  without entropy=     -990.11593494  energy(sigma->0) =     -990.11808721

 dipolmoment           0.000000      0.000000     -0.146849 electrons x Angstroem
```

The slab's point 4, which is its lowest:

```
       N       E                     dE             d eps       ncg     rms          rms(c)
DAV:   1    -0.948165976939E+03   -0.94817E+03   -0.35249E+03  8160   0.356E+02    0.227E+01
DAV:   2    -0.988804453486E+03   -0.40638E+02   -0.40770E+02  9990   0.788E+01    0.742E+00
DAV:   3    -0.990211429157E+03   -0.14070E+01   -0.16597E+01 10065   0.204E+01    0.610E+00
DAV:   4    -0.990144587532E+03    0.66842E-01   -0.15982E+00 10080   0.587E+00    0.481E+00
DAV:   5    -0.990091618903E+03    0.52969E-01   -0.11172E+00  9585   0.425E+00    0.241E+00
DAV:   6    -0.990139456021E+03   -0.47837E-01   -0.28673E-01  9765   0.186E+00    0.187E+00
DAV:   7    -0.990149368862E+03   -0.99128E-02   -0.12551E-01  9390   0.133E+00    0.964E-01
DAV:   8    -0.990163195073E+03   -0.13826E-01   -0.49094E-02  9720   0.829E-01    0.446E-01
DAV:   9    -0.990165097216E+03   -0.19021E-02   -0.11648E-02 10050   0.424E-01    0.309E-01
DAV:  10    -0.990168576361E+03   -0.34791E-02   -0.52312E-03  8790   0.258E-01    0.181E-01
DAV:  11    -0.990170932835E+03   -0.23565E-02   -0.31727E-03  9405   0.186E-01    0.988E-02
DAV:  12    -0.990172565223E+03   -0.16324E-02   -0.20709E-03  8565   0.120E-01    0.514E-02
DAV:  13    -0.990172921415E+03   -0.35619E-03   -0.77899E-04  9240   0.801E-02    0.328E-02
DAV:  14    -0.990173003998E+03   -0.82583E-04   -0.21218E-04  7530   0.437E-02    0.283E-02
DAV:  15    -0.990173058606E+03   -0.54608E-04   -0.25495E-04  6120   0.459E-02    0.179E-02
DAV:  16    -0.990173046510E+03    0.12096E-04   -0.33168E-04  7920   0.455E-02    0.170E-02
DAV:  17    -0.990173036185E+03    0.10325E-04   -0.75962E-05  5490   0.288E-02
   1 F= -.99017304E+03 E0= -.99017176E+03  d E =-.255911E-02  mag=     2.0364

  FREE ENERGIE OF THE ION-ELECTRON SYSTEM (eV)
  ---------------------------------------------------
  free  energy   TOTEN  =      -990.17303619 eV

  energy  without entropy=     -990.17047707  energy(sigma->0) =     -990.17175663

 dipolmoment           0.000000      0.000000     -0.140374 electrons x Angstroem

 POSITION                                       TOTAL-FORCE (eV/Angst)
 -----------------------------------------------------------------------------------
      5.76684      2.38294      8.29225         0.110393     -0.111463     -0.008882
      2.04063      2.37303      8.08909         0.066031      0.145027     -0.137874
      1.22919      5.97570      8.66894        -0.006989      0.040623      0.026032
      8.59097      1.70879      9.19761        -0.111967     -0.114051      0.038374
      7.10596      5.98163      9.04322        -0.213829      0.124837      0.066335
      1.74963      8.95463      9.24211         0.095010     -0.474167      0.019907
      6.30312      9.00922      9.46311        -0.181193     -0.505578     -0.099946
      4.04000      6.77428      9.47436         0.129748     -0.085673      0.065108
      6.75035      1.50126      9.39715         0.053499      0.321123      0.057477
      1.22444      1.47451      9.26688         0.044506      0.184516     -0.001572
      2.16137      7.11204      9.53471        -0.089498      0.169921      0.137684
      5.87537      7.05090      9.66320         0.224831      0.274783      0.130971
      6.31228      2.39545     11.77609        -0.014763      0.004956      0.025817
      1.73420      2.40334     11.61706        -0.004167      0.038766      0.169688
      1.65686      6.93255     12.00210        -0.027336     -0.011041      0.009164
      6.34660      7.00979     12.17502        -0.089641     -0.063984      0.007226
      8.61068      4.59760     15.03644         0.054170      0.084191     -0.028574
      3.99660      9.24806     15.06659        -0.012139      0.008358      0.013311
      8.64707      0.01930     15.13084         0.002574     -0.032951     -0.020550
      4.01662      4.61729     15.16564        -0.015560      0.024999     -0.106637
      1.70537      2.32335     18.41812        -0.016767      0.001995     -0.023671
      6.33152      2.31673     18.42841        -0.025924     -0.025174     -0.016098
      1.70562      6.94143     18.45955        -0.009983      0.008462     -0.007224
      6.32490      6.95262     18.55507         0.018846      0.004428     -0.019993
      8.63008      4.62736     21.70947         0.029397      0.011783     -0.025402
      4.00041      0.01481     21.72081        -0.011357      0.001986     -0.009108
      4.01102      4.63405     21.75508        -0.002175     -0.013204     -0.021148
      8.63443      0.00616     21.75900         0.015472      0.020857     -0.054729
      4.09697      0.30565      7.73624        -0.025350     -0.012352     -0.034054
      8.57025      3.99737      7.74831         0.041049     -0.083642     -0.020154
      8.57046      8.05679      7.99515         0.053506      0.040575     -0.045189
      3.85304      4.37858      8.06925        -0.034616     -0.099589     -0.090533
      8.55906      4.79014     11.39211         0.015419     -0.048721     -0.040686
      4.03514      0.00786     11.69188        -0.036333      0.059523     -0.023441
      8.60715      0.00561     11.78599         0.048267      0.065307     -0.010480
      4.04506      4.81206     11.89033        -0.037878     -0.079024      0.030109
      1.69834      2.31328     15.02955        -0.090361      0.067898      0.016849
      6.31621      2.28872     15.07884         0.074002      0.099737      0.037419
      1.68126      6.92318     15.15360        -0.063631     -0.002031      0.145599
      6.33361      6.94783     15.34894         0.041955     -0.039548     -0.343292
      8.64425      4.61739     18.40780         0.000522      0.001491      0.021127
      4.00018      0.01803     18.43258         0.002774     -0.002954      0.016928
      8.64951      0.01822     18.46428         0.001758     -0.001935      0.017468
      4.01073      4.62024     18.47375         0.001409     -0.001201      0.021663
      1.69178      2.32350     21.69191         0.002231     -0.004948      0.018505
      1.69612      6.94328     21.69982        -0.005592      0.008599      0.032249
      6.32264      2.31975     21.68623        -0.003250     -0.005692      0.027651
      6.32232      6.94884     21.75878         0.002929      0.004184      0.036579
 -----------------------------------------------------------------------------------
    total drift:                                0.031326     -0.014504      0.058609

 magnetization (x)

# of ion       s       p       d       f       tot
--------------------------------------------------
    1       -0.004  -0.060   0.001   0.000  -0.063
    2       -0.005  -0.090   0.001   0.000  -0.094
    3       -0.006  -0.106   0.001   0.000  -0.110
    4       -0.008  -0.121   0.004   0.000  -0.125
    5       -0.007  -0.125   0.001   0.000  -0.131
    6       -0.006  -0.072   0.003   0.000  -0.076
    7       -0.006  -0.078   0.004   0.000  -0.080
    8       -0.009  -0.123   0.004   0.000  -0.127
    9        0.003   0.009   0.511  -0.001   0.523
   10        0.004   0.007   0.658  -0.001   0.669
   11        0.004   0.007   0.769  -0.001   0.779
   12        0.007   0.011   1.008  -0.001   1.025
   13       -0.000  -0.005   0.002   0.000  -0.003
   14       -0.000  -0.005   0.002   0.000  -0.003
   15       -0.001  -0.008   0.003   0.000  -0.005
   16       -0.000  -0.008   0.003   0.000  -0.005
   17       -0.000  -0.000   0.000   0.000  -0.000
   18       -0.000  -0.000   0.000   0.000  -0.000
   19        0.000   0.001   0.000   0.000   0.001
   20       -0.000   0.000   0.000   0.000   0.000
   21       -0.000  -0.000   0.000   0.000  -0.000
   22       -0.000  -0.000   0.000   0.000  -0.000
   23       -0.000  -0.000   0.000   0.000  -0.000
   24       -0.000  -0.000   0.000   0.000  -0.000
   25       -0.000  -0.000  -0.000   0.000  -0.000
   26       -0.000  -0.000  -0.000   0.000  -0.000
   27       -0.000  -0.000   0.000   0.000  -0.000
   28       -0.000   0.000  -0.000   0.000   0.000
   29       -0.002  -0.002   0.003   0.000  -0.001
   30       -0.002  -0.003  -0.003  -0.000  -0.008
   31       -0.003  -0.003  -0.002   0.000  -0.007
   32       -0.002  -0.001  -0.004  -0.000  -0.007
   33       -0.000  -0.001   0.001   0.000   0.000
   34       -0.000   0.000   0.004   0.000   0.004
   35       -0.000  -0.000   0.003   0.000   0.003
   36       -0.001  -0.001   0.007   0.001   0.006
   37       -0.000  -0.000   0.001   0.000   0.000
   38       -0.000  -0.000   0.001   0.000   0.000
   39       -0.000  -0.000   0.001   0.000   0.000
   40       -0.000  -0.000   0.000   0.000  -0.000
   41       -0.000  -0.000   0.000   0.000  -0.000
   42       -0.000  -0.000  -0.000   0.000  -0.000
   43       -0.000  -0.000   0.000   0.000   0.000
   44       -0.000  -0.000   0.000   0.000  -0.000
   45        0.000   0.000  -0.000   0.000   0.000
   46       -0.000  -0.000  -0.000  -0.000  -0.000
   47       -0.000  -0.000  -0.000   0.000  -0.000
   48       -0.000  -0.000  -0.000  -0.000  -0.000
--------------------------------------------------
tot         -0.046  -0.780   2.990  -0.001   2.163
```

The whole job in r²SCAN+rVV10+U, with the crystal's run, took 296 minutes on a machine with 60 CPU cores. For each point the relaxation's driver returned the following. Its force is the largest on a free atom, after the crystal's are taken off.

| Point | Energy (eV) | Work added back (eV) | Largest force (eV/Å) | Surface energy (J/m²) | Expected further fall (J/m²) | Electronic cycles |
| --- | --- | --- | --- | --- | --- | --- |
| 1 | −989.6976 | 0.0141 | 1.217 | 0.4706 | 0.0405 | 18 |
| 2 | −990.0134 | −0.0524 | 0.679 | 0.4349 | 0.0120 | 27 |
| 3 | −990.1181 | −0.0923 | 0.328 | 0.4213 | 0.0090 | 18 |
| 4 | −990.1718 | −0.1282 | 0.474 | 0.4129 | 0.0061 | 17 |

At the lowest point, γ = (E_slab + W − N e_crystal)/2A = (−990.1718 + (−0.1282) − 48 × (−20.72320))/(2 × 85.62) = 0.02577 eV/Å², or 0.413 J/m². PET-OMat gave 0.380. The largest force on a held atom is 0.35 eV/Å. The relaxation was stopped before it finished, and a further step is expected to gain 0.006 J/m², so this is an upper bound.

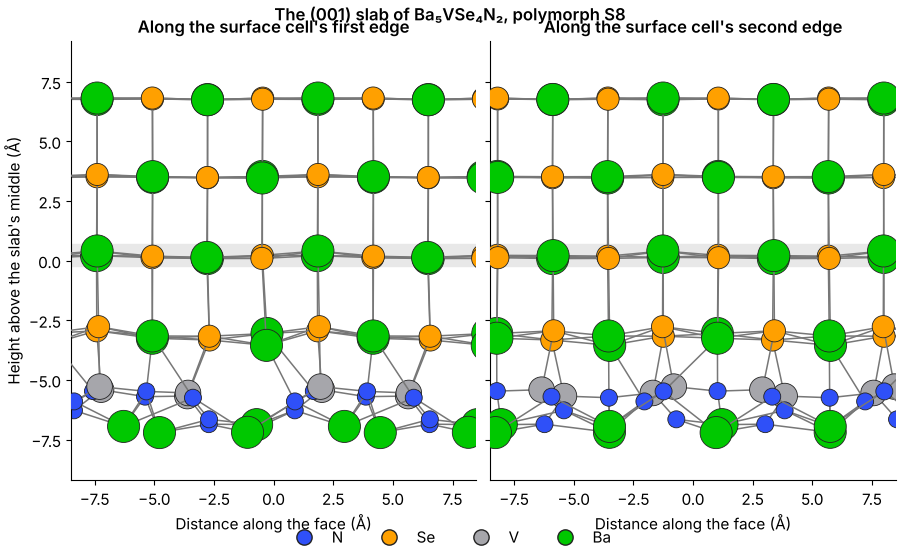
The (001) slab at its lowest point in DFT, seen edge on from two directions, with vacuum above and below. The grey band spans the atoms that were held where the crystal has them.

To test the thickness, the same cut is relaxed in PET-OMat with more repeats and a deeper skin of free atoms, in the cut's own symmetry. It returned:

| Atoms | Thickness (Å) | Energy (eV) | Crystal's energy per atom (eV) | γ (J/m²) |
| --- | --- | --- | --- | --- |
| 48 | 14.09 | −282.3299 | −5.966488 | 0.3800 |
| 96 | 30.82 | −568.8507 | −5.966488 | 0.3679 |
| 144 | 47.56 | −855.2672 | −5.966488 | 0.3655 |

To test the mesh, the first point is run again on 4×4×1, with the crystal on 4×4×2. The crystal's energy and then the slab's:

```
  FREE ENERGIE OF THE ION-ELECTRON SYSTEM (eV)
  ---------------------------------------------------
  free  energy   TOTEN  =      -994.71449352 eV

  energy  without entropy=     -994.71449352  energy(sigma->0) =     -994.71449352

  FREE ENERGIE OF THE ION-ELECTRON SYSTEM (eV)
  ---------------------------------------------------
  free  energy   TOTEN  =      -989.69536310 eV

  energy  without entropy=     -989.69381863  energy(sigma->0) =     -989.69459086
```

With 0.0139 eV of work added back, they give 0.4710 J/m² against 0.4706, a change of +0.0004.

Once relaxed it has Se and Ba outermost on top and Ba and N below. The atom that moved most is N 3, by 0.86 Å. The atoms are numbered in the order of VASP's output. In the table x and y lie in the face and z is the height above the slab's middle, all in Å. The move is from the atom's place in the crystal, and a positive outward move is away from the middle. Neighbours are counted out to the bonds' cutoffs.

| Atom | x | y | z | Move | Outward | Neighbours in the crystal, as cut and relaxed |
| --- | --- | --- | --- | --- | --- | --- |
| N 1 | 5.767 | 2.383 | −6.651 | 0.756 | −0.392 | 4, 3, 3 |
| N 2 | 2.041 | 2.373 | −6.855 | 0.475 | −0.062 | 5, 4, 4 |
| N 3 | 1.229 | 5.976 | −6.275 | 0.855 | −0.597 | 4, 3, 4 |
| N 4 | 8.591 | 1.709 | −5.746 | 0.492 | −0.004 | 5, 5, 5 |
| N 5 | 7.106 | 5.982 | −5.901 | 0.406 | +0.201 | 4, 4, 4 |
| N 6 | 1.750 | 8.955 | −5.702 | 0.449 | +0.176 | 5, 5, 4 |
| N 7 | 6.303 | 9.009 | −5.481 | 0.416 | +0.050 | 5, 5, 5 |
| N 8 | 4.040 | 6.774 | −5.469 | 0.405 | +0.055 | 5, 5, 4 |
| V 9 | 6.750 | 1.501 | −5.547 | 0.459 | −0.159 | 4, 4, 4 |
| V 10 | 1.224 | 1.475 | −5.677 | 0.425 | +0.024 | 4, 4, 4 |
| V 11 | 2.161 | 7.112 | −5.409 | 0.506 | −0.139 | 4, 4, 4 |
| V 12 | 5.875 | 7.051 | −5.281 | 0.394 | +0.149 | 4, 4, 4 |
| Se 13 | 6.312 | 2.395 | −3.168 | 0.279 | −0.266 | 6, 6, 6 |
| Se 14 | 1.734 | 2.403 | −3.327 | 0.065 | +0.031 | 6, 6, 6 |
| Se 15 | 1.657 | 6.933 | −2.942 | 0.159 | −0.100 | 6, 6, 6 |
| Se 16 | 6.347 | 7.010 | −2.769 | 0.136 | +0.117 | 6, 6, 6 |
| Se 17 | 8.611 | 4.598 | 0.093 | held |  | 6, 6, 6 |
| Se 18 | 3.997 | 9.248 | 0.123 | held |  | 6, 6, 6 |
| Se 19 | 8.647 | 0.019 | 0.187 | held |  | 6, 6, 6 |
| Se 20 | 4.017 | 4.617 | 0.222 | held |  | 6, 6, 6 |
| Se 21 | 1.705 | 2.323 | 3.474 | 0.059 | +0.055 | 6, 6, 6 |
| Se 22 | 6.332 | 2.317 | 3.485 | 0.031 | +0.007 | 6, 6, 6 |
| Se 23 | 1.706 | 6.941 | 3.516 | 0.018 | −0.003 | 6, 6, 6 |
| Se 24 | 6.325 | 6.953 | 3.611 | 0.048 | −0.047 | 6, 6, 6 |
| Se 25 | 8.630 | 4.627 | 6.766 | 0.142 | +0.136 | 6, 5, 5 |
| Se 26 | 4.000 | 0.015 | 6.777 | 0.033 | +0.017 | 6, 5, 5 |
| Se 27 | 4.011 | 4.634 | 6.811 | 0.065 | +0.008 | 6, 5, 5 |
| Se 28 | 8.634 | 0.006 | 6.815 | 0.032 | +0.002 | 6, 5, 5 |
| Ba 29 | 4.101 | 9.560 | −7.208 | 0.519 | +0.191 | 6, 5, 4 |
| Ba 30 | 8.570 | 3.997 | −7.195 | 0.783 | +0.386 | 5, 4, 4 |
| Ba 31 | 8.570 | 8.057 | −6.949 | 0.434 | +0.153 | 6, 5, 5 |
| Ba 32 | 3.853 | 4.379 | −6.874 | 0.761 | +0.187 | 4, 3, 4 |
| Ba 33 | 8.559 | 4.790 | −3.552 | 0.302 | +0.277 | 6, 6, 6 |
| Ba 34 | 4.039 | 9.263 | −3.252 | 0.105 | +0.022 | 6, 6, 6 |
| Ba 35 | 8.611 | 9.260 | −3.158 | 0.109 | +0.010 | 7, 7, 6 |
| Ba 36 | 4.045 | 4.812 | −3.053 | 0.064 | +0.038 | 6, 6, 6 |
| Ba 37 | 1.698 | 2.313 | 0.086 | held |  | 6, 6, 6 |
| Ba 38 | 6.316 | 2.289 | 0.135 | held |  | 6, 6, 6 |
| Ba 39 | 1.681 | 6.923 | 0.210 | held |  | 6, 6, 6 |
| Ba 40 | 6.334 | 6.948 | 0.405 | held |  | 6, 6, 6 |
| Ba 41 | 8.644 | 4.617 | 3.464 | 0.053 | +0.043 | 6, 6, 6 |
| Ba 42 | 4.004 | 9.273 | 3.489 | 0.036 | +0.020 | 6, 6, 6 |
| Ba 43 | 8.653 | 9.273 | 3.521 | 0.042 | +0.003 | 6, 6, 6 |
| Ba 44 | 4.011 | 4.620 | 3.530 | 0.012 | +0.001 | 6, 6, 6 |
| Ba 45 | 1.692 | 2.324 | 6.748 | 0.163 | +0.160 | 5, 5, 5 |
| Ba 46 | 1.696 | 6.943 | 6.756 | 0.242 | −0.241 | 6, 5, 5 |
| Ba 47 | 6.323 | 2.320 | 6.742 | 0.297 | −0.292 | 6, 5, 5 |
| Ba 48 | 6.322 | 6.949 | 6.815 | 0.229 | −0.229 | 6, 5, 5 |

These are the cut slab's bonds that have an atom within 2 Å of the outermost ones, with the same pairs of atoms after relaxing.

| Bond | Count | Mean and range as cut (Å) | Relaxed (Å) |
| --- | --- | --- | --- |
| Ba–N | 22 | 2.886 (2.71 to 3.10) | 2.950 (2.70 to 3.37) |
| Ba–Se | 24 | 3.299 (3.17 to 3.56) | 3.270 (3.20 to 3.30) |
| V–N | 12 | 1.826 (1.73 to 1.98) | 1.832 (1.69 to 2.01) |
| V–Se | 4 | 2.601 (2.48 to 2.68) | 2.559 (2.52 to 2.58) |

The surface stress f is the face's pull on the crystal along it. VASP printed these stresses for the slab's lowest point and then for the crystal, where a negative one is tension. x and y are those of the coordinates above, in which the surface cell's edges are (9.252, 0.000) and (0.004, 9.255) Å.

```
  Direction    XX          YY          ZZ          XY          YZ          ZX
  in kB      -9.21851    -7.64063    -1.44116     1.43998     0.69505    -0.37813

  Direction    XX          YY          ZZ          XY          YZ          ZX
  in kB       1.71051     1.36529     0.86919    -0.32861    -0.13433     0.17661
```

With the slab's cell of 2559.1 Å³, and the 1433.1 Å³ that its atoms fill in the crystal, f = −0.01 (σ_slab V_slab − σ_crystal V_crystal)/2A in N/m. So f_xx = −0.01 × (−9.219 × 2559.1 − (1.711) × 1433.1)/(2 × 85.62) = 1.52 N/m, and likewise f_yy = 1.26 and f_xy = −0.24. Its principal values are 1.11 and 1.66 N/m. A positive value means that the face would shrink, and each is the mean of the slab's two sides.

At point 3, one step from the lowest, the slab's stress was:

```
  Direction    XX          YY          ZZ          XY          YZ          ZX
  in kB      -9.24506    -7.90451    -1.35659     0.90071     0.91669    -0.48152
```

That step changes a principal value by at most 0.10 N/m.

At the starting geometry the slab's stress on the usual mesh, and then the slab's and the crystal's on the finer mesh, were:

```
  Direction    XX          YY          ZZ          XY          YZ          ZX
  in kB     -10.17167    -8.61528    -1.82029     0.27300     1.51532    -1.14641

  Direction    XX          YY          ZZ          XY          YZ          ZX
  in kB     -10.20774    -8.61870    -1.94895     0.28858     1.46941    -1.14322

  Direction    XX          YY          ZZ          XY          YZ          ZX
  in kB       1.65298     1.30796     0.82467    -0.33146    -0.12601     0.17269
```

There f_xx, f_yy and f_xy are 1.66, 1.40 and −0.07 N/m on the usual mesh, and 1.66, 1.40 and −0.07 on the finer. The largest change of a principal value is 0.01 N/m.

The error bar of this face's principal stresses, in N/m, is 0.100 for the last step and 0.005 for the mesh, which combine as √(0.100² + 0.005²) = 0.100. It leaves out the thickness and the held atoms.

By Tersoff and Hamann's rule, an STM's current follows the density of the states between the Fermi level and the bias, at the tip. The tip is set to follow the density that those states have on average 2.5 Å above the outermost atom, or 8 times their largest near 5 Å if that is more. From VASP's partial densities the program returned:

| States | Window on the slab's zero (eV) | Levels in it | Density followed (e/Å³) | Lowest and highest tip (Å) | Corrugation (Å) |
| --- | --- | --- | --- | --- | --- |
| filled | 1.42 to 1.93 | 5 | 9.00e−07 | −1.84 and 2.63 | at least 4.47 |
| empty | 1.96 to 2.47 | 25 | 6.37e−05 | 1.43 and 2.95 | at least 1.52 |

The tip is kept between −2.0 and 5 Å. An image that rests on few levels depends on the k-mesh. A crystal with a gap would have to be doped, or be a thin film on a conductor, to be imaged.

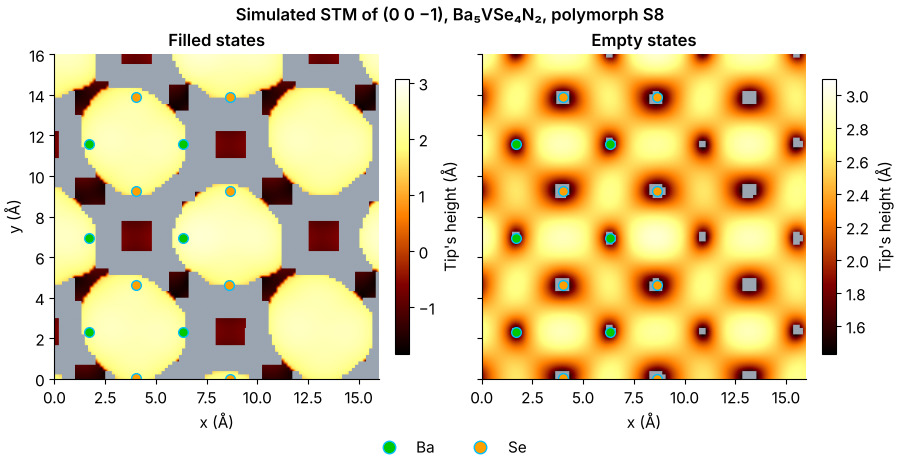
The (001) slab's upper side, which is (0 0 −1), in a simulated constant-current STM, from its filled and empty states within 0.5 eV of its highest filled and lowest empty levels. Heights are from the outermost atom, and the atoms within 1.2 Å of that are marked up to x = 9 Å. In the grey areas the tip came within 1.5 Å of an atom, or within 0.15 Å of its lowest allowed height, before it reached that current, and gaps of under about 1 Å between such areas are grey too.

### What the slabs give

| Face | DFT (J/m²) | PET-OMat (J/m²) | Ratio | 2γ in DFT (meV/Å²) |
| --- | --- | --- | --- | --- |
| (001) | 0.413 | 0.380 | 1.09 | 51.5 |

The errors of (001) in J/m² are 0.006 for further relaxation, 0.015 for the thickness and 0.000 for the mesh, which combine as √(0.006² + 0.015² + 0.000²) = 0.016. The error bars cover further relaxation, the thickness and the mesh. They don't cover any difference between the slab's and the crystal's filling of the orbitals or the functional's own error.

The least work that parts the crystal along (001) is that of making two faces, 2γ = 0.826 J/m², or less once the slab is fully relaxed.

### Result

The one face calculated in r²SCAN+rVV10+U, (001), has 0.41 ± 0.02 J/m², with Se and Ba outermost on top and Ba and N below. Its cut breaks 3 Ba–N bonds and 4 Ba–Se bonds in each surface cell. Making two such faces takes at most 2γ = 0.83 J/m², or 52 meV/Å². PET-OMat gives 0.38 for it. The error bars cover further relaxation, the thickness and the mesh. They don't cover any difference between the slab's and the crystal's filling of the orbitals or the functional's own error. In PET-OMat the 13 faces run from 0.38 to 0.87 J/m².

By PET-OMat's energies the equilibrium crystal has the most area on (001) (40% of its area), (1 −1 0) (28%) and (1 1 −1) (28%), with a mean of 0.47 J/m².

### Limits

The faces are clean, in vacuum and at 0 K, and have the crystal's own composition. A rearrangement that one shake missed, a reconstruction in a larger cell, another termination or adsorbed molecules could lower them. The relaxation of (001) ended with forces of up to 0.47 eV/Å. Its next step was expected to gain 0.006 J/m², and later ones could gain more. The two sides of (001) differ, so its energy is their mean. In PET-OMat an atom moves over 2 Å on (1 −1 0), (0 1 −2) and (101), which may be a reaction. DFT didn't check that, and the ranking depends on it.

## Band edges against the vacuum of Ba₅VSe₄N₂, polymorph S8

### Set-up

The slabs are cut from polymorph S8, as DFT relaxed it. All the spins start parallel, as in the crystal's lowest order by the magnetic study's r²SCAN+U in our DFT code. No other order or filling of the orbitals was tried in the slabs. U is 1.8 eV on V, as calculated for polymorph S1. The crystal's cell and atoms were relaxed without U, and are kept. The slabs are those of the surface energies, with the same indices.

A crystal's levels have no zero of their own, so a slab ties them to the vacuum. A thin slab's own levels are moved by its faces and by confinement, so the crystal's edges are carried into it instead, by the potential at the cores of the atoms in its middle. The ionisation energy runs from the valence top to the vacuum, and the electron affinity from the conduction bottom. Both depend on the face, through its dipole.

### The crystal

In r²SCAN+rVV10+U on a 2×2×1 mesh, VASP printed the potential at each atom's core, and the levels at the k-points of the two edges:

```
 average (electrostatic) potential at core
       1-120.7850       2-121.2582       3-121.1860       4-120.7823       5-121.0865
       6-120.7670       7-121.2883       8-120.8618       9-102.2101      10-102.2639
      11-101.8842      12-102.1241      13 -57.3942      14 -57.2872      15 -57.6610
      16 -57.4927      17 -57.4535      18 -57.4874      19 -57.7106      20 -57.4773
      21 -57.3834      22 -57.2862      23 -57.7133      24 -57.5577      25 -57.4055
      26 -57.3714      27 -57.5537      28 -57.4825      29 -88.5197      30 -88.4959
      31 -88.6787      32 -88.2665      33 -88.6185      34 -88.5586      35 -88.5930
      36 -88.6118      37 -87.8442      38 -88.9610      39 -88.5742      40 -88.6922
      41 -88.6520      42 -87.7779      43 -88.4735      44 -88.5463      45 -88.7701
      46 -88.6794      47 -88.3741      48 -88.6905

 spin component 1
 k-point     3 :       0.0000    0.5000    0.0000
  band No.  band energies     occupation 
    194       4.5307      1.00000
    195       4.6411      1.00000
    196       4.8956      1.00000
    197       5.7548      0.00000
    198       5.8874      0.00000
    199       5.9559      0.00000

 spin component 1
 k-point     1 :       0.0000    0.0000    0.0000
  band No.  band energies     occupation 
    194       4.5503      1.00000
    195       4.6403      1.00000
    196       4.8853      1.00000
    197       5.1787      0.00000
    198       5.4022      0.00000
    199       5.4250      0.00000
```

The highest filled level is 4.896 eV and the lowest empty one 5.179, on the crystal's own zero. The gap on this mesh is 0.283 eV.

### The (001) face

The slab has 48 atoms in 1 repeat of the crystal, and as cut is 14.1 Å thick. No thicker one was run in DFT.

This is VASP's electrostatic energy of an electron, averaged over planes, on the slab's own zero. Each pair is a height above the slab's middle in Å and the energy in eV.

```
−14.44 4.463; −13.94 4.462; −13.44 4.460; −12.94 4.455; −12.44 4.447; −11.94 4.432; −11.44 4.402; −10.94 4.346; −10.44 4.243; −9.94 4.061; −9.44 3.756; −8.94 3.259; −8.44 2.365; −7.94 0.051; −7.44 −4.086; −6.94 −6.982; −6.44 −5.213; −5.94 −5.955; −5.44 −6.934; −4.94 −0.766; −4.44 1.000; −3.94 −3.038; −3.44 −9.586; −2.94 −9.912; −2.44 −3.559; −1.94 2.045; −1.44 3.267; −0.94 1.803; −0.44 −4.889; 0.06 −10.805; 0.56 −9.008; 1.06 −0.864; 1.56 2.616; 2.06 2.840; 2.56 0.208; 3.06 −7.995; 3.56 −11.259; 4.06 −6.431; 4.56 1.183; 5.06 3.124; 5.56 2.286; 6.06 −3.063; 6.56 −10.498; 7.06 −10.048; 7.56 −2.144; 8.06 2.562; 8.56 3.723; 9.06 4.036; 9.56 4.125; 10.06 4.152; 10.56 4.160; 11.06 4.163; 11.56 4.164; 12.06 4.165; 12.56 4.166; 13.06 4.167; 13.56 4.167; 14.06 4.168; 14.56 4.168
```

The vacuum level, read 1.5 Å from the cell's edge, is 4.459 eV below the slab and 4.167 above it. It changes by 0.006 eV over the next 0.7 Å inward.

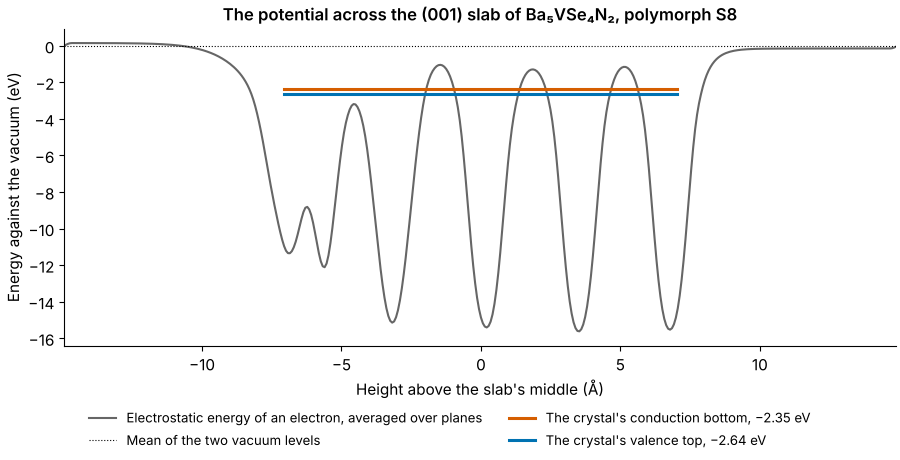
The potential across the (001) slab in r²SCAN+rVV10+U, with the crystal's band edges placed on it. The step at the cell's edge is the dipole correction.

VASP printed the potential at each atom's core, and the levels at the k-points of the slab's highest filled one and its lowest empty one:

```
 average (electrostatic) potential at core
       1-124.1959       2-124.3050       3-124.3788       4-124.6473       5-124.2214
       6-124.6603       7-124.6006       8-124.6224       9-105.8991      10-105.7249
      11-105.6809      12-105.5088      13 -61.0218      14 -60.9826      15 -61.0961
      16 -60.9604      17 -60.5084      18 -60.6272      19 -60.6496      20 -60.7084
      21 -60.6848      22 -60.6844      23 -60.6971      24 -60.7267      25 -60.3839
      26 -60.3843      27 -60.3959      28 -60.3919      29 -91.9795      30 -92.2218
      31 -91.9445      32 -92.0717      33 -92.1954      34 -92.0383      35 -92.0045
      36 -92.1625      37 -91.9689      38 -91.8720      39 -91.8182      40 -91.7893
      41 -91.8118      42 -91.8120      43 -91.8056      44 -91.7806      45 -92.1330
      46 -92.1270      47 -92.1222      48 -92.1102

 spin component 2
 k-point     4 :       0.3333    0.3333    0.0000
  band No.  band energies     occupation 
    191      -0.4298      1.00000
    192      -0.3268      1.00000
    193       1.9199      0.91948
    194       2.4229      0.00000
    195       2.4785      0.00000
    196       2.5966      0.00000

 spin component 1
 k-point     1 :       0.0000    0.0000    0.0000
  band No.  band energies     occupation 
    193       0.8587      1.00000
    194       1.0337      1.00000
    195       1.4077      1.00000
    196       1.9703      0.16503
    197       2.0793      0.00000
    198       2.2514      0.00000
```

The potential at each atom's core, in eV, is compared with that at the same site of the crystal. The atoms marked as inner give the shift between the two zeros, and the others show how far the face's influence reaches.

| Atom | Height (Å) | In the slab | In the crystal | Shift | Inner |
| --- | --- | --- | --- | --- | --- |
| Ba 29 | −7.21 | −91.980 | −87.778 | −4.202 |  |
| Ba 30 | −7.20 | −92.222 | −88.266 | −3.955 |  |
| Ba 31 | −6.95 | −91.945 | −87.844 | −4.100 |  |
| Ba 32 | −6.87 | −92.072 | −88.374 | −3.698 |  |
| N 2 | −6.85 | −124.305 | −120.782 | −3.523 |  |
| N 1 | −6.65 | −124.196 | −120.785 | −3.411 |  |
| N 3 | −6.27 | −124.379 | −120.767 | −3.612 |  |
| N 5 | −5.90 | −124.221 | −120.862 | −3.360 |  |
| N 4 | −5.75 | −124.647 | −121.186 | −3.461 |  |
| N 6 | −5.70 | −124.660 | −121.087 | −3.574 |  |
| V 10 | −5.68 | −105.725 | −102.264 | −3.461 |  |
| V 9 | −5.55 | −105.899 | −102.210 | −3.689 |  |
| N 7 | −5.48 | −124.601 | −121.258 | −3.342 |  |
| N 8 | −5.47 | −124.622 | −121.288 | −3.334 |  |
| V 11 | −5.41 | −105.681 | −101.884 | −3.797 |  |
| V 12 | −5.28 | −105.509 | −102.124 | −3.385 |  |
| Ba 33 | −3.55 | −92.195 | −88.679 | −3.517 |  |
| Se 14 | −3.33 | −60.983 | −57.661 | −3.322 |  |
| Ba 34 | −3.25 | −92.038 | −88.652 | −3.386 |  |
| Se 13 | −3.17 | −61.022 | −57.711 | −3.311 |  |
| Ba 35 | −3.16 | −92.004 | −88.612 | −3.393 |  |
| Ba 36 | −3.05 | −92.162 | −88.679 | −3.483 |  |
| Se 15 | −2.94 | −61.096 | −57.554 | −3.542 |  |
| Se 16 | −2.77 | −60.960 | −57.713 | −3.247 |  |
| Ba 37 | 0.09 | −91.969 | −88.692 | −3.277 | yes |
| Se 17 | 0.09 | −60.508 | −57.383 | −3.125 | yes |
| Se 18 | 0.12 | −60.627 | −57.394 | −3.233 | yes |
| Ba 38 | 0.14 | −91.872 | −88.770 | −3.102 | yes |
| Se 19 | 0.19 | −60.650 | −57.406 | −3.244 | yes |
| Ba 39 | 0.21 | −91.818 | −88.593 | −3.225 | yes |
| Se 20 | 0.22 | −60.708 | −57.453 | −3.255 | yes |
| Ba 40 | 0.41 | −91.789 | −88.496 | −3.293 | yes |
| Ba 41 | 3.46 | −91.812 | −88.520 | −3.292 |  |
| Se 21 | 3.47 | −60.685 | −57.487 | −3.197 |  |
| Se 22 | 3.48 | −60.684 | −57.287 | −3.397 |  |
| Ba 42 | 3.49 | −91.812 | −88.574 | −3.238 |  |
| Se 23 | 3.52 | −60.697 | −57.286 | −3.411 |  |
| Ba 43 | 3.52 | −91.806 | −88.559 | −3.247 |  |
| Ba 44 | 3.53 | −91.781 | −88.546 | −3.234 |  |
| Se 24 | 3.61 | −60.727 | −57.371 | −3.355 |  |
| Ba 47 | 6.74 | −92.122 | −88.618 | −3.504 |  |
| Ba 45 | 6.75 | −92.133 | −88.961 | −3.172 |  |
| Ba 46 | 6.76 | −92.127 | −88.474 | −3.653 |  |
| Se 25 | 6.77 | −60.384 | −57.493 | −2.891 |  |
| Se 26 | 6.78 | −60.384 | −57.558 | −2.827 |  |
| Se 27 | 6.81 | −60.396 | −57.483 | −2.913 |  |
| Ba 48 | 6.82 | −92.110 | −88.691 | −3.420 |  |
| Se 28 | 6.82 | −60.392 | −57.477 | −2.915 |  |

The 8 inner atoms' mean shift is −3.219 eV, with a scatter of 0.065 about a slope that, if it went on, would drop 0.00 eV from the middle to a side.

So the crystal's valence top lies at 4.896 + (−3.219) = 1.677 eV on the slab's zero. The ionisation energy is 4.313 − (1.677) = 2.636 eV, as the mean of 2.78 below and 2.49 above. The electron affinity is that less the gap, 2.636 − 0.283 = 2.353 eV.

To test the mesh, the slab's starting geometry is run on 3×3×1 and on 4×4×1. The cores' potentials and the planar averages, on each in turn:

```
 average (electrostatic) potential at core
       1-124.0929       2-124.2064       3-124.1089       4-124.5504       5-124.0100
       6-124.4913       7-124.4007       8-124.3441       9-105.5276      10-105.6656
      11-105.3797      12-105.2809      13 -60.9523      14 -60.9847      15 -60.9199
      16 -60.8107      17 -60.4761      18 -60.4528      19 -60.4801      20 -60.4911
      21 -60.5699      22 -60.5400      23 -60.5392      24 -60.6085      25 -60.4936
      26 -60.5004      27 -60.4948      28 -60.5032      29 -91.8879      30 -92.2634
      31 -91.8348      32 -92.1157      33 -92.2537      34 -91.8057      35 -91.9033
      36 -92.1207      37 -91.7057      38 -91.6560      39 -91.6635      40 -91.7237
      41 -91.7186      42 -91.6884      43 -91.6559      44 -91.6458      45 -92.2145
      46 -92.3360      47 -92.2715      48 -92.3148

−13.44 4.584; −11.94 4.549; −10.44 4.306; −8.94 3.155; −7.44 −4.341; −5.94 −3.636; −4.44 1.475; −2.94 −10.656; −1.44 3.372; 0.06 −10.643; 1.56 2.818; 3.06 −7.523; 4.56 1.091; 6.06 −2.462; 7.56 −2.989; 9.06 3.709; 10.56 3.851; 12.06 3.857; 13.56 3.859

 average (electrostatic) potential at core
       1-124.1276       2-124.2250       3-124.1162       4-124.5670       5-124.0342
       6-124.5013       7-124.4206       8-124.3621       9-105.5544      10-105.6831
      11-105.3910      12-105.3111      13 -60.9590      14 -60.9863      15 -60.9169
      16 -60.8154      17 -60.4554      18 -60.4323      19 -60.4583      20 -60.4708
      21 -60.5343      22 -60.5046      23 -60.5036      24 -60.5730      25 -60.4545
      26 -60.4614      27 -60.4558      28 -60.4641      29 -91.9392      30 -92.2601
      31 -91.8306      32 -92.1586      33 -92.2523      34 -91.8079      35 -91.9028
      36 -92.1250      37 -91.6838      38 -91.6354      39 -91.6409      40 -91.7018
      41 -91.6818      42 -91.6519      43 -91.6192      44 -91.6096      45 -92.1754
      46 -92.2969      47 -92.2325      48 -92.2757

−13.44 4.493; −11.94 4.463; −10.44 4.232; −8.94 3.114; −7.44 −4.361; −5.94 −3.656; −4.44 1.465; −2.94 −10.657; −1.44 3.382; 0.06 −10.620; 1.56 2.845; 3.06 −7.485; 4.56 1.129; 6.06 −2.423; 7.56 −2.950; 9.06 3.747; 10.56 3.890; 12.06 3.897; 13.56 3.900
```

The vacuum level less the inner cores' mean is 4.221 − (−76.081) = 80.302 eV on the first, and 4.196 − (−76.060) = 80.256 on the second.

At each point of the relaxation the driver returned the mean vacuum level and the held cores' mean potential, in eV.

| Point | Vacuum | Cores | Difference |
| --- | --- | --- | --- |
| 1 | 4.221 | −76.081 | 80.302 |
| 2 | 4.336 | −76.246 | 80.582 |
| 3 | 4.304 | −76.217 | 80.521 |
| 4 | 4.313 | −76.243 | 80.556 |

For both energies the error in eV is 0.065 for the inner cores' scatter, 0.000 for the field inside, 0.035 for the last step of the relaxation and 0.046 for the mesh, which combine as √(0.065² + 0.000² + 0.035² + 0.046²) = 0.087. The slab's highest filled level lies 0.24 eV above the crystal's valence top. Within the atoms' spheres it is 27% Ba d, 21% V d and 16% N p, with 91% on the 50% of the atoms that lie within 2.5 Å of the outermost. The slab's lowest empty level lies 0.01 eV above the crystal's conduction bottom. Within the atoms' spheres it is 78% Ba d, 14% Se d and 5% V d, with 21% on the 50% of the atoms that lie within 2.5 Å of the outermost.

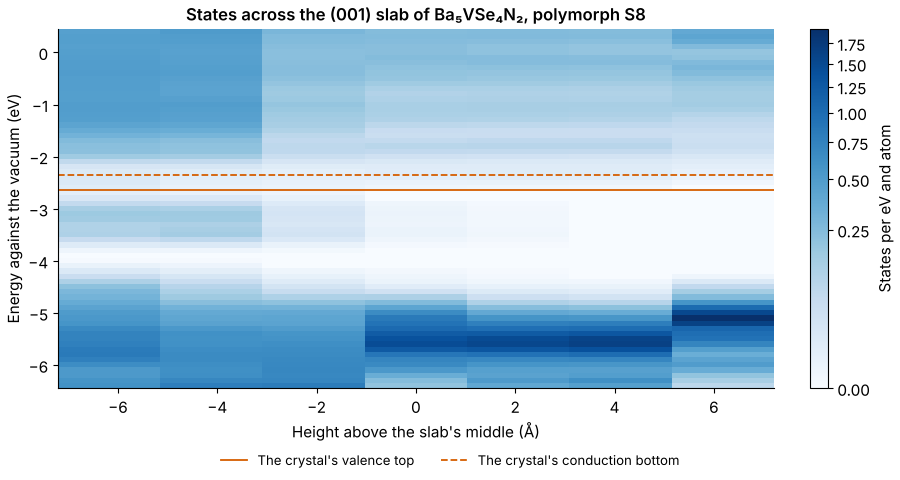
The density of states in slices across the (001) slab in r²SCAN+rVV10+U, counting only what lies within the atoms' spheres, with each atom shared between its two nearest slices. It comes from a 3×3×1 mesh with each level broadened by a Gaussian of 0.1 eV, so edges are blurred and a wide band can show false dips. The colour scale is stretched at its low end, so that faint states show.

These are the states per eV and atom near the edges, by slices of height in Å. Energies are in eV from the crystal's valence top.

| Energy | −7.2 to −5.1 | −5.1 to −3.1 | −3.1 to −1.0 | −1.0 to 1.0 | 1.0 to 3.1 | 3.1 to 5.1 | 5.1 to 7.2 |
| --- | --- | --- | --- | --- | --- | --- | --- |
| −2.36 | 0.503 | 0.381 | 0.386 | 0.657 | 0.389 | 0.359 | 1.535 |
| −2.16 | 0.369 | 0.234 | 0.211 | 0.256 | 0.114 | 0.093 | 0.568 |
| −1.96 | 0.274 | 0.126 | 0.058 | 0.036 | 0.013 | 0.009 | 0.144 |
| −1.76 | 0.123 | 0.053 | 0.011 | 0.002 | 0.001 | 0.001 | 0.015 |
| −1.56 | 0.015 | 0.006 | 0.001 | 0.000 | 0.000 | 0.000 | 0.000 |
| −1.36 | 0.000 | 0.000 | 0.000 | 0.000 | 0.000 | 0.000 | 0.000 |
| −1.16 | 0.001 | 0.001 | 0.000 | 0.000 | 0.000 | 0.000 | 0.000 |
| −0.96 | 0.059 | 0.075 | 0.016 | 0.001 | 0.000 | 0.000 | 0.000 |
| −0.76 | 0.112 | 0.135 | 0.026 | 0.002 | 0.001 | 0.000 | 0.000 |
| −0.56 | 0.156 | 0.160 | 0.024 | 0.001 | 0.000 | 0.000 | 0.000 |
| −0.36 | 0.137 | 0.124 | 0.023 | 0.002 | 0.000 | 0.000 | 0.000 |
| −0.16 | 0.019 | 0.016 | 0.003 | 0.000 | 0.000 | 0.000 | 0.000 |
| 0.04 | 0.009 | 0.003 | 0.002 | 0.001 | 0.001 | 0.000 | 0.000 |
| 0.24 | 0.015 | 0.007 | 0.005 | 0.006 | 0.007 | 0.007 | 0.003 |
| 0.44 | 0.023 | 0.021 | 0.010 | 0.010 | 0.010 | 0.010 | 0.006 |
| 0.64 | 0.159 | 0.149 | 0.049 | 0.035 | 0.031 | 0.029 | 0.019 |
| 0.84 | 0.229 | 0.212 | 0.077 | 0.089 | 0.093 | 0.091 | 0.048 |
| 1.04 | 0.316 | 0.294 | 0.084 | 0.048 | 0.051 | 0.050 | 0.041 |
| 1.24 | 0.430 | 0.412 | 0.136 | 0.084 | 0.077 | 0.074 | 0.064 |
| 1.44 | 0.482 | 0.455 | 0.160 | 0.125 | 0.127 | 0.123 | 0.099 |
| 1.64 | 0.493 | 0.488 | 0.191 | 0.133 | 0.138 | 0.135 | 0.154 |
| 1.84 | 0.472 | 0.432 | 0.165 | 0.109 | 0.113 | 0.112 | 0.143 |
| 2.04 | 0.481 | 0.444 | 0.196 | 0.162 | 0.155 | 0.150 | 0.180 |
| 2.24 | 0.497 | 0.478 | 0.238 | 0.201 | 0.198 | 0.193 | 0.255 |
| 2.44 | 0.489 | 0.468 | 0.231 | 0.235 | 0.245 | 0.243 | 0.259 |
| 2.64 | 0.471 | 0.449 | 0.225 | 0.234 | 0.213 | 0.199 | 0.192 |

### The alignment

| Face | Ionisation energy, r²SCAN+rVV10+U (eV) | Electron affinity (eV) |
| --- | --- | --- |
| (001) | 2.64 | 2.35 |

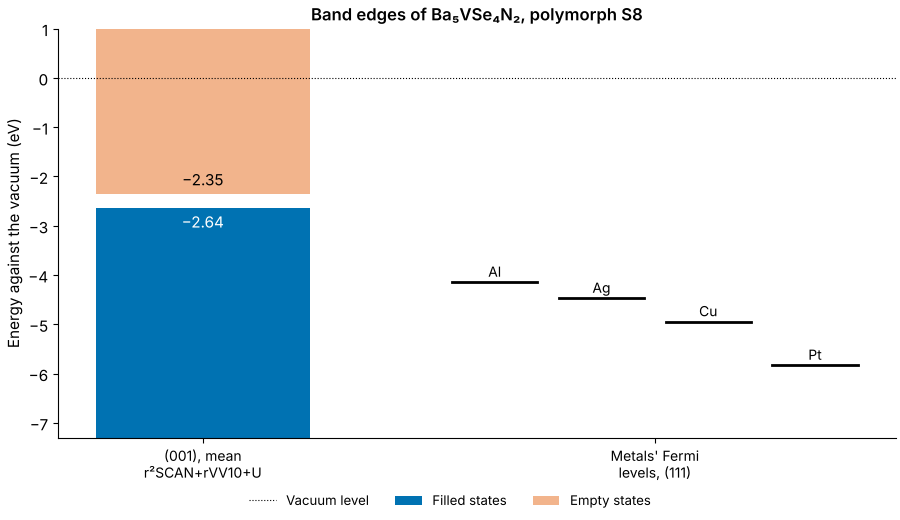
The band edges against the vacuum, face by face, beside the Fermi levels of metals as calculated in r²SCAN+rVV10. A mean is that of a slab's two unlike sides.

In r²SCAN+rVV10+U the (001) slab has a filled level 0.24 eV above the valence top, with 91% of it on the outer 50% of the atoms.

By the Schottky–Mott rule a metal of work function Φ has a barrier of Φ less the affinity for electrons, and of the ionisation energy less Φ for holes. A negative barrier means that carriers spill in. Real interfaces have states of their own, which draw the barriers toward a common value. The metals' work functions come from (111) slabs, calculated in r²SCAN+rVV10 by the same method. For each, the Fermi level and the planar average were:

```
Al, 9 layers, 20×20×1 mesh

 E-fermi :   4.0038     XC(G=0):  -7.6679     alpha+bet : -9.9940

−14.64 8.146; −13.14 8.146; −11.64 8.032; −10.14 3.371; −8.64 −3.695; −7.14 −11.490; −5.64 3.044; −4.14 −6.661; −2.64 −9.401; −1.14 3.188; 0.36 −9.142; 1.86 −6.858; 3.36 3.047; 4.86 −11.383; 6.36 −4.547; 7.86 2.814; 9.36 −13.411; 10.86 7.278; 12.36 8.130; 13.86 8.147; 15.36 8.145
```

So Al has 8.146 − (4.004) = 4.14 eV.

```
Ag, 9 layers, 20×20×1 mesh

 E-fermi :   3.0705     XC(G=0):  -8.9833     alpha+bet : -6.3007

−15.12 7.538; −13.62 7.537; −12.12 7.489; −10.62 5.384; −9.12 −10.134; −7.62 −4.396; −6.12 2.654; −4.62 −13.264; −3.12 0.235; −1.62 −0.237; −0.12 −13.071; 1.38 2.918; 2.88 −5.026; 4.38 −9.917; 5.88 3.656; 7.38 −9.875; 8.88 −4.741; 10.38 3.585; 11.88 7.450; 13.38 7.536; 14.88 7.538
```

So Ag has 7.538 − (3.070) = 4.47 eV.

```
Cu, 10 layers, 22×22×1 mesh

 E-fermi :   1.7365     XC(G=0):  -9.4817     alpha+bet : -7.3724

−14.81 6.679; −13.31 6.674; −11.81 6.627; −10.31 4.255; −8.81 −5.879; −7.31 −8.695; −5.81 −1.137; −4.31 0.255; −2.81 −7.567; −1.31 −7.301; 0.19 0.661; 1.69 −1.623; 3.19 −9.003; 4.69 −5.147; 6.19 1.355; 7.69 −3.765; 9.19 −9.046; 10.69 5.743; 12.19 6.656; 13.69 6.675; 15.19 6.680
```

So Cu has 6.679 − (1.736) = 4.94 eV.

```
Pt, 9 layers, 20×20×1 mesh

 E-fermi :   4.3449     XC(G=0): -10.1580     alpha+bet : -9.2344

−14.69 10.172; −13.19 10.170; −11.69 10.127; −10.19 6.765; −8.69 −10.223; −7.19 −10.721; −5.69 3.965; −4.19 −12.144; −2.69 −10.215; −1.19 3.995; 0.31 −12.902; 1.81 −9.117; 3.31 3.831; 4.81 −13.684; 6.31 −8.427; 7.81 4.113; 9.31 −14.334; 10.81 9.616; 12.31 10.164; 13.81 10.171; 15.31 10.172
```

So Pt has 10.172 − (4.345) = 5.83 eV.

The barriers are those on (001), as the mean of its two sides, in r²SCAN+rVV10+U, whose ionisation energy is 2.64 eV and affinity 2.35 eV.

| Metal | Φ on (111) (eV) | Barrier for electrons (eV) | Barrier for holes (eV) |
| --- | --- | --- | --- |
| Al | 4.14 | 1.79 | −1.51 |
| Ag | 4.47 | 2.12 | −1.83 |
| Cu | 4.94 | 2.59 | −2.31 |
| Pt | 5.83 | 3.47 | −3.19 |

### Wall times

VASP, r²SCAN+rVV10+U: the crystal of 48 atoms on a 2×2×1 mesh took 31 minutes on a machine with 16 CPU cores.

### Result

On (001), the lowest of the faces that give band edges in DFT, the ionisation energy is 2.64 ± 0.09 eV and the electron affinity 2.35 ± 0.09 eV in r²SCAN+rVV10+U, with a gap of 0.28 eV. These are the means of its two unlike sides. The error in eV is 0.065 for the inner cores' scatter, 0.000 for the field inside, 0.035 for the last step of the relaxation and 0.046 for the mesh, which combine as √(0.065² + 0.000² + 0.035² + 0.046²) = 0.087, and leaves out the functional's own.

By the Schottky–Mott rule, which ignores the interface's own states, the barrier for electrons from Al is 1.79 eV, and that for holes from Pt is none. Water's redox levels weren't simulated, so nothing is claimed about splitting it.

### Limits

The faces are clean and in vacuum. Water, adsorbates or another termination add dipoles, which would move these levels. Spin–orbit coupling is left out, and would move an edge that lies on a heavy element. An edge that lies in a shell with a U moves with that U, whose own error isn't in the bar, and multiplets are left out. The relaxation of (001) is unfinished, so its slab's own levels may still move. There is no hybrid correction, since its run on the crystal didn't finish.

## Adsorption of small molecules on Ba₅VSe₄N₂, polymorph S8

### Set-up

The slabs are cut from polymorph S8, as DFT relaxed it. Its indices are those of the surface energies.

The adsorption energy is E = E_both − E_slab − E_molecule, which is negative where the molecule binds. It bears on how the crystal takes to air, and on its use as a sensor or a catalyst.

The face is (0 0 −1), on its best cut, which breaks Ba–N and Ba–Se bonds. It is the upper side of the (001) slab, whose other side differs and isn't searched. It is in a slab of 48 atoms whose surface cell is 9.25 by 9.25 Å at 90.0°, with one molecule in it. The sites are searched in PET-MAD, an open machine-learned potential trained on r²SCAN, with the D3 dispersion correction added. In each try the molecule is turned at random, lowered at a random place until it touches, and relaxed together with 16 of the slab's atoms. Those over 4 Å under the top are held. So are the magnetic atoms and their nearest neighbours, out to 1.15 times each one's shortest distance, where PET-OMat had relaxed them, since PET-MAD has no spin. Any binding to them is therefore unsure, in either direction. Water is also started split, as OH and H. A molecule counts as split if its own bonds have changed. After each try the molecule is taken away and the face relaxed again. If that lies over 0.05 eV under the clean face, the molecule has also set off a change of the face, and E_slab is the changed face's energy. A try doesn't count if it gains over 6 eV, if it only swaps an H with the slab, or if the molecule or a piece of it ends over 4.5 Å from the slab.

### The search

PET-MAD returned −302.4944 eV for the clean slab, and the following for the molecules alone.

| Molecule | Energy (eV) | Bonds (Å) |
| --- | --- | --- |
| H₂O | −15.3019 | O–H 0.96, O–H 0.96 |
| CO₂ | −24.7570 | C–O 1.16, C–O 1.16 |
| CO | −16.0395 | O–C 1.13 |
| NH₃ | −20.7768 | N–H 1.01, N–H 1.01, N–H 1.01 |

#### H₂O

The contacts are the shortest distance from each of the molecule's elements to the slab, and name the molecule's atom first. The height is its mean above the face's outermost atom.

| Started | Ended | Energy (eV) | E_slab (eV) | Adsorption energy (eV) | Its bonds (Å) | Closest contacts (Å) | Height (Å) | Face's largest move (Å) | Counts |
| --- | --- | --- | --- | --- | --- | --- | --- | --- | --- |
| whole | whole | −318.4581 | −302.4944 | −0.662 | O–H 0.97, O–H 0.97 | H–Se 2.63, O–Ba 2.81 | 2.17 | 0.10 | yes |
| whole | whole | −318.4483 | −302.4944 | −0.652 | O–H 0.97, O–H 0.98 | H–Se 2.54, O–Ba 2.82 | 2.12 | 0.13 | yes |
| whole | whole | −318.4444 | −302.4944 | −0.648 | O–H 0.96, O–H 0.98 | H–Se 2.44, O–Ba 2.76 | 2.61 | 0.10 | yes |
| split | whole | −318.4430 | −302.4944 | −0.647 | O–H 0.96, O–H 0.98 | H–Se 2.43, O–Ba 2.76 | 2.62 | 0.11 | yes |
| whole | whole | −318.4399 | −302.4944 | −0.644 | O–H 0.96, O–H 0.98 | H–Se 2.41, O–Ba 2.75 | 2.64 | 0.11 | yes |
| whole | whole | −318.4380 | −302.4944 | −0.642 | O–H 0.96, O–H 0.98 | H–Se 2.43, O–Ba 2.76 | 2.64 | 0.12 | yes |
| split | whole | −318.4373 | −302.4944 | −0.641 | O–H 0.96, O–H 0.98 | H–Se 2.45, O–Ba 2.75 | 2.64 | 0.10 | yes |
| whole | whole | −318.4373 | −302.4944 | −0.641 | O–H 0.96, O–H 0.98 | H–Se 2.44, O–Ba 2.79 | 2.60 | 0.11 | yes |
| split | whole | −318.4371 | −302.4944 | −0.641 | O–H 0.96, O–H 0.98 | H–Se 2.43, O–Ba 2.78 | 2.59 | 0.10 | yes |
| whole | whole | −318.4368 | −302.4944 | −0.640 | O–H 0.96, O–H 0.98 | H–Se 2.41, O–Ba 2.77 | 2.60 | 0.11 | yes |
| whole | whole | −318.4367 | −302.4944 | −0.640 | O–H 0.96, O–H 0.98 | H–Se 2.42, O–Ba 2.75 | 2.64 | 0.12 | yes |
| whole | whole | −318.4366 | −302.4944 | −0.640 | O–H 0.96, O–H 0.98 | H–Se 2.46, O–Ba 2.79 | 2.57 | 0.09 | yes |
| whole | whole | −318.4359 | −302.4944 | −0.640 | O–H 0.96, O–H 0.98 | H–Se 2.44, O–Ba 2.77 | 2.55 | 0.09 | yes |
| split | whole | −318.4359 | −302.4944 | −0.639 | O–H 0.96, O–H 0.98 | H–Se 2.46, O–Ba 2.79 | 2.58 | 0.09 | yes |
| whole | whole | −318.4357 | −302.4944 | −0.639 | O–H 0.96, O–H 0.98 | H–Se 2.46, O–Ba 2.77 | 2.58 | 0.11 | yes |
| split | whole | −318.4326 | −302.4944 | −0.636 | O–H 0.96, O–H 0.98 | H–Se 2.44, O–Ba 2.78 | 2.59 | 0.12 | yes, though still falling |
| split | whole | −318.4311 | −302.4944 | −0.635 | O–H 0.96, O–H 0.98 | H–Se 2.48, O–Ba 2.80 | 2.51 | 0.11 | yes |
| split | whole | −318.4309 | −302.4944 | −0.634 | O–H 0.96, O–H 0.98 | H–Se 2.43, O–Ba 2.76 | 2.63 | 0.13 | yes |
| split | whole | −318.4302 | −302.4944 | −0.634 | O–H 0.96, O–H 0.98 | H–Se 2.44, O–Ba 2.76 | 2.64 | 0.11 | yes |
| whole | whole | −318.4298 | −302.4944 | −0.633 | O–H 0.96, O–H 0.98 | H–Se 2.42, O–Ba 2.79 | 2.58 | 0.12 | yes |
| whole | whole | −318.4287 | −302.4944 | −0.632 | O–H 0.96, O–H 0.98 | H–Se 2.45, O–Ba 2.80 | 2.55 | 0.11 | yes |
| whole | whole | −318.4244 | −302.4944 | −0.628 | O–H 0.96, O–H 0.98 | H–Se 2.46, O–Ba 2.78 | 2.59 | 0.12 | yes |
| split | whole | −318.3859 | −302.4944 | −0.590 | O–H 0.96, O–H 0.97 | O–Ba 2.76, H–Se 2.82 | 2.82 | 0.15 | yes, though still falling |
| split | split | −317.0315 | −302.4944 | 0.765 | O–H 0.96 | H–Se 1.47, O–Ba 2.55 | 1.43 | 0.67 | yes |
| split | split | −316.6206 | −302.4944 | 1.176 | O–H 0.96 | H–Se 1.48, O–Ba 2.26 | 1.12 | 0.89 | yes |
| split | split | −316.1052 | −302.4944 | 1.691 | H–H 0.75 | O–Se 1.84, H–Ba 3.03 | 2.10 | 0.21 | yes |
| split | split | −315.4965 | −302.4944 | 2.300 | O–H 0.97 | H–Ba 2.54, O–Ba 2.56 | 1.35 | 0.70 | yes, though still falling |
| split | split | −315.0258 | −302.4944 | 2.771 | O–H 0.96 | O–Ba 2.52, H–Ba 2.56 | 1.80 | 0.99 | yes, though still falling |

#### CO₂

| Started | Ended | Energy (eV) | E_slab (eV) | Adsorption energy (eV) | Its bonds (Å) | Closest contacts (Å) | Height (Å) | Face's largest move (Å) | Counts |
| --- | --- | --- | --- | --- | --- | --- | --- | --- | --- |
| whole | whole | −327.7903 | −302.4944 | −0.539 | C–O 1.16, C–O 1.16 | O–Ba 3.10, C–Se 3.38 | 2.75 | 0.07 | yes |
| whole | whole | −327.7900 | −302.4944 | −0.539 | C–O 1.16, C–O 1.16 | O–Ba 3.08, C–Se 3.35 | 2.76 | 0.08 | yes |
| whole | whole | −327.7862 | −302.4944 | −0.535 | C–O 1.16, C–O 1.16 | O–Ba 3.09, C–Se 3.29 | 2.73 | 0.05 | yes |
| whole | whole | −327.7827 | −302.4944 | −0.531 | C–O 1.16, C–O 1.16 | O–Ba 3.06, C–Se 3.29 | 2.77 | 0.07 | yes |
| whole | whole | −327.7768 | −302.4944 | −0.525 | C–O 1.16, C–O 1.16 | O–Ba 3.10, C–Se 3.28 | 2.76 | 0.08 | yes |
| whole | whole | −327.7353 | −302.4944 | −0.484 | C–O 1.16, C–O 1.16 | O–Ba 2.97, C–Ba 3.77 | 3.25 | 0.09 | yes |
| whole | whole | −327.7332 | −302.4944 | −0.482 | C–O 1.16, C–O 1.17 | O–Ba 2.99, C–Se 3.45 | 3.13 | 0.05 | yes |
| whole | whole | −327.7235 | −302.4944 | −0.472 | C–O 1.16, C–O 1.16 | O–Ba 2.99, C–Ba 3.77 | 3.25 | 0.09 | yes |
| whole | whole | −327.7157 | −302.4944 | −0.464 | C–O 1.16, C–O 1.16 | O–Ba 2.98, C–Ba 3.75 | 3.22 | 0.08 | yes |
| whole | whole | −327.7097 | −302.4944 | −0.458 | C–O 1.16, C–O 1.17 | O–Ba 3.03, C–Se 3.29 | 3.10 | 0.08 | yes |
| whole | whole | −327.7087 | −302.4944 | −0.457 | C–O 1.16, C–O 1.17 | O–Ba 3.03, C–Se 3.29 | 3.09 | 0.10 | yes |
| whole | whole | −327.7069 | −302.4944 | −0.455 | C–O 1.16, C–O 1.17 | O–Ba 3.00, C–Se 3.28 | 3.11 | 0.06 | yes |
| whole | whole | −327.6756 | −302.4944 | −0.424 | C–O 1.16, C–O 1.17 | O–Ba 2.98, C–Ba 3.93 | 3.71 | 0.06 | yes |
| whole | whole | −327.6612 | −302.4944 | −0.410 | C–O 1.16, C–O 1.17 | O–Ba 2.94, C–Ba 3.85 | 3.58 | 0.06 | yes |

#### CO

| Started | Ended | Energy (eV) | E_slab (eV) | Adsorption energy (eV) | Its bonds (Å) | Closest contacts (Å) | Height (Å) | Face's largest move (Å) | Counts |
| --- | --- | --- | --- | --- | --- | --- | --- | --- | --- |
| whole | whole | −318.8630 | −302.4944 | −0.329 | O–C 1.13 | C–Ba 3.14, O–Ba 4.26 | 3.15 | 0.05 | yes |
| whole | whole | −318.8610 | −302.4944 | −0.327 | O–C 1.13 | C–Ba 3.13, O–Ba 4.24 | 3.13 | 0.04 | yes |
| whole | whole | −318.8598 | −302.4944 | −0.326 | O–C 1.13 | C–Ba 3.13, O–Se 4.24 | 3.13 | 0.04 | yes |
| whole | whole | −318.8592 | −302.4944 | −0.325 | O–C 1.13 | C–Ba 3.13, O–Se 4.24 | 3.13 | 0.05 | yes |
| whole | whole | −318.8526 | −302.4944 | −0.319 | O–C 1.13 | C–Ba 3.15, O–Ba 4.25 | 3.18 | 0.05 | yes |
| whole | whole | −318.8450 | −302.4944 | −0.311 | O–C 1.13 | C–Ba 3.13, O–Se 4.22 | 3.13 | 0.06 | yes |
| whole | whole | −318.8442 | −302.4944 | −0.310 | O–C 1.13 | C–Ba 3.16, O–Ba 4.27 | 3.19 | 0.06 | yes |
| whole | whole | −318.8270 | −302.4944 | −0.293 | O–C 1.13 | C–Ba 3.16, O–Ba 4.28 | 3.41 | 0.04 | yes |
| whole | whole | −318.8239 | −302.4944 | −0.290 | O–C 1.13 | C–Ba 3.14, O–Se 4.15 | 3.34 | 0.05 | yes |
| whole | whole | −318.8197 | −302.4944 | −0.286 | O–C 1.13 | C–Ba 3.15, O–Ba 4.27 | 3.47 | 0.04 | yes |
| whole | whole | −318.8099 | −302.4944 | −0.276 | O–C 1.13 | C–Ba 3.16, O–Ba 4.28 | 3.49 | 0.05 | yes |
| whole | whole | −318.8067 | −302.4944 | −0.273 | O–C 1.13 | C–Ba 3.14, O–Se 3.95 | 3.19 | 0.06 | yes |
| whole | whole | −318.6879 | −302.4944 | −0.154 | O–C 1.13 | O–Ba 3.76, C–Ba 3.80 | 3.36 | 0.06 | yes |
| whole | whole | −318.6508 | −302.4944 | −0.117 | O–C 1.13 | O–Ba 3.13, C–Ba 3.84 | 3.25 | 0.05 | yes |

#### NH₃

| Started | Ended | Energy (eV) | E_slab (eV) | Adsorption energy (eV) | Its bonds (Å) | Closest contacts (Å) | Height (Å) | Face's largest move (Å) | Counts |
| --- | --- | --- | --- | --- | --- | --- | --- | --- | --- |
| whole | whole | −323.9313 | −302.4944 | −0.660 | N–H 1.01, N–H 1.01, N–H 1.01 | N–Ba 2.90, H–Ba 3.27 | 3.01 | 0.07 | yes |
| whole | whole | −323.9302 | −302.4944 | −0.659 | N–H 1.01, N–H 1.01, N–H 1.02 | N–Ba 2.89, H–Se 3.16 | 2.94 | 0.08 | yes |
| whole | whole | −323.9300 | −302.4944 | −0.659 | N–H 1.01, N–H 1.01, N–H 1.01 | N–Ba 2.90, H–Ba 3.26 | 3.02 | 0.09 | yes |
| whole | whole | −323.9288 | −302.4944 | −0.658 | N–H 1.01, N–H 1.01, N–H 1.01 | N–Ba 2.91, H–Ba 3.33 | 3.09 | 0.05 | yes |
| whole | whole | −323.9233 | −302.4944 | −0.652 | N–H 1.01, N–H 1.01, N–H 1.01 | N–Ba 2.90, H–Se 3.16 | 2.96 | 0.09 | yes |
| whole | whole | −323.9229 | −302.4944 | −0.652 | N–H 1.01, N–H 1.01, N–H 1.01 | N–Ba 2.91, H–Ba 3.28 | 3.07 | 0.06 | yes |
| whole | whole | −323.9218 | −302.4944 | −0.651 | N–H 1.01, N–H 1.01, N–H 1.01 | N–Ba 2.91, H–Ba 3.30 | 3.04 | 0.08 | yes |
| whole | whole | −323.9197 | −302.4944 | −0.648 | N–H 1.01, N–H 1.01, N–H 1.01 | N–Ba 2.91, H–Ba 3.25 | 2.99 | 0.09 | yes |
| whole | whole | −323.9170 | −302.4944 | −0.646 | N–H 1.01, N–H 1.01, N–H 1.02 | N–Ba 2.90, H–Se 3.16 | 3.03 | 0.06 | yes |
| whole | whole | −323.9152 | −302.4944 | −0.644 | N–H 1.01, N–H 1.01, N–H 1.02 | N–Ba 2.91, H–Se 3.08 | 2.95 | 0.07 | yes |
| whole | whole | −323.9128 | −302.4944 | −0.642 | N–H 1.01, N–H 1.01, N–H 1.02 | N–Ba 2.92, H–Se 2.92 | 2.95 | 0.08 | yes |
| whole | whole | −323.8926 | −302.4944 | −0.621 | N–H 1.01, N–H 1.01, N–H 1.01 | N–Ba 2.93, H–Ba 3.41 | 3.19 | 0.07 | yes |
| whole | whole | −323.5755 | −302.4944 | −0.304 | N–H 1.01, N–H 1.01, N–H 1.01 | H–Se 2.80, N–Ba 3.26 | 2.71 | 0.07 | yes |
| whole | whole | −323.5451 | −302.4944 | −0.274 | N–H 1.01, N–H 1.01, N–H 1.01 | H–Se 2.76, N–Ba 3.20 | 2.84 | 0.05 | yes |

For the most strongly bound try, H₂O, E = −318.4581 − (−302.4944) − (−15.3019) = −0.662 eV. The whole search took 4 minutes on a machine with 60 CPU cores.

### The check in DFT

These lowest tries are run as they are in r²SCAN+rVV10+U, with a dipole correction, a 600 eV cutoff and a 2×2×1 mesh. Forces remain, since DFT relaxes nothing here and the held atoms never moved. All the spins start parallel, as in the crystal's lowest order by the magnetic study's r²SCAN+U in our DFT code. No other order or filling of the orbitals was tried in the slabs. U is 1.8 eV on V, as calculated for polymorph S1. The crystal's cell and atoms were relaxed without U, and are kept. For the clean slab VASP printed:

```
       N       E                     dE             d eps       ncg     rms          rms(c)
DAV:   1    -0.990353261855E+03   -0.99035E+03   -0.14844E+01  5730   0.142E+01    0.595E+00
DAV:   2    -0.989831581338E+03    0.52168E+00   -0.25108E+00  7365   0.120E+01    0.360E+00
DAV:   3    -0.989803616603E+03    0.27965E-01   -0.37564E-01  7230   0.388E+00    0.280E+00
DAV:   4    -0.989682730641E+03    0.12089E+00   -0.33240E-01  6885   0.275E+00    0.173E+00
DAV:   5    -0.989613283022E+03    0.69448E-01   -0.31868E+00  6300   0.269E+00    0.806E-01
DAV:   6    -0.989674243071E+03   -0.60960E-01   -0.18111E-01  6555   0.173E+00    0.644E-01
DAV:   7    -0.989645409172E+03    0.28834E-01   -0.33305E-02  6840   0.780E-01    0.533E-01
DAV:   8    -0.989640389170E+03    0.50200E-02   -0.42958E-02  6015   0.757E-01    0.385E-01
DAV:   9    -0.989641654967E+03   -0.12658E-02   -0.42866E-02  5775   0.545E-01    0.354E-01
DAV:  10    -0.989635688358E+03    0.59666E-02   -0.22115E-02  6630   0.516E-01    0.302E-01
DAV:  11    -0.989633946855E+03    0.17415E-02   -0.20304E-02  6300   0.430E-01    0.254E-01
DAV:  12    -0.989645397441E+03   -0.11451E-01   -0.83452E-03  6855   0.319E-01    0.233E-01
DAV:  13    -0.989657270368E+03   -0.11873E-01   -0.11188E-02  5940   0.390E-01    0.204E-01
DAV:  14    -0.989672308346E+03   -0.15038E-01   -0.16032E-02  6030   0.323E-01    0.194E-01
DAV:  15    -0.989668719992E+03    0.35884E-02   -0.14114E-02  6600   0.380E-01    0.138E-01
DAV:  16    -0.989668508145E+03    0.21185E-03   -0.86334E-03  7095   0.220E-01    0.126E-01
DAV:  17    -0.989668653312E+03   -0.14517E-03   -0.14096E-03  5775   0.977E-02    0.121E-01
DAV:  18    -0.989669726866E+03   -0.10736E-02   -0.38611E-03  6270   0.173E-01    0.114E-01
DAV:  19    -0.989670706570E+03   -0.97970E-03   -0.44840E-03  6300   0.244E-01    0.102E-01
DAV:  20    -0.989670305277E+03    0.40129E-03   -0.58446E-03  6540   0.287E-01    0.872E-02
DAV:  21    -0.989669288727E+03    0.10166E-02   -0.23146E-03  6900   0.178E-01    0.740E-02
DAV:  22    -0.989669678094E+03   -0.38937E-03   -0.13134E-03  5760   0.106E-01    0.776E-02
DAV:  23    -0.989669737876E+03   -0.59782E-04   -0.53125E-04  5115   0.626E-02    0.803E-02
DAV:  24    -0.989669413648E+03    0.32423E-03   -0.27966E-04  3735   0.551E-02    0.796E-02
DAV:  25    -0.989669955259E+03   -0.54161E-03   -0.12903E-04  3315   0.479E-02    0.880E-02
DAV:  26    -0.989667889302E+03    0.20660E-02   -0.15798E-03  4875   0.149E-01    0.597E-02
DAV:  27    -0.989667667236E+03    0.22207E-03   -0.12995E-03  5340   0.947E-02    0.557E-02
DAV:  28    -0.989667521185E+03    0.14605E-03   -0.19388E-03  5250   0.104E-01    0.352E-02
DAV:  29    -0.989667900904E+03   -0.37972E-03   -0.11246E-03  4740   0.873E-02    0.308E-02
DAV:  30    -0.989667863192E+03    0.37713E-04   -0.15441E-03  4605   0.753E-02    0.295E-02
DAV:  31    -0.989668127060E+03   -0.26387E-03   -0.10139E-03  3765   0.637E-02    0.273E-02
DAV:  32    -0.989668037334E+03    0.89726E-04   -0.95472E-04  4620   0.629E-02    0.222E-02
DAV:  33    -0.989668232672E+03   -0.19534E-03   -0.27846E-04  3570   0.608E-02    0.201E-02
DAV:  34    -0.989668205907E+03    0.26765E-04   -0.29011E-04  3330   0.570E-02
   1 F= -.98966821E+03 E0= -.98966542E+03  d E =-.557731E-02  mag=     3.6426

  FREE ENERGIE OF THE ION-ELECTRON SYSTEM (eV)
  ---------------------------------------------------
  free  energy   TOTEN  =      -989.66820591 eV

  energy  without entropy=     -989.66262860  energy(sigma->0) =     -989.66541725

 dipolmoment           0.000000      0.000000     -0.173162 electrons x Angstroem
```

With H₂O:

```
       N       E                     dE             d eps       ncg     rms          rms(c)
DAV:   1    -0.100598936545E+04   -0.10060E+04   -0.17137E+01  6330   0.163E+01    0.619E+00
DAV:   2    -0.100554681657E+04    0.44255E+00   -0.43087E+00  7560   0.132E+01    0.347E+00
DAV:   3    -0.100553476922E+04    0.12047E-01   -0.49684E-01  7620   0.346E+00    0.269E+00
DAV:   4    -0.100543208312E+04    0.10269E+00   -0.58899E-01  7275   0.168E+00    0.188E+00
DAV:   5    -0.100520767223E+04    0.22441E+00   -0.57946E-01  6435   0.217E+00    0.820E-01
DAV:   6    -0.100512051524E+04    0.87157E-01   -0.19396E-01  7230   0.140E+00    0.578E-01
DAV:   7    -0.100524690606E+04   -0.12639E+00   -0.48891E-02  6855   0.655E-01    0.508E-01
DAV:   8    -0.100535025784E+04   -0.10335E+00   -0.43014E-02  6255   0.509E-01    0.434E-01
DAV:   9    -0.100540450028E+04   -0.54242E-01   -0.10742E-01  6495   0.655E-01    0.352E-01
DAV:  10    -0.100542053958E+04   -0.16039E-01   -0.23301E-02  7680   0.416E-01    0.359E-01
DAV:  11    -0.100541937732E+04    0.11623E-02   -0.80519E-03  7515   0.294E-01    0.310E-01
DAV:  12    -0.100541819201E+04    0.11853E-02   -0.26706E-02  6975   0.488E-01    0.235E-01
DAV:  13    -0.100541865665E+04   -0.46465E-03   -0.21527E-02  7245   0.404E-01    0.186E-01
DAV:  14    -0.100541913613E+04   -0.47948E-03   -0.19767E-02  7620   0.366E-01    0.133E-01
DAV:  15    -0.100542142394E+04   -0.22878E-02   -0.61222E-03  7470   0.212E-01    0.125E-01
DAV:  16    -0.100542414661E+04   -0.27227E-02   -0.56040E-03  7020   0.135E-01    0.127E-01
DAV:  17    -0.100542215198E+04    0.19946E-02   -0.27588E-03  5700   0.124E-01    0.128E-01
DAV:  18    -0.100542206197E+04    0.90007E-04   -0.35405E-04  4020   0.529E-02    0.126E-01
DAV:  19    -0.100542463098E+04   -0.25690E-02   -0.10311E-02  5880   0.197E-01    0.120E-01
DAV:  20    -0.100542406215E+04    0.56883E-03   -0.39513E-02  6615   0.512E-01    0.125E-01
DAV:  21    -0.100542471571E+04   -0.65356E-03   -0.93562E-03  7380   0.264E-01    0.161E-01
DAV:  22    -0.100542664408E+04   -0.19284E-02   -0.52175E-03  4860   0.150E-01    0.173E-01
DAV:  23    -0.100542636084E+04    0.28323E-03   -0.72982E-04  5580   0.102E-01    0.177E-01
DAV:  24    -0.100542723477E+04   -0.87393E-03   -0.66575E-04  4425   0.600E-02    0.186E-01
DAV:  25    -0.100542770048E+04   -0.46572E-03   -0.30952E-04  3945   0.529E-02    0.185E-01
DAV:  26    -0.100542914938E+04   -0.14489E-02   -0.36486E-03  5730   0.116E-01    0.203E-01
DAV:  27    -0.100542944780E+04   -0.29842E-03   -0.18142E-03  6240   0.149E-01    0.188E-01
DAV:  28    -0.100542737509E+04    0.20727E-02   -0.18549E-03  5310   0.997E-02    0.172E-01
DAV:  29    -0.100542807231E+04   -0.69721E-03   -0.13941E-03  6570   0.890E-02    0.179E-01
DAV:  30    -0.100542919505E+04   -0.11227E-02   -0.78016E-04  6075   0.847E-02    0.187E-01
DAV:  31    -0.100542930711E+04   -0.11207E-03   -0.16768E-03  5460   0.147E-01    0.171E-01
DAV:  32    -0.100542909789E+04    0.20923E-03   -0.40820E-03  5730   0.172E-01    0.139E-01
DAV:  33    -0.100542978424E+04   -0.68635E-03   -0.18557E-03  7110   0.103E-01    0.109E-01
DAV:  34    -0.100542951812E+04    0.26612E-03   -0.10488E-03  5670   0.114E-01    0.800E-02
DAV:  35    -0.100542872605E+04    0.79207E-03   -0.16876E-03  5475   0.136E-01    0.472E-02
DAV:  36    -0.100542863410E+04    0.91950E-04   -0.10400E-03  6495   0.783E-02    0.295E-02
DAV:  37    -0.100542869128E+04   -0.57180E-04   -0.12127E-04  3630   0.508E-02    0.269E-02
DAV:  38    -0.100542876663E+04   -0.75348E-04   -0.85528E-05  3225   0.485E-02    0.269E-02
DAV:  39    -0.100542887757E+04   -0.11094E-03   -0.34628E-04  4725   0.622E-02    0.286E-02
DAV:  40    -0.100542896225E+04   -0.84674E-04   -0.27092E-04  4470   0.568E-02    0.280E-02
DAV:  41    -0.100542896222E+04    0.25473E-07   -0.90886E-05  3645   0.437E-02
   1 F= -.10054290E+04 E0= -.10054261E+04  d E =-.565968E-02  mag=     3.3856

  FREE ENERGIE OF THE ION-ELECTRON SYSTEM (eV)
  ---------------------------------------------------
  free  energy   TOTEN  =     -1005.42896222 eV

  energy  without entropy=    -1005.42330254  energy(sigma->0) =    -1005.42613238

 dipolmoment           0.000000      0.000000      0.048327 electrons x Angstroem

 POSITION                                       TOTAL-FORCE (eV/Angst)
 -----------------------------------------------------------------------------------
      4.42505      1.51121     24.25813         0.015475     -0.048583     -0.035300
      4.42599      3.05151     24.26969         0.025347      0.038865     -0.026873
      5.57872      2.85909      8.86951        -0.374089      0.385059     -0.347635
      1.85237      2.84657      8.76103         0.080792      0.261002     -0.225372
      0.95690      6.52860      9.03428        -0.217370     -0.310245     -0.176923
      8.37581      2.03788      9.72455        -0.135945      0.366480      0.129849
      6.61073      6.52376      9.01086         0.573258     -0.394984     -0.258571
      1.56471      0.09240      9.80780        -0.278485      0.748495      0.102683
      6.01448      0.07852      9.82792         0.035603      0.738136      0.257568
      3.78932      7.13975      9.90514         0.138726      0.067767      0.030674
      4.94011      2.27851     24.56688        -0.056034      0.017421      0.028439
      6.50527      1.88906      9.92265         0.512268     -0.939924     -0.414353
      0.98369      1.89648      9.87179         0.354551     -0.721280     -0.309652
      1.93955      7.52566     10.01275         0.039756     -0.444232     -0.336863
      5.63309      7.49156     10.01415        -0.612988     -0.315511     -0.326895
      6.12221      2.50157     12.31291         0.051538      0.133463      0.258602
      1.54738      2.54295     12.24506        -0.016335      0.091547      0.088722
      1.48970      7.06360     12.43097        -0.018964     -0.090023      0.145371
      6.16952      7.08785     12.46846         0.213650     -0.025844      0.188541
      8.61068      4.59760     15.45841        -0.010357      0.152778     -0.063461
      3.99660      9.24806     15.48856        -0.025905     -0.004266      0.111815
      8.64707      0.01930     15.55281        -0.106658     -0.057663     -0.038111
      4.01662      4.61729     15.58761        -0.040825      0.100596     -0.188700
      1.68778      2.31001     18.77562         0.010822     -0.013018      0.210779
      6.31695      2.30285     18.78867        -0.010932     -0.005239      0.235000
      1.69567      6.92940     18.83380         0.018987      0.006854      0.233314
      6.31388      6.93446     18.94140        -0.014430     -0.007986      0.226702
      8.63901      4.62769     22.09935        -0.008938      0.012537      0.078556
      3.97680      9.24359     22.15592         0.041623      0.011912      0.072511
      3.97519      4.61118     22.19780         0.043948     -0.043291      0.069658
      8.64255      9.22627     22.13561        -0.014657     -0.004453      0.065585
      3.76610      0.84443      8.19965         0.124797     -0.075796      0.260030
      8.32152      4.42054      8.21342        -0.026248     -0.003316      0.352471
      8.39019      8.53902      8.32703        -0.073279     -0.033732      0.202852
      3.66470      4.92422      8.27500         0.042303      0.152837      0.403696
      8.46271      4.79698     12.08271        -0.003833     -0.043908      0.075720
      3.84045      0.16217     12.18670         0.037652     -0.063740     -0.074283
      8.46445      0.10841     12.22274        -0.035835     -0.003288     -0.049201
      3.89580      4.87268     12.21268        -0.037647      0.116372     -0.027413
      1.69834      2.31328     15.45152        -0.045914      0.073903      0.297102
      6.31621      2.28872     15.50081        -0.072534      0.105559      0.236015
      1.68126      6.92318     15.57557        -0.005540      0.041158      0.145680
      6.33361      6.94783     15.77091        -0.091914     -0.007543     -0.556490
      8.62832      4.60603     18.86833         0.004500      0.005414     -0.232794
      3.99639      0.01103     18.89984         0.000630     -0.015669     -0.249013
      8.63204      0.00201     18.89750         0.009894     -0.000261     -0.208365
      4.00488      4.59832     18.93764         0.000903      0.016821     -0.268986
      1.66385      2.30362     22.03617        -0.040963     -0.016271      0.023630
      1.68574      6.92421     22.12004        -0.047861      0.022421     -0.036894
      6.37551      2.29650     22.15626         0.012021      0.004204     -0.044688
      6.31415      6.92484     22.18637         0.035434      0.018464     -0.034729
 -----------------------------------------------------------------------------------
    total drift:                                0.036842     -0.044061     -0.002081
```

For H₂O alone:

```
  FREE ENERGIE OF THE ION-ELECTRON SYSTEM (eV)
  ---------------------------------------------------
  free  energy   TOTEN  =       -15.06444121 eV

  energy  without entropy=      -15.06444121  energy(sigma->0) =      -15.06444121
```

So E = −1005.4261 − (−989.6654) − (−15.0644) = −0.696 eV, against PET-MAD's −0.662. The largest force on the molecule's atoms is 0.07 eV/Å.

With NH₃:

```
       N       E                     dE             d eps       ncg     rms          rms(c)
DAV:   1    -0.101250476932E+04   -0.10125E+04   -0.23122E+01  6300   0.191E+01    0.775E+00
DAV:   2    -0.101058660371E+04    0.19182E+01   -0.38873E+01  6900   0.201E+01    0.572E+00
DAV:   3    -0.101055719415E+04    0.29410E-01   -0.17029E+00  7050   0.633E+00    0.351E+00
DAV:   4    -0.101050081088E+04    0.56383E-01   -0.23280E-01  7860   0.277E+00    0.260E+00
DAV:   5    -0.101043342734E+04    0.67384E-01   -0.20033E-01  7170   0.206E+00    0.161E+00
DAV:   6    -0.101043749055E+04   -0.40632E-02   -0.52597E-01  7395   0.252E+00    0.847E-01
DAV:   7    -0.101044751969E+04   -0.10029E-01   -0.25425E-01  6270   0.115E+00    0.791E-01
DAV:   8    -0.101043237480E+04    0.15145E-01   -0.40555E-02  7335   0.946E-01    0.597E-01
DAV:   9    -0.101043598762E+04   -0.36128E-02   -0.40471E-02  7380   0.757E-01    0.410E-01
DAV:  10    -0.101043862143E+04   -0.26338E-02   -0.12014E-02  7455   0.401E-01    0.341E-01
DAV:  11    -0.101044330611E+04   -0.46847E-02   -0.10209E-02  6870   0.297E-01    0.261E-01
DAV:  12    -0.101044668053E+04   -0.33744E-02   -0.14884E-02  7350   0.385E-01    0.188E-01
DAV:  13    -0.101044462420E+04    0.20563E-02   -0.55390E-03  6990   0.245E-01    0.161E-01
DAV:  14    -0.101044431669E+04    0.30751E-03   -0.39372E-03  6690   0.174E-01    0.138E-01
DAV:  15    -0.101044485865E+04   -0.54196E-03   -0.26457E-03  7095   0.175E-01    0.109E-01
DAV:  16    -0.101044552225E+04   -0.66361E-03   -0.60055E-03  6690   0.264E-01    0.689E-02
DAV:  17    -0.101044593563E+04   -0.41338E-03   -0.33274E-03  7140   0.154E-01    0.637E-02
DAV:  18    -0.101044607256E+04   -0.13693E-03   -0.80631E-04  6180   0.924E-02    0.582E-02
DAV:  19    -0.101044610527E+04   -0.32709E-04   -0.26228E-04  3840   0.561E-02
   1 F= -.10104461E+04 E0= -.10104433E+04  d E =-.569642E-02  mag=     3.3695

  FREE ENERGIE OF THE ION-ELECTRON SYSTEM (eV)
  ---------------------------------------------------
  free  energy   TOTEN  =     -1010.44610527 eV

  energy  without entropy=    -1010.44040885  energy(sigma->0) =    -1010.44325706

 dipolmoment           0.000000      0.000000     -0.428400 electrons x Angstroem

 POSITION                                       TOTAL-FORCE (eV/Angst)
 -----------------------------------------------------------------------------------
      1.67272      2.09137     25.79443        -0.001246      0.057320      0.015265
      0.81634      0.95100     25.00180        -0.077491     -0.050010     -0.074613
      2.44300      0.88497     25.01481         0.073359     -0.040760     -0.079905
      5.57872      2.85909      8.86951        -0.367733      0.385658     -0.346156
      1.85237      2.84657      8.76103         0.089787      0.268996     -0.233696
      0.95690      6.52860      9.03428        -0.228390     -0.318563     -0.179191
      8.37581      2.03788      9.72455        -0.117512      0.368073      0.128553
      6.61073      6.52376      9.01086         0.565619     -0.401563     -0.252509
      1.56471      0.09240      9.80780        -0.276848      0.742603      0.110456
      6.01448      0.07852      9.82792         0.024381      0.709437      0.257752
      3.78932      7.13975      9.90514         0.117926      0.069609      0.028053
      1.65454      1.52137     24.95724         0.005035      0.020885      0.091324
      6.50527      1.88906      9.92265         0.498607     -0.926425     -0.404354
      0.98369      1.89648      9.87179         0.334139     -0.725532     -0.304917
      1.93955      7.52566     10.01275         0.070388     -0.441201     -0.334827
      5.63309      7.49156     10.01415        -0.584351     -0.292031     -0.315865
      6.12221      2.50157     12.31291         0.051347      0.133794      0.264449
      1.54738      2.54295     12.24506        -0.014969      0.090590      0.075925
      1.48970      7.06360     12.43097        -0.018817     -0.088803      0.145563
      6.16952      7.08785     12.46846         0.207706     -0.031071      0.173644
      8.61068      4.59760     15.45841        -0.016910      0.152723     -0.053570
      3.99660      9.24806     15.48856        -0.020075     -0.003659      0.112171
      8.64707      0.01930     15.55281        -0.113124     -0.052141     -0.004156
      4.01662      4.61729     15.58761        -0.033537      0.106643     -0.210595
      1.68896      2.33224     18.76198         0.012428     -0.031340      0.268648
      6.31573      2.31845     18.79971        -0.009175     -0.023991      0.241097
      1.68653      6.94633     18.82898         0.019023     -0.006588      0.234267
      6.32149      6.95848     18.92745        -0.016310     -0.007505      0.277609
      8.60852      4.63725     22.11163         0.007347      0.014864      0.114885
      3.99840      9.25078     22.15581        -0.004220     -0.000231      0.104627
      4.01115      4.63909     22.16223         0.006902      0.012323      0.120341
      8.62921      9.25149     22.18088        -0.006800     -0.008345      0.129811
      3.76610      0.84443      8.19965         0.119798     -0.072016      0.250833
      8.32152      4.42054      8.21342        -0.027550     -0.010306      0.359079
      8.39019      8.53902      8.32703        -0.071068     -0.029137      0.214475
      3.66470      4.92422      8.27500         0.042859      0.148057      0.398573
      8.46271      4.79698     12.08271        -0.003105     -0.042043      0.075795
      3.84045      0.16217     12.18670         0.035711     -0.064201     -0.077715
      8.46445      0.10841     12.22274        -0.033681     -0.006508     -0.047807
      3.89580      4.87268     12.21268        -0.037508      0.118181     -0.033672
      1.69834      2.31328     15.45152        -0.055944      0.072963      0.312448
      6.31621      2.28872     15.50081        -0.060631      0.102629      0.226366
      1.68126      6.92318     15.57557        -0.024661      0.052961      0.117762
      6.33361      6.94783     15.77091        -0.070733      0.010383     -0.564569
      8.63583      4.61180     18.87832        -0.005430      0.011969     -0.258637
      3.98037      0.02774     18.89768         0.008547     -0.006398     -0.251012
      8.64635      0.03290     18.92328        -0.000899     -0.007945     -0.255559
      3.99511      4.61718     18.91950         0.004411      0.007844     -0.254418
      1.68462      2.34978     22.17831         0.004210     -0.009800     -0.089061
      1.68561      6.93445     22.07682         0.000886      0.009689     -0.047188
      6.30988      2.31072     22.08165         0.001832      0.027419     -0.069454
      6.31366      6.94491     22.17335        -0.003535      0.002500     -0.106328
 -----------------------------------------------------------------------------------
    total drift:                                0.034534     -0.026103     -0.038787
```

For NH₃ alone:

```
  FREE ENERGIE OF THE ION-ELECTRON SYSTEM (eV)
  ---------------------------------------------------
  free  energy   TOTEN  =       -20.19720939 eV

  energy  without entropy=      -20.19720939  energy(sigma->0) =      -20.19720939
```

So E = −1010.4433 − (−989.6654) − (−20.1972) = −0.581 eV, against PET-MAD's −0.660. The largest force on the molecule's atoms is 0.12 eV/Å.

With CO₂:

```
       N       E                     dE             d eps       ncg     rms          rms(c)
DAV:   1    -0.101562796415E+04   -0.10156E+04   -0.16034E+01  6210   0.165E+01    0.470E+00
DAV:   2    -0.101542996060E+04    0.19800E+00   -0.42888E+00  7410   0.119E+01    0.312E+00
DAV:   3    -0.101540333400E+04    0.26627E-01   -0.49451E-01  7215   0.295E+00    0.273E+00
DAV:   4    -0.101534140728E+04    0.61927E-01   -0.11501E-01  7740   0.188E+00    0.200E+00
DAV:   5    -0.101531894807E+04    0.22459E-01   -0.20104E+00  6930   0.268E+00    0.732E-01
DAV:   6    -0.101531519291E+04    0.37552E-02   -0.20676E-01  6945   0.154E+00    0.713E-01
DAV:   7    -0.101529484884E+04    0.20344E-01   -0.82261E-02  7350   0.959E-01    0.555E-01
DAV:   8    -0.101528315397E+04    0.11695E-01   -0.14366E-01  6750   0.522E-01    0.468E-01
DAV:   9    -0.101528391885E+04   -0.76488E-03   -0.10680E-02  7035   0.316E-01    0.392E-01
DAV:  10    -0.101528265520E+04    0.12636E-02   -0.25136E-02  6150   0.543E-01    0.254E-01
DAV:  11    -0.101529348264E+04   -0.10827E-01   -0.25068E-02  6540   0.430E-01    0.303E-01
DAV:  12    -0.101528729692E+04    0.61857E-02   -0.68956E-03  6885   0.243E-01    0.289E-01
DAV:  13    -0.101529256157E+04   -0.52647E-02   -0.32738E-03  6480   0.155E-01    0.283E-01
DAV:  14    -0.101529418745E+04   -0.16259E-02   -0.31708E-03  6975   0.165E-01    0.262E-01
DAV:  15    -0.101525515055E+04    0.39037E-01   -0.61954E-02  5700   0.523E-01    0.269E-01
DAV:  16    -0.101522813945E+04    0.27011E-01   -0.20755E-02  7470   0.474E-01    0.266E-01
DAV:  17    -0.101524164168E+04   -0.13502E-01   -0.61424E-03  6465   0.208E-01    0.254E-01
DAV:  18    -0.101525490220E+04   -0.13261E-01   -0.20734E-03  6420   0.145E-01    0.257E-01
DAV:  19    -0.101525361747E+04    0.12847E-02   -0.11720E-03  5205   0.867E-02    0.241E-01
DAV:  20    -0.101526968496E+04   -0.16067E-01   -0.74563E-03  5610   0.162E-01    0.187E-01
DAV:  21    -0.101528622969E+04   -0.16545E-01   -0.12159E-02  6255   0.187E-01    0.123E-01
DAV:  22    -0.101530177029E+04   -0.15541E-01   -0.13163E-02  6300   0.220E-01    0.746E-02
DAV:  23    -0.101530564664E+04   -0.38764E-02   -0.10159E-02  7080   0.213E-01    0.740E-02
DAV:  24    -0.101530522483E+04    0.42181E-03   -0.27814E-03  7185   0.130E-01    0.796E-02
DAV:  25    -0.101530400190E+04    0.12229E-02   -0.78914E-04  5595   0.869E-02    0.631E-02
DAV:  26    -0.101530279922E+04    0.12027E-02   -0.22327E-03  6705   0.994E-02    0.466E-02
DAV:  27    -0.101530300337E+04   -0.20415E-03   -0.92210E-04  5490   0.610E-02    0.503E-02
DAV:  28    -0.101530325642E+04   -0.25305E-03   -0.46631E-04  3465   0.421E-02    0.565E-02
DAV:  29    -0.101530294306E+04    0.31335E-03   -0.23167E-04  3585   0.552E-02    0.492E-02
DAV:  30    -0.101530252884E+04    0.41423E-03   -0.16532E-02  5265   0.661E-02    0.428E-02
DAV:  31    -0.101530224940E+04    0.27944E-03   -0.35982E-04  4695   0.586E-02    0.331E-02
DAV:  32    -0.101530219453E+04    0.54873E-04   -0.32937E-04  3705   0.411E-02    0.321E-02
DAV:  33    -0.101530167068E+04    0.52385E-03   -0.14595E-03  4500   0.768E-02    0.234E-02
DAV:  34    -0.101529964523E+04    0.20254E-02   -0.25469E-03  4935   0.820E-02    0.223E-02
DAV:  35    -0.101529718507E+04    0.24602E-02   -0.20433E-03  4800   0.813E-02    0.262E-02
DAV:  36    -0.101529353665E+04    0.36484E-02   -0.14359E-03  4380   0.712E-02    0.286E-02
DAV:  37    -0.101529272853E+04    0.80812E-03   -0.27980E-04  4440   0.579E-02    0.291E-02
DAV:  38    -0.101529000487E+04    0.27237E-02   -0.58679E-04  4275   0.575E-02    0.307E-02
DAV:  39    -0.101528554081E+04    0.44641E-02   -0.12360E-03  4800   0.713E-02    0.323E-02
DAV:  40    -0.101527975252E+04    0.57883E-02   -0.13735E-03  4995   0.756E-02    0.361E-02
DAV:  41    -0.101528400359E+04   -0.42511E-02   -0.90361E-04  4005   0.714E-02    0.334E-02
DAV:  42    -0.101528395892E+04    0.44676E-04   -0.81253E-05  3795   0.448E-02
   1 F= -.10152840E+04 E0= -.10152807E+04  d E =-.658063E-02  mag=     3.9319

  FREE ENERGIE OF THE ION-ELECTRON SYSTEM (eV)
  ---------------------------------------------------
  free  energy   TOTEN  =     -1015.28395892 eV

  energy  without entropy=    -1015.27737829  energy(sigma->0) =    -1015.28066860

 dipolmoment           0.000000      0.000000     -0.138947 electrons x Angstroem

 POSITION                                       TOTAL-FORCE (eV/Angst)
 -----------------------------------------------------------------------------------
      2.04515      0.01301     24.91849        -0.070894     -0.016291     -0.105248
      5.57872      2.85909      8.86951        -0.370272      0.353766     -0.324883
      1.85237      2.84657      8.76103         0.089551      0.237923     -0.208526
      0.95690      6.52860      9.03428        -0.180789     -0.284616     -0.137360
      8.37581      2.03788      9.72455        -0.123244      0.348237      0.144861
      6.61073      6.52376      9.01086         0.523373     -0.363872     -0.208755
      1.56471      0.09240      9.80780        -0.265434      0.725886      0.094278
      6.01448      0.07852      9.82792         0.011826      0.680407      0.244159
      3.78932      7.13975      9.90514         0.142204      0.065259      0.039384
      2.02961      1.17371     24.94519         0.006189      0.156406      0.021790
      2.02959      8.10713     24.95740         0.008421     -0.154308      0.018644
      6.50527      1.88906      9.92265         0.506145     -0.894845     -0.414520
      0.98369      1.89648      9.87179         0.351615     -0.698970     -0.313016
      1.93955      7.52566     10.01275         0.042331     -0.451940     -0.350057
      5.63309      7.49156     10.01415        -0.576238     -0.302323     -0.333050
      6.12221      2.50157     12.31291         0.050612      0.130328      0.262750
      1.54738      2.54295     12.24506        -0.009922      0.088530      0.083196
      1.48970      7.06360     12.43097        -0.013024     -0.092276      0.141597
      6.16952      7.08785     12.46846         0.209905     -0.032271      0.171633
      8.61068      4.59760     15.45841        -0.020137      0.146028     -0.061840
      3.99660      9.24806     15.48856        -0.030609     -0.000639      0.084674
      8.64707      0.01930     15.55281        -0.115454     -0.044496     -0.009373
      4.01662      4.61729     15.58761        -0.043336      0.104419     -0.222019
      1.64902      2.33632     18.77990        -0.008072     -0.015008      0.228281
      6.27241      2.32154     18.79886        -0.005175     -0.004884      0.230740
      1.64168      6.94813     18.83155        -0.003704      0.011685      0.215486
      6.27898      6.96411     18.92937        -0.008720      0.000162      0.224820
      8.56455      4.62769     22.11889        -0.044008      0.003973      0.045713
      3.94021      0.00847     22.11827        -0.011179     -0.006715      0.081953
      3.95927      4.63296     22.16594         0.018796     -0.002253      0.038179
      8.59223      0.01301     22.19231         0.012087      0.000722      0.064812
      3.76610      0.84443      8.19965         0.122173     -0.069241      0.261119
      8.32152      4.42054      8.21342        -0.021418      0.000191      0.327539
      8.39019      8.53902      8.32703        -0.066971     -0.039932      0.196925
      3.66470      4.92422      8.27500         0.042750      0.155625      0.383808
      8.46271      4.79698     12.08271        -0.000769     -0.043704      0.070205
      3.84045      0.16217     12.18670         0.038292     -0.066036     -0.078948
      8.46445      0.10841     12.22274        -0.031588     -0.004093     -0.044196
      3.89580      4.87268     12.21268        -0.036155      0.114678     -0.033018
      1.69834      2.31328     15.45152        -0.074478      0.077195      0.311418
      6.31621      2.28872     15.50081        -0.065415      0.104213      0.235670
      1.68126      6.92318     15.57557        -0.043289      0.050161      0.137328
      6.33361      6.94783     15.77091        -0.073974      0.008472     -0.567995
      8.59050      4.62000     18.87626         0.007496      0.009040     -0.226286
      3.94203      0.02335     18.87822         0.007103     -0.007585     -0.221380
      8.60445      0.03124     18.92869         0.006924     -0.015560     -0.239356
      3.95476      4.62840     18.91572         0.022225      0.001978     -0.217196
      1.63733      2.34497     22.10004         0.011667      0.010977      0.019044
      1.62933      6.91390     22.12476         0.032922      0.018623     -0.003286
      6.25888      2.31657     22.09299         0.022595      0.017364     -0.031108
      6.25946      6.95022     22.16635         0.027069     -0.010394     -0.028589
 -----------------------------------------------------------------------------------
    total drift:                               -0.097684      0.024644      0.043216
```

For CO₂ alone:

```
  FREE ENERGIE OF THE ION-ELECTRON SYSTEM (eV)
  ---------------------------------------------------
  free  energy   TOTEN  =       -25.19075556 eV

  energy  without entropy=      -25.19075556  energy(sigma->0) =      -25.19075556
```

So E = −1015.2807 − (−989.6654) − (−25.1908) = −0.424 eV, against PET-MAD's −0.539. The largest force on the molecule's atoms is 0.16 eV/Å.

### Result

| Molecule | PET-MAD (eV) | DFT at that geometry, where checked (eV) | Closest contacts (Å) |
| --- | --- | --- | --- |
| H₂O | −0.66 | −0.70 | H–Se 2.63, O–Ba 2.81 |
| NH₃ | −0.66 | −0.58 | N–Ba 2.90, H–Ba 3.27 |
| CO₂ | −0.54 | −0.42 | O–Ba 3.10, C–Se 3.38 |
| CO | −0.33 |  | C–Ba 3.14, O–Ba 4.26 |
| H₂O, split | 0.76 |  | H–Se 1.47, O–Ba 2.55 |

DFT differs from PET-MAD by −0.03, +0.08 and +0.11 eV. The largest in size, 0.11 eV, is taken as PET-MAD's error bar for the molecules that were checked.

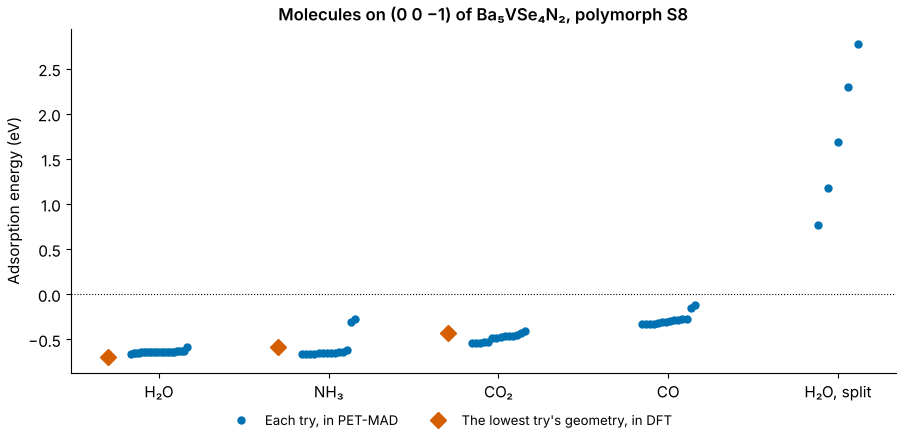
The adsorption energy at the end of each try that counts. Below zero the molecule is bound.

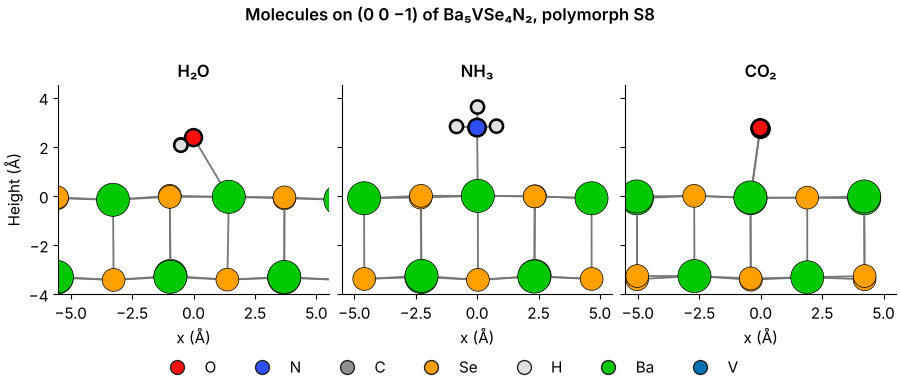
The geometries of the most strongly bound molecules in PET-MAD, seen along y, with a slice of the slab 7.2 Å deep. The molecule's atoms have heavy outlines and are drawn in front, and heights are from the face's outermost atom, which can lie outside the slice.

### Limits

These are static energies at 0 K for one molecule in each cell, with no zero-point energy or entropy. No barrier to splitting was calculated, and a search from random starts can miss the lowest site. Molecules with a spin, such as O₂, were left out, as PET-MAD has none. CO₂ was only started straight, and its lowest try stayed nearly so. Bent and bonded to the face, it might bind far more strongly.

## Native point defects in polymorph S8 of Ba₅VSe₄N₂

### The set-up

The host is state S8. Its space group is P1, with 48 atoms in its smallest cell.

Each defect is put in a supercell of 96 atoms, whose edges are 13.08, 13.09 and 17.74 Å and whose angles are 90.2°, 70.7° and 90.0°. A defect lies 13.08 Å from its nearest image. The supercell's vectors are the rows (−1, −1, 0), (−1, 1, 0) and (0, 0, −1) in the small cell's. The cell is held at the perfect crystal's size and shape, as suits a dilute defect, and all the atoms move, with no symmetry imposed.

The energies are from VASP in r²SCAN+rVV10, with plane waves to 420 eV and lighter PAW datasets than the crystal's own relaxation had, as is usual for supercells. The supercell has one k-point, (0.230, 0.270, 0.333), chosen so that the waves of the shortest lattice vectors are small there, which is meant to average a defect level's dispersion. A second point, (0.147, −0.272, −0.417), is used to measure the error of that choice. VASP's output for the small cell, with these settings, ended as follows.

```
       N       E                     dE             d eps       ncg     rms          rms(c)
...
DAV:  15    -0.960258558755E+03   -0.13345E-02   -0.16405E-02 13350   0.332E-01    0.383E-01
DAV:  16    -0.960258560305E+03   -0.15497E-05   -0.66309E-03 13665   0.192E-01    0.284E-01
DAV:  17    -0.960257952600E+03    0.60771E-03   -0.30407E-03 13500   0.240E-01    0.149E-01
DAV:  18    -0.960257567597E+03    0.38500E-03   -0.51623E-03 13065   0.195E-01    0.979E-02
DAV:  19    -0.960257639986E+03   -0.72389E-04   -0.18138E-03 11565   0.839E-02    0.612E-02
DAV:  20    -0.960257599588E+03    0.40398E-04   -0.36358E-04 11280   0.428E-02    0.438E-02
DAV:  21    -0.960257564106E+03    0.35482E-04   -0.13227E-04 10530   0.330E-02    0.300E-02
DAV:  22    -0.960257549194E+03    0.14912E-04   -0.92040E-05  9555   0.307E-02
   1 F= -.96025755E+03 E0= -.96025755E+03  d E =-.768952E-11  mag=     3.9997

  free  energy   TOTEN  =      -960.25754919 eV
  energy  without entropy=     -960.25754919  energy(sigma->0) =     -960.25754919
```

The perfect supercell's runs took 7 min of wall time on 60 CPU cores. VASP's last iterations for it, and its energy in eV, were these.

```
       N       E                     dE             d eps       ncg     rms          rms(c)
...
DAV:  15    -0.192057780575E+04   -0.43148E-02   -0.67024E-02  2055   0.475E-01    0.597E-01
DAV:  16    -0.192057847441E+04   -0.66866E-03   -0.19828E-02  2085   0.290E-01    0.411E-01
DAV:  17    -0.192057900168E+04   -0.52727E-03   -0.12935E-02  2070   0.255E-01    0.277E-01
DAV:  18    -0.192057831970E+04    0.68198E-03   -0.11107E-02  2145   0.236E-01    0.141E-01
DAV:  19    -0.192057861844E+04   -0.29874E-03   -0.52827E-03  1875   0.119E-01    0.121E-01
DAV:  20    -0.192057855271E+04    0.65736E-04   -0.40440E-04  1110   0.423E-02
   1 F= -.19205786E+04 E0= -.19205786E+04  d E =-.758511E-31  mag=     8.0000

  free  energy   TOTEN  =     -1920.57855271 eV
  energy  without entropy=    -1920.57855271  energy(sigma->0) =    -1920.57855271
```

With the second sampling of k, which measures the error of the first, it gave this.

```
   1 F= -.19200327E+04 E0= -.19200327E+04  d E =-.135782E-15  mag=     8.0003
```

Its levels round the gap, in eV, were these.

```
 spin component 1
 k-point     1 :       0.2300    0.2700    0.3330
  band No.  band energies     occupation
    379       2.6130      1.00000
    380       2.6933      1.00000
    381       2.7518      1.00000
    382       2.8176      1.00000
    383       2.9332      1.00000
    384       2.9657      1.00000
    385       3.7262      0.00000
    386       3.8269      0.00000
    387       3.8764      0.00000
    388       3.9755      0.00000
    389       4.0336      0.00000
    390       4.0595      0.00000
 spin component 2
 k-point     1 :       0.2300    0.2700    0.3330
  band No.  band energies     occupation
    371       1.0948      1.00000
    372       1.1835      1.00000
    373       1.2804      1.00000
    374       1.2973      1.00000
    375       1.3706      1.00000
    376       1.4827      1.00000
    377       3.7566      0.00000
    378       3.8367      0.00000
    379       3.8858      0.00000
    380       4.0608      0.00000
    381       4.0609      0.00000
    382       4.1130      0.00000
```

It printed this electrostatic potential at each atom, as an electron's energy in eV. Its atoms are N 1 to 16, V 17 to 24, Se 25 to 56 and Ba 57 to 96.

```
       1 -67.5711       2 -67.9715       3 -67.9741       4 -67.5957       5 -67.9239
       6 -67.5898       7 -68.1147       8 -67.6774       9 -67.5713      10 -67.9714
      11 -67.9743      12 -67.5959      13 -67.9239      14 -67.5893      15 -68.1148
      16 -67.6776      17 -55.1398      18 -55.3477      19 -55.1207      20 -55.3415
      21 -55.1399      22 -55.3473      23 -55.1214      24 -55.3413      25 -59.0805
      26 -58.9835      27 -59.3097      28 -59.2122      29 -59.1376      30 -59.1852
      31 -59.3435      32 -59.1876      33 -59.0611      34 -58.9883      35 -59.3923
      36 -59.2661      37 -59.0984      38 -59.0713      39 -59.2420      40 -59.2142
      41 -59.0805      42 -58.9835      43 -59.3098      44 -59.2122      45 -59.1376
      46 -59.1852      47 -59.3434      48 -59.1876      49 -59.0610      50 -58.9883
      51 -59.3924      52 -59.2661      53 -59.0984      54 -59.0713      55 -59.2419
      56 -59.2142      57 -42.2169      58 -42.1934      59 -42.4056      60 -41.9131
      61 -42.2846      62 -42.2292      63 -42.2789      64 -42.2805      65 -41.6322
      66 -42.6827      67 -42.2398      68 -42.3286      69 -42.2759      70 -41.5857
      71 -42.1502      72 -42.2322      73 -42.4152      74 -42.3477      75 -42.0079
      76 -42.4051      77 -42.2168      78 -42.1934      79 -42.4057      80 -41.9132
      81 -42.2847      82 -42.2292      83 -42.2788      84 -42.2804      85 -41.6320
      86 -42.6827      87 -42.2398      88 -42.3286      89 -42.2759      90 -41.5857
      91 -42.1502      92 -42.2322      93 -42.4152      94 -42.3477      95 -42.0079
      96 -42.4051
```

With these settings the largest force in the small cell was 0.822 eV/Å, so its atoms were relaxed again, which left 0.019 eV/Å on a 3×3×2 mesh. All the work on the small cell took 92 min of wall time on 60 CPU cores. The perfect supercell's energy is −1920.5785 eV, or −20.0060 eV per atom, against −960.2575/48 = −20.0054 from the small cell on that mesh. Defects are compared with the perfect supercell, and the second sampling shows how much of that difference cancels. The ions' moments start parallel. A Hubbard term is added, with U − J = 1.8 eV on the d shell of V (fitted so that the shell has HSE06's moment in polymorph S1), in the crystal and in every phase that holds that element.

A defect's formation energy is

E_f = E_defect − E_perfect + E_corr − Σ n_i μ_i + q (E_v + E_F),

where n_i atoms of element i are added from a reservoir at the chemical potential μ_i, q is the defect's charge, E_v is the top of the valence band, E_F is the Fermi level above it, and E_corr removes what the charge owes to the cell's finite size. The sections that follow find each term.

The builds of VASP (r numbers its revisions) were r9 and r10 for the crystal's own cells, and r8 and an earlier one for the competing phases.

### The band edges and the screening

These are the small cell's levels, in eV, at the k-points that hold the valence band's top and the conduction band's bottom.

```
 spin component 1
 k-point     3 :       0.0000    0.3333    0.0000
  band No.  band energies     occupation
    189       2.5233      1.00000
    190       2.6686      1.00000
    191       2.8016      1.00000
    192       2.9855      1.00000
    193       3.8956      0.00000
    194       3.9781      0.00000
    195       4.0555      0.00000

 spin component 1
 k-point     1 :       0.0000    0.0000    0.5000
  band No.  band energies     occupation
    190       2.7398      1.00000
    191       2.7682      1.00000
    192       2.9854      1.00000
    193       3.4489      0.00000
    194       3.6185      0.00000
    195       3.6503      0.00000
    196       3.7510      0.00000
```

In the small cell the valence band's top is at 2.986 eV and the conduction band's bottom at 3.449 eV, from the cell's mean electrostatic potential. That is a gap of 0.46 eV with the Hubbard term, against 0.12 eV with the fuller PAW datasets and cutoff of the crystal's own relaxation and no such term.

The edges aren't shifted to a hybrid functional's here, so E_v = 2.986 eV and the gap of 0.46 eV are those of r²SCAN+rVV10+U. The calculation of the optical properties, which has its error bar, gave this polymorph an HSE06 gap of 0.72 eV, 0.26 eV wider than the one used here. So a level's distance from an edge may be off by about that much, and the free carriers are probably overcounted.

A charged defect is screened by both the electrons and the relaxed ions, so its correction needs the static permittivity.

DFT gave this polymorph's dielectric response for other orderings, or for a structure that had relaxed away from this one, so its mean over directions stands in for the tensor, and its principal values are 13.1, 13.1 and 13.1.

| Static permittivity | x | y | z |
|---|---|---|---|
| x | 13.15 | 0.00 | 0.00 |
| y | 0.00 | 13.15 | 0.00 |
| z | 0.00 | 0.00 | 13.15 |

### The chemical potentials

The potentials must add up to the crystal's energy, and mustn't be so high that another phase would grow instead. From the competing phases that the structure search had relaxed in its learned potential, those that bound this region were picked, with the pure elements, and calculated with the supercells' settings. Each takes the form that that potential puts lowest at 0 K, or a nearly equal one, so molecular elements are solids or lone molecules with no thermal energy. A U suits ions and not metals, so the pure metals that have one, and their alloys, may be far too high, the more so if they ran without moments. That shifts their Δμ and every value against the pure elements, but cancels under any condition that those phases don't bound. A phase whose cell had already been relaxed in DFT, for the crystal's stability, keeps that cell, and only its atoms move.

VASP's last line for each phase is this, with the cell that it's for.

```
N12V4Ba8        1 F= -.39571132E+03 E0= -.39571132E+03  d E =-.328029E-31
Ba1             1 F= -.26196286E+02 E0= -.26193293E+02  d E =-.598479E-02
N1V1            1 F= -.23677427E+02 E0= -.23676961E+02  d E =-.933190E-03
N3V6            1 F= -.10836058E+03 E0= -.10836045E+03  d E =-.258879E-03
Ba1Se1          1 F= -.45054544E+02 E0= -.45054544E+02  d E =-.254044E-21
V1              1 F= -.11928672E+02 E0= -.11924081E+02  d E =-.918090E-02
Se3             1 F= -.42476266E+02 E0= -.42476266E+02  d E =-.316101E-14
N8              1 F= -.71353963E+02 E0= -.71353963E+02  d E =-.110970E-37
```

A phase's energy is its E0 over its atoms, and its formation energy is that less the pure elements' in the same proportions. For the crystal that is −20.0054 − (0.4167 × (−26.1933) + 0.0833 × (−11.9241) + 0.3333 × (−14.1588) + 0.1667 × (−8.9192)) = −1.892 eV per atom.

| Phase | Space group | Energy (eV/atom) | Formation energy (eV/atom) | In the learned potential | Source |
|---|---|---|---|---|---|
| Ba₂VN₃ | Cmce | −16.4880 | −1.310 | −1.116 | DFT |
| Ba | Im-3m | −26.1933 | 0.000 | 0.000 | DFT |
| VN | P-6m2 | −11.8385 | −1.417 | −1.175 | DFT |
| V₂N | P-31m | −12.0400 | −1.118 | −0.980 | DFT |
| BaSe | Fm-3m | −22.5273 | −2.351 | −2.396 | DFT |
| V | Im-3m | −11.9241 | 0.000 | 0.000 | DFT |
| Se | P3_221 | −14.1588 | 0.000 | 0.000 | DFT |
| N | P2_13 | −8.9192 | 0.000 | 0.000 | DFT |
| Ba₅VSe₄N₂ | P1 | −20.0054 | −1.892 |  | DFT |

With these settings the crystal lies 121 meV per atom above a mixture of Ba₂VN₃, VN and BaSe, so no chemical potentials make it stable. A choice has to be made, and the one made here is to raise every other phase by those 121 meV per atom. The crystal then just touches that mixture, and the potentials can move only as far as the mixture's own can. This describes a metastable crystal that is kept from splitting, and a potential can exceed its pure element's by that much.

Writing Δμ for a potential less the pure element's, the crystal requires 0.4167 Δμ(Ba) + 0.0833 Δμ(V) + 0.3333 Δμ(Se) + 0.1667 Δμ(N) = −1.892 eV. The region's corners are these, in eV.

| Δμ(Ba) | Δμ(V) | Δμ(Se) | Δμ(N) | Phases that it touches |
|---|---|---|---|---|
| −2.39 | −2.71 | −2.07 | 0.12 | Ba₂VN₃, VN, BaSe, N |
| −0.08 | −0.40 | −4.38 | −2.19 | Ba₂VN₃, VN, V₂N, BaSe |

Two conditions are followed in full, each the mean of the corners at one extreme. N-rich, where the crystal touches Ba₂VN₃, VN, BaSe and N, has Δμ = −2.39 eV for Ba, −2.71 eV for V, −2.07 eV for Se and 0.12 eV for N. N-poor, where the crystal touches Ba₂VN₃, VN, V₂N and BaSe, has Δμ = −0.08 eV for Ba, −0.40 eV for V, −4.38 eV for Se and −2.19 eV for N.

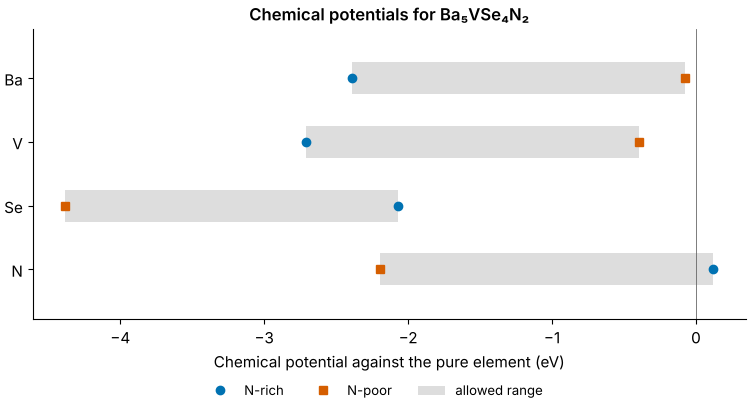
The range over which each element's chemical potential can vary, and its values under the two conditions that are used. The ranges aren't independent, since the potentials must add up to the crystal's own energy.

### Choosing each defect's site

The small cell has 48 distinct sites, and the widest corners of the atoms' Voronoi cells give 8 distinct voids. Its vectors are (9.255, −0.003, −0.012), (−0.001, 9.252, −0.006) and (4.125, 4.220, 16.729) Å.

| Site | Fractional coordinates | In the small cell | Nearest atom (Å) |
|---|---|---|---|
| Ba1 | 0.903 0.317 0.348 | 1 |  |
| Ba2 | 0.732 0.153 0.168 | 1 |  |
| Ba3 | 0.074 0.489 0.948 | 1 |  |
| Ba4 | 0.241 0.664 0.737 | 1 |  |
| Ba5 | 0.061 0.975 0.564 | 1 |  |
| Ba6 | 0.401 0.316 0.354 | 1 |  |
| Ba7 | 0.739 0.655 0.156 | 1 |  |
| Ba8 | 0.582 0.505 0.955 | 1 |  |
| Ba9 | 0.810 0.634 0.738 | 1 |  |
| Ba10 | 0.069 0.481 0.537 | 1 |  |
| Ba11 | 0.402 0.818 0.351 | 1 |  |
| Ba12 | 0.241 0.661 0.149 | 1 |  |
| Ba13 | 0.589 0.004 0.951 | 1 |  |
| Ba14 | 0.687 0.146 0.724 | 1 |  |
| Ba15 | 0.557 0.475 0.562 | 1 |  |
| Ba16 | 0.900 0.818 0.354 | 1 |  |
| Ba17 | 0.242 0.158 0.152 | 1 |  |
| Ba18 | 0.058 0.000 0.963 | 1 |  |
| Ba19 | 0.238 0.146 0.744 | 1 |  |
| Ba20 | 0.556 0.969 0.564 | 1 |  |
| V1 | 0.503 0.406 0.803 | 1 |  |
| V2 | 0.506 0.806 0.806 | 1 |  |
| V3 | 0.896 0.910 0.812 | 1 |  |
| V4 | 0.875 0.292 0.837 | 1 |  |
| Se1 | 0.491 0.908 0.151 | 1 |  |
| Se2 | 0.153 0.067 0.351 | 1 |  |
| Se3 | 0.324 0.762 0.947 | 1 |  |
| Se4 | 0.822 0.233 0.540 | 1 |  |
| Se5 | 0.988 0.907 0.157 | 1 |  |
| Se6 | 0.153 0.569 0.348 | 1 |  |
| Se7 | 0.333 0.250 0.938 | 1 |  |
| Se8 | 0.310 0.231 0.551 | 1 |  |
| Se9 | 0.994 0.408 0.149 | 1 |  |
| Se10 | 0.651 0.566 0.354 | 1 |  |
| Se11 | 0.813 0.241 0.985 | 1 |  |
| Se12 | 0.310 0.726 0.547 | 1 |  |
| Se13 | 0.486 0.409 0.155 | 1 |  |
| Se14 | 0.646 0.063 0.362 | 1 |  |
| Se15 | 0.838 0.741 0.962 | 1 |  |
| Se16 | 0.819 0.726 0.550 | 1 |  |
| N1 | 0.461 0.352 0.723 | 1 |  |
| N2 | 0.688 0.345 0.819 | 1 |  |
| N3 | 0.495 0.605 0.800 | 1 |  |
| N4 | 0.447 0.931 0.730 | 1 |  |
| N5 | 0.687 0.861 0.813 | 1 |  |
| N6 | 0.022 0.865 0.733 | 1 |  |
| N7 | 0.921 0.103 0.820 | 1 |  |
| N8 | 0.010 0.438 0.803 | 1 |  |
| void 1 | 0.005 0.200 0.650 | 1 | 2.85 |
| void 2 | 0.293 0.964 0.047 | 1 | 2.84 |
| void 3 | 0.282 0.446 0.045 | 1 | 2.84 |
| void 4 | 0.608 0.765 0.455 | 1 | 2.83 |
| void 5 | 0.200 0.866 0.251 | 1 | 2.83 |
| void 6 | 0.349 0.023 0.454 | 1 | 2.83 |
| void 7 | 0.448 0.612 0.255 | 1 | 2.82 |
| void 8 | 0.952 0.608 0.249 | 1 | 2.81 |

Every vacancy, interstitial and antisite was first relaxed, shaken and neutral, in the potential PET-MAD, with the far atoms held, and the lowest site of each kind went on to DFT. Cations and anions were put on one another's sites only where their electronegativities are close. Such a potential knows no charge states, so a charged defect may prefer another site. The table gives the energy that it returned for each, in eV, with a star where the relaxation hadn't ended. The perfect supercell's was −602.182.

| Defect | Sites | Chosen |
|---|---|---|
| Ba vacancy | Ba1 −596.942; Ba2 −597.300; Ba3 −598.552; Ba4 −598.426; Ba5 −597.607; Ba6 −596.978; Ba7 −597.267; Ba8 −598.244; Ba9 −598.207; Ba10 −597.849; Ba11 −596.974; Ba12 −597.325; Ba13 −598.129; Ba14 −598.451; Ba15 −597.332; Ba16 −596.924; Ba17 −597.422; Ba18 −598.616; Ba19 −597.753; Ba20 −597.559 | Ba18 |
| Ba interstitial | void 1 −602.172; void 2 −600.681; void 3 −601.067; void 4 −600.696; void 5 −600.750; void 6 −601.032; void 7 −600.647; void 8 −600.616 | void 1 |
| Ba-on-V antisite | V1 −593.416; V2 −592.998; V3 −593.441; V4 −592.991* | V3 |
| V vacancy | V1 −590.532; V2 −590.509; V3 −590.771; V4 −589.732 | V3 |
| V interstitial | void 1 −608.191*; void 2 −605.482; void 3 −605.577; void 4 −605.516; void 5 −605.547; void 6 −605.688; void 7 −605.424; void 8 −605.418 | void 1 |
| V-on-Ba antisite | Ba1 −602.167; Ba2 −602.520; Ba3 −603.541; Ba4 −605.141; Ba5 −602.464*; Ba6 −602.197; Ba7 −602.303; Ba8 −604.706; Ba9 −605.835*; Ba10 −602.824; Ba11 −602.111*; Ba12 −602.455; Ba13 −604.622; Ba14 −605.919; Ba15 −603.590*; Ba16 −602.039; Ba17 −602.566*; Ba18 −605.314; Ba19 −604.783; Ba20 −602.517 | Ba14 |
| Se vacancy | Se1 −592.727; Se2 −592.730; Se3 −593.377; Se4 −592.982; Se5 −592.793; Se6 −592.747; Se7 −593.311; Se8 −592.838; Se9 −592.782; Se10 −592.716; Se11 −593.727; Se12 −592.818; Se13 −592.720; Se14 −592.700; Se15 −593.730; Se16 −592.919 | Se15 |
| Se interstitial | void 1 −608.406; void 2 −606.240; void 3 −606.730; void 4 −604.941; void 5 −604.931; void 6 −605.055; void 7 −604.897; void 8 −604.974 | void 1 |
| Se-on-N antisite | N1 −597.086; N2 −595.856; N3 −595.914; N4 −597.377; N5 −595.854; N6 −597.500; N7 −596.172; N8 −597.715 | N8 |
| N vacancy | N1 −589.639; N2 −589.104; N3 −589.203; N4 −589.683; N5 −589.227; N6 −589.838; N7 −589.380; N8 −589.829 | N6 |
| N interstitial | void 1 −612.431*; void 2 −609.883; void 3 −610.286; void 4 −608.475; void 5 −608.519; void 6 −608.594; void 7 −608.507; void 8 −608.538 | void 1 |
| N-on-Se antisite | Se1 −603.418; Se2 −603.322; Se3 −605.116; Se4 −603.821; Se5 −603.705; Se6 −603.651; Se7 −605.123; Se8 −603.700; Se9 −603.533; Se10 −603.164; Se11 −606.244; Se12 −603.785; Se13 −603.485; Se14 −603.401; Se15 −605.706; Se16 −603.545 | Se11 |

Together these 128 relaxations took 3 min of wall time on 60 CPU cores.

### How a charged supercell is read

A charged supercell has a neutralising background, and its charge meets its own images. The correction is that of Kumagai and Oba: the energy of a point charge's lattice in the permittivity above is taken away, and so is q times the constant by which the potential at the far atoms differs from that point charge's. The scatter about that constant, to which strain, shifted layers and any carrier held far from the defect also add, goes into the error bar. One thing is added to their method. A host atom whose potential misses the far atoms' median by over 1.5 V, and five times their median miss, has usually changed its charge or its bonds. So it and its nearest neighbours aren't counted among the far atoms.

Each defect's orbitals are measured from the perfect supercell's highest filled level, 2.966 eV, after aligning the two cells' mean potentials. Those well inside its gap, which ends at 0.76 eV on this scale, are listed, with the last filled and first empty ones. That highest level isn't E_v, since the supercell's one k-point misses the true band edges. In the same functional those lie at 0.02 and 0.48 eV on this scale. Atoms are numbered as in each supercell.

An orbital spans 1/Σw² atoms, where w are its shares in the atoms' spheres. The perfect supercell's highest filled and lowest empty orbitals span 10.5 and 51.5. A carrier counts as gone to a band if its orbital spans over 40% as many atoms as that band's, and lies no more than 0.35 eV into the gap from it. If the orbital closely resembles the band's own, twice that depth is allowed. An orbital that spans at most 12 atoms, and is centred within 3.2 Å of the defect, always counts as the defect's own. So does one that is mostly on a single ion, or whose band's edge is itself a level of single ions.

### The defects, one by one

Each energy's error bar adds these in quadrature, in this order: its change with the second sampling of k, the charge times the scatter of the far atoms' potentials, and the energy that the optimiser still expected to gain, or that of the last three steps where a large force was left. The sum goes up to the next 0.01 eV, unless it's within 0.003 eV of the one below, and is never under 0.01 eV. In VASP's lines F is the free energy and E0 the energy without smearing, which is the one used, and the count of steps starts again whenever the program did. Each defect's first charges were guessed from its ions' nominal charges or valence electrons, and go up to three steps towards neutral or just past it. The cheaper defects at least got a further charge where the last was stable and wouldn't repel another carrier, or lost a carrier to a band, and some a second start where two charges had relaxed to different structures. A transition level's error bar is found in the same way, from the difference of its two states' changes with k and from their other parts, over the change of charge.

The nominal charges, +2 for Ba, +4 for V, −2 for Se and −3 for N, balance the formula and choose the charges and dopants that are tried. They needn't be the ions' real ones.

#### The Ba vacancy, on site Ba18

##### Charge +1

VASP printed this energy after each step of the relaxation, in eV, and then these last iterations.

```
   1 F= -.18927454E+04 E0= -.18927454E+04  d E =-.342857E-12  mag=     5.0000
   1 F= -.18937742E+04 E0= -.18937742E+04  d E =-.189377E+04  mag=     5.0000
   2 F= -.18942999E+04 E0= -.18942999E+04  d E =-.189430E+04  mag=     5.0000
   3 F= -.18944551E+04 E0= -.18944551E+04  d E =-.189446E+04  mag=     5.0000
   4 F= -.18945475E+04 E0= -.18945475E+04  d E =-.189455E+04  mag=     5.0000
   5 F= -.18945807E+04 E0= -.18945807E+04  d E =-.189458E+04  mag=     5.0000
   6 F= -.18945981E+04 E0= -.18945981E+04  d E =-.189460E+04  mag=     5.0000
   7 F= -.18946057E+04 E0= -.18946057E+04  d E =-.189461E+04  mag=     5.0000
   8 F= -.18946108E+04 E0= -.18946108E+04  d E =-.189461E+04  mag=     5.0000
   9 F= -.18946144E+04 E0= -.18946144E+04  d E =-.189461E+04  mag=     5.0000
  10 F= -.18946164E+04 E0= -.18946164E+04  d E =-.189462E+04  mag=     5.0000
  11 F= -.18946173E+04 E0= -.18946173E+04  d E =-.189462E+04  mag=     5.0000
  12 F= -.18946180E+04 E0= -.18946180E+04  d E =-.189462E+04  mag=     5.0000
  13 F= -.18946186E+04 E0= -.18946186E+04  d E =-.189462E+04  mag=     5.0000
  14 F= -.18946191E+04 E0= -.18946191E+04  d E =-.189462E+04  mag=     5.0000
  15 F= -.18946196E+04 E0= -.18946196E+04  d E =-.189462E+04  mag=     5.0000
  16 F= -.18946199E+04 E0= -.18946199E+04  d E =-.189462E+04  mag=     5.0000
   1 F= -.18946201E+04 E0= -.18946201E+04  d E =-.203064E-28  mag=     5.0000

       N       E                     dE             d eps       ncg     rms          rms(c)
...
DAV:   4    -0.189462064766E+04    0.10531E-01   -0.36985E-02  1720   0.438E-01    0.154E-01
DAV:   5    -0.189462143781E+04   -0.79016E-03   -0.15169E-02  1872   0.194E-01    0.177E-01
DAV:   6    -0.189462098885E+04    0.44897E-03   -0.15134E-03  1552   0.731E-02    0.107E-01
DAV:   7    -0.189462057851E+04    0.41034E-03   -0.56679E-04  1136   0.641E-02    0.694E-02
DAV:   8    -0.189462028365E+04    0.29487E-03   -0.62464E-04  1136   0.611E-02    0.487E-02
DAV:   9    -0.189462010627E+04    0.17738E-03   -0.43886E-04  1032   0.518E-02
   1 F= -.18946201E+04 E0= -.18946201E+04  d E =-.203064E-28  mag=     5.0000

  free  energy   TOTEN  =     -1894.62010627 eV
  energy  without entropy=    -1894.62010627  energy(sigma->0) =    -1894.62010627
```

It has 3 holes more than the nominal charges would give. It started from the perfect crystal's positions, with the bonds round one or two ions bent to hold the extra charge, slightly shaken. In 18 steps F fell by 1.87 eV, E0 ended at −1894.6201 eV, and the largest force ended at 0.026 eV/Å. The cell's moment is 5.00 μB, against 8.00 without the defect. The relaxation and the second sampling of k took 147 min of wall time on 16 CPU cores.

Its atoms are N 1 to 16, V 17 to 24, Se 25 to 56 and Ba 57 to 95. These are the relaxed atoms nearest to the defect, and any others that moved far, with the moments that VASP found in their spheres.

| Atom | From the defect (Å) | Offset x, y, z (Å) | Moved (Å) | Moment (μB) |
|---|---|---|---|---|
| Se55 | 2.97 | −1.92 −2.26 −0.13 | 0.22 | −0.01 |
| Se35 | 3.20 | −2.18 2.32 0.27 | 0.11 | 0.00 |
| Se27 | 3.20 | 2.37 −2.13 −0.35 | 0.20 | 0.00 |
| Ba94 | 3.30 | 0.71 0.43 −3.20 | 0.54 | 0.00 |
| Se45 | 3.37 | 0.12 0.00 3.37 | 0.14 | 0.00 |
| N7 | 3.38 | −2.18 0.34 −2.56 | 0.36 | −0.02 |
| Se47 | 3.39 | 2.53 2.23 −0.37 | 0.11 | 0.00 |
| V23 | 3.65 | −2.29 −1.49 −2.43 | 0.15 | 0.09 |
| V20 | 3.82 | −2.35 2.13 −2.12 | 0.11 | 0.15 |
| Ba79 | 4.37 | 0.16 4.36 −0.24 | 0.13 | 0.01 |
| Ba69 | 4.39 | −4.39 0.01 −0.13 | 0.07 | 0.01 |
| N16 | 4.46 | −1.21 3.25 −2.80 | 0.15 | −0.01 |
| Ba68 | 4.46 | 2.37 −2.25 3.03 | 0.14 | 0.00 |
| Ba83 | 4.46 | −2.12 −2.29 3.19 | 0.11 | 0.00 |

VASP's levels round the last filled one were these, in eV.

```
 spin component 1
 k-point     1 :       0.2300    0.2700    0.3330
  band No.  band energies     occupation
    372       1.3618      1.00000
    373       2.3211      1.00000
    374       2.3983      1.00000
    375       2.4701      1.00000
    376       2.6093      1.00000
    377       2.8591      1.00000
    378       3.3469      0.00000
    379       3.4937      0.00000
    380       3.5873      0.00000
    381       3.7028      0.00000
    382       3.7482      0.00000
    383       3.8080      0.00000
 spin component 2
 k-point     1 :       0.2300    0.2700    0.3330
  band No.  band energies     occupation
    367       1.0143      1.00000
    368       1.0859      1.00000
    369       1.1354      1.00000
    370       1.1567      1.00000
    371       1.1918      1.00000
    372       1.2963      1.00000
    373       3.5268      0.00000
    374       3.6381      0.00000
    375       3.7140      0.00000
    376       3.8016      0.00000
    377       3.8179      0.00000
    378       3.8629      0.00000
```

The mean potential at the atoms differs from the perfect cell's so that +0.186 eV is added to each, and the perfect cell's highest filled level, 2.966 eV, is taken away. The shares are from VASP's projections on the atoms.

| Spin | Band | Level (eV) | Filling | Atoms spanned | Largest shares |
|---|---|---|---|---|---|
| up | 377 | 0.08 | 1.00 | 4.9 | V21 36%, V24 22%, V19 14% |
| up | 378 | 0.57 | 0.00 | 6.9 | V23 22%, V17 20%, V20 19% |
| down | 372 | −1.48 | 1.00 | 22.6 | N4 8%, N5 8%, N16 7% |
| down | 373 | 0.75 | 0.00 | 5 | V23 33%, V20 27%, V17 10% |

VASP's potentials at the atoms were these, in eV.

```
       1 -68.1105       2 -68.5041       3 -68.5090       4 -68.0130       5 -68.3292
       6 -68.3659       7 -68.5652       8 -67.8213       9 -67.7165      10 -68.1244
      11 -68.1815      12 -68.0774      13 -68.6670      14 -67.7953      15 -68.2998
      16 -68.1238      17 -55.7536      18 -56.2900      19 -55.2552      20 -56.3529
      21 -55.2615      22 -55.7208      23 -56.5754      24 -55.5078      25 -59.1144
      26 -59.0410      27 -59.4097      28 -59.3411      29 -59.1734      30 -59.1648
      31 -59.6044      32 -59.2955      33 -59.1141      34 -59.0513      35 -59.4747
      36 -59.4134      37 -59.1080      38 -59.0808      39 -59.3580      40 -59.3008
      41 -59.1512      42 -58.9883      43 -59.5180      44 -59.2962      45 -58.6686
      46 -59.2129      47 -59.1515      48 -59.1357      49 -59.1271      50 -58.9639
      51 -59.5124      52 -59.3651      53 -59.0747      54 -59.1064      55 -59.4739
      56 -59.2682      57 -42.2585      58 -42.1962      59 -42.6152      60 -42.2693
      61 -42.5997      62 -42.2488      63 -42.3218      64 -42.4765      65 -41.8582
      66 -42.7366      67 -42.2930      68 -42.3624      69 -42.4902      70 -41.8452
      71 -42.3880      72 -42.2705      73 -42.5021      74 -42.4909      75 -42.2798
      76 -42.5823      77 -42.2855      78 -42.2407      79 -42.5101      80 -42.2286
      81 -42.4284      82 -42.2886      83 -42.3433      84 -42.4702      85 -41.7418
      86 -42.7448      87 -42.2920      88 -42.4012      89 -42.3817      90 -41.7899
      91 -42.2836      92 -42.0386      93 -42.3827      94 -42.2988      95 -42.5840
```

The point-charge model gives +0.107 eV for the images. Beyond 6.54 Å the 56 far atoms' potentials differ from the model's by +0.159 V, with a scatter of 0.135 V. So E_corr = 0.107 − (+1)(0.159) = −0.051 eV.

E_defect − E_perfect = −1894.6201 − (−1920.5785) = 25.958 eV.

With the second sampling of k the same atoms gave this.

```
   1 F= -.18940971E+04 E0= -.18940971E+04  d E =-.923342E-36  mag=     5.0000
```

There the difference is −1894.0971 − (−1920.0327) = 25.936 eV. The error bar is √(0.023² + 0.135² + 0.001²), which is rounded to 0.14 eV.

Against the pure elements, with E_F = 0, E_f = 25.958 + (−0.051) + (−26.193) + (+1)(2.986) = 2.70 ± 0.14 eV. It becomes 2.70 + (−2.39) = 0.31 eV when N-rich and 2.70 + (−0.08) = 2.62 eV when N-poor.

##### Charge 0

VASP printed this energy after each step of the relaxation, in eV, and then these last iterations.

```
   1 F= -.18909144E+04 E0= -.18909144E+04  d E =-.130138E-14  mag=     6.0000
   1 F= -.18912346E+04 E0= -.18912346E+04  d E =-.189123E+04  mag=     6.0000
   2 F= -.18913907E+04 E0= -.18913907E+04  d E =-.189139E+04  mag=     6.0000
   3 F= -.18914529E+04 E0= -.18914529E+04  d E =-.189145E+04  mag=     6.0000
   4 F= -.18914876E+04 E0= -.18914876E+04  d E =-.189149E+04  mag=     6.0000
   5 F= -.18915010E+04 E0= -.18915010E+04  d E =-.189150E+04  mag=     6.0000
   6 F= -.18915079E+04 E0= -.18915079E+04  d E =-.189151E+04  mag=     6.0000
   7 F= -.18915117E+04 E0= -.18915117E+04  d E =-.189151E+04  mag=     6.0000
   8 F= -.18915140E+04 E0= -.18915140E+04  d E =-.189151E+04  mag=     6.0000
   9 F= -.18915154E+04 E0= -.18915154E+04  d E =-.189152E+04  mag=     6.0000
  10 F= -.18915165E+04 E0= -.18915165E+04  d E =-.189152E+04  mag=     6.0000
  11 F= -.18915174E+04 E0= -.18915174E+04  d E =-.189152E+04  mag=     6.0000
  12 F= -.18915178E+04 E0= -.18915178E+04  d E =-.189152E+04  mag=     6.0000
  13 F= -.18915182E+04 E0= -.18915182E+04  d E =-.189152E+04  mag=     6.0000
  14 F= -.18915185E+04 E0= -.18915185E+04  d E =-.189152E+04  mag=     6.0000
   1 F= -.18915189E+04 E0= -.18915189E+04  d E =-.319064E-47  mag=     6.0000

       N       E                     dE             d eps       ncg     rms          rms(c)
...
DAV:   3    -0.189152651931E+04    0.10684E-01   -0.11743E-02  1704   0.264E-01    0.415E-01
DAV:   4    -0.189151840318E+04    0.81161E-02   -0.41497E-02  1736   0.417E-01    0.154E-01
DAV:   5    -0.189151942147E+04   -0.10183E-02   -0.11590E-02  1760   0.192E-01    0.197E-01
DAV:   6    -0.189151912022E+04    0.30125E-03   -0.12926E-03  1456   0.671E-02    0.136E-01
DAV:   7    -0.189151892233E+04    0.19789E-03   -0.12783E-03  1464   0.667E-02    0.846E-02
DAV:   8    -0.189151886264E+04    0.59686E-04   -0.41324E-04  1000   0.474E-02
   1 F= -.18915189E+04 E0= -.18915189E+04  d E =-.319064E-47  mag=     6.0000

  free  energy   TOTEN  =     -1891.51886264 eV
  energy  without entropy=    -1891.51886264  energy(sigma->0) =    -1891.51886264
```

It has 2 holes more than the nominal charges would give. It started from PET-MAD's structure, with the bonds round one or two ions bent to hold the extra charge, slightly shaken. In 16 steps F fell by 0.60 eV, E0 ended at −1891.5189 eV, and the largest force ended at 0.034 eV/Å. The cell's moment is 6.00 μB, against 8.00 without the defect. The relaxation and the second sampling of k took 101 min of wall time on 16 CPU cores.

Its atoms are N 1 to 16, V 17 to 24, Se 25 to 56 and Ba 57 to 95. These are the relaxed atoms nearest to the defect, and any others that moved far, with the moments that VASP found in their spheres.

| Atom | From the defect (Å) | Offset x, y, z (Å) | Moved (Å) | Moment (μB) |
|---|---|---|---|---|
| Se55 | 2.98 | −1.92 −2.28 −0.15 | 0.22 | −0.01 |
| Se35 | 3.18 | −2.17 2.31 0.28 | 0.10 | 0.00 |
| Se27 | 3.27 | 2.40 −2.20 −0.26 | 0.09 | 0.00 |
| Ba94 | 3.33 | 0.73 0.40 −3.22 | 0.52 | 0.00 |
| Se45 | 3.38 | 0.11 −0.01 3.38 | 0.15 | 0.00 |
| N7 | 3.39 | −2.17 0.35 −2.58 | 0.37 | −0.02 |
| Se47 | 3.40 | 2.54 2.23 −0.38 | 0.11 | 0.00 |
| V23 | 3.66 | −2.29 −1.47 −2.45 | 0.13 | 0.09 |
| V20 | 3.82 | −2.35 2.14 −2.12 | 0.09 | 0.23 |
| Ba79 | 4.37 | 0.15 4.36 −0.25 | 0.12 | 0.01 |
| Ba69 | 4.38 | −4.38 0.02 −0.15 | 0.06 | 0.01 |
| Ba83 | 4.45 | −2.12 −2.30 3.17 | 0.11 | 0.00 |
| Ba68 | 4.46 | 2.37 −2.27 3.02 | 0.14 | 0.00 |
| Ba93 | 4.47 | 2.41 2.21 3.04 | 0.11 | 0.00 |

VASP's levels round the last filled one were these, in eV.

```
 spin component 1
 k-point     1 :       0.2300    0.2700    0.3330
  band No.  band energies     occupation
    373       2.4018      1.00000
    374       2.4796      1.00000
    375       2.5694      1.00000
    376       2.6356      1.00000
    377       2.7758      1.00000
    378       2.8587      1.00000
    379       3.4352      0.00000
    380       3.5655      0.00000
    381       3.6831      0.00000
    382       3.7368      0.00000
    383       3.7949      0.00000
    384       3.8498      0.00000
 spin component 2
 k-point     1 :       0.2300    0.2700    0.3330
  band No.  band energies     occupation
    367       1.0272      1.00000
    368       1.1023      1.00000
    369       1.1590      1.00000
    370       1.2237      1.00000
    371       1.2621      1.00000
    372       1.3396      1.00000
    373       3.6051      0.00000
    374       3.6612      0.00000
    375       3.7438      0.00000
    376       3.7881      0.00000
    377       3.8424      0.00000
    378       3.9518      0.00000
```

The mean potential at the atoms differs from the perfect cell's so that +0.160 eV is added to each, and the perfect cell's highest filled level, 2.966 eV, is taken away. The shares are from VASP's projections on the atoms.

| Spin | Band | Level (eV) | Filling | Atoms spanned | Largest shares |
|---|---|---|---|---|---|
| up | 378 | 0.05 | 1.00 | 5.9 | V21 29%, V24 23%, V19 16% |
| up | 379 | 0.63 | 0.00 | 4.4 | V23 37%, V20 29%, V22 6% |
| down | 372 | −1.47 | 1.00 | 17.1 | N5 14%, N4 13%, N16 5% |
| down | 373 | 0.80 | 0.00 | 4 | V23 40%, V20 29%, V22 4% |

E_defect − E_perfect = −1891.5189 − (−1920.5785) = 29.060 eV.

With the second sampling of k the same atoms gave this.

```
   1 F= -.18909940E+04 E0= -.18909940E+04  d E =-.351513E-13  mag=     6.0000
```

There the difference is −1890.9940 − (−1920.0327) = 29.039 eV. The error bar is √(0.021² + 0.000²), which is rounded to 0.02 eV.

Against the pure elements, with E_F = 0, E_f = 29.060 + (−26.193) = 2.87 ± 0.02 eV. It becomes 2.87 + (−2.39) = 0.47 eV when N-rich and 2.87 + (−0.08) = 2.79 eV when N-poor.

##### Charge −1

VASP printed this energy after each step of the relaxation, in eV, and then these last iterations.

```
   1 F= -.18872514E+04 E0= -.18872514E+04  d E =-.903127E-15  mag=     6.9998
   1 F= -.18879243E+04 E0= -.18879243E+04  d E =-.188792E+04  mag=     7.0000
   2 F= -.18881513E+04 E0= -.18881513E+04  d E =-.188815E+04  mag=     7.0000
   3 F= -.18882534E+04 E0= -.18882534E+04  d E =-.188825E+04  mag=     7.0000
   4 F= -.18883032E+04 E0= -.18883032E+04  d E =-.188830E+04  mag=     7.0000
   5 F= -.18883326E+04 E0= -.18883326E+04  d E =-.188833E+04  mag=     7.0000
   6 F= -.18883514E+04 E0= -.18883514E+04  d E =-.188835E+04  mag=     7.0000
   7 F= -.18883654E+04 E0= -.18883654E+04  d E =-.188837E+04  mag=     7.0000
   8 F= -.18883746E+04 E0= -.18883746E+04  d E =-.188837E+04  mag=     7.0000
   9 F= -.18883822E+04 E0= -.18883822E+04  d E =-.188838E+04  mag=     7.0000
  10 F= -.18883887E+04 E0= -.18883887E+04  d E =-.188839E+04  mag=     7.0000
  11 F= -.18883936E+04 E0= -.18883936E+04  d E =-.188839E+04  mag=     7.0000
  12 F= -.18883974E+04 E0= -.18883974E+04  d E =-.188840E+04  mag=     7.0000
  13 F= -.18884000E+04 E0= -.18884000E+04  d E =-.188840E+04  mag=     7.0000
  14 F= -.18884009E+04 E0= -.18884009E+04  d E =-.188840E+04  mag=     7.0000
  15 F= -.18884016E+04 E0= -.18884016E+04  d E =-.188840E+04  mag=     7.0000
  16 F= -.18884020E+04 E0= -.18884020E+04  d E =-.188840E+04  mag=     7.0000
  17 F= -.18884023E+04 E0= -.18884023E+04  d E =-.188840E+04  mag=     7.0000
  18 F= -.18884026E+04 E0= -.18884026E+04  d E =-.188840E+04  mag=     7.0000
   1 F= -.18884028E+04 E0= -.18884028E+04  d E =-.690266E-15  mag=     7.0000

       N       E                     dE             d eps       ncg     rms          rms(c)
DAV:   1    -0.188842731670E+04   -0.18884E+04   -0.66763E-01  1640   0.164E+00    0.858E-01
DAV:   2    -0.188841766688E+04    0.96498E-02   -0.50392E-02  1704   0.499E-01    0.596E-01
DAV:   3    -0.188840758185E+04    0.10085E-01   -0.14637E-02  1696   0.270E-01    0.369E-01
DAV:   4    -0.188840258508E+04    0.49968E-02   -0.27616E-02  1896   0.325E-01    0.151E-01
DAV:   5    -0.188840298644E+04   -0.40135E-03   -0.50432E-03  1872   0.120E-01    0.149E-01
DAV:   6    -0.188840284435E+04    0.14209E-03   -0.12198E-03  1440   0.584E-02
   1 F= -.18884028E+04 E0= -.18884028E+04  d E =-.690266E-15  mag=     7.0000

  free  energy   TOTEN  =     -1888.40284435 eV
  energy  without entropy=    -1888.40284435  energy(sigma->0) =    -1888.40284435
```

It has 1 hole more than the nominal charges would give. It started from the perfect crystal's positions, with the bonds round one or two ions bent to hold the extra charge, slightly shaken. In 20 steps F fell by 1.15 eV, E0 ended at −1888.4028 eV, and the largest force ended at 0.029 eV/Å. The cell's moment is 7.00 μB, against 8.00 without the defect. The relaxation and the second sampling of k took 89 min of wall time on 16 CPU cores.

Its atoms are N 1 to 16, V 17 to 24, Se 25 to 56 and Ba 57 to 95. These are the relaxed atoms nearest to the defect, and any others that moved far, with the moments that VASP found in their spheres.

| Atom | From the defect (Å) | Offset x, y, z (Å) | Moved (Å) | Moment (μB) |
|---|---|---|---|---|
| Se55 | 3.00 | −1.92 −2.30 −0.13 | 0.20 | −0.01 |
| Se35 | 3.16 | −2.15 2.30 0.29 | 0.09 | −0.01 |
| Se27 | 3.29 | 2.42 −2.22 −0.24 | 0.08 | 0.00 |
| Ba94 | 3.33 | 0.70 0.41 −3.23 | 0.51 | 0.00 |
| N7 | 3.35 | −2.14 0.38 −2.54 | 0.33 | −0.12 |
| Se45 | 3.40 | 0.13 −0.01 3.39 | 0.16 | 0.00 |
| Se47 | 3.40 | 2.55 2.22 −0.36 | 0.11 | 0.00 |
| V23 | 3.71 | −2.27 −1.51 −2.52 | 0.10 | 0.83 |
| V20 | 3.83 | −2.33 2.15 −2.14 | 0.09 | 0.54 |
| Ba69 | 4.35 | −4.34 0.01 −0.19 | 0.05 | 0.01 |
| Ba79 | 4.36 | 0.15 4.34 −0.28 | 0.13 | 0.01 |
| Ba83 | 4.42 | −2.11 −2.29 3.14 | 0.13 | 0.00 |
| Ba68 | 4.46 | 2.38 −2.27 3.02 | 0.14 | 0.00 |
| Ba93 | 4.46 | 2.42 2.21 3.03 | 0.11 | 0.00 |

VASP's levels round the last filled one were these, in eV.

```
 spin component 1
 k-point     1 :       0.2300    0.2700    0.3330
  band No.  band energies     occupation
    374       2.4727      1.00000
    375       2.5904      1.00000
    376       2.6973      1.00000
    377       2.7759      1.00000
    378       2.8348      1.00000
    379       2.8678      1.00000
    380       3.6169      0.00000
    381       3.7198      0.00000
    382       3.7480      0.00000
    383       3.7969      0.00000
    384       3.9161      0.00000
    385       3.9415      0.00000
 spin component 2
 k-point     1 :       0.2300    0.2700    0.3330
  band No.  band energies     occupation
    367       1.0606      1.00000
    368       1.1617      1.00000
    369       1.2111      1.00000
    370       1.2774      1.00000
    371       1.2950      1.00000
    372       1.4078      1.00000
    373       3.6604      0.00000
    374       3.7387      0.00000
    375       3.7851      0.00000
    376       3.9596      0.00000
    377       3.9820      0.00000
    378       4.0273      0.00000
```

The mean potential at the atoms differs from the perfect cell's so that +0.132 eV is added to each, and the perfect cell's highest filled level, 2.966 eV, is taken away. The shares are from VASP's projections on the atoms.

| Spin | Band | Level (eV) | Filling | Atoms spanned | Largest shares |
|---|---|---|---|---|---|
| up | 379 | 0.03 | 1.00 | 7 | V21 28%, V24 19%, V19 13% |
| up | 380 | 0.78 | 0.00 | 40.9 | V23 7%, V22 5%, V19 4% |
| down | 372 | −1.43 | 1.00 | 18.5 | N16 12%, N7 11%, N4 8% |
| down | 373 | 0.83 | 0.00 | 45.8 | Ba86 5%, Ba66 4%, Ba95 4% |

VASP's potentials at the atoms were these, in eV.

```
       1 -67.6896       2 -68.1467       3 -68.1302       4 -67.6371       5 -67.9946
       6 -67.9743       7 -68.2061       8 -67.8034       9 -67.6645      10 -68.1065
      11 -68.1029      12 -67.9234      13 -68.3386      14 -67.7183      15 -68.2526
      16 -67.8010      17 -55.2246      18 -55.4006      19 -55.2195      20 -55.7763
      21 -55.2277      22 -55.5890      23 -55.7249      24 -55.4621      25 -59.2050
      26 -59.1413      27 -59.0661      28 -59.3957      29 -59.2844      30 -59.2801
      31 -59.4603      32 -59.3706      33 -59.1971      34 -59.1466      35 -59.2505
      36 -59.4566      37 -59.1700      38 -59.1831      39 -59.3380      40 -59.3750
      41 -59.2196      42 -59.0587      43 -59.4622      44 -59.3903      45 -58.7650
      46 -59.3341      47 -59.1536      48 -59.2203      49 -59.2011      50 -59.0684
      51 -59.5154      52 -59.4480      53 -59.1751      54 -59.2144      55 -59.2033
      56 -59.3657      57 -42.3767      58 -42.2510      59 -42.5570      60 -42.0872
      61 -42.5587      62 -42.3526      63 -42.4214      64 -42.2858      65 -41.7589
      66 -42.8497      67 -42.4018      68 -42.3664      69 -42.3868      70 -41.6931
      71 -42.3507      72 -42.4017      73 -42.5670      74 -42.4848      75 -42.1833
      76 -42.5626      77 -42.3920      78 -42.3459      79 -42.4834      80 -42.1256
      81 -42.4659      82 -42.3969      83 -42.4043      84 -42.4360      85 -41.7765
      86 -42.8620      87 -42.4136      88 -42.5103      89 -42.3411      90 -41.7421
      91 -42.3550      92 -42.1649      93 -42.4917      94 -42.1809      95 -42.6255
```

The point-charge model gives +0.107 eV for the images. Beyond 6.54 Å the 56 far atoms' potentials differ from the model's by +0.111 V, with a scatter of 0.054 V. So E_corr = 0.107 − (−1)(0.111) = +0.218 eV.

E_defect − E_perfect = −1888.4028 − (−1920.5785) = 32.176 eV.

With the second sampling of k the same atoms gave this.

```
   1 F= -.18878860E+04 E0= -.18878860E+04  d E =-.280721E-20  mag=     7.0000
```

There the difference is −1887.8860 − (−1920.0327) = 32.147 eV. The error bar is √(0.029² + 0.054² + 0.001²), which is rounded to 0.06 eV.

Against the pure elements, with E_F = 0, E_f = 32.176 + (0.218) + (−26.193) + (−1)(2.986) = 3.21 ± 0.06 eV. It becomes 3.21 + (−2.39) = 0.82 eV when N-rich and 3.21 + (−0.08) = 3.14 eV when N-poor.

##### Charge −2

VASP printed this energy after each step of the relaxation, in eV, and then these last iterations.

```
   1 F= -.18842955E+04 E0= -.18842955E+04  d E =-.150170E-23  mag=     8.0000
   1 F= -.18848741E+04 E0= -.18848741E+04  d E =-.188487E+04  mag=     8.0000
   2 F= -.18849746E+04 E0= -.18849746E+04  d E =-.188497E+04  mag=     8.0000
   3 F= -.18850195E+04 E0= -.18850195E+04  d E =-.188502E+04  mag=     8.0000
   4 F= -.18850413E+04 E0= -.18850413E+04  d E =-.188504E+04  mag=     8.0000
   5 F= -.18850514E+04 E0= -.18850514E+04  d E =-.188505E+04  mag=     8.0000
   6 F= -.18850555E+04 E0= -.18850555E+04  d E =-.188506E+04  mag=     8.0000
   7 F= -.18850581E+04 E0= -.18850581E+04  d E =-.188506E+04  mag=     8.0000
   8 F= -.18850594E+04 E0= -.18850594E+04  d E =-.188506E+04  mag=     8.0000
   9 F= -.18850602E+04 E0= -.18850602E+04  d E =-.188506E+04  mag=     8.0000
  10 F= -.18850607E+04 E0= -.18850607E+04  d E =-.188506E+04  mag=     8.0000
  11 F= -.18850613E+04 E0= -.18850613E+04  d E =-.188506E+04  mag=     8.0000
  12 F= -.18850616E+04 E0= -.18850616E+04  d E =-.188506E+04  mag=     8.0000
  13 F= -.18850619E+04 E0= -.18850619E+04  d E =-.188506E+04  mag=     8.0000
  14 F= -.18850620E+04 E0= -.18850620E+04  d E =-.188506E+04  mag=     8.0000
   1 F= -.18850623E+04 E0= -.18850623E+04  d E =-.309188E-12  mag=     8.0000

       N       E                     dE             d eps       ncg     rms          rms(c)
DAV:   1    -0.188508062814E+04   -0.18851E+04   -0.48724E-01  1640   0.143E+00    0.733E-01
DAV:   2    -0.188507411036E+04    0.65178E-02   -0.41193E-02  1672   0.439E-01    0.503E-01
DAV:   3    -0.188506638911E+04    0.77213E-02   -0.10425E-02  1688   0.233E-01    0.317E-01
DAV:   4    -0.188506210184E+04    0.42873E-02   -0.21718E-02  1760   0.295E-01    0.115E-01
DAV:   5    -0.188506251014E+04   -0.40830E-03   -0.49012E-03  1848   0.121E-01    0.134E-01
DAV:   6    -0.188506234289E+04    0.16725E-03   -0.80179E-04  1248   0.513E-02
   1 F= -.18850623E+04 E0= -.18850623E+04  d E =-.309188E-12  mag=     8.0000

  free  energy   TOTEN  =     -1885.06234289 eV
  energy  without entropy=    -1885.06234289  energy(sigma->0) =    -1885.06234289
```

At this charge every ion could keep its nominal one. It started from the perfect crystal's positions, slightly shaken. In 16 steps F fell by 0.77 eV, E0 ended at −1885.0623 eV, and the largest force ended at 0.036 eV/Å. The cell's moment is 8.00 μB, against 8.00 without the defect. The relaxation and the second sampling of k took 106 min of wall time on 16 CPU cores.

Its atoms are N 1 to 16, V 17 to 24, Se 25 to 56 and Ba 57 to 95. These are the relaxed atoms nearest to the defect, and any others that moved far, with the moments that VASP found in their spheres.

| Atom | From the defect (Å) | Offset x, y, z (Å) | Moved (Å) | Moment (μB) |
|---|---|---|---|---|
| Se55 | 3.11 | −1.99 −2.38 −0.13 | 0.10 | −0.01 |
| Se35 | 3.14 | −2.15 2.27 0.29 | 0.11 | −0.01 |
| Se27 | 3.31 | 2.43 −2.23 −0.23 | 0.07 | 0.00 |
| Ba94 | 3.31 | 0.73 0.42 −3.21 | 0.53 | 0.01 |
| N7 | 3.33 | −2.09 0.38 −2.56 | 0.30 | −0.17 |
| Se47 | 3.36 | 2.52 2.19 −0.37 | 0.08 | 0.00 |
| Se45 | 3.41 | 0.13 −0.02 3.41 | 0.17 | 0.00 |
| V23 | 3.70 | −2.22 −1.44 −2.58 | 0.07 | 1.30 |
| V20 | 3.88 | −2.33 2.21 −2.18 | 0.08 | 0.86 |
| Ba69 | 4.32 | −4.32 −0.04 −0.21 | 0.08 | 0.01 |
| Ba79 | 4.35 | 0.13 4.33 −0.30 | 0.14 | 0.01 |
| Ba83 | 4.40 | −2.11 −2.30 3.10 | 0.15 | 0.00 |
| Ba93 | 4.45 | 2.40 2.21 3.03 | 0.13 | 0.00 |
| Ba68 | 4.46 | 2.38 −2.28 3.01 | 0.14 | 0.00 |

VASP's levels round the last filled one were these, in eV.

```
 spin component 1
 k-point     1 :       0.2300    0.2700    0.3330
  band No.  band energies     occupation
    375       2.5942      1.00000
    376       2.7153      1.00000
    377       2.7918      1.00000
    378       2.8213      1.00000
    379       2.9000      1.00000
    380       3.0814      1.00000
    381       3.6127      0.00000
    382       3.7046      0.00000
    383       3.7692      0.00000
    384       3.9021      0.00000
    385       3.9351      0.00000
    386       3.9979      0.00000
 spin component 2
 k-point     1 :       0.2300    0.2700    0.3330
  band No.  band energies     occupation
    367       1.1169      1.00000
    368       1.2335      1.00000
    369       1.2706      1.00000
    370       1.3018      1.00000
    371       1.3848      1.00000
    372       1.4864      1.00000
    373       3.6379      0.00000
    374       3.7196      0.00000
    375       3.7829      0.00000
    376       3.9591      0.00000
    377       3.9798      0.00000
    378       4.0342      0.00000
```

The mean potential at the atoms differs from the perfect cell's so that +0.103 eV is added to each, and the perfect cell's highest filled level, 2.966 eV, is taken away. The shares are from VASP's projections on the atoms.

| Spin | Band | Level (eV) | Filling | Atoms spanned | Largest shares |
|---|---|---|---|---|---|
| up | 380 | 0.22 | 1.00 | 3.8 | V20 42%, V23 29%, V17 4% |
| up | 381 | 0.75 | 0.00 | 46.4 | Ba86 4%, Ba66 4%, Ba81 4% |
| down | 372 | −1.38 | 1.00 | 18.1 | N13 11%, Se55 9%, N7 8% |
| down | 373 | 0.78 | 0.00 | 39.1 | Ba86 5%, Ba66 4%, Ba76 4% |

VASP's potentials at the atoms were these, in eV.

```
       1 -67.6332       2 -68.0149       3 -68.0844       4 -67.6478       5 -68.0045
       6 -67.4608       7 -67.9766       8 -67.7878       9 -67.6433      10 -68.0959
      11 -68.0383      12 -67.6507      13 -67.9970      14 -67.7246      15 -68.2664
      16 -67.6423      17 -55.1696      18 -55.3932      19 -55.2297      20 -55.3314
      21 -55.1867      22 -55.3697      23 -54.9310      24 -55.4424      25 -59.2711
      26 -59.2155      27 -59.0858      28 -59.4005      29 -59.3428      30 -59.3563
      31 -59.4401      32 -59.4117      33 -59.2386      34 -59.2176      35 -59.1221
      36 -59.4686      37 -59.2375      38 -59.2365      39 -59.3505      40 -59.4281
      41 -59.2510      42 -59.0914      43 -59.3774      44 -59.4494      45 -58.8260
      46 -59.3873      47 -59.1648      48 -59.2375      49 -59.2513      50 -59.1167
      51 -59.5184      52 -59.4875      53 -59.2153      54 -59.2877      55 -58.9212
      56 -59.3817      57 -42.4315      58 -42.2808      59 -42.5016      60 -41.9641
      61 -42.3803      62 -42.4418      63 -42.4901      64 -42.2809      65 -41.7226
      66 -42.9210      67 -42.4702      68 -42.4428      69 -42.2668      70 -41.5674
      71 -42.3514      72 -42.4718      73 -42.6305      74 -42.4956      75 -42.1253
      76 -42.6082      77 -42.4635      78 -42.4069      79 -42.4362      80 -42.0527
      81 -42.5149      82 -42.4409      83 -42.4087      84 -42.3206      85 -41.6409
      86 -42.9237      87 -42.4727      88 -42.5359      89 -42.3588      90 -41.7543
      91 -42.3710      92 -42.2439      93 -42.5418      94 -42.1115      95 -42.6151
```

The point-charge model gives +0.429 eV for the images. Beyond 6.54 Å the 56 far atoms' potentials differ from the model's by +0.088 V, with a scatter of 0.051 V. So E_corr = 0.429 − (−2)(0.088) = +0.605 eV.

E_defect − E_perfect = −1885.0623 − (−1920.5785) = 35.516 eV.

With the second sampling of k the same atoms gave this.

```
   1 F= -.18845539E+04 E0= -.18845539E+04  d E =-.148032E-23  mag=     8.0000
```

There the difference is −1884.5539 − (−1920.0327) = 35.479 eV. The error bar is √(0.037² + 0.101² + 0.000²), which is rounded to 0.11 eV.

Against the pure elements, with E_F = 0, E_f = 35.516 + (0.605) + (−26.193) + (−2)(2.986) = 3.96 ± 0.11 eV. It becomes 3.96 + (−2.39) = 1.57 eV when N-rich and 3.96 + (−0.08) = 3.88 eV when N-poor.

##### Its transition levels

Its lowest states cross where E_F = (2.87 − (2.70))/1 = 0.17 eV, from +1 to 0 and E_F = (3.21 − (2.87))/1 = 0.35 eV, from 0 to −1.

#### The Ba interstitial, from void 1

##### Charge +2

VASP printed this energy after each step of the relaxation, in eV, and then these last iterations.

```
   1 F= -.19516033E+04 E0= -.19516033E+04  d E =-.220137E-17  mag=     8.0000
   1 F= -.19521573E+04 E0= -.19521573E+04  d E =-.195216E+04  mag=     8.0000
   2 F= -.19523116E+04 E0= -.19523116E+04  d E =-.195231E+04  mag=     8.0000
   3 F= -.19523808E+04 E0= -.19523808E+04  d E =-.195238E+04  mag=     8.0000
   4 F= -.19524234E+04 E0= -.19524234E+04  d E =-.195242E+04  mag=     8.0000
   5 F= -.19524425E+04 E0= -.19524425E+04  d E =-.195244E+04  mag=     8.0000
   6 F= -.19524544E+04 E0= -.19524544E+04  d E =-.195245E+04  mag=     8.0000
   7 F= -.19524631E+04 E0= -.19524631E+04  d E =-.195246E+04  mag=     8.0000
   8 F= -.19524704E+04 E0= -.19524704E+04  d E =-.195247E+04  mag=     8.0000
   9 F= -.19524752E+04 E0= -.19524752E+04  d E =-.195248E+04  mag=     8.0000
  10 F= -.19524787E+04 E0= -.19524787E+04  d E =-.195248E+04  mag=     8.0000
  11 F= -.19524812E+04 E0= -.19524812E+04  d E =-.195248E+04  mag=     8.0000
  12 F= -.19524835E+04 E0= -.19524835E+04  d E =-.195248E+04  mag=     8.0000
  13 F= -.19524847E+04 E0= -.19524847E+04  d E =-.195248E+04  mag=     8.0000
  14 F= -.19524859E+04 E0= -.19524859E+04  d E =-.195249E+04  mag=     8.0000
  15 F= -.19524868E+04 E0= -.19524868E+04  d E =-.195249E+04  mag=     8.0000
  16 F= -.19524876E+04 E0= -.19524876E+04  d E =-.195249E+04  mag=     8.0000
   1 F= -.19524885E+04 E0= -.19524885E+04  d E =-.345461E-40  mag=     8.0000

       N       E                     dE             d eps       ncg     rms          rms(c)
...
DAV:   6    -0.195248998363E+04    0.23105E-02   -0.16538E-02  2432   0.200E-01    0.352E-01
DAV:   7    -0.195248939457E+04    0.58906E-03   -0.93206E-03  1800   0.166E-01    0.211E-01
DAV:   8    -0.195248912137E+04    0.27320E-03   -0.11810E-03  1392   0.779E-02    0.183E-01
DAV:   9    -0.195248874716E+04    0.37421E-03   -0.27316E-03  1632   0.905E-02    0.112E-01
DAV:  10    -0.195248851014E+04    0.23702E-03   -0.68889E-04  1144   0.762E-02    0.458E-02
DAV:  11    -0.195248851406E+04   -0.39201E-05   -0.69469E-04  1208   0.417E-02
   1 F= -.19524885E+04 E0= -.19524885E+04  d E =-.345461E-40  mag=     8.0000

  free  energy   TOTEN  =     -1952.48851406 eV
  energy  without entropy=    -1952.48851406  energy(sigma->0) =    -1952.48851406
```

At this charge every ion could keep its nominal one. It started from PET-MAD's structure, slightly shaken. In 18 steps F fell by 0.89 eV, E0 ended at −1952.4885 eV, and the largest force ended at 0.027 eV/Å. The cell's moment is 8.00 μB, against 8.00 without the defect. The relaxation and the second sampling of k took 137 min of wall time on 16 CPU cores.

Its atoms are N 1 to 16, V 17 to 24, Se 25 to 56 and Ba 57 to 97. These are the relaxed atoms nearest to the defect, and any others that moved far, with the moments that VASP found in their spheres.

| Atom | From the defect (Å) | Offset x, y, z (Å) | Moved (Å) | Moment (μB) |
|---|---|---|---|---|
| Ba97 (the defect's) | 0.00 | 0.00 0.00 0.00 |  | 0.03 |
| N7 | 2.67 | −0.58 −0.47 2.56 | 0.31 | −0.14 |
| N16 | 2.75 | 0.16 2.27 1.54 | 0.56 | −0.08 |
| N6 | 2.86 | 0.11 −2.75 0.79 | 0.29 | −0.12 |
| Se48 | 3.12 | 2.12 −0.41 −2.26 | 0.03 | 0.00 |
| V20 | 3.16 | −0.89 1.42 2.68 | 0.19 | 0.86 |
| Se28 | 3.25 | −2.34 −0.37 −2.22 | 0.19 | 0.00 |
| V23 | 3.30 | −0.74 −2.27 2.28 | 0.15 | 1.18 |
| Ba95 | 3.31 | 2.82 −0.62 1.62 | 0.91 | 0.01 |
| Ba86 | 3.45 | −0.12 2.06 −2.76 | 0.42 | 0.00 |
| Ba70 | 3.45 | −3.31 −0.53 0.83 | 0.39 | 0.02 |
| Ba61 | 3.65 | −0.12 −2.86 −2.27 | 0.29 | 0.00 |
| N2 | 3.97 | −2.64 1.75 2.40 | 0.17 | −0.10 |
| N13 | 4.47 | −2.65 −2.80 2.26 | 0.12 | −0.09 |

VASP's levels round the last filled one were these, in eV.

```
 spin component 1
 k-point     1 :       0.2300    0.2700    0.3330
  band No.  band energies     occupation
    383       2.6259      1.00000
    384       2.7569      1.00000
    385       2.8317      1.00000
    386       2.8606      1.00000
    387       2.9205      1.00000
    388       3.0615      1.00000
    389       3.7873      0.00000
    390       3.8287      0.00000
    391       3.9272      0.00000
    392       4.0086      0.00000
    393       4.0638      0.00000
    394       4.1504      0.00000
 spin component 2
 k-point     1 :       0.2300    0.2700    0.3330
  band No.  band energies     occupation
    375       1.1686      1.00000
    376       1.2119      1.00000
    377       1.2762      1.00000
    378       1.3467      1.00000
    379       1.3884      1.00000
    380       1.5217      1.00000
    381       3.7985      0.00000
    382       3.8624      0.00000
    383       3.9327      0.00000
    384       4.0905      0.00000
    385       4.1533      0.00000
    386       4.1638      0.00000
```

The mean potential at the atoms differs from the perfect cell's so that −0.075 eV is added to each, and the perfect cell's highest filled level, 2.966 eV, is taken away. The shares are from VASP's projections on the atoms.

| Spin | Band | Level (eV) | Filling | Atoms spanned | Largest shares |
|---|---|---|---|---|---|
| up | 388 | 0.02 | 1.00 | 6.3 | V21 27%, V24 25%, V19 13% |
| up | 389 | 0.75 | 0.00 | 48.5 | V23 5%, V20 4%, Ba86 4% |
| down | 380 | −1.52 | 1.00 | 20 | N12 10%, N13 9%, N15 8% |
| down | 381 | 0.76 | 0.00 | 46.5 | Ba97 6%, Ba86 6%, V23 4% |

VASP's potentials at the atoms were these, in eV.

```
       1 -67.5280       2 -68.0670       3 -67.9533       4 -67.6431       5 -67.9388
       6 -67.8451       7 -68.3650       8 -67.5894       9 -67.5699      10 -67.9529
      11 -67.9854      12 -67.5488      13 -67.9180      14 -67.5240      15 -67.9764
      16 -67.7944      17 -55.0772      18 -55.3175      19 -55.0606      20 -55.4706
      21 -55.0517      22 -55.3636      23 -55.2981      24 -55.2244      25 -58.9078
      26 -58.7963      27 -59.3178      28 -59.4414      29 -58.9043      30 -58.9860
      31 -59.1860      32 -59.0503      33 -58.9678      34 -58.8373      35 -59.3409
      36 -59.1857      37 -58.8944      38 -58.9280      39 -59.1116      40 -59.1181
      41 -58.9116      42 -58.9320      43 -59.2700      44 -59.0335      45 -59.0168
      46 -59.1323      47 -59.3670      48 -59.1602      49 -58.8433      50 -58.7921
      51 -59.2038      52 -59.1956      53 -58.9106      54 -58.8801      55 -59.1832
      56 -59.1143      57 -42.1996      58 -42.0490      59 -42.2129      60 -42.0718
      61 -42.3972      62 -42.0224      63 -42.0761      64 -42.1555      65 -41.6164
      66 -42.4956      67 -42.0826      68 -42.1975      69 -42.1697      70 -41.7880
      71 -42.1135      72 -42.0283      73 -42.1531      74 -42.0920      75 -41.8744
      76 -42.1659      77 -41.9964      78 -41.9407      79 -42.4658      80 -41.9877
      81 -42.1761      82 -42.0826      83 -42.0974      84 -42.1581      85 -41.6681
      86 -42.6651      87 -42.1052      88 -42.0370      89 -42.1438      90 -41.5226
      91 -42.0061      92 -42.0180      93 -42.2729      94 -42.2993      95 -42.3104
      96 -42.3901      97 -42.4638
```

The point-charge model gives +0.429 eV for the images. Beyond 6.54 Å the 49 far atoms' potentials differ from the model's by −0.079 V, with a scatter of 0.047 V. So E_corr = 0.429 − (+2)(−0.079) = +0.586 eV.

E_defect − E_perfect = −1952.4885 − (−1920.5785) = −31.910 eV.

With the second sampling of k the same atoms gave this.

```
   1 F= -.19519572E+04 E0= -.19519572E+04  d E =-.442974E-11  mag=     8.0001
```

There the difference is −1951.9572 − (−1920.0327) = −31.925 eV. The error bar is √(0.015² + 0.093² + 0.001²), which is rounded to 0.10 eV.

Against the pure elements, with E_F = 0, E_f = −31.910 + (0.586) − (−26.193) + (+2)(2.986) = 0.84 ± 0.10 eV. It becomes 0.84 − (−2.39) = 3.23 eV when N-rich and 0.84 − (−0.08) = 0.92 eV when N-poor.

##### Charge +1

VASP printed this energy after each step of the relaxation, in eV, and then these last iterations.

```
   1 F= -.19475843E+04 E0= -.19475843E+04  d E =-.151993E-09  mag=     9.0005
   1 F= -.19481962E+04 E0= -.19481962E+04  d E =-.194820E+04  mag=     8.9987
   2 F= -.19484172E+04 E0= -.19484172E+04  d E =-.194842E+04  mag=     8.9999
   3 F= -.19485328E+04 E0= -.19485328E+04  d E =-.194853E+04  mag=     8.9987
   4 F= -.19485798E+04 E0= -.19485798E+04  d E =-.194858E+04  mag=     9.0021
   5 F= -.19486132E+04 E0= -.19486131E+04  d E =-.194861E+04  mag=     9.0011
   6 F= -.19486384E+04 E0= -.19486383E+04  d E =-.194864E+04  mag=     9.0023
   7 F= -.19486576E+04 E0= -.19486574E+04  d E =-.194866E+04  mag=     9.0026
   8 F= -.19486770E+04 E0= -.19486766E+04  d E =-.194868E+04  mag=     8.9945
   9 F= -.19486868E+04 E0= -.19486863E+04  d E =-.194869E+04  mag=     8.9905
  10 F= -.19486970E+04 E0= -.19486964E+04  d E =-.194870E+04  mag=     8.9925
  11 F= -.19487060E+04 E0= -.19487054E+04  d E =-.194871E+04  mag=     8.9828
  12 F= -.19487118E+04 E0= -.19487112E+04  d E =-.194871E+04  mag=     8.9752
  13 F= -.19487156E+04 E0= -.19487149E+04  d E =-.194872E+04  mag=     8.9714
  14 F= -.19487180E+04 E0= -.19487173E+04  d E =-.194872E+04  mag=     8.9681
  15 F= -.19487199E+04 E0= -.19487192E+04  d E =-.194872E+04  mag=     8.9666
  16 F= -.19487214E+04 E0= -.19487207E+04  d E =-.194872E+04  mag=     8.9690
  17 F= -.19487222E+04 E0= -.19487215E+04  d E =-.194872E+04  mag=     8.9682
  18 F= -.19487230E+04 E0= -.19487223E+04  d E =-.194872E+04  mag=     8.9666
   1 F= -.19487236E+04 E0= -.19487229E+04  d E =-.141740E-02  mag=     8.9703

       N       E                     dE             d eps       ncg     rms          rms(c)
...
DAV:   3    -0.194874691903E+04    0.32458E-01   -0.37956E-02  1800   0.471E-01    0.772E-01
DAV:   4    -0.194872242263E+04    0.24496E-01   -0.11009E-01  1848   0.718E-01    0.341E-01
DAV:   5    -0.194872473852E+04   -0.23159E-02   -0.31548E-02  1816   0.286E-01    0.314E-01
DAV:   6    -0.194872406636E+04    0.67216E-03   -0.53687E-03  2216   0.130E-01    0.204E-01
DAV:   7    -0.194872371777E+04    0.34859E-03   -0.30232E-03  1728   0.103E-01    0.123E-01
DAV:   8    -0.194872364264E+04    0.75127E-04   -0.10852E-03  1368   0.680E-02
   1 F= -.19487236E+04 E0= -.19487229E+04  d E =-.141740E-02  mag=     8.9703

  free  energy   TOTEN  =     -1948.72364264 eV
  energy  without entropy=    -1948.72222524  energy(sigma->0) =    -1948.72293394
```

It started from PET-MAD's structure, with the bonds round one or two ions bent to hold the extra charge, slightly shaken. In 20 steps F fell by 1.14 eV, E0 ended at −1948.7229 eV, and the largest force ended at 0.049 eV/Å. The cell's moment is 8.97 μB, against 8.00 without the defect. The relaxation and the second sampling of k took 129 min of wall time on 16 CPU cores.

Its atoms are N 1 to 16, V 17 to 24, Se 25 to 56 and Ba 57 to 97. These are the relaxed atoms nearest to the defect, and any others that moved far, with the moments that VASP found in their spheres.

| Atom | From the defect (Å) | Offset x, y, z (Å) | Moved (Å) | Moment (μB) |
|---|---|---|---|---|
| Ba97 (the defect's) | 0.00 | 0.00 0.00 0.00 |  | 0.04 |
| N7 | 2.67 | −0.56 −0.47 2.56 | 0.30 | −0.14 |
| N16 | 2.76 | 0.18 2.27 1.55 | 0.55 | −0.08 |
| N6 | 2.87 | 0.10 −2.75 0.79 | 0.29 | −0.12 |
| Se48 | 3.13 | 2.13 −0.40 −2.25 | 0.03 | 0.00 |
| V20 | 3.16 | −0.88 1.42 2.69 | 0.19 | 0.89 |
| Se28 | 3.25 | −2.34 −0.38 −2.22 | 0.17 | 0.00 |
| Ba95 | 3.31 | 2.82 −0.62 1.60 | 0.89 | 0.02 |
| V23 | 3.31 | −0.73 −2.27 2.29 | 0.15 | 1.21 |
| Ba86 | 3.43 | −0.12 2.07 −2.74 | 0.40 | 0.02 |
| Ba70 | 3.43 | −3.29 −0.53 0.84 | 0.38 | 0.03 |
| Ba61 | 3.64 | −0.10 −2.85 −2.26 | 0.29 | 0.01 |
| N2 | 3.98 | −2.63 1.76 2.41 | 0.18 | −0.10 |
| N13 | 4.48 | −2.64 −2.80 2.29 | 0.13 | −0.09 |

VASP's levels round the last filled one were these, in eV.

```
 spin component 1
 k-point     1 :       0.2300    0.2700    0.3330
  band No.  band energies     occupation
    384       2.7533      1.00000
    385       2.8286      1.00000
    386       2.8629      1.00000
    387       2.9185      1.00000
    388       3.0604      1.00000
    389       3.7446      0.98006
    390       3.8107      0.00443
    391       3.9068      0.00000
    392       3.9938      0.00000
    393       4.0478      0.00000
    394       4.1276      0.00000
    395       4.1445      0.00000
 spin component 2
 k-point     1 :       0.2300    0.2700    0.3330
  band No.  band energies     occupation
    375       1.1619      1.00000
    376       1.2078      1.00000
    377       1.2768      1.00000
    378       1.3444      1.00000
    379       1.3847      1.00000
    380       1.5193      1.00000
    381       3.8042      0.01551
    382       3.8613      0.00000
    383       3.9267      0.00000
    384       4.0929      0.00000
    385       4.1531      0.00000
    386       4.1639      0.00000
```

The mean potential at the atoms differs from the perfect cell's so that −0.074 eV is added to each, and the perfect cell's highest filled level, 2.966 eV, is taken away. The shares are from VASP's projections on the atoms.

| Spin | Band | Level (eV) | Filling | Atoms spanned | Largest shares |
|---|---|---|---|---|---|
| up | 389 | 0.71 | 0.98 | 48 | V23 5%, V20 5%, Ba86 4% |
| up | 390 | 0.77 | 0.00 | 39.6 | V20 7%, V23 5%, V17 4% |
| down | 380 | −1.52 | 1.00 | 19.9 | N12 10%, N13 9%, N15 8% |
| down | 381 | 0.76 | 0.02 | 48.3 | Ba97 5%, Ba86 5%, V23 4% |

The orbital that holds the electron, or part of it, spans 48 atoms and lies near the conduction band's edge, so the electron has gone to the band. From this start the defect doesn't localise that carrier, so this isn't counted as a charge state of its own. The carrier is taken as free, which leaves out any weaker binding.

##### Charge 0

VASP printed this energy after each step of the relaxation, in eV, and then these last iterations.

```
   1 F= -.19437196E+04 E0= -.19437196E+04  d E =-.378808E-08  mag=    10.0000
   1 F= -.19443424E+04 E0= -.19443424E+04  d E =-.194434E+04  mag=     9.9899
   2 F= -.19446475E+04 E0= -.19446472E+04  d E =-.194465E+04  mag=     9.9789
   3 F= -.19447839E+04 E0= -.19447829E+04  d E =-.194478E+04  mag=     9.9374
   4 F= -.19448478E+04 E0= -.19448461E+04  d E =-.194485E+04  mag=     9.8774
   5 F= -.19448737E+04 E0= -.19448715E+04  d E =-.194487E+04  mag=     9.8262
   6 F= -.19448852E+04 E0= -.19448828E+04  d E =-.194489E+04  mag=     9.8095
   7 F= -.19448966E+04 E0= -.19448940E+04  d E =-.194490E+04  mag=     9.7784
   8 F= -.19449056E+04 E0= -.19449027E+04  d E =-.194491E+04  mag=     9.7505
   9 F= -.19449138E+04 E0= -.19449106E+04  d E =-.194491E+04  mag=     9.7160
  10 F= -.19449206E+04 E0= -.19449175E+04  d E =-.194492E+04  mag=     9.7282
  11 F= -.19449257E+04 E0= -.19449228E+04  d E =-.194493E+04  mag=     9.7510
  12 F= -.19449292E+04 E0= -.19449265E+04  d E =-.194493E+04  mag=     9.7723
  13 F= -.19449333E+04 E0= -.19449307E+04  d E =-.194493E+04  mag=     9.7857
  14 F= -.19449376E+04 E0= -.19449353E+04  d E =-.194494E+04  mag=     9.8253
  15 F= -.19449393E+04 E0= -.19449370E+04  d E =-.194494E+04  mag=     9.8242
  16 F= -.19449392E+04 E0= -.19449368E+04  d E =-.194494E+04  mag=     9.8080
  17 F= -.19449406E+04 E0= -.19449383E+04  d E =-.194494E+04  mag=     9.8211
  18 F= -.19449425E+04 E0= -.19449406E+04  d E =-.194494E+04  mag=     9.8696
  19 F= -.19449442E+04 E0= -.19449423E+04  d E =-.194494E+04  mag=     9.8655
   1 F= -.19449449E+04 E0= -.19449428E+04  d E =-.428899E-02  mag=     9.8230

       N       E                     dE             d eps       ncg     rms          rms(c)
...
DAV:   3    -0.194496474376E+04    0.40425E-01   -0.52347E-02  1784   0.578E-01    0.741E-01
DAV:   4    -0.194494501701E+04    0.19727E-01   -0.12095E-01  1952   0.725E-01    0.366E-01
DAV:   5    -0.194494644530E+04   -0.14283E-02   -0.24894E-02  1784   0.283E-01    0.355E-01
DAV:   6    -0.194494506822E+04    0.13771E-02   -0.13481E-02  1944   0.177E-01    0.205E-01
DAV:   7    -0.194494503792E+04    0.30299E-04   -0.39473E-03  1808   0.117E-01    0.134E-01
DAV:   8    -0.194494490479E+04    0.13313E-03   -0.44531E-04  1008   0.594E-02
   1 F= -.19449449E+04 E0= -.19449428E+04  d E =-.428899E-02  mag=     9.8230

  free  energy   TOTEN  =     -1944.94490479 eV
  energy  without entropy=    -1944.94061580  energy(sigma->0) =    -1944.94276030
```

It started from PET-MAD's structure, with the bonds round one or two ions bent to hold the extra charge, slightly shaken. In 21 steps F fell by 1.23 eV, E0 ended at −1944.9428 eV, and the largest force ended at 0.061 eV/Å. The cell's moment is 9.84 μB, against 8.00 without the defect. The relaxation and the second sampling of k took 166 min of wall time on 16 CPU cores.

Its atoms are N 1 to 16, V 17 to 24, Se 25 to 56 and Ba 57 to 97. These are the relaxed atoms nearest to the defect, and any others that moved far, with the moments that VASP found in their spheres.

| Atom | From the defect (Å) | Offset x, y, z (Å) | Moved (Å) | Moment (μB) |
|---|---|---|---|---|
| Ba97 (the defect's) | 0.00 | 0.00 0.00 0.00 |  | 0.07 |
| N7 | 2.67 | −0.54 −0.43 2.58 | 0.30 | −0.15 |
| N16 | 2.75 | 0.19 2.29 1.51 | 0.62 | −0.09 |
| N6 | 2.87 | 0.13 −2.75 0.83 | 0.25 | −0.13 |
| Se48 | 3.13 | 2.17 −0.38 −2.22 | 0.02 | 0.00 |
| V20 | 3.17 | −0.84 1.45 2.69 | 0.18 | 0.94 |
| Se28 | 3.23 | −2.33 −0.33 −2.21 | 0.15 | 0.00 |
| Ba95 | 3.30 | 2.83 −0.56 1.59 | 0.85 | 0.02 |
| V23 | 3.30 | −0.70 −2.25 2.32 | 0.16 | 1.27 |
| Ba70 | 3.40 | −3.25 −0.49 0.88 | 0.38 | 0.04 |
| Ba86 | 3.40 | −0.08 2.11 −2.67 | 0.37 | 0.04 |
| Ba61 | 3.59 | −0.09 −2.81 −2.22 | 0.28 | 0.02 |
| N2 | 4.01 | −2.61 1.81 2.46 | 0.19 | −0.11 |
| N13 | 4.46 | −2.62 −2.77 2.32 | 0.14 | −0.10 |

VASP's levels round the last filled one were these, in eV.

```
 spin component 1
 k-point     1 :       0.2300    0.2700    0.3330
  band No.  band energies     occupation
    385       2.8272      1.00000
    386       2.8669      1.00000
    387       2.9282      1.00000
    388       3.0470      1.00000
    389       3.7221      0.99999
    390       3.7629      0.91789
    391       3.8925      0.00000
    392       3.9744      0.00000
    393       4.0362      0.00000
    394       4.1026      0.00000
    395       4.1353      0.00000
    396       4.1890      0.00000
 spin component 2
 k-point     1 :       0.2300    0.2700    0.3330
  band No.  band energies     occupation
    375       1.1650      1.00000
    376       1.2035      1.00000
    377       1.2826      1.00000
    378       1.3466      1.00000
    379       1.3858      1.00000
    380       1.5256      1.00000
    381       3.8022      0.08212
    382       3.8613      0.00000
    383       3.9250      0.00000
    384       4.0949      0.00000
    385       4.1541      0.00000
    386       4.1640      0.00000
```

The mean potential at the atoms differs from the perfect cell's so that −0.072 eV is added to each, and the perfect cell's highest filled level, 2.966 eV, is taken away. The shares are from VASP's projections on the atoms.

| Spin | Band | Level (eV) | Filling | Atoms spanned | Largest shares |
|---|---|---|---|---|---|
| up | 390 | 0.73 | 0.92 | 37.5 | V20 7%, V23 7%, Ba86 4% |
| up | 391 | 0.85 | 0.00 | 46.4 | Ba86 6%, V20 3%, Ba72 3% |
| down | 380 | −1.51 | 1.00 | 19.7 | N12 10%, N13 9%, N15 7% |
| down | 381 | 0.76 | 0.08 | 50.7 | Ba86 5%, Ba97 5%, V23 3% |

The orbital that holds the electron, or part of it, spans 37.5 atoms and lies near the conduction band's edge, so the electron has gone to the band. From this start the defect doesn't localise that carrier, so this isn't counted as a charge state of its own. The carrier is taken as free, which leaves out any weaker binding.

##### Its transition levels

Only charge +2 counts as a state of its own, so no level is found.

#### The Ba-on-V antisite, on site V3

##### Charge +1

VASP printed this energy after each step of the relaxation, in eV, and then these last iterations.

```
   1 F= -.19248975E+04 E0= -.19248975E+04  d E =-.159868E-37  mag=     5.9998
   1 F= -.19291241E+04 E0= -.19291241E+04  d E =-.192912E+04  mag=     3.9988
   2 F= -.19322571E+04 E0= -.19322571E+04  d E =-.193226E+04  mag=     3.9984
   3 F= -.19338885E+04 E0= -.19338885E+04  d E =-.193389E+04  mag=     3.9998
   4 F= -.19343012E+04 E0= -.19343012E+04  d E =-.193430E+04  mag=     3.9985
   5 F= -.19344557E+04 E0= -.19344557E+04  d E =-.193446E+04  mag=     3.9992
   6 F= -.19345205E+04 E0= -.19345205E+04  d E =-.193452E+04  mag=     3.9988
   7 F= -.19345695E+04 E0= -.19345695E+04  d E =-.193457E+04  mag=     3.9996
   8 F= -.19345946E+04 E0= -.19345946E+04  d E =-.193459E+04  mag=     3.9993
   9 F= -.19346186E+04 E0= -.19346186E+04  d E =-.193462E+04  mag=     4.0002
  10 F= -.19346382E+04 E0= -.19346382E+04  d E =-.193464E+04  mag=     4.0004
  11 F= -.19346526E+04 E0= -.19346526E+04  d E =-.193465E+04  mag=     4.0007
  12 F= -.19346600E+04 E0= -.19346600E+04  d E =-.193466E+04  mag=     4.0003
  13 F= -.19346667E+04 E0= -.19346667E+04  d E =-.193467E+04  mag=     3.9998
  14 F= -.19346713E+04 E0= -.19346713E+04  d E =-.193467E+04  mag=     3.9998
  15 F= -.19346755E+04 E0= -.19346755E+04  d E =-.193468E+04  mag=     3.9998
  16 F= -.19346786E+04 E0= -.19346786E+04  d E =-.193468E+04  mag=     4.0001
  17 F= -.19346811E+04 E0= -.19346811E+04  d E =-.193468E+04  mag=     4.0003
  18 F= -.19346832E+04 E0= -.19346832E+04  d E =-.193468E+04  mag=     4.0000
   1 F= -.19346846E+04 E0= -.19346846E+04  d E =-.105929E-28  mag=     4.0000

       N       E                     dE             d eps       ncg     rms          rms(c)
...
DAV:   6    -0.193468637608E+04    0.24687E-02   -0.16778E-02  2408   0.213E-01    0.278E-01
DAV:   7    -0.193468575672E+04    0.61935E-03   -0.61640E-03  1776   0.146E-01    0.186E-01
DAV:   8    -0.193468544483E+04    0.31190E-03   -0.90804E-04  1288   0.723E-02    0.151E-01
DAV:   9    -0.193468492523E+04    0.51960E-03   -0.23759E-03  1608   0.103E-01    0.950E-02
DAV:  10    -0.193468461149E+04    0.31374E-03   -0.11810E-03  1296   0.860E-02    0.495E-02
DAV:  11    -0.193468461597E+04   -0.44780E-05   -0.90666E-04  1288   0.500E-02
   1 F= -.19346846E+04 E0= -.19346846E+04  d E =-.105929E-28  mag=     4.0000

  free  energy   TOTEN  =     -1934.68461597 eV
  energy  without entropy=    -1934.68461597  energy(sigma->0) =    -1934.68461597
```

It has 3 holes more than the nominal charges would give. It started from the perfect crystal's positions, with the bonds round one or two ions bent to hold the extra charge, slightly shaken. In 20 steps F fell by 9.79 eV, E0 ended at −1934.6846 eV, and the largest force ended at 0.094 eV/Å. The cell's moment is 4.00 μB, against 8.00 without the defect. The relaxation and the second sampling of k took 107 min of wall time on 16 CPU cores.

Its atoms are N 1 to 16, V 17 to 23, Se 24 to 55 and Ba 56 to 96. These are the relaxed atoms nearest to the defect, and any others that moved far, with the moments that VASP found in their spheres.

| Atom | From the defect (Å) | Offset x, y, z (Å) | Moved (Å) | Moment (μB) |
|---|---|---|---|---|
| Ba76 (the defect's) | 0.00 | 0.00 0.00 0.00 | 0.78 | −0.08 |
| N6 | 2.36 | 0.28 −0.84 −2.19 | 0.97 | −0.56 |
| N7 | 2.55 | −0.12 2.55 0.04 | 0.36 | −0.03 |
| N13 | 2.68 | −2.68 −0.13 0.08 | 0.21 | −0.01 |
| Se54 | 3.02 | −0.47 −0.48 2.94 | 0.50 | −0.02 |
| Ba85 | 3.44 | −1.87 −2.49 −1.46 | 0.22 | 0.01 |
| Ba95 | 3.66 | 2.36 2.48 −1.29 | 0.17 | 0.00 |
| Ba94 | 3.68 | 1.55 2.04 2.64 | 0.18 | 0.00 |
| N8 | 3.78 | 0.37 −3.76 −0.10 | 0.25 | −0.10 |
| Ba59 | 3.79 | 2.39 −2.49 −1.55 | 0.46 | 0.01 |
| Ba69 | 3.83 | −2.81 2.18 −1.43 | 0.19 | 0.00 |
| Ba58 | 4.08 | 1.70 −2.88 2.34 | 0.14 | 0.01 |
| Ba68 | 4.10 | −2.76 1.90 2.36 | 0.09 | 0.01 |
| V20 | 4.27 | −0.63 4.20 0.42 | 0.10 | 0.26 |
| Ba60 | 4.59 | −0.05 −0.08 −4.59 | 0.38 | −0.03 |

VASP's levels round the last filled one were these, in eV.

```
 spin component 1
 k-point     1 :       0.2300    0.2700    0.3330
  band No.  band energies     occupation
    376       1.7196      1.00000
    377       2.4309      1.00000
    378       2.5033      1.00000
    379       2.7628      1.00000
    380       2.8278      1.00000
    381       2.8737      1.00000
    382       3.2247      0.00000
    383       3.6320      0.00000
    384       3.8147      0.00000
    385       3.8828      0.00000
    386       3.9302      0.00000
    387       4.0237      0.00000
 spin component 2
 k-point     1 :       0.2300    0.2700    0.3330
  band No.  band energies     occupation
    372       1.1872      1.00000
    373       1.2400      1.00000
    374       1.3416      1.00000
    375       1.3975      1.00000
    376       1.4503      1.00000
    377       1.5843      1.00000
    378       3.7790      0.00000
    379       3.8550      0.00000
    380       3.9286      0.00000
    381       3.9313      0.00000
    382       4.0643      0.00000
    383       4.1448      0.00000
```

The mean potential at the atoms differs from the perfect cell's so that −0.024 eV is added to each, and the perfect cell's highest filled level, 2.966 eV, is taken away. The shares are from VASP's projections on the atoms.

| Spin | Band | Level (eV) | Filling | Atoms spanned | Largest shares |
|---|---|---|---|---|---|
| up | 381 | −0.12 | 1.00 | 3.8 | V17 48%, V20 13%, V23 5% |
| up | 382 | 0.24 | 0.00 | 3.3 | N6 50%, Ba76 19%, Ba60 10% |
| up | 383 | 0.64 | 0.00 | 3.8 | V21 37%, V22 36%, V23 3% |
| down | 377 | −1.41 | 1.00 | 7.9 | N16 25%, N7 22%, N2 6% |
| down | 378 | 0.79 | 0.00 | 8.1 | V22 29%, V21 18% |

VASP's potentials at the atoms were these, in eV.

```
       1 -67.5818       2 -68.0345       3 -67.9155       4 -67.6309       5 -67.8974
       6 -67.4225       7 -67.7264       8 -67.8017       9 -67.9598      10 -68.1335
      11 -68.3073      12 -67.8697      13 -68.0092      14 -67.6190      15 -68.1079
      16 -67.6092      17 -55.1731      18 -55.3484      19 -55.2073      20 -55.6760
      21 -55.6191      22 -56.0968      23 -55.4453      24 -58.9803      25 -58.9039
      26 -59.3953      27 -59.1266      28 -59.0411      29 -59.0986      30 -59.3138
      31 -59.1282      32 -58.9765      33 -58.8892      34 -59.4978      35 -59.0439
      36 -59.0084      37 -59.0133      38 -59.2055      39 -59.0947      40 -58.9871
      41 -58.9167      42 -59.5969      43 -59.1143      44 -59.0824      45 -59.1060
      46 -59.4934      47 -59.0614      48 -58.9315      49 -58.9140      50 -59.3743
      51 -59.2045      52 -58.9741      53 -58.9504      54 -58.9631      55 -59.1031
      56 -42.1512      57 -42.1546      58 -42.3261      59 -41.8406      60 -41.7119
      61 -42.1665      62 -42.1462      63 -42.3035      64 -41.5552      65 -42.5925
      66 -42.0757      67 -42.2880      68 -42.4292      69 -41.7865      70 -42.0421
      71 -42.1283      72 -42.2922      73 -42.2985      74 -42.0540      75 -42.2671
      76 -41.7295      77 -42.0648      78 -42.0707      79 -42.2983      80 -41.8811
      81 -42.2095      82 -42.1163      83 -41.9165      84 -42.3352      85 -41.7237
      86 -42.5813      87 -42.1534      88 -42.2957      89 -42.2377      90 -41.5775
      91 -42.0205      92 -42.0786      93 -42.2401      94 -42.4883      95 -42.0701
      96 -42.4659
```

The point-charge model gives +0.107 eV for the images. Beyond 6.54 Å the 54 far atoms' potentials differ from the model's by −0.036 V, with a scatter of 0.046 V. So E_corr = 0.107 − (+1)(−0.036) = +0.143 eV.

E_defect − E_perfect = −1934.6846 − (−1920.5785) = −14.106 eV.

With the second sampling of k the same atoms gave this.

```
   1 F= -.19341519E+04 E0= -.19341519E+04  d E =-.941491E-16  mag=     4.0000
```

There the difference is −1934.1519 − (−1920.0327) = −14.119 eV. The error bar is √(0.013² + 0.046² + 0.006²), which is rounded to 0.05 eV.

Against the pure elements, with E_F = 0, E_f = −14.106 + (0.143) − (−26.193) + (−11.924) + (+1)(2.986) = 3.29 ± 0.05 eV. It becomes 3.29 − (−2.39) + (−2.71) = 2.97 eV when N-rich and 3.29 − (−0.08) + (−0.40) = 2.97 eV when N-poor.

##### Charge 0

VASP printed this energy after each step of the relaxation, in eV, and then these last iterations.

```
   1 F= -.19300266E+04 E0= -.19300266E+04  d E =-.121111E-40  mag=     5.0002
   1 F= -.19310687E+04 E0= -.19310687E+04  d E =-.193107E+04  mag=     5.0008
   2 F= -.19315677E+04 E0= -.19315677E+04  d E =-.193157E+04  mag=     4.9999
   3 F= -.19317724E+04 E0= -.19317724E+04  d E =-.193177E+04  mag=     4.9989
   4 F= -.19318425E+04 E0= -.19318425E+04  d E =-.193184E+04  mag=     5.0002
   5 F= -.19318719E+04 E0= -.19318719E+04  d E =-.193187E+04  mag=     4.9994
   6 F= -.19318884E+04 E0= -.19318884E+04  d E =-.193189E+04  mag=     5.0005
   7 F= -.19318981E+04 E0= -.19318981E+04  d E =-.193190E+04  mag=     5.0010
   8 F= -.19319016E+04 E0= -.19319016E+04  d E =-.193190E+04  mag=     5.0004
   9 F= -.19319054E+04 E0= -.19319054E+04  d E =-.193191E+04  mag=     5.0000
  10 F= -.19319080E+04 E0= -.19319080E+04  d E =-.193191E+04  mag=     4.9998
  11 F= -.19319092E+04 E0= -.19319092E+04  d E =-.193191E+04  mag=     5.0000
  12 F= -.19319102E+04 E0= -.19319102E+04  d E =-.193191E+04  mag=     4.9999
  13 F= -.19319115E+04 E0= -.19319115E+04  d E =-.193191E+04  mag=     5.0000
  14 F= -.19319131E+04 E0= -.19319131E+04  d E =-.193191E+04  mag=     5.0000
  15 F= -.19319143E+04 E0= -.19319143E+04  d E =-.193191E+04  mag=     5.0002
  16 F= -.19319155E+04 E0= -.19319155E+04  d E =-.193192E+04  mag=     5.0000
  17 F= -.19319168E+04 E0= -.19319168E+04  d E =-.193192E+04  mag=     4.9999
  18 F= -.19319180E+04 E0= -.19319180E+04  d E =-.193192E+04  mag=     4.9997
   1 F= -.19319193E+04 E0= -.19319193E+04  d E =-.179719E-29  mag=     5.0000

       N       E                     dE             d eps       ncg     rms          rms(c)
...
DAV:   6    -0.193192117026E+04    0.57981E-02   -0.45804E-02  2416   0.330E-01    0.481E-01
DAV:   7    -0.193192036120E+04    0.80906E-03   -0.17024E-02  1952   0.232E-01    0.322E-01
DAV:   8    -0.193192016763E+04    0.19357E-03   -0.23301E-03  1656   0.102E-01    0.268E-01
DAV:   9    -0.193191970241E+04    0.46522E-03   -0.43979E-03  1760   0.111E-01    0.184E-01
DAV:  10    -0.193191932871E+04    0.37370E-03   -0.16098E-03  1592   0.100E-01    0.929E-02
DAV:  11    -0.193191928871E+04    0.40002E-04   -0.79229E-04  1216   0.472E-02
   1 F= -.19319193E+04 E0= -.19319193E+04  d E =-.179719E-29  mag=     5.0000

  free  energy   TOTEN  =     -1931.91928871 eV
  energy  without entropy=    -1931.91928871  energy(sigma->0) =    -1931.91928871
```

It has 2 holes more than the nominal charges would give. It started from PET-MAD's structure, with the bonds round one or two ions bent to hold the extra charge, slightly shaken. In 20 steps F fell by 1.89 eV, E0 ended at −1931.9193 eV, and the largest force ended at 0.097 eV/Å. The cell's moment is 5.00 μB, against 8.00 without the defect. The relaxation and the second sampling of k took 109 min of wall time on 16 CPU cores.

Its atoms are N 1 to 16, V 17 to 23, Se 24 to 55 and Ba 56 to 96. These are the relaxed atoms nearest to the defect, and any others that moved far, with the moments that VASP found in their spheres.

| Atom | From the defect (Å) | Offset x, y, z (Å) | Moved (Å) | Moment (μB) |
|---|---|---|---|---|
| Ba76 (the defect's) | 0.00 | 0.00 0.00 0.00 | 0.94 | 0.00 |
| N6 | 2.39 | −0.09 −1.13 −2.10 | 1.10 | 0.00 |
| N7 | 2.57 | −0.46 2.53 −0.05 | 0.44 | −0.02 |
| N13 | 2.94 | −2.93 −0.17 0.21 | 0.23 | −0.01 |
| Se54 | 3.10 | −0.68 −0.62 2.96 | 0.45 | 0.00 |
| Ba95 | 3.55 | 2.09 2.60 −1.20 | 0.30 | 0.00 |
| Ba85 | 3.56 | −2.10 −2.51 −1.40 | 0.20 | 0.01 |
| Ba94 | 3.58 | 1.33 1.90 2.72 | 0.16 | 0.00 |
| Ba59 | 3.62 | 2.04 −2.55 −1.56 | 0.45 | 0.00 |
| Ba69 | 3.92 | −3.03 2.10 −1.35 | 0.21 | 0.00 |
| N8 | 3.95 | 0.18 −3.95 −0.04 | 0.18 | −0.09 |
| N4 | 4.01 | 3.77 0.33 −1.31 | 0.12 | −0.09 |
| Ba58 | 4.09 | 1.49 −2.99 2.36 | 0.11 | 0.01 |
| Ba68 | 4.20 | −2.96 1.77 2.40 | 0.13 | 0.00 |
| Se35 | 5.74 | 2.11 −2.53 −4.71 | 0.35 | 0.00 |

VASP's levels round the last filled one were these, in eV.

```
 spin component 1
 k-point     1 :       0.2300    0.2700    0.3330
  band No.  band energies     occupation
    377       2.4013      1.00000
    378       2.4764      1.00000
    379       2.5575      1.00000
    380       2.7594      1.00000
    381       2.8228      1.00000
    382       2.8954      1.00000
    383       3.6346      0.00000
    384       3.8133      0.00000
    385       3.8819      0.00000
    386       3.9031      0.00000
    387       4.0061      0.00000
    388       4.0901      0.00000
 spin component 2
 k-point     1 :       0.2300    0.2700    0.3330
  band No.  band energies     occupation
    372       1.3827      1.00000
    373       1.4356      1.00000
    374       1.5756      1.00000
    375       2.1890      1.00000
    376       2.2734      1.00000
    377       2.4116      1.00000
    378       3.7649      0.00000
    379       3.8486      0.00000
    380       3.9196      0.00000
    381       3.9478      0.00000
    382       4.0441      0.00000
    383       4.1506      0.00000
```

The mean potential at the atoms differs from the perfect cell's so that −0.035 eV is added to each, and the perfect cell's highest filled level, 2.966 eV, is taken away. The shares are from VASP's projections on the atoms.

| Spin | Band | Level (eV) | Filling | Atoms spanned | Largest shares |
|---|---|---|---|---|---|
| up | 382 | −0.11 | 1.00 | 5.7 | V23 31%, V21 20%, V19 18% |
| up | 383 | 0.63 | 0.00 | 3.8 | V21 36%, V22 36% |
| down | 377 | −0.59 | 1.00 | 2.7 | N6 57%, Ba76 17%, Ba60 9% |
| down | 378 | 0.76 | 0.00 | 8.4 | V22 29%, V21 18% |

E_defect − E_perfect = −1931.9193 − (−1920.5785) = −11.341 eV.

With the second sampling of k the same atoms gave this.

```
   1 F= -.19314025E+04 E0= -.19314025E+04  d E =-.336694E-22  mag=     5.0000
```

There the difference is −1931.4025 − (−1920.0327) = −11.370 eV. The error bar is √(0.029² + 0.004²), which is rounded to 0.03 eV.

Against the pure elements, with E_F = 0, E_f = −11.341 − (−26.193) + (−11.924) = 2.93 ± 0.03 eV. It becomes 2.93 − (−2.39) + (−2.71) = 2.61 eV when N-rich and 2.93 − (−0.08) + (−0.40) = 2.61 eV when N-poor.

##### Charge −1

VASP printed this energy after each step of the relaxation, in eV, and then these last iterations.

```
   1 F= -.19177398E+04 E0= -.19177363E+04  d E =-.707040E-02  mag=     7.6995
   1 F= -.19219251E+04 E0= -.19219249E+04  d E =-.192193E+04  mag=     6.0059
   2 F= -.19258112E+04 E0= -.19258112E+04  d E =-.192581E+04  mag=     6.0011
   3 F= -.19276108E+04 E0= -.19276108E+04  d E =-.192761E+04  mag=     5.9997
   4 F= -.19280466E+04 E0= -.19280466E+04  d E =-.192805E+04  mag=     5.9999
   5 F= -.19282299E+04 E0= -.19282299E+04  d E =-.192823E+04  mag=     6.0000
   6 F= -.19283155E+04 E0= -.19283155E+04  d E =-.192832E+04  mag=     6.0008
   7 F= -.19283899E+04 E0= -.19283899E+04  d E =-.192839E+04  mag=     5.9997
   8 F= -.19284540E+04 E0= -.19284540E+04  d E =-.192845E+04  mag=     6.0001
   9 F= -.19285025E+04 E0= -.19285025E+04  d E =-.192850E+04  mag=     5.9999
  10 F= -.19285464E+04 E0= -.19285464E+04  d E =-.192855E+04  mag=     5.9995
  11 F= -.19285723E+04 E0= -.19285723E+04  d E =-.192857E+04  mag=     6.0001
  12 F= -.19285868E+04 E0= -.19285868E+04  d E =-.192859E+04  mag=     6.0002
  13 F= -.19285965E+04 E0= -.19285965E+04  d E =-.192860E+04  mag=     5.9999
  14 F= -.19286023E+04 E0= -.19286023E+04  d E =-.192860E+04  mag=     5.9999
  15 F= -.19286071E+04 E0= -.19286071E+04  d E =-.192861E+04  mag=     6.0001
  16 F= -.19286136E+04 E0= -.19286136E+04  d E =-.192861E+04  mag=     6.0004
  17 F= -.19286171E+04 E0= -.19286171E+04  d E =-.192862E+04  mag=     6.0000
  18 F= -.19286200E+04 E0= -.19286200E+04  d E =-.192862E+04  mag=     6.0006
  19 F= -.19286229E+04 E0= -.19286229E+04  d E =-.192862E+04  mag=     6.0000
  20 F= -.19286269E+04 E0= -.19286269E+04  d E =-.192863E+04  mag=     6.0001
  21 F= -.19286295E+04 E0= -.19286295E+04  d E =-.192863E+04  mag=     6.0001
  22 F= -.19286321E+04 E0= -.19286321E+04  d E =-.192863E+04  mag=     6.0000
  23 F= -.19286346E+04 E0= -.19286346E+04  d E =-.192863E+04  mag=     5.9999
  24 F= -.19286363E+04 E0= -.19286363E+04  d E =-.192864E+04  mag=     5.9998
   1 F= -.19286377E+04 E0= -.19286377E+04  d E =-.610604E-53  mag=     6.0000

       N       E                     dE             d eps       ncg     rms          rms(c)
...
DAV:   6    -0.192863978746E+04    0.17133E-02   -0.89496E-03  2360   0.164E-01    0.347E-01
DAV:   7    -0.192863849995E+04    0.12875E-02   -0.96391E-03  1872   0.163E-01    0.209E-01
DAV:   8    -0.192863822371E+04    0.27624E-03   -0.24648E-03  1464   0.955E-02    0.144E-01
DAV:   9    -0.192863787415E+04    0.34957E-03   -0.85352E-04  1232   0.612E-02    0.105E-01
DAV:  10    -0.192863767815E+04    0.19599E-03   -0.18259E-03  1536   0.861E-02    0.805E-02
DAV:  11    -0.192863768005E+04   -0.18990E-05   -0.57528E-04  1128   0.458E-02
   1 F= -.19286377E+04 E0= -.19286377E+04  d E =-.610604E-53  mag=     6.0000

  free  energy   TOTEN  =     -1928.63768005 eV
  energy  without entropy=    -1928.63768005  energy(sigma->0) =    -1928.63768005
```

It has 1 hole more than the nominal charges would give. It started from the perfect crystal's positions, with the bonds round one or two ions bent to hold the extra charge, slightly shaken. In 26 steps F fell by 10.90 eV, E0 ended at −1928.6377 eV, and the largest force ended at 0.146 eV/Å. The cell's moment is 6.00 μB, against 8.00 without the defect. The relaxation and the second sampling of k took 166 min of wall time on 16 CPU cores.

Its atoms are N 1 to 16, V 17 to 23, Se 24 to 55 and Ba 56 to 96. These are the relaxed atoms nearest to the defect, and any others that moved far, with the moments that VASP found in their spheres.

| Atom | From the defect (Å) | Offset x, y, z (Å) | Moved (Å) | Moment (μB) |
|---|---|---|---|---|
| Ba76 (the defect's) | 0.00 | 0.00 0.00 0.00 | 0.86 | 0.00 |
| N6 | 2.41 | 0.00 −1.13 −2.13 | 1.15 | 0.00 |
| N7 | 2.60 | −0.32 2.58 −0.01 | 0.42 | −0.02 |
| N13 | 2.78 | −2.77 −0.09 0.22 | 0.19 | −0.07 |
| Se54 | 3.10 | −0.57 −0.57 3.00 | 0.48 | 0.00 |
| Ba85 | 3.49 | −2.06 −2.46 −1.39 | 0.24 | 0.02 |
| Ba94 | 3.62 | 1.42 1.94 2.70 | 0.14 | 0.00 |
| Ba59 | 3.63 | 2.13 −2.51 −1.54 | 0.45 | 0.00 |
| Ba95 | 3.64 | 2.22 2.65 −1.16 | 0.30 | 0.00 |
| N8 | 3.82 | 0.27 −3.81 0.03 | 0.28 | −0.11 |
| Ba69 | 3.85 | −2.88 2.17 −1.36 | 0.21 | 0.01 |
| Ba58 | 4.10 | 1.57 −2.93 2.39 | 0.13 | 0.01 |
| Ba68 | 4.15 | −2.87 1.80 2.39 | 0.13 | 0.01 |
| N4 | 4.16 | 3.92 0.41 −1.33 | 0.10 | −0.09 |
| Ba60 | 4.41 | −0.16 −0.18 −4.41 | 0.31 | 0.00 |
| Se35 | 5.77 | 2.24 −2.48 −4.71 | 0.36 | 0.00 |

VASP's levels round the last filled one were these, in eV.

```
 spin component 1
 k-point     1 :       0.2300    0.2700    0.3330
  band No.  band energies     occupation
    378       2.5038      1.00000
    379       2.6416      1.00000
    380       2.7494      1.00000
    381       2.7985      1.00000
    382       2.8834      1.00000
    383       3.0267      1.00000
    384       3.7912      0.00000
    385       3.8501      0.00000
    386       3.8920      0.00000
    387       4.0071      0.00000
    388       4.0781      0.00000
    389       4.1713      0.00000
 spin component 2
 k-point     1 :       0.2300    0.2700    0.3330
  band No.  band energies     occupation
    372       1.3918      1.00000
    373       1.4682      1.00000
    374       1.6351      1.00000
    375       2.2280      1.00000
    376       2.3027      1.00000
    377       2.4580      1.00000
    378       3.8003      0.00000
    379       3.8546      0.00000
    380       3.9130      0.00000
    381       4.0500      0.00000
    382       4.1345      0.00000
    383       4.1764      0.00000
```

The mean potential at the atoms differs from the perfect cell's so that −0.059 eV is added to each, and the perfect cell's highest filled level, 2.966 eV, is taken away. The shares are from VASP's projections on the atoms.

| Spin | Band | Level (eV) | Filling | Atoms spanned | Largest shares |
|---|---|---|---|---|---|
| up | 383 | 0.00 | 1.00 | 5 | V21 37%, V23 21%, V19 12% |
| up | 384 | 0.77 | 0.00 | 49.8 | Ba57 3%, Ba72 3%, Ba87 3% |
| down | 377 | −0.57 | 1.00 | 2.7 | N6 57%, Ba76 15%, Ba60 11% |
| down | 378 | 0.77 | 0.00 | 42.7 | Ba57 4%, Ba72 4%, Ba62 4% |

VASP's potentials at the atoms were these, in eV.

```
       1 -67.5606       2 -67.9982       3 -67.8987       4 -67.6394       5 -67.9132
       6 -66.1677       7 -67.6858       8 -67.7001       9 -67.5544      10 -67.9781
      11 -67.9182      12 -67.4485      13 -67.5250      14 -67.5972      15 -68.1230
      16 -67.5764      17 -55.1417      18 -55.3643      19 -55.1489      20 -55.6303
      21 -55.1124      22 -55.1610      23 -55.3017      24 -59.0973      25 -59.0253
      26 -59.4054      27 -59.1171      28 -59.1630      29 -59.2048      30 -59.3418
      31 -59.1825      32 -59.0629      33 -58.9924      34 -59.5335      35 -58.9843
      36 -59.1581      37 -59.1046      38 -59.2591      39 -59.1839      40 -59.0903
      41 -58.9442      42 -59.2863      43 -59.1895      44 -59.2065      45 -59.2207
      46 -59.3996      47 -59.0913      48 -59.0408      49 -59.0075      50 -59.3747
      51 -59.2336      52 -59.0600      53 -59.0635      54 -58.8783      55 -59.0137
      56 -42.2412      57 -42.2723      58 -42.2928      59 -41.5616      60 -41.2217
      61 -42.2990      62 -42.2814      63 -42.3653      64 -41.5801      65 -42.7319
      66 -42.1271      67 -42.4202      68 -42.3309      69 -41.6234      70 -42.0308
      71 -42.2779      72 -42.4538      73 -42.3763      74 -42.0182      75 -42.3956
      76 -41.3291      77 -42.1943      78 -42.1951      79 -42.3173      80 -41.7491
      81 -42.2678      82 -42.2335      83 -42.0037      84 -42.1854      85 -41.2354
      86 -42.6684      87 -42.2571      88 -42.3122      89 -42.2507      90 -41.6165
      91 -41.9436      92 -42.1518      93 -42.3123      94 -42.5553      95 -41.9646
      96 -42.3468
```

The point-charge model gives +0.107 eV for the images. Beyond 6.54 Å the 51 far atoms' potentials differ from the model's by −0.044 V, with a scatter of 0.057 V. So E_corr = 0.107 − (−1)(−0.044) = +0.063 eV.

E_defect − E_perfect = −1928.6377 − (−1920.5785) = −8.059 eV.

With the second sampling of k the same atoms gave this.

```
   1 F= -.19281211E+04 E0= -.19281211E+04  d E =-.120452E-24  mag=     6.0001
```

There the difference is −1928.1211 − (−1920.0327) = −8.088 eV. The error bar is √(0.029² + 0.057² + 0.006²), which is rounded to 0.07 eV.

Against the pure elements, with E_F = 0, E_f = −8.059 + (0.063) − (−26.193) + (−11.924) + (−1)(2.986) = 3.29 ± 0.07 eV. It becomes 3.29 − (−2.39) + (−2.71) = 2.97 eV when N-rich and 3.29 − (−0.08) + (−0.40) = 2.97 eV when N-poor.

##### Charge −2

VASP printed this energy after each step of the relaxation, in eV, and then these last iterations.

```
   1 F= -.19129068E+04 E0= -.19129068E+04  d E =-.908111E-04  mag=     7.0000
   1 F= -.19174147E+04 E0= -.19174147E+04  d E =-.191741E+04  mag=     7.0000
   2 F= -.19212919E+04 E0= -.19212918E+04  d E =-.192129E+04  mag=     7.0000
   3 F= -.19236272E+04 E0= -.19236272E+04  d E =-.192363E+04  mag=     7.0000
   4 F= -.19242574E+04 E0= -.19242574E+04  d E =-.192426E+04  mag=     7.0000
   5 F= -.19244498E+04 E0= -.19244498E+04  d E =-.192445E+04  mag=     7.0000
   6 F= -.19245717E+04 E0= -.19245717E+04  d E =-.192457E+04  mag=     7.0000
   7 F= -.19246355E+04 E0= -.19246355E+04  d E =-.192464E+04  mag=     7.0000
   8 F= -.19247148E+04 E0= -.19247148E+04  d E =-.192471E+04  mag=     7.0000
   9 F= -.19247563E+04 E0= -.19247563E+04  d E =-.192476E+04  mag=     7.0000
  10 F= -.19247944E+04 E0= -.19247943E+04  d E =-.192479E+04  mag=     7.0000
  11 F= -.19248146E+04 E0= -.19248146E+04  d E =-.192481E+04  mag=     7.0000
  12 F= -.19248267E+04 E0= -.19248266E+04  d E =-.192483E+04  mag=     7.0000
  13 F= -.19248341E+04 E0= -.19248340E+04  d E =-.192483E+04  mag=     7.0000
  14 F= -.19248387E+04 E0= -.19248386E+04  d E =-.192484E+04  mag=     7.0000
  15 F= -.19248426E+04 E0= -.19248425E+04  d E =-.192484E+04  mag=     7.0000
  16 F= -.19248455E+04 E0= -.19248454E+04  d E =-.192485E+04  mag=     7.0000
  17 F= -.19248482E+04 E0= -.19248481E+04  d E =-.192485E+04  mag=     7.0000
  18 F= -.19248507E+04 E0= -.19248507E+04  d E =-.192485E+04  mag=     7.0000
  19 F= -.19248529E+04 E0= -.19248528E+04  d E =-.192485E+04  mag=     7.0000
   1 F= -.19248549E+04 E0= -.19248548E+04  d E =-.198505E-03  mag=     7.0000

       N       E                     dE             d eps       ncg     rms          rms(c)
...
DAV:   4    -0.192484958707E+04    0.67495E-01   -0.33268E-01  1760   0.124E+00    0.474E-01
DAV:   5    -0.192485801769E+04   -0.84306E-02   -0.97252E-02  1800   0.536E-01    0.554E-01
DAV:   6    -0.192485594470E+04    0.20730E-02   -0.15080E-02  2344   0.206E-01    0.356E-01
DAV:   7    -0.192485531121E+04    0.63348E-03   -0.72031E-03  1888   0.152E-01    0.241E-01
DAV:   8    -0.192485511122E+04    0.19999E-03   -0.18988E-03  1456   0.892E-02    0.169E-01
DAV:   9    -0.192485492334E+04    0.18788E-03   -0.12112E-03  1352   0.694E-02
   1 F= -.19248549E+04 E0= -.19248548E+04  d E =-.198505E-03  mag=     7.0000

  free  energy   TOTEN  =     -1924.85492334 eV
  energy  without entropy=    -1924.85472484  energy(sigma->0) =    -1924.85482409
```

It started from the perfect crystal's positions, slightly shaken. In 21 steps F fell by 11.95 eV, E0 ended at −1924.8548 eV, and the largest force ended at 0.132 eV/Å. The cell's moment is 7.00 μB, against 8.00 without the defect. The relaxation and the second sampling of k took 149 min of wall time on 16 CPU cores.

Its atoms are N 1 to 16, V 17 to 23, Se 24 to 55 and Ba 56 to 96. These are the relaxed atoms nearest to the defect, and any others that moved far, with the moments that VASP found in their spheres.

| Atom | From the defect (Å) | Offset x, y, z (Å) | Moved (Å) | Moment (μB) |
|---|---|---|---|---|
| Ba76 (the defect's) | 0.00 | 0.00 0.00 0.00 | 0.80 | 0.00 |
| N6 | 2.42 | 0.08 −1.12 −2.15 | 1.12 | 0.00 |
| N7 | 2.58 | −0.22 2.57 −0.02 | 0.43 | −0.03 |
| N13 | 2.73 | −2.72 −0.10 0.19 | 0.20 | −0.07 |
| Se54 | 3.09 | −0.53 −0.59 2.99 | 0.51 | 0.00 |
| Ba85 | 3.48 | −1.98 −2.48 −1.42 | 0.23 | 0.02 |
| Ba94 | 3.61 | 1.45 1.95 2.67 | 0.17 | 0.01 |
| Ba95 | 3.65 | 2.32 2.54 −1.21 | 0.25 | 0.00 |
| Ba59 | 3.68 | 2.19 −2.50 −1.57 | 0.42 | 0.01 |
| Ba69 | 3.82 | −2.84 2.14 −1.40 | 0.20 | 0.01 |
| N8 | 3.85 | 0.33 −3.83 −0.01 | 0.28 | −0.11 |
| Ba68 | 4.09 | −2.83 1.79 2.36 | 0.12 | 0.01 |
| Ba58 | 4.12 | 1.62 −2.95 2.37 | 0.15 | 0.01 |
| N4 | 4.27 | 4.02 0.35 −1.41 | 0.05 | −0.09 |
| Ba60 | 4.44 | −0.10 −0.20 −4.44 | 0.31 | 0.00 |
| Se35 | 5.83 | 2.29 −2.51 −4.73 | 0.35 | 0.00 |

VASP's levels round the last filled one were these, in eV.

```
 spin component 1
 k-point     1 :       0.2300    0.2700    0.3330
  band No.  band energies     occupation
    379       2.6256      1.00000
    380       2.7318      1.00000
    381       2.7843      1.00000
    382       2.8697      1.00000
    383       3.0071      1.00000
    384       3.7527      0.99776
    385       3.8331      0.00224
    386       3.8710      0.00000
    387       3.9812      0.00000
    388       4.0549      0.00000
    389       4.1376      0.00000
    390       4.1679      0.00000
 spin component 2
 k-point     1 :       0.2300    0.2700    0.3330
  band No.  band energies     occupation
    372       1.3704      1.00000
    373       1.4327      1.00000
    374       1.6170      1.00000
    375       2.2337      1.00000
    376       2.3082      1.00000
    377       2.4676      1.00000
    378       3.8122      0.00000
    379       3.8542      0.00000
    380       3.9081      0.00000
    381       4.0502      0.00000
    382       4.1308      0.00000
    383       4.1714      0.00000
```

The mean potential at the atoms differs from the perfect cell's so that −0.054 eV is added to each, and the perfect cell's highest filled level, 2.966 eV, is taken away. The shares are from VASP's projections on the atoms.

| Spin | Band | Level (eV) | Filling | Atoms spanned | Largest shares |
|---|---|---|---|---|---|
| up | 384 | 0.73 | 1.00 | 50.6 | Ba57 3%, Ba72 3%, Ba61 3% |
| up | 385 | 0.81 | 0.00 | 53.9 | V23 4%, Ba65 3%, Ba86 3% |
| down | 377 | −0.55 | 1.00 | 2.8 | N6 57%, Ba76 15%, Ba60 11% |
| down | 378 | 0.79 | 0.00 | 46.1 | Ba72 4%, Ba57 3%, Ba62 3% |

The defect, or an ion beside it, has given up one or more of the electrons that its nominal charge would keep. The orbital that holds the electron, or part of it, spans 50.6 atoms and lies near the conduction band's edge, so the electron has gone to the band. From this start the defect doesn't localise that carrier, so this isn't counted as a charge state of its own. The carrier is taken as free, which leaves out any weaker binding.

##### Its transition levels

Its lowest states cross where E_F = (3.29 − (2.93))/1 = 0.36 eV, from 0 to −1.

#### The V vacancy, on site V3

##### Charge +1

VASP printed this energy after each step of the relaxation, in eV, and then these last iterations.

```
   1 F= -.19036486E+04 E0= -.19036440E+04  d E =-.915196E-02  mag=     4.3487
   1 F= -.19057344E+04 E0= -.19057344E+04  d E =-.190573E+04  mag=     4.0000
   2 F= -.19068205E+04 E0= -.19068205E+04  d E =-.190682E+04  mag=     4.0000
   3 F= -.19071637E+04 E0= -.19071637E+04  d E =-.190716E+04  mag=     4.0000
   4 F= -.19073317E+04 E0= -.19073317E+04  d E =-.190733E+04  mag=     4.0000
   5 F= -.19073954E+04 E0= -.19073954E+04  d E =-.190740E+04  mag=     4.0000
   6 F= -.19074433E+04 E0= -.19074433E+04  d E =-.190744E+04  mag=     4.0000
   7 F= -.19074639E+04 E0= -.19074639E+04  d E =-.190746E+04  mag=     4.0000
   8 F= -.19074747E+04 E0= -.19074747E+04  d E =-.190747E+04  mag=     4.0000
   9 F= -.19074857E+04 E0= -.19074857E+04  d E =-.190749E+04  mag=     4.0000
  10 F= -.19074911E+04 E0= -.19074911E+04  d E =-.190749E+04  mag=     4.0000
  11 F= -.19074973E+04 E0= -.19074973E+04  d E =-.190750E+04  mag=     4.0000
  12 F= -.19075015E+04 E0= -.19075015E+04  d E =-.190750E+04  mag=     4.0000
  13 F= -.19075058E+04 E0= -.19075058E+04  d E =-.190751E+04  mag=     4.0000
  14 F= -.19075096E+04 E0= -.19075096E+04  d E =-.190751E+04  mag=     4.0000
  15 F= -.19075129E+04 E0= -.19075129E+04  d E =-.190751E+04  mag=     4.0000
  16 F= -.19075154E+04 E0= -.19075154E+04  d E =-.190752E+04  mag=     4.0000
  17 F= -.19074846E+04 E0= -.19074846E+04  d E =-.190748E+04  mag=     4.0000
  18 F= -.19075203E+04 E0= -.19075203E+04  d E =-.190752E+04  mag=     4.0000
  19 F= -.19075134E+04 E0= -.19075134E+04  d E =-.190751E+04  mag=     4.0000
  20 F= -.19075230E+04 E0= -.19075230E+04  d E =-.190752E+04  mag=     4.0000
  21 F= -.19075281E+04 E0= -.19075281E+04  d E =-.190753E+04  mag=     4.0000
  22 F= -.19075291E+04 E0= -.19075291E+04  d E =-.190753E+04  mag=     4.0000
  23 F= -.19075309E+04 E0= -.19075309E+04  d E =-.190753E+04  mag=     4.0000
  24 F= -.19075335E+04 E0= -.19075335E+04  d E =-.190753E+04  mag=     4.0000
  25 F= -.19075227E+04 E0= -.19075227E+04  d E =-.190752E+04  mag=     4.0000
  26 F= -.19075396E+04 E0= -.19075396E+04  d E =-.190754E+04  mag=     4.0000
  27 F= -.19075447E+04 E0= -.19075447E+04  d E =-.190754E+04  mag=     4.0000
  28 F= -.19075464E+04 E0= -.19075464E+04  d E =-.190755E+04  mag=     4.0000
  29 F= -.19075491E+04 E0= -.19075491E+04  d E =-.190755E+04  mag=     4.0000
  30 F= -.19075551E+04 E0= -.19075551E+04  d E =-.190756E+04  mag=     4.0000
  31 F= -.19075634E+04 E0= -.19075634E+04  d E =-.190756E+04  mag=     4.0000
   1 F= -.19075667E+04 E0= -.19075667E+04  d E =-.361447E-44  mag=     4.0000
   1 F= -.19075489E+04 E0= -.19075489E+04  d E =-.251063E-46  mag=     4.0000
   1 F= -.19075727E+04 E0= -.19075727E+04  d E =-.286569E-46  mag=     4.0000

       N       E                     dE             d eps       ncg     rms          rms(c)
DAV:   1    -0.190757267342E+04   -0.19076E+04   -0.11211E-03   928   0.554E-02    0.107E-01
DAV:   2    -0.190757268188E+04   -0.84659E-05   -0.14903E-04   856   0.294E-02    0.742E-02
DAV:   3    -0.190757268314E+04   -0.12543E-05   -0.61669E-05   832   0.159E-02
   1 F= -.19075727E+04 E0= -.19075727E+04  d E =-.286569E-46  mag=     4.0000

  free  energy   TOTEN  =     -1907.57268314 eV
  energy  without entropy=    -1907.57268314  energy(sigma->0) =    -1907.57268314
```

It has 5 holes more than the nominal charges would give. It started from the perfect crystal's positions, with the bonds round one or two ions bent to hold the extra charge, slightly shaken. In 35 steps F fell by 3.92 eV, E0 ended at −1907.5727 eV, and the largest force ended at 0.163 eV/Å. The cell's moment is 4.00 μB, against 8.00 without the defect. The relaxation and the second sampling of k took 296 min of wall time on 16 CPU cores.

Its atoms are N 1 to 16, V 17 to 23, Se 24 to 55 and Ba 56 to 95. These are the relaxed atoms nearest to the defect, and any others that moved far, with the moments that VASP found in their spheres.

| Atom | From the defect (Å) | Offset x, y, z (Å) | Moved (Å) | Moment (μB) |
|---|---|---|---|---|
| N6 | 2.17 | 0.87 −0.57 −1.91 | 0.56 | 0.59 |
| N7 | 2.26 | 0.55 2.18 0.24 | 0.46 | 0.01 |
| N13 | 2.41 | −2.35 −0.47 0.23 | 0.44 | −0.01 |
| Ba69 | 2.47 | −1.50 1.39 −1.38 | 0.94 | 0.00 |
| Se54 | 2.77 | 0.11 −1.05 2.56 | 0.12 | 0.01 |
| Ba84 | 2.81 | −0.95 −2.46 −0.96 | 0.55 | 0.00 |
| Ba68 | 3.41 | −2.14 1.34 2.29 | 0.15 | 0.00 |
| Ba94 | 3.42 | 2.74 1.60 −1.27 | 0.33 | −0.01 |
| Ba93 | 3.51 | 2.04 1.45 2.47 | 0.15 | 0.00 |
| V20 | 3.82 | −0.05 3.78 0.51 | 0.16 | 0.02 |
| V22 | 4.09 | −3.96 −1.01 0.07 | 0.31 | 0.02 |
| Ba59 | 4.31 | 3.01 −2.74 −1.42 | 0.24 | 0.00 |
| N2 | 4.34 | −1.81 3.95 −0.11 | 0.26 | −0.03 |
| Ba60 | 4.46 | 0.60 −0.54 −4.39 | 0.24 | 0.06 |
| N16 | 5.17 | 0.97 5.08 −0.07 | 0.30 | 0.00 |

VASP's levels round the last filled one were these, in eV.

```
 spin component 1
 k-point     1 :       0.2300    0.2700    0.3330
  band No.  band energies     occupation
    371       1.4837      1.00000
    372       1.5382      1.00000
    373       1.6801      1.00000
    374       2.1934      1.00000
    375       2.4728      1.00000
    376       2.5760      1.00000
    377       3.3842      0.00000
    378       3.6410      0.00000
    379       3.6766      0.00000
    380       3.7908      0.00000
    381       3.8156      0.00000
    382       3.8778      0.00000
 spin component 2
 k-point     1 :       0.2300    0.2700    0.3330
  band No.  band energies     occupation
    367       1.1577      1.00000
    368       1.2783      1.00000
    369       1.5014      1.00000
    370       1.6316      1.00000
    371       1.8026      1.00000
    372       1.9119      1.00000
    373       3.4496      0.00000
    374       3.6932      0.00000
    375       3.7284      0.00000
    376       3.7906      0.00000
    377       3.8513      0.00000
    378       3.9102      0.00000
```

The mean potential at the atoms differs from the perfect cell's so that +0.105 eV is added to each, and the perfect cell's highest filled level, 2.966 eV, is taken away. The shares are from VASP's projections on the atoms.

| Spin | Band | Level (eV) | Filling | Atoms spanned | Largest shares |
|---|---|---|---|---|---|
| up | 376 | −0.28 | 1.00 | 4.2 | V21 45%, V23 15%, V18 6% |
| up | 377 | 0.52 | 0.00 | 3.6 | V23 39%, V19 34%, V21 6% |
| down | 372 | −0.95 | 1.00 | 2 | N6 70%, Ba84 8%, Ba94 5% |
| down | 373 | 0.59 | 0.00 | 3.1 | N6 53%, Ba60 16%, Ba84 6% |

VASP's potentials at the atoms were these, in eV.

```
       1 -68.0150       2 -68.2890       3 -68.3817       4 -67.8757       5 -68.2137
       6 -67.2430       7 -67.6705       8 -68.0783       9 -67.8864      10 -68.4761
      11 -68.2341      12 -67.7200      13 -67.8340      14 -68.0740      15 -68.5479
      16 -67.7168      17 -55.9246      18 -55.8424      19 -55.7517      20 -55.8282
      21 -55.6431      22 -55.9258      23 -56.2490      24 -59.1323      25 -59.0290
      26 -59.5535      27 -59.0974      28 -59.2339      29 -59.1698      30 -59.5980
      31 -59.1961      32 -59.0665      33 -58.9851      34 -59.6109      35 -59.1712
      36 -59.1405      37 -59.0500      38 -59.4606      39 -59.2192      40 -59.0711
      41 -58.9709      42 -59.6211      43 -59.2393      44 -59.0860      45 -59.2011
      46 -59.4468      47 -59.0774      48 -59.0893      49 -58.9600      50 -59.7109
      51 -59.2548      52 -59.0965      53 -59.0933      54 -58.7932      55 -59.0804
      56 -42.1838      57 -42.2455      58 -42.4032      59 -42.1576      60 -41.7399
      61 -42.2443      62 -42.3350      63 -42.4965      64 -41.6928      65 -42.6683
      66 -42.2112      67 -42.4313      68 -42.3037      69 -41.6874      70 -42.1286
      71 -42.2350      72 -42.4807      73 -42.5949      74 -42.2017      75 -42.4565
      76 -42.2069      77 -42.2820      78 -42.3655      79 -41.9083      80 -42.4178
      81 -42.1751      82 -42.1341      83 -42.3682      84 -41.7377      85 -42.6543
      86 -42.2180      87 -42.3505      88 -42.4362      89 -41.8529      90 -42.2006
      91 -42.2909      92 -42.3773      93 -42.3112      94 -41.8567      95 -42.3999
```

The point-charge model gives +0.107 eV for the images. Beyond 6.54 Å the 51 far atoms' potentials differ from the model's by +0.114 V, with a scatter of 0.132 V. So E_corr = 0.107 − (+1)(0.114) = −0.007 eV.

E_defect − E_perfect = −1907.5727 − (−1920.5785) = 13.006 eV.

With the second sampling of k the same atoms gave this.

```
   1 F= -.19070561E+04 E0= -.19070561E+04  d E =-.113455E-13  mag=     4.0000
```

There the difference is −1907.0561 − (−1920.0327) = 12.977 eV. The error bar is √(0.029² + 0.132² + 0.009²), which is rounded to 0.14 eV.

Against the pure elements, with E_F = 0, E_f = 13.006 + (−0.007) + (−11.924) + (+1)(2.986) = 4.06 ± 0.14 eV. It becomes 4.06 + (−2.71) = 1.35 eV when N-rich and 4.06 + (−0.40) = 3.66 eV when N-poor.

##### Charge 0

VASP printed this energy after each step of the relaxation, in eV, and then these last iterations.

```
   1 F= -.19016157E+04 E0= -.19016157E+04  d E =-.103224E-47  mag=     3.0001
   1 F= -.19031769E+04 E0= -.19031769E+04  d E =-.190318E+04  mag=     2.9968
   2 F= -.19040159E+04 E0= -.19040159E+04  d E =-.190402E+04  mag=     2.9973
   3 F= -.19043005E+04 E0= -.19043005E+04  d E =-.190430E+04  mag=     2.9993
   4 F= -.19043896E+04 E0= -.19043896E+04  d E =-.190439E+04  mag=     2.9981
   5 F= -.19044276E+04 E0= -.19044276E+04  d E =-.190443E+04  mag=     2.9994
   6 F= -.19044492E+04 E0= -.19044492E+04  d E =-.190445E+04  mag=     2.9995
   7 F= -.19044603E+04 E0= -.19044603E+04  d E =-.190446E+04  mag=     3.0010
   8 F= -.19044674E+04 E0= -.19044674E+04  d E =-.190447E+04  mag=     2.9989
   9 F= -.19044721E+04 E0= -.19044721E+04  d E =-.190447E+04  mag=     2.9985
  10 F= -.19044760E+04 E0= -.19044760E+04  d E =-.190448E+04  mag=     2.9991
  11 F= -.19044805E+04 E0= -.19044805E+04  d E =-.190448E+04  mag=     3.0010
  12 F= -.19044987E+04 E0= -.19044987E+04  d E =-.190450E+04  mag=     2.9996
  13 F= -.19044501E+04 E0= -.19044501E+04  d E =-.190445E+04  mag=     2.9988
  14 F= -.19045566E+04 E0= -.19045566E+04  d E =-.190456E+04  mag=     3.0003
  15 F= -.19045307E+04 E0= -.19045307E+04  d E =-.190453E+04  mag=     3.0006
  16 F= -.19046220E+04 E0= -.19046220E+04  d E =-.190462E+04  mag=     3.0001
  17 F= -.19046440E+04 E0= -.19046440E+04  d E =-.190464E+04  mag=     2.9998
  18 F= -.19046625E+04 E0= -.19046625E+04  d E =-.190466E+04  mag=     2.9989
  19 F= -.19046786E+04 E0= -.19046786E+04  d E =-.190468E+04  mag=     3.0002
  20 F= -.19046832E+04 E0= -.19046832E+04  d E =-.190468E+04  mag=     3.0015
  21 F= -.19046865E+04 E0= -.19046865E+04  d E =-.190469E+04  mag=     2.9999
  22 F= -.19046885E+04 E0= -.19046885E+04  d E =-.190469E+04  mag=     3.0002
  23 F= -.19046900E+04 E0= -.19046900E+04  d E =-.190469E+04  mag=     2.9998
   1 F= -.19046911E+04 E0= -.19046911E+04  d E =-.626692E-13  mag=     3.0000

       N       E                     dE             d eps       ncg     rms          rms(c)
...
DAV:   7    -0.190469452208E+04    0.16766E-02   -0.74943E-03  1896   0.170E-01    0.206E-01
DAV:   8    -0.190469343996E+04    0.10821E-02   -0.12333E-03  1384   0.941E-02    0.161E-01
DAV:   9    -0.190469178088E+04    0.16591E-02   -0.29752E-03  1728   0.147E-01    0.842E-02
DAV:  10    -0.190469104660E+04    0.73428E-03   -0.25016E-03  1752   0.132E-01    0.626E-02
DAV:  11    -0.190469112985E+04   -0.83247E-04   -0.20782E-03  1600   0.637E-02    0.724E-02
DAV:  12    -0.190469111621E+04    0.13638E-04   -0.90005E-05   880   0.221E-02
   1 F= -.19046911E+04 E0= -.19046911E+04  d E =-.626692E-13  mag=     3.0000

  free  energy   TOTEN  =     -1904.69111621 eV
  energy  without entropy=    -1904.69111621  energy(sigma->0) =    -1904.69111621
```

It has 4 holes more than the nominal charges would give. It started from PET-MAD's structure, with the bonds round one or two ions bent to hold the extra charge, slightly shaken. In 25 steps F fell by 3.08 eV, E0 ended at −1904.6911 eV, and the largest force ended at 0.056 eV/Å. The cell's moment is 3.00 μB, against 8.00 without the defect. The relaxation and the second sampling of k took 232 min of wall time on 16 CPU cores.

Its atoms are N 1 to 16, V 17 to 23, Se 24 to 55 and Ba 56 to 95. These are the relaxed atoms nearest to the defect, and any others that moved far, with the moments that VASP found in their spheres.

| Atom | From the defect (Å) | Offset x, y, z (Å) | Moved (Å) | Moment (μB) |
|---|---|---|---|---|
| N7 | 2.20 | 0.39 2.16 0.23 | 0.37 | −0.02 |
| N13 | 2.44 | −2.39 −0.38 0.25 | 0.48 | 0.00 |
| N6 | 2.45 | 1.19 −0.87 −1.95 | 0.71 | 0.00 |
| Ba84 | 2.48 | −0.74 −2.20 −0.88 | 0.88 | 0.00 |
| Se54 | 2.78 | 0.11 −1.04 2.58 | 0.12 | 0.00 |
| Ba69 | 2.89 | −1.95 1.69 −1.32 | 0.44 | 0.00 |
| Ba94 | 3.08 | 2.47 1.29 −1.31 | 0.73 | 0.00 |
| Ba68 | 3.43 | −2.12 1.39 2.32 | 0.12 | 0.00 |
| Ba93 | 3.47 | 2.04 1.46 2.40 | 0.18 | 0.00 |
| V20 | 3.84 | −0.08 3.79 0.59 | 0.21 | 0.15 |
| V22 | 4.10 | −3.98 −1.00 0.10 | 0.33 | 0.00 |
| Ba59 | 4.29 | 2.95 −2.70 −1.56 | 0.28 | 0.00 |
| N2 | 4.44 | −1.85 4.04 0.17 | 0.06 | −0.05 |
| Ba60 | 4.47 | 0.60 −0.59 −4.39 | 0.27 | 0.00 |
| N12 | 4.96 | −4.79 −0.28 −1.27 | 0.30 | 0.00 |
| N16 | 5.20 | 0.96 5.11 0.01 | 0.38 | −0.01 |
| Se35 | 6.26 | 2.88 −2.99 −4.69 | 0.31 | 0.00 |

VASP's levels round the last filled one were these, in eV.

```
 spin component 1
 k-point     1 :       0.2300    0.2700    0.3330
  band No.  band energies     occupation
    371       2.2700      1.00000
    372       2.3115      1.00000
    373       2.3503      1.00000
    374       2.3956      1.00000
    375       2.4278      1.00000
    376       2.5575      1.00000
    377       3.5234      0.00000
    378       3.5681      0.00000
    379       3.6898      0.00000
    380       3.7272      0.00000
    381       3.8238      0.00000
    382       3.8447      0.00000
 spin component 2
 k-point     1 :       0.2300    0.2700    0.3330
  band No.  band energies     occupation
    368       1.2916      1.00000
    369       1.4976      1.00000
    370       1.7836      1.00000
    371       2.3098      1.00000
    372       2.3436      1.00000
    373       2.3918      1.00000
    374       3.6062      0.00000
    375       3.6951      0.00000
    376       3.7575      0.00000
    377       3.8373      0.00000
    378       3.8843      0.00000
    379       3.9335      0.00000
```

The mean potential at the atoms differs from the perfect cell's so that +0.091 eV is added to each, and the perfect cell's highest filled level, 2.966 eV, is taken away. The shares are from VASP's projections on the atoms.

| Spin | Band | Level (eV) | Filling | Atoms spanned | Largest shares |
|---|---|---|---|---|---|
| up | 376 | −0.32 | 1.00 | 3.2 | V17 54%, V20 9%, N2 7% |
| up | 377 | 0.65 | 0.00 | 7.2 | V18 24%, V17 20%, V21 16% |
| down | 373 | −0.48 | 1.00 | 2.2 | N6 66%, Ba60 13%, Ba84 6% |
| down | 374 | 0.73 | 0.00 | 3.8 | V21 37%, V22 35%, V23 4% |

E_defect − E_perfect = −1904.6911 − (−1920.5785) = 15.887 eV.

With the second sampling of k the same atoms gave this.

```
   1 F= -.19041902E+04 E0= -.19041902E+04  d E =-.284169E-14  mag=     3.0000
```

There the difference is −1904.1902 − (−1920.0327) = 15.842 eV. The error bar is √(0.045² + 0.001²), which is rounded to 0.05 eV.

Against the pure elements, with E_F = 0, E_f = 15.887 + (−11.924) = 3.96 ± 0.05 eV. It becomes 3.96 + (−2.71) = 1.25 eV when N-rich and 3.96 + (−0.40) = 3.57 eV when N-poor.

##### Charge −1

VASP printed this energy after each step of the relaxation, in eV, and then these last iterations.

```
   1 F= -.18977963E+04 E0= -.18977963E+04  d E =-.222705E-22  mag=     5.9991
   1 F= -.18996165E+04 E0= -.18996165E+04  d E =-.189962E+04  mag=     6.0005
   2 F= -.19004801E+04 E0= -.19004801E+04  d E =-.190048E+04  mag=     6.0030
   3 F= -.19007723E+04 E0= -.19007723E+04  d E =-.190077E+04  mag=     6.0000
   4 F= -.19009583E+04 E0= -.19009583E+04  d E =-.190096E+04  mag=     6.0001
   5 F= -.19010368E+04 E0= -.19010368E+04  d E =-.190104E+04  mag=     6.0000
   6 F= -.19010907E+04 E0= -.19010907E+04  d E =-.190109E+04  mag=     5.9998
   7 F= -.19011192E+04 E0= -.19011192E+04  d E =-.190112E+04  mag=     5.9996
   8 F= -.19011390E+04 E0= -.19011390E+04  d E =-.190114E+04  mag=     5.9996
   9 F= -.19011526E+04 E0= -.19011526E+04  d E =-.190115E+04  mag=     6.0004
  10 F= -.19011631E+04 E0= -.19011631E+04  d E =-.190116E+04  mag=     5.9994
  11 F= -.19011719E+04 E0= -.19011719E+04  d E =-.190117E+04  mag=     6.0001
  12 F= -.19011808E+04 E0= -.19011808E+04  d E =-.190118E+04  mag=     5.9988
  13 F= -.19011880E+04 E0= -.19011880E+04  d E =-.190119E+04  mag=     5.9996
  14 F= -.19011945E+04 E0= -.19011945E+04  d E =-.190119E+04  mag=     6.0000
  15 F= -.19011993E+04 E0= -.19011993E+04  d E =-.190120E+04  mag=     5.9988
  16 F= -.19012021E+04 E0= -.19012021E+04  d E =-.190120E+04  mag=     6.0001
  17 F= -.19012036E+04 E0= -.19012036E+04  d E =-.190120E+04  mag=     6.0000
  18 F= -.19012052E+04 E0= -.19012052E+04  d E =-.190121E+04  mag=     6.0000
   1 F= -.19012064E+04 E0= -.19012064E+04  d E =-.191161E-40  mag=     6.0000

       N       E                     dE             d eps       ncg     rms          rms(c)
...
DAV:   6    -0.190120820746E+04    0.21033E-02   -0.14389E-02  2272   0.203E-01    0.288E-01
DAV:   7    -0.190120753144E+04    0.67602E-03   -0.56089E-03  1848   0.144E-01    0.215E-01
DAV:   8    -0.190120725206E+04    0.27938E-03   -0.12795E-03  1384   0.768E-02    0.156E-01
DAV:   9    -0.190120673586E+04    0.51621E-03   -0.77878E-04  1176   0.802E-02    0.996E-02
DAV:  10    -0.190120643730E+04    0.29856E-03   -0.16541E-03  1512   0.971E-02    0.624E-02
DAV:  11    -0.190120642438E+04    0.12920E-04   -0.78522E-04  1192   0.491E-02
   1 F= -.19012064E+04 E0= -.19012064E+04  d E =-.191161E-40  mag=     6.0000

  free  energy   TOTEN  =     -1901.20642438 eV
  energy  without entropy=    -1901.20642438  energy(sigma->0) =    -1901.20642438
```

It has 3 holes more than the nominal charges would give. It started from the perfect crystal's positions, with the bonds round one or two ions bent to hold the extra charge, slightly shaken. In 20 steps F fell by 3.41 eV, E0 ended at −1901.2064 eV, and the largest force ended at 0.102 eV/Å. The cell's moment is 6.00 μB, against 8.00 without the defect. The relaxation and the second sampling of k took 177 min of wall time on 16 CPU cores.

Its atoms are N 1 to 16, V 17 to 23, Se 24 to 55 and Ba 56 to 95. These are the relaxed atoms nearest to the defect, and any others that moved far, with the moments that VASP found in their spheres.

| Atom | From the defect (Å) | Offset x, y, z (Å) | Moved (Å) | Moment (μB) |
|---|---|---|---|---|
| N7 | 2.21 | 0.48 2.14 0.20 | 0.40 | −0.01 |
| N6 | 2.25 | 0.96 −0.61 −1.94 | 0.59 | 0.58 |
| N13 | 2.41 | −2.36 −0.44 0.25 | 0.46 | −0.03 |
| Ba84 | 2.68 | −0.93 −2.34 −0.93 | 0.67 | 0.01 |
| Ba69 | 2.77 | −1.83 1.60 −1.32 | 0.56 | 0.00 |
| Se54 | 2.78 | 0.14 −1.09 2.55 | 0.14 | 0.00 |
| Ba68 | 3.40 | −2.12 1.34 2.29 | 0.15 | 0.00 |
| Ba94 | 3.43 | 2.70 1.68 −1.30 | 0.28 | −0.01 |
| Ba93 | 3.47 | 2.05 1.41 2.41 | 0.17 | 0.00 |
| V20 | 3.81 | −0.04 3.77 0.55 | 0.18 | 0.18 |
| V22 | 4.11 | −3.98 −1.01 0.07 | 0.33 | 0.31 |
| Ba59 | 4.22 | 2.95 −2.64 −1.45 | 0.16 | 0.00 |
| N2 | 4.39 | −1.82 3.99 0.14 | 0.08 | −0.07 |
| Ba60 | 4.46 | 0.59 −0.52 −4.39 | 0.22 | 0.06 |
| N16 | 5.18 | 0.97 5.09 −0.05 | 0.33 | −0.01 |

VASP's levels round the last filled one were these, in eV.

```
 spin component 1
 k-point     1 :       0.2300    0.2700    0.3330
  band No.  band energies     occupation
    373       1.8471      1.00000
    374       2.4095      1.00000
    375       2.5398      1.00000
    376       2.6933      1.00000
    377       2.7371      1.00000
    378       2.8432      1.00000
    379       3.6833      0.00000
    380       3.7399      0.00000
    381       3.7940      0.00000
    382       3.8321      0.00000
    383       3.9762      0.00000
    384       4.0639      0.00000
 spin component 2
 k-point     1 :       0.2300    0.2700    0.3330
  band No.  band energies     occupation
    367       1.2574      1.00000
    368       1.3553      1.00000
    369       1.6033      1.00000
    370       1.7566      1.00000
    371       1.8566      1.00000
    372       1.8900      1.00000
    373       3.3630      0.00000
    374       3.7037      0.00000
    375       3.7775      0.00000
    376       3.8641      0.00000
    377       4.0036      0.00000
    378       4.0635      0.00000
```

The mean potential at the atoms differs from the perfect cell's so that +0.050 eV is added to each, and the perfect cell's highest filled level, 2.966 eV, is taken away. The shares are from VASP's projections on the atoms.

| Spin | Band | Level (eV) | Filling | Atoms spanned | Largest shares |
|---|---|---|---|---|---|
| up | 378 | −0.07 | 1.00 | 4.9 | V17 40%, V21 16%, V20 8% |
| up | 379 | 0.77 | 0.00 | 34.9 | V23 10%, V21 6%, V19 3% |
| down | 372 | −1.03 | 1.00 | 5.7 | N6 34%, N16 18%, N7 16% |
| down | 373 | 0.45 | 0.00 | 3 | N6 54%, Ba60 17%, Ba59 6% |

VASP's potentials at the atoms were these, in eV.

```
       1 -67.5935       2 -67.9333       3 -67.9626       4 -67.6831       5 -68.0288
       6 -67.2798       7 -67.4680       8 -67.9211       9 -67.7881      10 -68.2109
      11 -68.0317      12 -67.5226      13 -67.5918      14 -67.6772      15 -68.1948
      16 -67.4024      17 -55.1345      18 -55.4171      19 -55.3236      20 -55.4558
      21 -55.4961      22 -55.5516      23 -55.5062      24 -59.2214      25 -59.0985
      26 -59.4116      27 -59.2146      28 -59.2579      29 -59.2970      30 -59.3291
      31 -59.2537      32 -59.1301      33 -59.0915      34 -59.4835      35 -59.2816
      36 -59.1972      37 -59.1783      38 -59.2984      39 -59.2945      40 -59.1443
      41 -59.1150      42 -59.4381      43 -59.3374      44 -59.1793      45 -59.3377
      46 -59.4381      47 -59.1918      48 -59.1558      49 -59.0909      50 -59.5015
      51 -59.3228      52 -59.1939      53 -59.2160      54 -58.8147      55 -59.1786
      56 -42.3352      57 -42.3113      58 -42.3582      59 -42.0206      60 -41.8301
      61 -42.3661      62 -42.3787      63 -42.3651      64 -41.5840      65 -42.8157
      66 -42.3544      67 -42.4960      68 -42.1779      69 -41.6862      70 -42.0993
      71 -42.3710      72 -42.5036      73 -42.4301      74 -42.0021      75 -42.5355
      76 -42.3334      77 -42.3416      78 -42.2461      79 -41.6981      80 -42.3698
      81 -42.3229      82 -42.2445      83 -42.2974      84 -41.7300      85 -42.7873
      86 -42.3356      87 -42.4032      88 -42.4013      89 -41.8318      90 -42.2752
      91 -42.4525      92 -42.5064      93 -42.3417      94 -41.8305      95 -42.4497
```

The point-charge model gives +0.107 eV for the images. Beyond 6.54 Å the 51 far atoms' potentials differ from the model's by +0.056 V, with a scatter of 0.070 V. So E_corr = 0.107 − (−1)(0.056) = +0.163 eV.

E_defect − E_perfect = −1901.2064 − (−1920.5785) = 19.372 eV.

With the second sampling of k the same atoms gave this.

```
   1 F= -.19006967E+04 E0= -.19006967E+04  d E =-.173937E-13  mag=     6.0001
```

There the difference is −1900.6967 − (−1920.0327) = 19.336 eV. The error bar is √(0.036² + 0.070² + 0.004²), which is rounded to 0.08 eV.

Against the pure elements, with E_F = 0, E_f = 19.372 + (0.163) + (−11.924) + (−1)(2.986) = 4.63 ± 0.08 eV. It becomes 4.63 + (−2.71) = 1.91 eV when N-rich and 4.63 + (−0.40) = 4.23 eV when N-poor.

##### Charge −2

VASP printed this energy after each step of the relaxation, in eV, and then these last iterations.

```
   1 F= -.18945888E+04 E0= -.18945885E+04  d E =-.525125E-03  mag=     4.9973
   1 F= -.18963254E+04 E0= -.18963254E+04  d E =-.189633E+04  mag=     4.9984
   2 F= -.18971155E+04 E0= -.18971155E+04  d E =-.189712E+04  mag=     4.9988
   3 F= -.18974199E+04 E0= -.18974199E+04  d E =-.189742E+04  mag=     5.0014
   1 F= -.18977719E+04 E0= -.18977719E+04  d E =-.511935E-13  mag=     5.0005
   1 F= -.18980118E+04 E0= -.18980118E+04  d E =-.243748E-31  mag=     4.9959
   1 F= -.18981331E+04 E0= -.18981331E+04  d E =-.125483E-40  mag=     5.0000
   1 F= -.18982002E+04 E0= -.18982002E+04  d E =-.152074E-40  mag=     5.0000
   1 F= -.18982485E+04 E0= -.18982485E+04  d E =-.413620E-28  mag=     5.0000
   1 F= -.18982934E+04 E0= -.18982934E+04  d E =-.187110E-22  mag=     4.9978
   1 F= -.18983132E+04 E0= -.18983132E+04  d E =-.234786E-24  mag=     5.0006
   1 F= -.18983235E+04 E0= -.18983235E+04  d E =-.131811E-32  mag=     5.0000
   1 F= -.18983304E+04 E0= -.18983304E+04  d E =-.133775E-33  mag=     5.0000
   1 F= -.18983095E+04 E0= -.18983095E+04  d E =-.244723E-37  mag=     5.0002
   1 F= -.18983369E+04 E0= -.18983369E+04  d E =-.879290E-39  mag=     4.9996

       N       E                     dE             d eps       ncg     rms          rms(c)
...
DAV:  10    -0.189834995928E+04    0.14797E-01   -0.12842E-01  1984   0.655E-01    0.542E-01
DAV:  11    -0.189834289041E+04    0.70689E-02   -0.28808E-02  2128   0.362E-01    0.384E-01
DAV:  12    -0.189833878473E+04    0.41057E-02   -0.11460E-02  2048   0.269E-01    0.309E-01
DAV:  13    -0.189833735422E+04    0.14305E-02   -0.98348E-03  2152   0.207E-01    0.230E-01
DAV:  14    -0.189833692787E+04    0.42635E-03   -0.35651E-03  1920   0.149E-01    0.120E-01
DAV:  15    -0.189833694434E+04   -0.16475E-04   -0.18432E-03  1576   0.882E-02
   1 F= -.18983369E+04 E0= -.18983369E+04  d E =-.879290E-39  mag=     4.9996

  free  energy   TOTEN  =     -1898.33694434 eV
  energy  without entropy=    -1898.33694434  energy(sigma->0) =    -1898.33694434
```

It has 2 holes more than the nominal charges would give. It started from the perfect crystal's positions, with the bonds round one or two ions bent to hold the extra charge, slightly shaken. In 15 steps F fell by 3.75 eV, E0 ended at −1898.3369 eV, and the largest force ended at 0.130 eV/Å. The cell's moment is 5.00 μB, against 8.00 without the defect. The relaxation and the second sampling of k took 278 min of wall time on 16 CPU cores.

Its atoms are N 1 to 16, V 17 to 23, Se 24 to 55 and Ba 56 to 95. These are the relaxed atoms nearest to the defect, and any others that moved far, with the moments that VASP found in their spheres.

| Atom | From the defect (Å) | Offset x, y, z (Å) | Moved (Å) | Moment (μB) |
|---|---|---|---|---|
| N7 | 2.19 | 0.40 2.14 0.21 | 0.36 | −0.02 |
| N13 | 2.44 | −2.39 −0.41 0.27 | 0.50 | −0.04 |
| Ba84 | 2.45 | −0.72 −2.18 −0.87 | 0.92 | 0.00 |
| N6 | 2.46 | 1.21 −0.85 −1.97 | 0.72 | −0.01 |
| Se54 | 2.79 | 0.14 −1.07 2.58 | 0.14 | 0.00 |
| Ba69 | 2.91 | −1.99 1.67 −1.30 | 0.42 | 0.00 |
| Ba94 | 3.15 | 2.52 1.34 −1.34 | 0.67 | 0.00 |
| Ba68 | 3.40 | −2.11 1.35 2.29 | 0.15 | 0.00 |
| Ba93 | 3.46 | 2.07 1.44 2.37 | 0.19 | 0.00 |
| V20 | 3.82 | −0.08 3.78 0.56 | 0.19 | 0.19 |
| V22 | 4.12 | −4.00 −1.00 0.08 | 0.35 | 0.35 |
| Ba59 | 4.32 | 2.98 −2.70 −1.57 | 0.29 | 0.00 |
| N2 | 4.43 | −1.85 4.02 0.19 | 0.09 | −0.07 |
| Ba60 | 4.48 | 0.60 −0.58 −4.40 | 0.25 | 0.00 |
| N16 | 5.20 | 0.94 5.11 −0.05 | 0.35 | −0.01 |
| Se35 | 6.28 | 2.89 −2.98 −4.71 | 0.31 | 0.00 |

VASP's levels round the last filled one were these, in eV.

```
 spin component 1
 k-point     1 :       0.2300    0.2700    0.3330
  band No.  band energies     occupation
    373       2.4229      1.00000
    374       2.4692      1.00000
    375       2.5780      1.00000
    376       2.7054      1.00000
    377       2.7627      1.00000
    378       2.8559      1.00000
    379       3.6674      0.00000
    380       3.7564      0.00000
    381       3.8169      0.00000
    382       3.8461      0.00000
    383       3.9809      0.00000
    384       4.0581      0.00000
 spin component 2
 k-point     1 :       0.2300    0.2700    0.3330
  band No.  band energies     occupation
    368       1.3935      1.00000
    369       1.5958      1.00000
    370       1.8593      1.00000
    371       2.3621      1.00000
    372       2.3802      1.00000
    373       2.4369      1.00000
    374       3.6738      0.00000
    375       3.7617      0.00000
    376       3.8396      0.00000
    377       3.9840      0.00000
    378       4.0532      0.00000
    379       4.0868      0.00000
```

The mean potential at the atoms differs from the perfect cell's so that +0.037 eV is added to each, and the perfect cell's highest filled level, 2.966 eV, is taken away. The shares are from VASP's projections on the atoms.

| Spin | Band | Level (eV) | Filling | Atoms spanned | Largest shares |
|---|---|---|---|---|---|
| up | 378 | −0.07 | 1.00 | 5.5 | V21 35%, V17 18%, V22 15% |
| up | 379 | 0.74 | 0.00 | 42.3 | Ba56 4%, Ba86 4%, Ba71 4% |
| down | 373 | −0.49 | 1.00 | 2.2 | N6 66%, Ba60 14%, Ba84 5% |
| down | 374 | 0.75 | 0.00 | 37.4 | Ba56 4%, Ba71 4%, Ba81 4% |

VASP's potentials at the atoms were these, in eV.

```
       1 -67.5814       2 -67.9787       3 -67.9623       4 -67.6380       5 -68.0182
       6 -66.1387       7 -67.4572       8 -67.8661       9 -67.7209      10 -68.1280
      11 -67.9579      12 -67.5071      13 -67.5467      14 -67.6770      15 -68.2040
      16 -67.3612      17 -55.1498      18 -55.3885      19 -55.3183      20 -55.4554
      21 -55.4154      22 -55.4946      23 -55.4629      24 -59.2732      25 -59.1721
      26 -59.4246      27 -59.2433      28 -59.3324      29 -59.3414      30 -59.3927
      31 -59.3055      32 -59.1842      33 -59.1485      34 -59.5292      35 -59.1708
      36 -59.2704      37 -59.2514      38 -59.3284      39 -59.3433      40 -59.2170
      41 -59.1024      42 -59.4424      43 -59.3627      44 -59.2261      45 -59.4053
      46 -59.4121      47 -59.1580      48 -59.1979      49 -59.1500      50 -59.5275
      51 -59.3655      52 -59.2358      53 -59.2700      54 -58.8256      55 -59.1144
      56 -42.4176      57 -42.3880      58 -42.4008      59 -41.4058      60 -41.3566
      61 -42.4561      62 -42.4296      63 -42.3824      64 -41.6053      65 -42.8674
      66 -42.3397      67 -42.5486      68 -42.1867      69 -41.6760      70 -42.1648
      71 -42.4515      72 -42.5672      73 -42.4740      74 -42.0408      75 -42.5371
      76 -42.4090      77 -42.4001      78 -42.2787      79 -41.7024      80 -42.4106
      81 -42.3757      82 -42.2724      83 -42.2575      84 -41.3892      85 -42.8416
      86 -42.4087      87 -42.4683      88 -42.4037      89 -41.8339      90 -42.2660
      91 -42.5200      92 -42.4909      93 -42.4147      94 -41.4294      95 -42.4791
```

The point-charge model gives +0.429 eV for the images. Beyond 6.54 Å the 51 far atoms' potentials differ from the model's by +0.060 V, with a scatter of 0.069 V. So E_corr = 0.429 − (−2)(0.060) = +0.548 eV.

E_defect − E_perfect = −1898.3369 − (−1920.5785) = 22.242 eV.

With the second sampling of k the same atoms gave this.

```
   1 F= -.18978462E+04 E0= -.18978462E+04  d E =-.534204E-29  mag=     5.0000
```

There the difference is −1897.8462 − (−1920.0327) = 22.187 eV. The error bar is √(0.055² + 0.137² + 0.013²), which is rounded to 0.15 eV.

Against the pure elements, with E_F = 0, E_f = 22.242 + (0.548) + (−11.924) + (−2)(2.986) = 4.89 ± 0.15 eV. It becomes 4.89 + (−2.71) = 2.18 eV when N-rich and 4.89 + (−0.40) = 4.50 eV when N-poor.

##### Charge −3

VASP printed this energy after each step of the relaxation, in eV, and then these last iterations.

```
   1 F= -.18912345E+04 E0= -.18912341E+04  d E =-.952437E-03  mag=     7.9821
   1 F= -.18926187E+04 E0= -.18926187E+04  d E =-.189262E+04  mag=     5.9960
   2 F= -.18938559E+04 E0= -.18938559E+04  d E =-.189386E+04  mag=     6.0000
   3 F= -.18942984E+04 E0= -.18942984E+04  d E =-.189430E+04  mag=     5.9983
   4 F= -.18945301E+04 E0= -.18945301E+04  d E =-.189453E+04  mag=     6.0012
   5 F= -.18946119E+04 E0= -.18946119E+04  d E =-.189461E+04  mag=     6.0009
   6 F= -.18946667E+04 E0= -.18946667E+04  d E =-.189467E+04  mag=     6.0020
   7 F= -.18947093E+04 E0= -.18947093E+04  d E =-.189471E+04  mag=     5.9989
   8 F= -.18947349E+04 E0= -.18947349E+04  d E =-.189473E+04  mag=     5.9992
   9 F= -.18947521E+04 E0= -.18947521E+04  d E =-.189475E+04  mag=     5.9996
  10 F= -.18947640E+04 E0= -.18947640E+04  d E =-.189476E+04  mag=     5.9996
  11 F= -.18947700E+04 E0= -.18947700E+04  d E =-.189477E+04  mag=     6.0007
  12 F= -.18947747E+04 E0= -.18947747E+04  d E =-.189477E+04  mag=     5.9994
  13 F= -.18947773E+04 E0= -.18947773E+04  d E =-.189478E+04  mag=     5.9994
  14 F= -.18947791E+04 E0= -.18947791E+04  d E =-.189478E+04  mag=     6.0004
  15 F= -.18947803E+04 E0= -.18947803E+04  d E =-.189478E+04  mag=     5.9998
  16 F= -.18947812E+04 E0= -.18947812E+04  d E =-.189478E+04  mag=     5.9999
  17 F= -.18947817E+04 E0= -.18947817E+04  d E =-.189478E+04  mag=     6.0000
  18 F= -.18947823E+04 E0= -.18947823E+04  d E =-.189478E+04  mag=     6.0002
   1 F= -.18947831E+04 E0= -.18947831E+04  d E =-.281772E-17  mag=     6.0000

       N       E                     dE             d eps       ncg     rms          rms(c)
...
DAV:   3    -0.189480246439E+04    0.25064E-01   -0.30730E-02  1736   0.407E-01    0.653E-01
DAV:   4    -0.189478298912E+04    0.19475E-01   -0.80781E-02  1800   0.596E-01    0.293E-01
DAV:   5    -0.189478417599E+04   -0.11869E-02   -0.22209E-02  1728   0.238E-01    0.255E-01
DAV:   6    -0.189478348097E+04    0.69501E-03   -0.58795E-03  1960   0.132E-01    0.163E-01
DAV:   7    -0.189478322442E+04    0.25656E-03   -0.22954E-03  1688   0.935E-02    0.109E-01
DAV:   8    -0.189478308601E+04    0.13841E-03   -0.26524E-04   928   0.429E-02
   1 F= -.18947831E+04 E0= -.18947831E+04  d E =-.281772E-17  mag=     6.0000

  free  energy   TOTEN  =     -1894.78308601 eV
  energy  without entropy=    -1894.78308601  energy(sigma->0) =    -1894.78308601
```

It has 1 hole more than the nominal charges would give. It started from the perfect crystal's positions, with the bonds round one or two ions bent to hold the extra charge, slightly shaken. In 20 steps F fell by 3.55 eV, E0 ended at −1894.7831 eV, and the largest force ended at 0.075 eV/Å. The cell's moment is 6.00 μB, against 8.00 without the defect. The relaxation and the second sampling of k took 125 min of wall time on 16 CPU cores.

Its atoms are N 1 to 16, V 17 to 23, Se 24 to 55 and Ba 56 to 95. These are the relaxed atoms nearest to the defect, and any others that moved far, with the moments that VASP found in their spheres.

| Atom | From the defect (Å) | Offset x, y, z (Å) | Moved (Å) | Moment (μB) |
|---|---|---|---|---|
| N7 | 2.23 | 0.44 2.18 0.20 | 0.41 | −0.02 |
| N13 | 2.40 | −2.37 −0.36 0.24 | 0.47 | −0.08 |
| N6 | 2.44 | 1.19 −0.82 −1.97 | 0.70 | −0.01 |
| Ba84 | 2.49 | −0.76 −2.20 −0.89 | 0.87 | 0.01 |
| Se54 | 2.81 | 0.13 −1.06 2.60 | 0.16 | 0.00 |
| Ba69 | 2.88 | −1.92 1.68 −1.33 | 0.46 | 0.00 |
| Ba94 | 3.20 | 2.55 1.38 −1.35 | 0.61 | 0.00 |
| Ba68 | 3.39 | −2.12 1.34 2.28 | 0.15 | 0.01 |
| Ba93 | 3.45 | 2.06 1.43 2.37 | 0.19 | 0.00 |
| V20 | 3.84 | −0.06 3.80 0.56 | 0.20 | 0.19 |
| V22 | 4.10 | −3.99 −0.93 0.03 | 0.32 | 0.79 |
| Ba59 | 4.26 | 2.94 −2.67 −1.54 | 0.24 | 0.01 |
| N8 | 4.43 | 1.09 −4.29 −0.17 | 0.16 | −0.13 |
| N2 | 4.43 | −1.84 4.03 0.18 | 0.08 | −0.07 |
| N11 | 5.01 | −4.11 −2.87 0.05 | 0.32 | −0.13 |
| N16 | 5.22 | 0.93 5.14 −0.03 | 0.39 | −0.01 |

VASP's levels round the last filled one were these, in eV.

```
 spin component 1
 k-point     1 :       0.2300    0.2700    0.3330
  band No.  band energies     occupation
    374       2.5169      1.00000
    375       2.6355      1.00000
    376       2.7211      1.00000
    377       2.7692      1.00000
    378       2.9435      1.00000
    379       3.2430      1.00000
    380       3.6312      0.00000
    381       3.7508      0.00000
    382       3.8326      0.00000
    383       3.9534      0.00000
    384       4.0353      0.00000
    385       4.0974      0.00000
 spin component 2
 k-point     1 :       0.2300    0.2700    0.3330
  band No.  band energies     occupation
    368       1.4786      1.00000
    369       1.6281      1.00000
    370       1.8627      1.00000
    371       2.3867      1.00000
    372       2.4145      1.00000
    373       2.5065      1.00000
    374       3.6352      0.00000
    375       3.7531      0.00000
    376       3.8372      0.00000
    377       3.9780      0.00000
    378       4.0591      0.00000
    379       4.0894      0.00000
```

The mean potential at the atoms differs from the perfect cell's so that +0.015 eV is added to each, and the perfect cell's highest filled level, 2.966 eV, is taken away. The shares are from VASP's projections on the atoms.

| Spin | Band | Level (eV) | Filling | Atoms spanned | Largest shares |
|---|---|---|---|---|---|
| up | 379 | 0.29 | 1.00 | 4.9 | V21 37%, V23 19%, V22 15% |
| up | 380 | 0.68 | 0.00 | 35.2 | Ba56 4%, Ba61 4%, Ba71 4% |
| down | 373 | −0.45 | 1.00 | 2.2 | N6 66%, Ba60 15%, Ba59 6% |
| down | 374 | 0.68 | 0.00 | 32.4 | Ba56 5%, Ba61 4%, Ba71 4% |

VASP's potentials at the atoms were these, in eV.

```
       1 -67.5776       2 -67.9804       3 -67.9586       4 -67.6318       5 -68.0000
       6 -66.1172       7 -67.4545       8 -67.5893       9 -67.3589      10 -67.9539
      11 -67.7637      12 -67.3195      13 -67.3756      14 -67.5981      15 -68.1253
      16 -67.3904      17 -55.1542      18 -55.3800      19 -55.2102      20 -55.4541
      21 -55.0633      22 -55.0020      23 -55.1544      24 -59.3161      25 -59.2295
      26 -59.4263      27 -59.2773      28 -59.3741      29 -59.3991      30 -59.4009
      31 -59.3286      32 -59.2352      33 -59.2213      34 -59.5499      35 -59.2099
      36 -59.3374      37 -59.3157      38 -59.3156      39 -59.3950      40 -59.2609
      41 -59.1602      42 -59.3039      43 -59.3775      44 -59.2823      45 -59.4710
      46 -59.3177      47 -59.1892      48 -59.2354      49 -59.1863      50 -59.4034
      51 -59.3882      52 -59.2655      53 -59.3287      54 -58.8185      55 -59.1346
      56 -42.4692      57 -42.4411      58 -42.3040      59 -41.3655      60 -41.3261
      61 -42.5103      62 -42.4939      63 -42.4079      64 -41.6190      65 -42.8808
      66 -42.4024      67 -42.6246      68 -42.1469      69 -41.6186      70 -42.1787
      71 -42.5239      72 -42.6303      73 -42.4786      74 -41.9684      75 -42.5527
      76 -42.4525      77 -42.4136      78 -42.2608      79 -41.6405      80 -42.3946
      81 -42.4260      82 -42.3129      83 -42.1869      84 -41.3228      85 -42.8818
      86 -42.4586      87 -42.4723      88 -42.3612      89 -41.7087      90 -42.1726
      91 -42.5639      92 -42.5049      93 -42.4270      94 -41.4241      95 -42.3798
```

The point-charge model gives +0.965 eV for the images. Beyond 6.54 Å the 51 far atoms' potentials differ from the model's by +0.040 V, with a scatter of 0.078 V. So E_corr = 0.965 − (−3)(0.040) = +1.085 eV.

E_defect − E_perfect = −1894.7831 − (−1920.5785) = 25.795 eV.

With the second sampling of k the same atoms gave this.

```
   1 F= -.18942898E+04 E0= -.18942898E+04  d E =-.117535E-15  mag=     6.0001
```

There the difference is −1894.2898 − (−1920.0327) = 25.743 eV. The error bar is √(0.053² + 0.234² + 0.001²), which is rounded to 0.24 eV.

Against the pure elements, with E_F = 0, E_f = 25.795 + (1.085) + (−11.924) + (−3)(2.986) = 6.00 ± 0.24 eV. It becomes 6.00 + (−2.71) = 3.29 eV when N-rich and 6.00 + (−0.40) = 5.60 eV when N-poor.

##### Charge −4

VASP printed this energy after each step of the relaxation, in eV, and then these last iterations.

```
   1 F= -.18876554E+04 E0= -.18876551E+04  d E =-.739859E-03  mag=     7.0000
   1 F= -.18889997E+04 E0= -.18889997E+04  d E =-.188900E+04  mag=     7.0000
   2 F= -.18902608E+04 E0= -.18902608E+04  d E =-.189026E+04  mag=     7.0000
   3 F= -.18907066E+04 E0= -.18907066E+04  d E =-.189071E+04  mag=     7.0000
   4 F= -.18909424E+04 E0= -.18909424E+04  d E =-.189094E+04  mag=     7.0000
   5 F= -.18910106E+04 E0= -.18910106E+04  d E =-.189101E+04  mag=     7.0000
   6 F= -.18910613E+04 E0= -.18910613E+04  d E =-.189106E+04  mag=     7.0000
   7 F= -.18910986E+04 E0= -.18910986E+04  d E =-.189110E+04  mag=     7.0000
   8 F= -.18911242E+04 E0= -.18911242E+04  d E =-.189112E+04  mag=     7.0000
   9 F= -.18911412E+04 E0= -.18911412E+04  d E =-.189114E+04  mag=     7.0000
  10 F= -.18911514E+04 E0= -.18911514E+04  d E =-.189115E+04  mag=     7.0000
  11 F= -.18911558E+04 E0= -.18911558E+04  d E =-.189116E+04  mag=     7.0000
  12 F= -.18911589E+04 E0= -.18911589E+04  d E =-.189116E+04  mag=     7.0000
  13 F= -.18911612E+04 E0= -.18911612E+04  d E =-.189116E+04  mag=     7.0000
  14 F= -.18911624E+04 E0= -.18911624E+04  d E =-.189116E+04  mag=     7.0000
  15 F= -.18911631E+04 E0= -.18911631E+04  d E =-.189116E+04  mag=     7.0000
  16 F= -.18911635E+04 E0= -.18911635E+04  d E =-.189116E+04  mag=     7.0000
  17 F= -.18911640E+04 E0= -.18911640E+04  d E =-.189116E+04  mag=     7.0000
  18 F= -.18911643E+04 E0= -.18911643E+04  d E =-.189116E+04  mag=     7.0000
   1 F= -.18911647E+04 E0= -.18911647E+04  d E =-.770714E-06  mag=     7.0000

       N       E                     dE             d eps       ncg     rms          rms(c)
...
DAV:   2    -0.189120232041E+04    0.17474E-01   -0.13697E-01  1688   0.807E-01    0.949E-01
DAV:   3    -0.189117808245E+04    0.24238E-01   -0.34169E-02  1808   0.426E-01    0.612E-01
DAV:   4    -0.189116497034E+04    0.13112E-01   -0.63379E-02  2000   0.516E-01    0.289E-01
DAV:   5    -0.189116549643E+04   -0.52609E-03   -0.15317E-02  1920   0.221E-01    0.268E-01
DAV:   6    -0.189116473981E+04    0.75662E-03   -0.60098E-03  1952   0.117E-01    0.148E-01
DAV:   7    -0.189116468832E+04    0.51494E-04   -0.11108E-03  1408   0.674E-02
   1 F= -.18911647E+04 E0= -.18911647E+04  d E =-.770714E-06  mag=     7.0000

  free  energy   TOTEN  =     -1891.16468832 eV
  energy  without entropy=    -1891.16468755  energy(sigma->0) =    -1891.16468793
```

It started from the perfect crystal's positions, slightly shaken. In 20 steps F fell by 3.51 eV, E0 ended at −1891.1647 eV, and the largest force ended at 0.093 eV/Å. The cell's moment is 7.00 μB, against 8.00 without the defect. The relaxation and the second sampling of k took 212 min of wall time on 16 CPU cores.

Its atoms are N 1 to 16, V 17 to 23, Se 24 to 55 and Ba 56 to 95. These are the relaxed atoms nearest to the defect, and any others that moved far, with the moments that VASP found in their spheres.

| Atom | From the defect (Å) | Offset x, y, z (Å) | Moved (Å) | Moment (μB) |
|---|---|---|---|---|
| N7 | 2.24 | 0.46 2.19 0.20 | 0.43 | −0.02 |
| N13 | 2.40 | −2.36 −0.35 0.23 | 0.47 | −0.08 |
| N6 | 2.44 | 1.19 −0.81 −1.97 | 0.69 | 0.00 |
| Ba84 | 2.49 | −0.76 −2.20 −0.89 | 0.87 | 0.01 |
| Se54 | 2.81 | 0.12 −1.06 2.60 | 0.16 | 0.00 |
| Ba69 | 2.87 | −1.91 1.69 −1.33 | 0.47 | 0.01 |
| Ba94 | 3.21 | 2.56 1.37 −1.35 | 0.61 | 0.00 |
| Ba68 | 3.40 | −2.13 1.35 2.29 | 0.14 | 0.01 |
| Ba93 | 3.45 | 2.06 1.43 2.37 | 0.19 | 0.00 |
| V20 | 3.85 | −0.06 3.81 0.56 | 0.21 | 0.19 |
| V22 | 4.10 | −3.99 −0.93 0.03 | 0.32 | 0.80 |
| Ba59 | 4.26 | 2.94 −2.67 −1.54 | 0.23 | 0.01 |
| N8 | 4.42 | 1.09 −4.28 −0.16 | 0.18 | −0.13 |
| N2 | 4.43 | −1.84 4.03 0.18 | 0.08 | −0.07 |
| N11 | 5.01 | −4.11 −2.87 0.05 | 0.32 | −0.13 |
| N16 | 5.24 | 0.93 5.16 −0.02 | 0.41 | −0.01 |

VASP's levels round the last filled one were these, in eV.

```
 spin component 1
 k-point     1 :       0.2300    0.2700    0.3330
  band No.  band energies     occupation
    375       2.6014      1.00000
    376       2.6820      1.00000
    377       2.7334      1.00000
    378       2.9058      1.00000
    379       3.2079      1.00000
    380       3.6050      0.99999
    381       3.7289      0.00001
    382       3.8098      0.00000
    383       3.9253      0.00000
    384       4.0118      0.00000
    385       4.0694      0.00000
    386       4.1226      0.00000
 spin component 2
 k-point     1 :       0.2300    0.2700    0.3330
  band No.  band energies     occupation
    368       1.4400      1.00000
    369       1.5931      1.00000
    370       1.8238      1.00000
    371       2.3625      1.00000
    372       2.3899      1.00000
    373       2.4776      1.00000
    374       3.6715      0.00000
    375       3.7502      0.00000
    376       3.8317      0.00000
    377       3.9778      0.00000
    378       4.0533      0.00000
    379       4.0881      0.00000
```

The mean potential at the atoms differs from the perfect cell's so that +0.024 eV is added to each, and the perfect cell's highest filled level, 2.966 eV, is taken away. The shares are from VASP's projections on the atoms.

| Spin | Band | Level (eV) | Filling | Atoms spanned | Largest shares |
|---|---|---|---|---|---|
| up | 379 | 0.27 | 1.00 | 5 | V21 37%, V23 19%, V22 15% |
| up | 380 | 0.66 | 1.00 | 36.9 | Ba56 4%, Ba61 4%, Ba86 4% |
| up | 381 | 0.79 | 0.00 | 49.7 | Ba71 4%, Ba65 4%, V19 3% |
| down | 373 | −0.46 | 1.00 | 2.2 | N6 66%, Ba60 15%, Ba59 5% |
| down | 374 | 0.73 | 0.00 | 37.2 | Ba56 4%, Ba61 4%, Ba71 4% |

The defect, or an ion beside it, has given up one or more of the electrons that its nominal charge would keep. The orbital that holds the electron, or part of it, spans 36.9 atoms and lies near the conduction band's edge, so the electron has gone to the band. From this start the defect doesn't localise that carrier, so this isn't counted as a charge state of its own. The carrier is taken as free, which leaves out any weaker binding.

##### Its transition levels

Of these states, that at 0 is lowest for every Fermi level in the gap.

#### The V interstitial, from void 1

##### Charge +4

VASP printed this energy after each step of the relaxation, in eV, and then these last iterations.

```
   1 F= -.19390734E+04 E0= -.19390734E+04  d E =-.473169E-36  mag=     9.0000
   1 F= -.19411920E+04 E0= -.19411920E+04  d E =-.194119E+04  mag=     9.0000
   2 F= -.19429398E+04 E0= -.19429398E+04  d E =-.194294E+04  mag=     9.0000
   3 F= -.19434484E+04 E0= -.19434484E+04  d E =-.194345E+04  mag=     9.0000
   4 F= -.19437734E+04 E0= -.19437734E+04  d E =-.194377E+04  mag=     9.0000
   5 F= -.19438859E+04 E0= -.19438859E+04  d E =-.194389E+04  mag=     9.0000
   6 F= -.19439666E+04 E0= -.19439666E+04  d E =-.194397E+04  mag=     9.0000
   7 F= -.19440252E+04 E0= -.19440252E+04  d E =-.194403E+04  mag=     9.0000
   8 F= -.19440702E+04 E0= -.19440702E+04  d E =-.194407E+04  mag=     9.0000
   9 F= -.19441179E+04 E0= -.19441179E+04  d E =-.194412E+04  mag=     9.0000
  10 F= -.19441453E+04 E0= -.19441453E+04  d E =-.194415E+04  mag=     9.0000
  11 F= -.19441678E+04 E0= -.19441678E+04  d E =-.194417E+04  mag=     9.0000
  12 F= -.19441848E+04 E0= -.19441848E+04  d E =-.194418E+04  mag=     9.0000
  13 F= -.19441956E+04 E0= -.19441956E+04  d E =-.194420E+04  mag=     9.0000
  14 F= -.19442068E+04 E0= -.19442068E+04  d E =-.194421E+04  mag=     9.0000
  15 F= -.19442185E+04 E0= -.19442185E+04  d E =-.194422E+04  mag=     9.0000
  16 F= -.19442304E+04 E0= -.19442304E+04  d E =-.194423E+04  mag=     9.0000
  17 F= -.19442459E+04 E0= -.19442459E+04  d E =-.194425E+04  mag=     9.0000
  18 F= -.19442638E+04 E0= -.19442638E+04  d E =-.194426E+04  mag=     9.0000
  19 F= -.19442832E+04 E0= -.19442832E+04  d E =-.194428E+04  mag=     9.0000
  20 F= -.19442986E+04 E0= -.19442986E+04  d E =-.194430E+04  mag=     9.0000
  21 F= -.19443105E+04 E0= -.19443105E+04  d E =-.194431E+04  mag=     9.0000
  22 F= -.19443166E+04 E0= -.19443166E+04  d E =-.194432E+04  mag=     9.0000
  23 F= -.19443219E+04 E0= -.19443219E+04  d E =-.194432E+04  mag=     9.0000
  24 F= -.19443257E+04 E0= -.19443257E+04  d E =-.194433E+04  mag=     9.0000
  25 F= -.19443299E+04 E0= -.19443299E+04  d E =-.194433E+04  mag=     9.0000
  26 F= -.19443352E+04 E0= -.19443352E+04  d E =-.194434E+04  mag=     9.0000
  27 F= -.19443394E+04 E0= -.19443394E+04  d E =-.194434E+04  mag=     9.0000
  28 F= -.19443448E+04 E0= -.19443448E+04  d E =-.194434E+04  mag=     9.0000
  29 F= -.19443503E+04 E0= -.19443503E+04  d E =-.194435E+04  mag=     9.0000
  30 F= -.19443581E+04 E0= -.19443581E+04  d E =-.194436E+04  mag=     9.0000
  31 F= -.19443773E+04 E0= -.19443773E+04  d E =-.194438E+04  mag=     9.0000
  32 F= -.19443669E+04 E0= -.19443669E+04  d E =-.194437E+04  mag=     9.0000
  33 F= -.19443868E+04 E0= -.19443868E+04  d E =-.194439E+04  mag=     9.0000
  34 F= -.19443894E+04 E0= -.19443894E+04  d E =-.194439E+04  mag=     9.0000
  35 F= -.19443950E+04 E0= -.19443950E+04  d E =-.194440E+04  mag=     9.0000
  36 F= -.19443983E+04 E0= -.19443983E+04  d E =-.194440E+04  mag=     9.0000
  37 F= -.19444010E+04 E0= -.19444010E+04  d E =-.194440E+04  mag=     9.0000
   1 F= -.19444024E+04 E0= -.19444024E+04  d E =-.106588E-26  mag=     9.0000

       N       E                     dE             d eps       ncg     rms          rms(c)
...
DAV:   3    -0.194442946039E+04    0.71839E-01   -0.10526E-01  1728   0.780E-01    0.870E-01
DAV:   4    -0.194440244011E+04    0.27020E-01   -0.15130E-01  1920   0.811E-01    0.375E-01
DAV:   5    -0.194440417317E+04   -0.17331E-02   -0.27013E-02  1968   0.298E-01    0.366E-01
DAV:   6    -0.194440292425E+04    0.12489E-02   -0.88910E-03  2008   0.152E-01    0.225E-01
DAV:   7    -0.194440258568E+04    0.33857E-03   -0.35681E-03  1744   0.112E-01    0.146E-01
DAV:   8    -0.194440239377E+04    0.19191E-03   -0.71241E-04  1184   0.660E-02
   1 F= -.19444024E+04 E0= -.19444024E+04  d E =-.106588E-26  mag=     9.0000

  free  energy   TOTEN  =     -1944.40239377 eV
  energy  without entropy=    -1944.40239377  energy(sigma->0) =    -1944.40239377
```

At this charge every ion could keep its nominal one. It started from PET-MAD's structure, slightly shaken. In 39 steps F fell by 5.33 eV, E0 ended at −1944.4024 eV, and the largest force ended at 0.059 eV/Å. The cell's moment is 9.00 μB, against 8.00 without the defect. The relaxation and the second sampling of k took 247 min of wall time on 16 CPU cores.

Its atoms are N 1 to 16, V 17 to 25, Se 26 to 57 and Ba 58 to 97. These are the relaxed atoms nearest to the defect, and any others that moved far, with the moments that VASP found in their spheres.

| Atom | From the defect (Å) | Offset x, y, z (Å) | Moved (Å) | Moment (μB) |
|---|---|---|---|---|
| V25 (the defect's) | 0.00 | 0.00 0.00 0.00 |  | 2.39 |
| N6 | 1.93 | 0.08 −1.81 0.67 | 0.43 | −0.20 |
| N7 | 2.06 | −0.47 0.71 1.88 | 0.76 | −0.17 |
| V23 | 2.66 | −0.66 −1.17 2.30 | 0.25 | 1.86 |
| Se49 | 2.70 | 2.01 0.60 −1.71 | 0.50 | −0.01 |
| Se29 | 2.81 | −1.98 0.59 −1.91 | 0.43 | −0.01 |
| Ba62 | 3.11 | 0.01 −1.99 −2.39 | 0.72 | 0.01 |
| Ba96 | 3.20 | 2.69 0.90 1.47 | 0.43 | 0.04 |
| Ba71 | 3.43 | −3.21 0.68 0.97 | 0.47 | 0.02 |
| V20 | 3.47 | −0.59 2.52 2.31 | 0.48 | 1.18 |
| Ba87 | 3.70 | 0.04 3.17 −1.90 | 0.35 | 0.00 |
| N16 | 3.82 | 0.31 3.59 1.26 | 0.91 | −0.12 |
| N13 | 3.94 | −2.61 −1.59 2.49 | 0.25 | −0.09 |
| Ba86 | 4.43 | −1.69 −3.98 1.00 | 0.14 | 0.01 |
| N12 | 5.55 | −5.24 −1.23 1.35 | 0.45 | −0.02 |
| Se36 | 5.63 | −0.32 2.78 4.88 | 0.39 | 0.00 |
| Ba80 | 7.22 | 2.03 4.94 4.87 | 0.32 | 0.00 |

These pairs are much closer than any of their kind in the perfect crystal: V–V at 2.66 Å.

VASP's levels round the last filled one were these, in eV.

```
 spin component 1
 k-point     1 :       0.2300    0.2700    0.3330
  band No.  band energies     occupation
    383       2.3354      1.00000
    384       2.4495      1.00000
    385       2.5046      1.00000
    386       2.5899      1.00000
    387       2.6865      1.00000
    388       2.8238      1.00000
    389       3.4465      0.00000
    390       3.5273      0.00000
    391       3.5652      0.00000
    392       3.8149      0.00000
    393       3.8898      0.00000
    394       3.9304      0.00000
 spin component 2
 k-point     1 :       0.2300    0.2700    0.3330
  band No.  band energies     occupation
    374       1.1077      1.00000
    375       1.1615      1.00000
    376       1.1879      1.00000
    377       1.2125      1.00000
    378       1.2849      1.00000
    379       1.4509      1.00000
    380       3.7308      0.00000
    381       3.7715      0.00000
    382       3.8707      0.00000
    383       3.9373      0.00000
    384       3.9929      0.00000
    385       4.0466      0.00000
```

The mean potential at the atoms differs from the perfect cell's so that +0.010 eV is added to each, and the perfect cell's highest filled level, 2.966 eV, is taken away. The shares are from VASP's projections on the atoms.

| Spin | Band | Level (eV) | Filling | Atoms spanned | Largest shares |
|---|---|---|---|---|---|
| up | 388 | −0.13 | 1.00 | 6.7 | V20 31%, V18 17%, V23 8% |
| up | 389 | 0.49 | 0.00 | 10.6 | V23 17%, V25 15%, V24 11% |
| up | 390 | 0.57 | 0.00 | 7.3 | V24 24%, V19 24%, V25 10% |
| up | 391 | 0.61 | 0.00 | 5.6 | V22 29%, V21 29%, V24 8% |
| down | 379 | −1.51 | 1.00 | 15.6 | N1 15%, N3 10%, N12 8% |
| down | 380 | 0.77 | 0.00 | 7 | V24 29%, V19 19%, V21 11% |

VASP's potentials at the atoms were these, in eV.

```
       1 -67.6741       2 -67.9836       3 -68.1125       4 -67.6669       5 -67.9903
       6 -68.0482       7 -68.4674       8 -68.0318       9 -68.0226      10 -68.3670
      11 -68.3900      12 -67.9002      13 -68.2461      14 -67.9433      15 -68.4043
      16 -67.7187      17 -55.7787      18 -55.4366      19 -55.5910      20 -55.2338
      21 -55.6672      22 -56.1091      23 -54.8345      24 -56.2171      25 -54.4753
      26 -58.8733      27 -58.7428      28 -59.2690      29 -59.4332      30 -58.9369
      31 -58.9259      32 -59.4598      33 -59.0541      34 -58.9877      35 -58.7659
      36 -59.2864      37 -59.1347      38 -58.8677      39 -58.8733      40 -59.3532
      41 -58.9783      42 -58.9079      43 -58.9051      44 -59.5250      45 -59.0199
      46 -59.0265      47 -58.8158      48 -59.5800      49 -59.4177      50 -58.8441
      51 -58.7774      52 -59.5673      53 -59.0853      54 -58.9059      55 -58.7858
      56 -59.3805      57 -59.1296      58 -42.1184      59 -42.1168      60 -42.3874
      61 -42.1432      62 -42.1881      63 -41.9706      64 -42.1057      65 -42.1626
      66 -41.4290      67 -42.4802      68 -41.9878      69 -42.0480      70 -42.3916
      71 -41.5141      72 -42.1812      73 -41.8857      74 -42.1731      75 -42.3933
      76 -42.0578      77 -42.2559      78 -41.9269      79 -42.0101      80 -42.5643
      81 -42.0261      82 -42.1871      83 -42.1472      84 -42.1181      85 -42.4035
      86 -41.8676      87 -42.2926      88 -41.9663      89 -42.1287      90 -42.2090
      91 -41.6414      92 -42.1776      93 -41.9951      94 -42.1969      95 -42.4034
      96 -42.1430      97 -42.5843
```

The point-charge model gives +1.715 eV for the images. Beyond 6.54 Å the 52 far atoms' potentials differ from the model's by +0.097 V, with a scatter of 0.212 V. So E_corr = 1.715 − (+4)(0.097) = +1.327 eV.

E_defect − E_perfect = −1944.4024 − (−1920.5785) = −23.824 eV.

With the second sampling of k the same atoms gave this.

```
   1 F= -.19438859E+04 E0= -.19438859E+04  d E =-.695456E-16  mag=     9.0000
```

There the difference is −1943.8859 − (−1920.0327) = −23.853 eV. The error bar is √(0.029² + 0.847² + 0.002²), which is rounded to 0.85 eV.

Against the pure elements, with E_F = 0, E_f = −23.824 + (1.327) − (−11.924) + (+4)(2.986) = 1.37 ± 0.85 eV. It becomes 1.37 − (−2.71) = 4.08 eV when N-rich and 1.37 − (−0.40) = 1.77 eV when N-poor.

##### Charge +3

VASP printed this energy after each step of the relaxation, in eV, and then these last iterations.

```
   1 F= -.19377485E+04 E0= -.19377485E+04  d E =-.369338E-27  mag=     4.0000
   1 F= -.19391889E+04 E0= -.19391889E+04  d E =-.193919E+04  mag=     4.0000
   2 F= -.19400441E+04 E0= -.19400441E+04  d E =-.194004E+04  mag=     4.0000
   3 F= -.19403483E+04 E0= -.19403483E+04  d E =-.194035E+04  mag=     4.0000
   4 F= -.19404971E+04 E0= -.19404971E+04  d E =-.194050E+04  mag=     4.0000
   5 F= -.19405491E+04 E0= -.19405491E+04  d E =-.194055E+04  mag=     4.0000
   6 F= -.19405818E+04 E0= -.19405818E+04  d E =-.194058E+04  mag=     4.0000
   7 F= -.19406090E+04 E0= -.19406090E+04  d E =-.194061E+04  mag=     4.0000
   8 F= -.19406362E+04 E0= -.19406362E+04  d E =-.194064E+04  mag=     4.0000
   9 F= -.19406556E+04 E0= -.19406556E+04  d E =-.194066E+04  mag=     4.0000
  10 F= -.19406639E+04 E0= -.19406639E+04  d E =-.194066E+04  mag=     4.0000
  11 F= -.19406740E+04 E0= -.19406740E+04  d E =-.194067E+04  mag=     4.0000
  12 F= -.19406782E+04 E0= -.19406782E+04  d E =-.194068E+04  mag=     4.0000
  13 F= -.19406904E+04 E0= -.19406904E+04  d E =-.194069E+04  mag=     4.0000
  14 F= -.19406962E+04 E0= -.19406962E+04  d E =-.194070E+04  mag=     4.0000
  15 F= -.19406998E+04 E0= -.19406998E+04  d E =-.194070E+04  mag=     4.0000
  16 F= -.19406986E+04 E0= -.19406986E+04  d E =-.194070E+04  mag=     4.0000
  17 F= -.19407053E+04 E0= -.19407053E+04  d E =-.194071E+04  mag=     4.0000
  18 F= -.19407043E+04 E0= -.19407043E+04  d E =-.194070E+04  mag=     4.0000
  19 F= -.19407080E+04 E0= -.19407080E+04  d E =-.194071E+04  mag=     4.0000
  20 F= -.19407087E+04 E0= -.19407087E+04  d E =-.194071E+04  mag=     4.0000
  21 F= -.19407089E+04 E0= -.19407089E+04  d E =-.194071E+04  mag=     4.0000
  22 F= -.19407102E+04 E0= -.19407102E+04  d E =-.194071E+04  mag=     4.0000
  23 F= -.19407118E+04 E0= -.19407118E+04  d E =-.194071E+04  mag=     4.0000
   1 F= -.19407125E+04 E0= -.19407125E+04  d E =-.325377E-44  mag=     4.0000

       N       E                     dE             d eps       ncg     rms          rms(c)
DAV:   1    -0.194071250297E+04   -0.19407E+04   -0.68161E-04   872   0.481E-02    0.850E-02
DAV:   2    -0.194071251200E+04   -0.90294E-05   -0.13553E-04   848   0.293E-02    0.590E-02
DAV:   3    -0.194071251479E+04   -0.27915E-05   -0.59189E-05   848   0.174E-02
   1 F= -.19407125E+04 E0= -.19407125E+04  d E =-.325377E-44  mag=     4.0000

  free  energy   TOTEN  =     -1940.71251479 eV
  energy  without entropy=    -1940.71251479  energy(sigma->0) =    -1940.71251479
```

It has 1 electron more than the nominal charges would give. It started from PET-MAD's structure, with the bonds round one or two ions bent to hold the extra charge, slightly shaken. In 25 steps F fell by 2.96 eV, E0 ended at −1940.7125 eV, and the largest force ended at 0.079 eV/Å. The cell's moment is 4.00 μB, against 8.00 without the defect. The relaxation and the second sampling of k took 340 min of wall time on 16 CPU cores.

Its atoms are N 1 to 16, V 17 to 25, Se 26 to 57 and Ba 58 to 97. These are the relaxed atoms nearest to the defect, and any others that moved far, with the moments that VASP found in their spheres.

| Atom | From the defect (Å) | Offset x, y, z (Å) | Moved (Å) | Moment (μB) |
|---|---|---|---|---|
| V25 (the defect's) | 0.00 | 0.00 0.00 0.00 |  | 2.82 |
| N7 | 2.27 | 0.33 −0.04 2.24 | 0.30 | 0.13 |
| N6 | 2.36 | 0.27 −2.30 0.42 | 0.47 | 0.11 |
| N16 | 2.37 | 0.29 2.29 0.53 | 1.59 | 0.09 |
| V20 | 2.65 | −0.40 1.65 2.04 | 0.53 | −1.05 |
| V23 | 2.66 | −0.43 −1.75 1.95 | 0.23 | −1.33 |
| Se29 | 2.94 | −1.85 0.01 −2.28 | 0.29 | −0.01 |
| Ba96 | 3.10 | 2.91 −0.02 1.08 | 0.40 | 0.03 |
| Ba71 | 3.19 | −3.14 −0.06 0.56 | 0.57 | 0.05 |
| Se49 | 3.19 | 2.38 0.01 −2.13 | 0.24 | −0.01 |
| Ba87 | 3.39 | 0.27 2.46 −2.32 | 0.22 | 0.02 |
| Ba62 | 3.40 | 0.26 −2.44 −2.36 | 0.32 | 0.01 |
| N2 | 3.82 | −2.34 2.14 2.13 | 0.26 | 0.01 |
| N13 | 3.91 | −2.41 −2.22 2.12 | 0.22 | 0.04 |
| Se36 | 5.20 | −0.20 2.20 4.70 | 0.34 | −0.01 |
| N1 | 5.40 | −4.93 2.09 0.68 | 0.33 | −0.03 |
| N12 | 5.56 | −5.08 −2.05 0.99 | 0.41 | 0.00 |
| Ba80 | 6.69 | 2.19 4.25 4.67 | 0.38 | 0.00 |

On the way, 2 of the magnetic ions' moments turned over, so this energy also has that change of spin order in it.

These pairs are much closer than any of their kind in the perfect crystal: V–V at 2.65 Å and V–V at 2.66 Å.

VASP's levels round the last filled one were these, in eV.

```
 spin component 1
 k-point     1 :       0.2300    0.2700    0.3330
  band No.  band energies     occupation
    381       2.2809      1.00000
    382       2.3520      1.00000
    383       2.4810      1.00000
    384       2.6131      1.00000
    385       2.6738      1.00000
    386       2.9809      1.00000
    387       3.4446      0.00000
    388       3.6155      0.00000
    389       3.7540      0.00000
    390       3.8723      0.00000
    391       3.9357      0.00000
    392       3.9477      0.00000
 spin component 2
 k-point     1 :       0.2300    0.2700    0.3330
  band No.  band energies     occupation
    377       1.2422      1.00000
    378       1.3208      1.00000
    379       1.4169      1.00000
    380       2.4249      1.00000
    381       2.8101      1.00000
    382       2.9501      1.00000
    383       3.6668      0.00000
    384       3.7142      0.00000
    385       3.8241      0.00000
    386       3.8948      0.00000
    387       3.9441      0.00000
    388       3.9750      0.00000
```

The mean potential at the atoms differs from the perfect cell's so that +0.015 eV is added to each, and the perfect cell's highest filled level, 2.966 eV, is taken away. The shares are from VASP's projections on the atoms.

| Spin | Band | Level (eV) | Filling | Atoms spanned | Largest shares |
|---|---|---|---|---|---|
| up | 386 | 0.03 | 1.00 | 2.7 | V25 59%, V20 8%, Ba71 8% |
| up | 387 | 0.49 | 0.00 | 4.2 | V24 34%, V19 33%, V21 8% |
| down | 382 | 0.00 | 1.00 | 3.5 | V23 43%, V20 31%, V22 3% |
| down | 383 | 0.72 | 0.00 | 10.8 | V22 19%, V21 15%, V24 14% |

VASP's potentials at the atoms were these, in eV.

```
       1 -67.7581       2 -68.0092       3 -68.1841       4 -67.6978       5 -68.0765
       6 -67.6986       7 -68.1911       8 -68.0659       9 -68.0416      10 -68.4437
      11 -68.4141      12 -67.9175      13 -68.1711      14 -68.0212      15 -68.4522
      16 -67.7761      17 -55.8738      18 -55.4582      19 -55.6560      20 -55.2620
      21 -55.6635      22 -56.1770      23 -54.8946      24 -56.2520      25 -53.3359
      26 -58.9440      27 -58.8296      28 -59.2924      29 -59.2490      30 -59.0119
      31 -58.9720      32 -59.5087      33 -59.1461      34 -59.0511      35 -58.8463
      36 -59.0719      37 -59.1421      38 -58.9148      39 -58.9045      40 -59.4140
      41 -59.0343      42 -58.9261      43 -58.8326      44 -59.5892      45 -59.0828
      46 -58.9278      47 -58.8409      48 -59.5312      49 -59.0474      50 -58.9139
      51 -58.7973      52 -59.6300      53 -59.1499      54 -58.9370      55 -58.8477
      56 -59.0976      57 -59.0811      58 -42.0695      59 -42.0596      60 -42.4061
      61 -42.2398      62 -41.8262      63 -42.0358      64 -42.1760      65 -42.1558
      66 -41.7189      67 -42.4988      68 -42.0373      69 -42.1357      70 -42.3274
      71 -41.4464      72 -42.2857      73 -41.9663      74 -42.2256      75 -42.4556
      76 -42.1628      77 -42.1554      78 -42.0032      79 -42.0515      80 -42.5845
      81 -42.4210      82 -42.3414      83 -42.0793      84 -42.0897      85 -42.3807
      86 -41.8932      87 -41.9253      88 -42.0321      89 -42.1372      90 -42.3211
      91 -41.7620      92 -42.1085      93 -42.0072      94 -42.2592      95 -42.0380
      96 -41.8544      97 -42.5739
```

The point-charge model gives +0.965 eV for the images. Beyond 6.54 Å the 52 far atoms' potentials differ from the model's by +0.108 V, with a scatter of 0.218 V. So E_corr = 0.965 − (+3)(0.108) = +0.642 eV.

E_defect − E_perfect = −1940.7125 − (−1920.5785) = −20.134 eV.

With the second sampling of k the same atoms gave this.

```
   1 F= -.19401596E+04 E0= -.19401596E+04  d E =-.445873E-49  mag=     4.0000
```

There the difference is −1940.1596 − (−1920.0327) = −20.127 eV. The error bar is √(0.007² + 0.653² + 0.001²), which is rounded to 0.65 eV.

Against the pure elements, with E_F = 0, E_f = −20.134 + (0.642) − (−11.924) + (+3)(2.986) = 1.39 ± 0.65 eV. It becomes 1.39 − (−2.71) = 4.10 eV when N-rich and 1.39 − (−0.40) = 1.79 eV when N-poor.

##### Charge +2

VASP printed this energy after each step of the relaxation, in eV, and then these last iterations.

```
   1 F= -.19343369E+04 E0= -.19343369E+04  d E =-.245557E-26  mag=     6.9995
   1 F= -.19361588E+04 E0= -.19361588E+04  d E =-.193616E+04  mag=     5.0000
   2 F= -.19370478E+04 E0= -.19370478E+04  d E =-.193705E+04  mag=     4.9997
   3 F= -.19373081E+04 E0= -.19373081E+04  d E =-.193731E+04  mag=     4.9995
   4 F= -.19374752E+04 E0= -.19374752E+04  d E =-.193748E+04  mag=     5.0002
   5 F= -.19375425E+04 E0= -.19375425E+04  d E =-.193754E+04  mag=     5.0003
   6 F= -.19375871E+04 E0= -.19375871E+04  d E =-.193759E+04  mag=     5.0001
   7 F= -.19376261E+04 E0= -.19376261E+04  d E =-.193763E+04  mag=     5.0001
   8 F= -.19376501E+04 E0= -.19376501E+04  d E =-.193765E+04  mag=     5.0000
   9 F= -.19376682E+04 E0= -.19376682E+04  d E =-.193767E+04  mag=     5.0002
  10 F= -.19376798E+04 E0= -.19376798E+04  d E =-.193768E+04  mag=     5.0002
  11 F= -.19376871E+04 E0= -.19376871E+04  d E =-.193769E+04  mag=     5.0000
  12 F= -.19376934E+04 E0= -.19376934E+04  d E =-.193769E+04  mag=     5.0001
  13 F= -.19376983E+04 E0= -.19376983E+04  d E =-.193770E+04  mag=     4.9999
  14 F= -.19377013E+04 E0= -.19377013E+04  d E =-.193770E+04  mag=     5.0001
  15 F= -.19377035E+04 E0= -.19377035E+04  d E =-.193770E+04  mag=     4.9999
  16 F= -.19377064E+04 E0= -.19377064E+04  d E =-.193771E+04  mag=     5.0000
  17 F= -.19377091E+04 E0= -.19377091E+04  d E =-.193771E+04  mag=     4.9999
  18 F= -.19377105E+04 E0= -.19377105E+04  d E =-.193771E+04  mag=     5.0001
   1 F= -.19377118E+04 E0= -.19377118E+04  d E =-.836913E-22  mag=     5.0000

       N       E                     dE             d eps       ncg     rms          rms(c)
...
DAV:   4    -0.193771235656E+04    0.47377E-01   -0.21229E-01  2024   0.105E+00    0.489E-01
DAV:   5    -0.193771434093E+04   -0.19844E-02   -0.50530E-02  1880   0.425E-01    0.421E-01
DAV:   6    -0.193771342263E+04    0.91830E-03   -0.87862E-03  2352   0.161E-01    0.304E-01
DAV:   7    -0.193771255765E+04    0.86499E-03   -0.17199E-03  1632   0.940E-02    0.217E-01
DAV:   8    -0.193771200362E+04    0.55402E-03   -0.35280E-03  1784   0.115E-01    0.125E-01
DAV:   9    -0.193771183943E+04    0.16419E-03   -0.10586E-03  1352   0.700E-02
   1 F= -.19377118E+04 E0= -.19377118E+04  d E =-.836913E-22  mag=     5.0000

  free  energy   TOTEN  =     -1937.71183943 eV
  energy  without entropy=    -1937.71183943  energy(sigma->0) =    -1937.71183943
```

It has 2 electrons more than the nominal charges would give. It started from PET-MAD's structure, with the bonds round one or two ions bent to hold the extra charge, slightly shaken. In 20 steps F fell by 3.37 eV, E0 ended at −1937.7118 eV, and the largest force ended at 0.063 eV/Å. The cell's moment is 5.00 μB, against 8.00 without the defect. The relaxation and the second sampling of k took 168 min of wall time on 16 CPU cores.

Its atoms are N 1 to 16, V 17 to 25, Se 26 to 57 and Ba 58 to 97. These are the relaxed atoms nearest to the defect, and any others that moved far, with the moments that VASP found in their spheres.

| Atom | From the defect (Å) | Offset x, y, z (Å) | Moved (Å) | Moment (μB) |
|---|---|---|---|---|
| V25 (the defect's) | 0.00 | 0.00 0.00 0.00 |  | 2.86 |
| N7 | 2.27 | 0.30 −0.06 2.24 | 0.27 | 0.13 |
| N16 | 2.34 | 0.28 2.27 0.49 | 1.65 | 0.11 |
| N6 | 2.36 | 0.29 −2.30 0.43 | 0.44 | 0.09 |
| V20 | 2.67 | −0.39 1.69 2.03 | 0.52 | −1.32 |
| V23 | 2.67 | −0.38 −1.75 1.98 | 0.18 | −1.08 |
| Se29 | 2.95 | −1.84 0.03 −2.30 | 0.28 | −0.01 |
| Ba96 | 3.10 | 2.92 0.02 1.04 | 0.38 | 0.03 |
| Ba71 | 3.14 | −3.08 −0.04 0.57 | 0.54 | 0.05 |
| Se49 | 3.26 | 2.43 0.03 −2.18 | 0.21 | 0.00 |
| Ba62 | 3.39 | 0.29 −2.40 −2.38 | 0.32 | 0.02 |
| Ba87 | 3.40 | 0.30 2.46 −2.33 | 0.21 | 0.02 |
| N2 | 3.85 | −2.34 2.19 2.14 | 0.26 | 0.02 |
| N13 | 3.86 | −2.34 −2.23 2.12 | 0.17 | 0.00 |
| Se36 | 5.20 | −0.15 2.24 4.69 | 0.34 | −0.01 |
| N1 | 5.37 | −4.90 2.09 0.67 | 0.30 | −0.03 |
| N12 | 5.48 | −4.99 −2.09 0.85 | 0.35 | −0.05 |
| Ba80 | 6.72 | 2.21 4.36 4.61 | 0.37 | 0.00 |

On the way, 2 of the magnetic ions' moments turned over, so this energy also has that change of spin order in it.

These pairs are much closer than any of their kind in the perfect crystal: V–V at 2.67 Å and V–V at 2.67 Å.

VASP's levels round the last filled one were these, in eV.

```
 spin component 1
 k-point     1 :       0.2300    0.2700    0.3330
  band No.  band energies     occupation
    382       2.4774      1.00000
    383       2.5162      1.00000
    384       2.6945      1.00000
    385       2.7257      1.00000
    386       2.7781      1.00000
    387       2.9646      1.00000
    388       3.7187      0.00000
    389       3.7657      0.00000
    390       3.8694      0.00000
    391       3.9208      0.00000
    392       4.0071      0.00000
    393       4.0356      0.00000
 spin component 2
 k-point     1 :       0.2300    0.2700    0.3330
  band No.  band energies     occupation
    377       1.2811      1.00000
    378       1.3397      1.00000
    379       1.4321      1.00000
    380       2.4795      1.00000
    381       2.7588      1.00000
    382       2.9803      1.00000
    383       3.7297      0.00000
    384       3.8589      0.00000
    385       3.9204      0.00000
    386       3.9673      0.00000
    387       4.0402      0.00000
    388       4.1148      0.00000
```

The mean potential at the atoms differs from the perfect cell's so that −0.008 eV is added to each, and the perfect cell's highest filled level, 2.966 eV, is taken away. The shares are from VASP's projections on the atoms.

| Spin | Band | Level (eV) | Filling | Atoms spanned | Largest shares |
|---|---|---|---|---|---|
| up | 387 | −0.01 | 1.00 | 2.4 | V25 64%, Ba71 7%, V23 6% |
| up | 388 | 0.75 | 0.00 | 6.7 | V24 31%, V21 21%, V19 9% |
| down | 382 | 0.01 | 1.00 | 3.3 | V20 48%, V23 25%, N2 4% |
| down | 383 | 0.76 | 0.00 | 31.3 | V23 8%, V17 7%, V22 7% |

VASP's potentials at the atoms were these, in eV.

```
       1 -67.7185       2 -67.9667       3 -68.1480       4 -67.6681       5 -68.0027
       6 -67.7904       7 -68.2351       8 -67.9577       9 -67.9475      10 -68.3088
      11 -68.2556      12 -67.7567      13 -67.9829      14 -67.7115      15 -68.1670
      16 -67.6642      17 -55.8377      18 -55.4067      19 -55.2763      20 -54.9398
      21 -55.6205      22 -55.8281      23 -55.2212      24 -55.5354      25 -53.2081
      26 -58.9852      27 -58.8630      28 -59.2843      29 -59.3000      30 -58.9972
      31 -59.0307      32 -59.4714      33 -59.1752      34 -59.0614      35 -58.8967
      36 -59.0383      37 -59.1992      38 -58.9502      39 -58.9334      40 -59.2635
      41 -59.0774      42 -58.9670      43 -58.9018      44 -59.4360      45 -59.1372
      46 -58.9875      47 -58.8794      48 -59.5293      49 -59.0810      50 -58.9620
      51 -58.8614      52 -59.4159      53 -59.1555      54 -58.9625      55 -58.9048
      56 -59.1440      57 -59.1512      58 -42.1387      59 -42.0940      60 -42.4253
      61 -42.1821      62 -41.9407      63 -42.0907      64 -42.1686      65 -42.1179
      66 -41.7133      67 -42.5771      68 -42.1151      69 -42.1949      70 -42.3163
      71 -41.4668      72 -42.3377      73 -42.0213      74 -42.2745      75 -42.2764
      76 -42.1380      77 -42.1944      78 -42.0713      79 -42.0627      80 -42.5456
      81 -42.2617      82 -42.3561      83 -42.1265      84 -42.1457      85 -42.2939
      86 -41.8782      87 -41.9325      88 -42.0802      89 -42.1639      90 -42.3083
      91 -41.7823      92 -42.1461      93 -42.0723      94 -42.3136      95 -42.0569
      96 -41.8845      97 -42.5318
```

The point-charge model gives +0.429 eV for the images. Beyond 6.54 Å the 52 far atoms' potentials differ from the model's by +0.039 V, with a scatter of 0.108 V. So E_corr = 0.429 − (+2)(0.039) = +0.350 eV.

E_defect − E_perfect = −1937.7118 − (−1920.5785) = −17.133 eV.

With the second sampling of k the same atoms gave this.

```
   1 F= -.19371528E+04 E0= -.19371528E+04  d E =-.369803E-24  mag=     5.0000
```

There the difference is −1937.1528 − (−1920.0327) = −17.120 eV. The error bar is √(0.013² + 0.217² + 0.001²), which is rounded to 0.22 eV.

Against the pure elements, with E_F = 0, E_f = −17.133 + (0.350) − (−11.924) + (+2)(2.986) = 1.11 ± 0.22 eV. It becomes 1.11 − (−2.71) = 3.82 eV when N-rich and 1.11 − (−0.40) = 1.51 eV when N-poor.

##### Its transition levels

Of these states, that at +2 is lowest for every Fermi level in the gap.

#### The V-on-Ba antisite, on site Ba14

##### Charge +2

VASP printed this energy after each step of the relaxation, in eV, and then these last iterations.

```
   1 F= -.19089389E+04 E0= -.19089389E+04  d E =-.468971E-16  mag=     9.0000
   1 F= -.19096806E+04 E0= -.19096806E+04  d E =-.190968E+04  mag=     9.0000
   2 F= -.19102348E+04 E0= -.19102348E+04  d E =-.191023E+04  mag=     9.0000
   3 F= -.19106626E+04 E0= -.19106626E+04  d E =-.191066E+04  mag=     9.0000
   4 F= -.19109360E+04 E0= -.19109360E+04  d E =-.191094E+04  mag=     9.0000
   5 F= -.19111420E+04 E0= -.19111420E+04  d E =-.191114E+04  mag=     9.0000
   6 F= -.19112996E+04 E0= -.19112996E+04  d E =-.191130E+04  mag=     9.0000
   7 F= -.19114113E+04 E0= -.19114113E+04  d E =-.191141E+04  mag=     9.0000
   8 F= -.19114762E+04 E0= -.19114762E+04  d E =-.191148E+04  mag=     9.0000
   9 F= -.19115173E+04 E0= -.19115173E+04  d E =-.191152E+04  mag=     9.0000
  10 F= -.19115313E+04 E0= -.19115313E+04  d E =-.191153E+04  mag=     9.0000
  11 F= -.19115447E+04 E0= -.19115447E+04  d E =-.191154E+04  mag=     9.0000
  12 F= -.19115538E+04 E0= -.19115538E+04  d E =-.191155E+04  mag=     9.0000
  13 F= -.19115598E+04 E0= -.19115598E+04  d E =-.191156E+04  mag=     9.0000
  14 F= -.19115656E+04 E0= -.19115656E+04  d E =-.191157E+04  mag=     9.0000
  15 F= -.19115708E+04 E0= -.19115708E+04  d E =-.191157E+04  mag=     9.0000
  16 F= -.19115754E+04 E0= -.19115754E+04  d E =-.191158E+04  mag=     9.0000
  17 F= -.19115800E+04 E0= -.19115800E+04  d E =-.191158E+04  mag=     9.0000
  18 F= -.19115841E+04 E0= -.19115841E+04  d E =-.191158E+04  mag=     9.0000
  19 F= -.19115871E+04 E0= -.19115871E+04  d E =-.191159E+04  mag=     9.0000
  20 F= -.19115912E+04 E0= -.19115912E+04  d E =-.191159E+04  mag=     9.0000
  21 F= -.19115967E+04 E0= -.19115967E+04  d E =-.191160E+04  mag=     9.0000
  22 F= -.19116042E+04 E0= -.19116042E+04  d E =-.191160E+04  mag=     9.0000
  23 F= -.19116122E+04 E0= -.19116122E+04  d E =-.191161E+04  mag=     9.0000
  24 F= -.19116175E+04 E0= -.19116175E+04  d E =-.191162E+04  mag=     9.0000
  25 F= -.19116300E+04 E0= -.19116300E+04  d E =-.191163E+04  mag=     9.0000
  26 F= -.19116383E+04 E0= -.19116383E+04  d E =-.191164E+04  mag=     9.0000
  27 F= -.19116479E+04 E0= -.19116479E+04  d E =-.191165E+04  mag=     9.0000
  28 F= -.19116556E+04 E0= -.19116556E+04  d E =-.191166E+04  mag=     9.0000
  29 F= -.19116582E+04 E0= -.19116582E+04  d E =-.191166E+04  mag=     9.0000
   1 F= -.19116601E+04 E0= -.19116601E+04  d E =-.116270E-14  mag=     9.0000

       N       E                     dE             d eps       ncg     rms          rms(c)
...
DAV:   6    -0.191166386043E+04    0.22884E-02   -0.12380E-02  2464   0.192E-01    0.416E-01
DAV:   7    -0.191166155326E+04    0.23072E-02   -0.97528E-03  1736   0.158E-01    0.235E-01
DAV:   8    -0.191166092936E+04    0.62390E-03   -0.29119E-03  1624   0.111E-01    0.156E-01
DAV:   9    -0.191166036834E+04    0.56102E-03   -0.10244E-03  1256   0.848E-02    0.101E-01
DAV:  10    -0.191166004807E+04    0.32027E-03   -0.27376E-03  1792   0.113E-01    0.782E-02
DAV:  11    -0.191166005609E+04   -0.80172E-05   -0.93825E-04  1336   0.562E-02
   1 F= -.19116601E+04 E0= -.19116601E+04  d E =-.116270E-14  mag=     9.0000

  free  energy   TOTEN  =     -1911.66005609 eV
  energy  without entropy=    -1911.66005609  energy(sigma->0) =    -1911.66005609
```

At this charge every ion could keep its nominal one. It started from the perfect crystal's positions, slightly shaken. In 31 steps F fell by 2.72 eV, E0 ended at −1911.6601 eV, and the largest force ended at 0.085 eV/Å. The cell's moment is 9.00 μB, against 8.00 without the defect. The relaxation and the second sampling of k took 248 min of wall time on 16 CPU cores.

Its atoms are N 1 to 16, V 17 to 25, Se 26 to 57 and Ba 58 to 96. These are the relaxed atoms nearest to the defect, and any others that moved far, with the moments that VASP found in their spheres.

| Atom | From the defect (Å) | Offset x, y, z (Å) | Moved (Å) | Moment (μB) |
|---|---|---|---|---|
| V25 (the defect's) | 0.00 | 0.00 0.00 0.00 | 0.81 | 2.35 |
| N9 | 2.06 | −1.02 1.78 0.12 | 0.63 | −0.16 |
| N4 | 2.08 | −1.48 −1.45 0.14 | 0.14 | −0.17 |
| N5 | 2.10 | 1.02 −1.30 1.29 | 0.69 | −0.15 |
| Se45 | 2.73 | 1.15 0.37 −2.45 | 0.53 | −0.01 |
| V18 | 2.73 | −0.56 −2.26 1.43 | 0.18 | 1.26 |
| V21 | 3.25 | −0.46 2.90 1.40 | 0.34 | 1.06 |
| N10 | 3.42 | 1.28 2.61 1.79 | 0.14 | −0.15 |
| Ba77 | 3.48 | −1.17 −1.93 −2.64 | 0.08 | 0.01 |
| Ba95 | 3.51 | −3.46 0.50 0.40 | 0.07 | 0.00 |
| V19 | 3.54 | 3.01 −1.19 1.42 | 0.30 | 1.02 |
| Ba91 | 3.83 | −1.08 2.69 −2.50 | 0.17 | 0.01 |
| Ba90 | 3.87 | 0.78 0.17 3.79 | 0.21 | 0.01 |
| N15 | 4.17 | 3.71 0.46 1.84 | 0.40 | −0.10 |
| Se40 | 5.39 | 3.05 −2.41 3.74 | 0.36 | 0.00 |

These pairs are much closer than any of their kind in the perfect crystal: V–V at 2.73 Å.

VASP's levels round the last filled one were these, in eV.

```
 spin component 1
 k-point     1 :       0.2300    0.2700    0.3330
  band No.  band energies     occupation
    379       2.4175      1.00000
    380       2.4408      1.00000
    381       2.5056      1.00000
    382       2.5836      1.00000
    383       2.7586      1.00000
    384       2.8586      1.00000
    385       3.6018      0.00000
    386       3.6944      0.00000
    387       3.7614      0.00000
    388       3.8006      0.00000
    389       3.8796      0.00000
    390       3.8995      0.00000
 spin component 2
 k-point     1 :       0.2300    0.2700    0.3330
  band No.  band energies     occupation
    370       0.9769      1.00000
    371       1.0072      1.00000
    372       1.0299      1.00000
    373       1.0553      1.00000
    374       1.1790      1.00000
    375       1.3103      1.00000
    376       3.7486      0.00000
    377       3.7787      0.00000
    378       3.8906      0.00000
    379       3.9470      0.00000
    380       4.0399      0.00000
    381       4.0528      0.00000
```

The mean potential at the atoms differs from the perfect cell's so that +0.097 eV is added to each, and the perfect cell's highest filled level, 2.966 eV, is taken away. The shares are from VASP's projections on the atoms.

| Spin | Band | Level (eV) | Filling | Atoms spanned | Largest shares |
|---|---|---|---|---|---|
| up | 384 | −0.01 | 1.00 | 8.3 | V25 18%, V24 17%, V22 15% |
| up | 385 | 0.73 | 0.00 | 4.9 | V17 36%, V20 26%, V23 6% |
| down | 375 | −1.56 | 1.00 | 13.8 | N12 13%, N11 13%, N13 10% |
| down | 376 | 0.88 | 0.00 | 46.2 | V17 7%, Ba74 3%, Ba64 3% |

VASP's potentials at the atoms were these, in eV.

```
       1 -68.1316       2 -68.5092       3 -68.2951       4 -68.1387       5 -68.3505
       6 -67.7634       7 -68.2994       8 -67.8235       9 -67.8569      10 -68.1908
      11 -68.1515      12 -67.7625      13 -68.1230      14 -67.8965      15 -68.1740
      16 -68.0965      17 -56.2068      18 -55.5705      19 -55.5959      20 -55.6589
      21 -55.5944      22 -55.7043      23 -55.3495      24 -55.5193      25 -54.2602
      26 -59.0004      27 -58.9852      28 -59.4148      29 -59.1663      30 -59.1232
      31 -59.1080      32 -59.7122      33 -59.1143      34 -59.1030      35 -58.9523
      36 -59.5521      37 -59.1909      38 -59.1258      39 -58.9941      40 -59.4923
      41 -59.1315      42 -59.0795      43 -58.9106      44 -59.5019      45 -59.2341
      46 -59.0985      47 -59.0983      48 -59.4169      49 -59.0789      50 -59.0330
      51 -58.9059      52 -59.4022      53 -59.1902      54 -59.0156      55 -59.0276
      56 -59.3093      57 -59.0765      58 -42.1706      59 -42.1812      60 -42.4555
      61 -42.0778      62 -42.3038      63 -42.1446      64 -42.4192      65 -42.4467
      66 -42.0162      67 -42.6514      68 -42.2175      69 -42.3581      70 -42.5279
      71 -41.8685      72 -42.1820      73 -42.1676      74 -42.4931      75 -42.3882
      76 -42.0592      77 -42.2055      78 -42.3741      79 -42.1186      80 -42.5228
      81 -42.2023      82 -42.2191      83 -42.1245      84 -42.2457      85 -42.2734
      86 -41.6411      87 -42.5401      88 -42.2419      89 -42.3346      90 -42.2095
      91 -42.0874      92 -42.1008      93 -42.3945      94 -42.4392      95 -42.1087
      96 -42.2998
```

The point-charge model gives +0.429 eV for the images. Beyond 6.54 Å the 52 far atoms' potentials differ from the model's by +0.125 V, with a scatter of 0.146 V. So E_corr = 0.429 − (+2)(0.125) = +0.178 eV.

E_defect − E_perfect = −1911.6601 − (−1920.5785) = 8.918 eV.

With the second sampling of k the same atoms gave this.

```
   1 F= -.19111325E+04 E0= -.19111325E+04  d E =-.179587E-15  mag=     9.0000
```

There the difference is −1911.1325 − (−1920.0327) = 8.900 eV. The error bar is √(0.018² + 0.292² + 0.012²), which is rounded to 0.30 eV.

Against the pure elements, with E_F = 0, E_f = 8.918 + (0.178) + (−26.193) − (−11.924) + (+2)(2.986) = 0.80 ± 0.30 eV. It becomes 0.80 + (−2.39) − (−2.71) = 1.12 eV when N-rich and 0.80 + (−0.08) − (−0.40) = 1.12 eV when N-poor.

##### Charge +1, from the atoms of charge 0

VASP printed this energy after each step of the relaxation, in eV, and then these last iterations.

```
   1 F= -.19073680E+04 E0= -.19073680E+04  d E =-.416486E-45  mag=     8.0005
   1 F= -.19075358E+04 E0= -.19075358E+04  d E =-.190754E+04  mag=     8.0000
   2 F= -.19076088E+04 E0= -.19076088E+04  d E =-.190761E+04  mag=     8.0000
   3 F= -.19076921E+04 E0= -.19076921E+04  d E =-.190769E+04  mag=     8.0000
   4 F= -.19078153E+04 E0= -.19078153E+04  d E =-.190782E+04  mag=     8.0000
   5 F= -.19078978E+04 E0= -.19078978E+04  d E =-.190790E+04  mag=     8.0000
   6 F= -.19079897E+04 E0= -.19079897E+04  d E =-.190799E+04  mag=     8.0000
   7 F= -.19081287E+04 E0= -.19081287E+04  d E =-.190813E+04  mag=     8.0000
   8 F= -.19081763E+04 E0= -.19081763E+04  d E =-.190818E+04  mag=     8.0000
   9 F= -.19082112E+04 E0= -.19082112E+04  d E =-.190821E+04  mag=     8.0000
  10 F= -.19082453E+04 E0= -.19082453E+04  d E =-.190825E+04  mag=     8.0000
  11 F= -.19082604E+04 E0= -.19082604E+04  d E =-.190826E+04  mag=     8.0000
  12 F= -.19082732E+04 E0= -.19082732E+04  d E =-.190827E+04  mag=     8.0000
  13 F= -.19082812E+04 E0= -.19082812E+04  d E =-.190828E+04  mag=     8.0000
  14 F= -.19082902E+04 E0= -.19082902E+04  d E =-.190829E+04  mag=     8.0000
  15 F= -.19082958E+04 E0= -.19082958E+04  d E =-.190830E+04  mag=     8.0000
  16 F= -.19083012E+04 E0= -.19083012E+04  d E =-.190830E+04  mag=     8.0000
  17 F= -.19083052E+04 E0= -.19083052E+04  d E =-.190831E+04  mag=     8.0000
  18 F= -.19083102E+04 E0= -.19083102E+04  d E =-.190831E+04  mag=     8.0000
  19 F= -.19083172E+04 E0= -.19083172E+04  d E =-.190832E+04  mag=     8.0000
  20 F= -.19083266E+04 E0= -.19083266E+04  d E =-.190833E+04  mag=     8.0000
  21 F= -.19083367E+04 E0= -.19083367E+04  d E =-.190834E+04  mag=     8.0000
  22 F= -.19083537E+04 E0= -.19083537E+04  d E =-.190835E+04  mag=     8.0000
  23 F= -.19083651E+04 E0= -.19083651E+04  d E =-.190837E+04  mag=     8.0000
  24 F= -.19083723E+04 E0= -.19083723E+04  d E =-.190837E+04  mag=     8.0000
  25 F= -.19083727E+04 E0= -.19083727E+04  d E =-.190837E+04  mag=     8.0000
  26 F= -.19083788E+04 E0= -.19083788E+04  d E =-.190838E+04  mag=     8.0000
  27 F= -.19083791E+04 E0= -.19083791E+04  d E =-.190838E+04  mag=     8.0000
  28 F= -.19083807E+04 E0= -.19083807E+04  d E =-.190838E+04  mag=     8.0000
   1 F= -.19083816E+04 E0= -.19083816E+04  d E =-.462632E-13  mag=     8.0000

       N       E                     dE             d eps       ncg     rms          rms(c)
...
DAV:   6    -0.190838361736E+04    0.11825E-02   -0.70859E-03  2344   0.140E-01    0.292E-01
DAV:   7    -0.190838247330E+04    0.11441E-02   -0.52550E-03  1752   0.136E-01    0.167E-01
DAV:   8    -0.190838216680E+04    0.30651E-03   -0.16051E-03  1552   0.836E-02    0.133E-01
DAV:   9    -0.190838183679E+04    0.33001E-03   -0.53521E-04  1128   0.586E-02    0.925E-02
DAV:  10    -0.190838160514E+04    0.23165E-03   -0.12829E-03  1528   0.795E-02    0.478E-02
DAV:  11    -0.190838159623E+04    0.89027E-05   -0.42027E-04   984   0.422E-02
   1 F= -.19083816E+04 E0= -.19083816E+04  d E =-.462632E-13  mag=     8.0000

  free  energy   TOTEN  =     -1908.38159623 eV
  energy  without entropy=    -1908.38159623  energy(sigma->0) =    -1908.38159623
```

It has 1 electron more than the nominal charges would give. It started from an earlier relaxed structure of charge 0, whose atoms had ended in other places. In 30 steps F fell by 1.01 eV, E0 ended at −1908.3816 eV, and the largest force ended at 0.073 eV/Å. The cell's moment is 8.00 μB, against 8.00 without the defect. The relaxation and the second sampling of k took 178 min of wall time on 16 CPU cores.

Its atoms are N 1 to 16, V 17 to 25, Se 26 to 57 and Ba 58 to 96. These are the relaxed atoms nearest to the defect, and any others that moved far, with the moments that VASP found in their spheres.

| Atom | From the defect (Å) | Offset x, y, z (Å) | Moved (Å) | Moment (μB) |
|---|---|---|---|---|
| V25 (the defect's) | 0.00 | 0.00 0.00 0.00 | 0.77 | 2.37 |
| N9 | 2.07 | −1.07 1.76 0.07 | 0.57 | −0.16 |
| N4 | 2.13 | −1.53 −1.47 0.14 | 0.17 | −0.14 |
| N5 | 2.14 | 0.97 −1.35 1.34 | 0.67 | −0.10 |
| Se45 | 2.73 | 1.13 0.33 −2.46 | 0.52 | −0.01 |
| V18 | 2.75 | −0.61 −2.27 1.43 | 0.21 | 1.05 |
| V21 | 3.23 | −0.53 2.88 1.36 | 0.28 | 1.29 |
| N10 | 3.37 | 1.31 2.55 1.78 | 0.17 | −0.13 |
| V19 | 3.48 | 2.96 −1.21 1.39 | 0.36 | −0.91 |
| Ba77 | 3.49 | −1.18 −1.98 −2.61 | 0.05 | 0.01 |
| Ba95 | 3.54 | −3.49 0.46 0.36 | 0.11 | 0.01 |
| Ba91 | 3.82 | −1.11 2.64 −2.52 | 0.14 | 0.01 |
| Ba90 | 3.89 | 0.79 0.10 3.81 | 0.19 | 0.01 |
| N15 | 4.11 | 3.65 0.46 1.83 | 0.38 | 0.04 |
| Se40 | 5.38 | 3.05 −2.46 3.70 | 0.39 | 0.00 |

On the way, 1 of the magnetic ions' moments turned over, so this energy also has that change of spin order in it.

These pairs are much closer than any of their kind in the perfect crystal: V–V at 2.75 Å.

VASP's levels round the last filled one were these, in eV.

```
 spin component 1
 k-point     1 :       0.2300    0.2700    0.3330
  band No.  band energies     occupation
    379       2.4929      1.00000
    380       2.5498      1.00000
    381       2.5986      1.00000
    382       2.7385      1.00000
    383       2.8066      1.00000
    384       2.8633      1.00000
    385       3.7148      0.00000
    386       3.7644      0.00000
    387       3.8536      0.00000
    388       3.8980      0.00000
    389       3.9651      0.00000
    390       4.0109      0.00000
 spin component 2
 k-point     1 :       0.2300    0.2700    0.3330
  band No.  band energies     occupation
    371       1.0367      1.00000
    372       1.1027      1.00000
    373       1.1786      1.00000
    374       1.2462      1.00000
    375       1.3749      1.00000
    376       2.2852      1.00000
    377       3.7284      0.00000
    378       3.7904      0.00000
    379       3.8815      0.00000
    380       3.9398      0.00000
    381       4.0057      0.00000
    382       4.0514      0.00000
```

The mean potential at the atoms differs from the perfect cell's so that +0.071 eV is added to each, and the perfect cell's highest filled level, 2.966 eV, is taken away. The shares are from VASP's projections on the atoms.

| Spin | Band | Level (eV) | Filling | Atoms spanned | Largest shares |
|---|---|---|---|---|---|
| up | 384 | −0.03 | 1.00 | 6.6 | V20 27%, V17 23%, V23 15% |
| up | 385 | 0.82 | 0.00 | 43.7 | V24 6%, V17 5%, V20 5% |
| down | 376 | −0.61 | 1.00 | 2.2 | V19 66%, V24 7%, N5 6% |
| down | 377 | 0.83 | 0.00 | 22.6 | V19 15%, V24 10%, Ba65 3% |

VASP's potentials at the atoms were these, in eV.

```
       1 -67.6604       2 -68.0784       3 -68.0183       4 -68.0860       5 -68.2918
       6 -67.6599       7 -68.1876       8 -67.9046       9 -67.8070      10 -68.2448
      11 -68.0659      12 -67.6992      13 -68.0351      14 -67.9336      15 -68.2303
      16 -67.7472      17 -55.2500      18 -55.5626      19 -55.6233      20 -55.4145
      21 -55.3166      22 -55.5173      23 -55.1880      24 -55.9595      25 -54.2778
      26 -59.0619      27 -59.0196      28 -59.3833      29 -59.1776      30 -59.1673
      31 -59.1808      32 -59.4252      33 -59.1314      34 -59.1050      35 -58.9867
      36 -59.4478      37 -59.2397      38 -59.1426      39 -59.0453      40 -59.4690
      41 -59.1455      42 -59.0894      43 -58.9661      44 -59.4364      45 -59.3024
      46 -59.1289      47 -59.1607      48 -59.3780      49 -59.1266      50 -59.0751
      51 -58.9711      52 -59.5511      53 -59.2348      54 -59.0811      55 -59.1051
      56 -59.2716      57 -59.1253      58 -42.2231      59 -42.1890      60 -42.4682
      61 -42.0840      62 -42.2834      63 -42.1952      64 -42.4677      65 -42.3599
      66 -41.8501      67 -42.7219      68 -42.2827      69 -42.3931      70 -42.4325
      71 -41.7309      72 -42.0894      73 -42.2304      74 -42.4937      75 -42.3991
      76 -41.9693      77 -42.2744      78 -42.4473      79 -42.2159      80 -42.4126
      81 -42.1615      82 -42.2391      83 -42.1958      84 -42.2775      85 -42.3262
      86 -41.6460      87 -42.5897      88 -42.2934      89 -42.3717      90 -42.2065
      91 -42.0934      92 -42.1701      93 -42.4296      94 -42.4096      95 -42.0619
      96 -42.3235
```

The point-charge model gives +0.107 eV for the images. Beyond 6.54 Å the 52 far atoms' potentials differ from the model's by +0.067 V, with a scatter of 0.062 V. So E_corr = 0.107 − (+1)(0.067) = +0.040 eV.

E_defect − E_perfect = −1908.3816 − (−1920.5785) = 12.197 eV.

With the second sampling of k the same atoms gave this.

```
   1 F= -.19078497E+04 E0= -.19078497E+04  d E =-.125688E-14  mag=     8.0000
```

There the difference is −1907.8497 − (−1920.0327) = 12.183 eV. The error bar is √(0.014² + 0.062² + 0.001²), which is rounded to 0.07 eV.

Against the pure elements, with E_F = 0, E_f = 12.197 + (0.040) + (−26.193) − (−11.924) + (+1)(2.986) = 0.95 ± 0.07 eV. It becomes 0.95 + (−2.39) − (−2.71) = 1.27 eV when N-rich and 0.95 + (−0.08) − (−0.40) = 1.27 eV when N-poor.

##### Charge +1, another start

VASP printed this energy after each step of the relaxation, in eV, and then these last iterations.

```
   1 F= -.19053388E+04 E0= -.19053388E+04  d E =-.332809E-15  mag=    10.0005
   1 F= -.19059970E+04 E0= -.19059970E+04  d E =-.190600E+04  mag=    10.0014
   2 F= -.19065785E+04 E0= -.19065785E+04  d E =-.190658E+04  mag=    10.0003
   3 F= -.19070487E+04 E0= -.19070487E+04  d E =-.190705E+04  mag=     9.9997
   4 F= -.19074334E+04 E0= -.19074334E+04  d E =-.190743E+04  mag=    10.0002
   5 F= -.19076431E+04 E0= -.19076431E+04  d E =-.190764E+04  mag=    10.0000
   6 F= -.19077931E+04 E0= -.19077931E+04  d E =-.190779E+04  mag=     9.9998
   7 F= -.19079366E+04 E0= -.19079366E+04  d E =-.190794E+04  mag=    10.0001
   8 F= -.19079868E+04 E0= -.19079868E+04  d E =-.190799E+04  mag=     9.9997
   9 F= -.19080353E+04 E0= -.19080353E+04  d E =-.190804E+04  mag=    10.0000
  10 F= -.19080671E+04 E0= -.19080671E+04  d E =-.190807E+04  mag=    10.0000
  11 F= -.19080807E+04 E0= -.19080807E+04  d E =-.190808E+04  mag=     9.9998
  12 F= -.19080924E+04 E0= -.19080924E+04  d E =-.190809E+04  mag=     9.9999
  13 F= -.19081008E+04 E0= -.19081008E+04  d E =-.190810E+04  mag=    10.0000
  14 F= -.19081067E+04 E0= -.19081067E+04  d E =-.190811E+04  mag=    10.0001
  15 F= -.19081124E+04 E0= -.19081124E+04  d E =-.190811E+04  mag=    10.0000
  16 F= -.19081189E+04 E0= -.19081189E+04  d E =-.190812E+04  mag=    10.0000
  17 F= -.19081290E+04 E0= -.19081290E+04  d E =-.190813E+04  mag=     9.9999
  18 F= -.19081425E+04 E0= -.19081425E+04  d E =-.190814E+04  mag=    10.0000
  19 F= -.19081558E+04 E0= -.19081558E+04  d E =-.190816E+04  mag=    10.0001
  20 F= -.19081719E+04 E0= -.19081719E+04  d E =-.190817E+04  mag=    10.0000
  21 F= -.19081852E+04 E0= -.19081852E+04  d E =-.190819E+04  mag=    10.0000
  22 F= -.19081970E+04 E0= -.19081970E+04  d E =-.190820E+04  mag=    10.0000
  23 F= -.19082050E+04 E0= -.19082050E+04  d E =-.190821E+04  mag=    10.0000
  24 F= -.19082106E+04 E0= -.19082106E+04  d E =-.190821E+04  mag=    10.0000
  25 F= -.19082130E+04 E0= -.19082130E+04  d E =-.190821E+04  mag=    10.0001
  26 F= -.19082158E+04 E0= -.19082158E+04  d E =-.190822E+04  mag=    10.0000
  27 F= -.19082180E+04 E0= -.19082180E+04  d E =-.190822E+04  mag=    10.0000
   1 F= -.19082192E+04 E0= -.19082192E+04  d E =-.173662E-14  mag=    10.0000

       N       E                     dE             d eps       ncg     rms          rms(c)
...
DAV:   5    -0.190822241405E+04   -0.97234E-03   -0.43087E-02  1928   0.378E-01    0.525E-01
DAV:   6    -0.190822044539E+04    0.19687E-02   -0.14089E-02  2048   0.185E-01    0.353E-01
DAV:   7    -0.190821987526E+04    0.57014E-03   -0.77125E-03  1832   0.169E-01    0.207E-01
DAV:   8    -0.190821958671E+04    0.28854E-03   -0.20841E-03  1688   0.106E-01    0.163E-01
DAV:   9    -0.190821928508E+04    0.30163E-03   -0.24127E-03  1680   0.923E-02    0.838E-02
DAV:  10    -0.190821922849E+04    0.56587E-04   -0.44589E-04  1024   0.529E-02
   1 F= -.19082192E+04 E0= -.19082192E+04  d E =-.173662E-14  mag=    10.0000

  free  energy   TOTEN  =     -1908.21922849 eV
  energy  without entropy=    -1908.21922849  energy(sigma->0) =    -1908.21922849
```

It has 1 electron more than the nominal charges would give. It started from the perfect crystal's positions, with the bonds round one or two ions bent to hold the extra charge, slightly shaken. In 29 steps F fell by 2.88 eV, E0 ended at −1908.2192 eV, and the largest force ended at 0.065 eV/Å. The cell's moment is 10.00 μB, against 8.00 without the defect. The relaxation and the second sampling of k took 226 min of wall time on 16 CPU cores.

Its atoms are N 1 to 16, V 17 to 25, Se 26 to 57 and Ba 58 to 96. These are the relaxed atoms nearest to the defect, and any others that moved far, with the moments that VASP found in their spheres.

| Atom | From the defect (Å) | Offset x, y, z (Å) | Moved (Å) | Moment (μB) |
|---|---|---|---|---|
| V25 (the defect's) | 0.00 | 0.00 0.00 0.00 | 0.81 | 2.41 |
| N5 | 2.09 | 0.98 −1.31 1.31 | 0.65 | −0.17 |
| N9 | 2.09 | −1.04 1.81 0.10 | 0.62 | −0.15 |
| N4 | 2.09 | −1.51 −1.45 0.13 | 0.12 | −0.17 |
| V18 | 2.74 | −0.60 −2.25 1.45 | 0.15 | 1.24 |
| Se45 | 2.77 | 1.11 0.40 −2.50 | 0.48 | −0.01 |
| V21 | 3.31 | −0.54 2.95 1.39 | 0.27 | 1.29 |
| Ba77 | 3.46 | −1.20 −1.91 −2.62 | 0.07 | 0.01 |
| N10 | 3.48 | 1.30 2.66 1.83 | 0.19 | −0.13 |
| Ba95 | 3.51 | −3.45 0.51 0.39 | 0.04 | 0.01 |
| V19 | 3.52 | 2.99 −1.17 1.45 | 0.28 | 1.31 |
| Ba91 | 3.85 | −1.11 2.72 −2.49 | 0.17 | 0.01 |
| Ba90 | 3.86 | 0.80 0.21 3.76 | 0.24 | 0.01 |
| N15 | 4.08 | 3.61 0.49 1.84 | 0.32 | −0.17 |

These pairs are much closer than any of their kind in the perfect crystal: V–V at 2.74 Å.

VASP's levels round the last filled one were these, in eV.

```
 spin component 1
 k-point     1 :       0.2300    0.2700    0.3330
  band No.  band energies     occupation
    380       2.4936      1.00000
    381       2.5406      1.00000
    382       2.6351      1.00000
    383       2.7843      1.00000
    384       2.9015      1.00000
    385       3.1448      1.00000
    386       3.5937      0.00000
    387       3.7288      0.00000
    388       3.7993      0.00000
    389       3.8698      0.00000
    390       3.9154      0.00000
    391       3.9829      0.00000
 spin component 2
 k-point     1 :       0.2300    0.2700    0.3330
  band No.  band energies     occupation
    370       0.9990      1.00000
    371       1.0112      1.00000
    372       1.0797      1.00000
    373       1.1210      1.00000
    374       1.2656      1.00000
    375       1.4486      1.00000
    376       3.7426      0.00000
    377       3.7699      0.00000
    378       3.8764      0.00000
    379       3.9421      0.00000
    380       4.0429      0.00000
    381       4.0562      0.00000
```

The mean potential at the atoms differs from the perfect cell's so that +0.071 eV is added to each, and the perfect cell's highest filled level, 2.966 eV, is taken away. The shares are from VASP's projections on the atoms.

| Spin | Band | Level (eV) | Filling | Atoms spanned | Largest shares |
|---|---|---|---|---|---|
| up | 385 | 0.25 | 1.00 | 4.2 | V24 35%, V19 31%, V21 12% |
| up | 386 | 0.70 | 0.00 | 4.4 | V17 37%, V20 29%, V23 7% |
| down | 375 | −1.45 | 1.00 | 10.5 | N8 19%, N10 14%, N15 11% |
| down | 376 | 0.85 | 0.00 | 47.1 | V17 6%, Ba74 3%, Ba64 3% |

VASP's potentials at the atoms were these, in eV.

```
       1 -68.1246       2 -68.5028       3 -68.3038       4 -68.0719       5 -68.2927
       6 -67.7418       7 -68.2878       8 -67.5515       9 -67.6759      10 -67.8648
      11 -67.9405      12 -67.6783      13 -68.0442      14 -67.5056      15 -67.9888
      16 -68.0918      17 -56.1909      18 -55.5319      19 -55.0277      20 -55.6540
      21 -55.1599      22 -55.4643      23 -55.3485      24 -55.2426      25 -54.0965
      26 -59.0145      27 -59.0151      28 -59.4144      29 -59.2179      30 -59.1453
      31 -59.1634      32 -59.7075      33 -59.1570      34 -59.1244      35 -59.0023
      36 -59.5706      37 -59.2373      38 -59.1702      39 -59.0588      40 -59.3678
      41 -59.1840      42 -59.1251      43 -58.9605      44 -59.4267      45 -59.2461
      46 -59.1490      47 -59.1657      48 -59.3420      49 -59.1326      50 -59.0497
      51 -58.9556      52 -59.3436      53 -59.2119      54 -59.0584      55 -59.0875
      56 -59.3145      57 -59.1149      58 -42.2292      59 -42.2398      60 -42.3981
      61 -42.0129      62 -42.3341      63 -42.2007      64 -42.4079      65 -42.4373
      66 -42.0324      67 -42.7005      68 -42.2601      69 -42.4022      70 -42.5229
      71 -41.8375      72 -42.2447      73 -42.2417      74 -42.5380      75 -42.3500
      76 -42.0194      77 -42.2298      78 -42.3976      79 -42.1351      80 -42.5042
      81 -42.0760      82 -42.1335      83 -42.1925      84 -42.2960      85 -42.2568
      86 -41.5568      87 -42.6089      88 -42.2946      89 -42.3661      90 -42.1191
      91 -42.0724      92 -42.1685      93 -42.4085      94 -42.4529      95 -42.0884
      96 -42.3448
```

The point-charge model gives +0.107 eV for the images. Beyond 6.54 Å the 52 far atoms' potentials differ from the model's by +0.106 V, with a scatter of 0.128 V. So E_corr = 0.107 − (+1)(0.106) = +0.001 eV.

E_defect − E_perfect = −1908.2192 − (−1920.5785) = 12.359 eV.

With the second sampling of k the same atoms gave this.

```
   1 F= -.19076880E+04 E0= -.19076880E+04  d E =-.201237E-44  mag=    10.0000
```

There the difference is −1907.6880 − (−1920.0327) = 12.345 eV. The error bar is √(0.015² + 0.128² + 0.001²), which is rounded to 0.13 eV.

Against the pure elements, with E_F = 0, E_f = 12.359 + (0.001) + (−26.193) − (−11.924) + (+1)(2.986) = 1.08 ± 0.13 eV. It becomes 1.08 + (−2.39) − (−2.71) = 1.40 eV when N-rich and 1.08 + (−0.08) − (−0.40) = 1.40 eV when N-poor. The first start shown for this charge has a formation energy lower by 0.123 eV, and that one counts.

##### Charge 0, from the atoms of charge +1

VASP printed this energy after each step of the relaxation, in eV, and then these last iterations.

```
   1 F= -.19047093E+04 E0= -.19047093E+04  d E =-.190351E-14  mag=    10.9994
   1 F= -.19048675E+04 E0= -.19048675E+04  d E =-.190487E+04  mag=    11.0000
   2 F= -.19049373E+04 E0= -.19049373E+04  d E =-.190494E+04  mag=    11.0000
   3 F= -.19049699E+04 E0= -.19049699E+04  d E =-.190497E+04  mag=    11.0000
   4 F= -.19049900E+04 E0= -.19049900E+04  d E =-.190499E+04  mag=    11.0000
   5 F= -.19050025E+04 E0= -.19050025E+04  d E =-.190500E+04  mag=    11.0000
   6 F= -.19050066E+04 E0= -.19050066E+04  d E =-.190501E+04  mag=    11.0000
   7 F= -.19050110E+04 E0= -.19050110E+04  d E =-.190501E+04  mag=    11.0000
   8 F= -.19050136E+04 E0= -.19050136E+04  d E =-.190501E+04  mag=    11.0000
   9 F= -.19050152E+04 E0= -.19050152E+04  d E =-.190502E+04  mag=    11.0000
  10 F= -.19050159E+04 E0= -.19050159E+04  d E =-.190502E+04  mag=    11.0000
  11 F= -.19050164E+04 E0= -.19050164E+04  d E =-.190502E+04  mag=    11.0000
  12 F= -.19050167E+04 E0= -.19050167E+04  d E =-.190502E+04  mag=    11.0000
  13 F= -.19050169E+04 E0= -.19050169E+04  d E =-.190502E+04  mag=    11.0000
  14 F= -.19050171E+04 E0= -.19050171E+04  d E =-.190502E+04  mag=    11.0000
   1 F= -.19050173E+04 E0= -.19050173E+04  d E =-.409111E-14  mag=    11.0000

       N       E                     dE             d eps       ncg     rms          rms(c)
DAV:   1    -0.190503396083E+04   -0.19050E+04   -0.42051E-01  1672   0.136E+00    0.677E-01
DAV:   2    -0.190502793553E+04    0.60253E-02   -0.37059E-02  1736   0.415E-01    0.466E-01
DAV:   3    -0.190502094506E+04    0.69905E-02   -0.90781E-03  1760   0.223E-01    0.293E-01
DAV:   4    -0.190501700746E+04    0.39376E-02   -0.21372E-02  1816   0.295E-01    0.118E-01
DAV:   5    -0.190501743205E+04   -0.42459E-03   -0.47513E-03  1920   0.119E-01    0.131E-01
DAV:   6    -0.190501725395E+04    0.17810E-03   -0.93324E-04  1304   0.517E-02
   1 F= -.19050173E+04 E0= -.19050173E+04  d E =-.409111E-14  mag=    11.0000

  free  energy   TOTEN  =     -1905.01725395 eV
  energy  without entropy=    -1905.01725395  energy(sigma->0) =    -1905.01725395
```

It has 2 electrons more than the nominal charges would give. It started from an earlier relaxed structure of charge +1, whose atoms had ended in other places. In 16 steps F fell by 0.31 eV, E0 ended at −1905.0173 eV, and the largest force ended at 0.023 eV/Å. The cell's moment is 11.00 μB, against 8.00 without the defect. The relaxation and the second sampling of k took 88 min of wall time on 16 CPU cores.

Its atoms are N 1 to 16, V 17 to 25, Se 26 to 57 and Ba 58 to 96. These are the relaxed atoms nearest to the defect, and any others that moved far, with the moments that VASP found in their spheres.

| Atom | From the defect (Å) | Offset x, y, z (Å) | Moved (Å) | Moment (μB) |
|---|---|---|---|---|
| V25 (the defect's) | 0.00 | 0.00 0.00 0.00 | 0.79 | 2.42 |
| N5 | 2.09 | 0.98 −1.30 1.31 | 0.70 | −0.17 |
| N9 | 2.09 | −1.05 1.81 0.08 | 0.58 | −0.15 |
| N4 | 2.10 | −1.51 −1.44 0.12 | 0.17 | −0.16 |
| V18 | 2.73 | −0.60 −2.24 1.44 | 0.19 | 1.25 |
| Se45 | 2.78 | 1.11 0.38 −2.52 | 0.46 | −0.01 |
| V21 | 3.29 | −0.55 2.94 1.37 | 0.26 | 1.29 |
| N10 | 3.45 | 1.30 2.63 1.81 | 0.18 | −0.13 |
| Ba77 | 3.46 | −1.19 −1.95 −2.61 | 0.06 | 0.01 |
| Ba95 | 3.50 | −3.45 0.49 0.39 | 0.05 | 0.01 |
| V19 | 3.53 | 2.99 −1.20 1.44 | 0.29 | 1.30 |
| Ba91 | 3.84 | −1.11 2.70 −2.49 | 0.16 | 0.01 |
| Ba90 | 3.85 | 0.81 0.18 3.76 | 0.25 | 0.01 |
| N15 | 4.08 | 3.61 0.45 1.84 | 0.32 | −0.16 |

These pairs are much closer than any of their kind in the perfect crystal: V–V at 2.73 Å.

VASP's levels round the last filled one were these, in eV.

```
 spin component 1
 k-point     1 :       0.2300    0.2700    0.3330
  band No.  band energies     occupation
    381       2.5947      1.00000
    382       2.6467      1.00000
    383       2.8022      1.00000
    384       2.8561      1.00000
    385       2.9148      1.00000
    386       3.1378      1.00000
    387       3.7237      0.00000
    388       3.7847      0.00000
    389       3.8688      0.00000
    390       3.9545      0.00000
    391       3.9771      0.00000
    392       4.0341      0.00000
 spin component 2
 k-point     1 :       0.2300    0.2700    0.3330
  band No.  band energies     occupation
    370       1.0120      1.00000
    371       1.0756      1.00000
    372       1.1388      1.00000
    373       1.2104      1.00000
    374       1.2945      1.00000
    375       1.4622      1.00000
    376       3.7427      0.00000
    377       3.7766      0.00000
    378       3.8752      0.00000
    379       4.0150      0.00000
    380       4.0525      0.00000
    381       4.0865      0.00000
```

The mean potential at the atoms differs from the perfect cell's so that +0.043 eV is added to each, and the perfect cell's highest filled level, 2.966 eV, is taken away. The shares are from VASP's projections on the atoms.

| Spin | Band | Level (eV) | Filling | Atoms spanned | Largest shares |
|---|---|---|---|---|---|
| up | 386 | 0.22 | 1.00 | 4.2 | V24 36%, V19 31%, V21 10% |
| up | 387 | 0.80 | 0.00 | 49.5 | V20 5%, V17 4%, V19 3% |
| down | 375 | −1.46 | 1.00 | 11.9 | N8 17%, N10 12%, N15 11% |
| down | 376 | 0.82 | 0.00 | 47.6 | Ba74 3%, Ba78 3%, Ba63 3% |

E_defect − E_perfect = −1905.0173 − (−1920.5785) = 15.561 eV.

With the second sampling of k the same atoms gave this.

```
   1 F= -.19044803E+04 E0= -.19044803E+04  d E =-.862833E-43  mag=    11.0003
```

There the difference is −1904.4803 − (−1920.0327) = 15.552 eV. The error bar is √(0.009² + 0.000²), which is rounded to 0.01 eV.

Against the pure elements, with E_F = 0, E_f = 15.561 + (−26.193) − (−11.924) = 1.29 ± 0.01 eV. It becomes 1.29 + (−2.39) − (−2.71) = 1.61 eV when N-rich and 1.29 + (−0.08) − (−0.40) = 1.61 eV when N-poor.

##### Charge 0, another start

VASP printed this energy after each step of the relaxation, in eV, and then these last iterations.

```
   1 F= -.19026380E+04 E0= -.19026380E+04  d E =-.593175E-12  mag=     8.9985
   1 F= -.19035013E+04 E0= -.19035013E+04  d E =-.190350E+04  mag=     9.0034
   2 F= -.19038145E+04 E0= -.19038145E+04  d E =-.190381E+04  mag=     9.0004
   3 F= -.19039841E+04 E0= -.19039841E+04  d E =-.190398E+04  mag=     8.9994
   4 F= -.19040605E+04 E0= -.19040605E+04  d E =-.190406E+04  mag=     9.0017
   5 F= -.19040962E+04 E0= -.19040962E+04  d E =-.190410E+04  mag=     8.9996
   6 F= -.19041156E+04 E0= -.19041156E+04  d E =-.190412E+04  mag=     9.0003
   7 F= -.19041248E+04 E0= -.19041248E+04  d E =-.190412E+04  mag=     9.0004
   8 F= -.19041290E+04 E0= -.19041290E+04  d E =-.190413E+04  mag=     9.0000
   9 F= -.19041336E+04 E0= -.19041336E+04  d E =-.190413E+04  mag=     9.0000
  10 F= -.19041365E+04 E0= -.19041365E+04  d E =-.190414E+04  mag=     9.0006
  11 F= -.19041387E+04 E0= -.19041387E+04  d E =-.190414E+04  mag=     9.0002
  12 F= -.19041400E+04 E0= -.19041400E+04  d E =-.190414E+04  mag=     8.9995
  13 F= -.19041414E+04 E0= -.19041414E+04  d E =-.190414E+04  mag=     8.9994
  14 F= -.19041421E+04 E0= -.19041421E+04  d E =-.190414E+04  mag=     8.9995
  15 F= -.19041430E+04 E0= -.19041430E+04  d E =-.190414E+04  mag=     9.0005
  16 F= -.19041437E+04 E0= -.19041437E+04  d E =-.190414E+04  mag=     9.0000
  17 F= -.19041445E+04 E0= -.19041445E+04  d E =-.190414E+04  mag=     8.9999
  18 F= -.19041453E+04 E0= -.19041453E+04  d E =-.190415E+04  mag=     9.0003
   1 F= -.19041459E+04 E0= -.19041459E+04  d E =-.758014E-42  mag=     9.0000

       N       E                     dE             d eps       ncg     rms          rms(c)
...
DAV:   5    -0.190414917854E+04    0.13839E-02   -0.22319E-02  2024   0.282E-01    0.441E-01
DAV:   6    -0.190414696100E+04    0.22175E-02   -0.13251E-02  2024   0.168E-01    0.256E-01
DAV:   7    -0.190414648152E+04    0.47947E-03   -0.40869E-03  1864   0.122E-01    0.162E-01
DAV:   8    -0.190414617525E+04    0.30628E-03   -0.53955E-04  1064   0.628E-02    0.124E-01
DAV:   9    -0.190414594452E+04    0.23073E-03   -0.16811E-03  1568   0.783E-02    0.730E-02
DAV:  10    -0.190414588264E+04    0.61878E-04   -0.43236E-04  1024   0.531E-02
   1 F= -.19041459E+04 E0= -.19041459E+04  d E =-.758014E-42  mag=     9.0000

  free  energy   TOTEN  =     -1904.14588264 eV
  energy  without entropy=    -1904.14588264  energy(sigma->0) =    -1904.14588264
```

It has 2 electrons more than the nominal charges would give. It started from PET-MAD's structure, with the bonds round one or two ions bent to hold the extra charge, slightly shaken. In 20 steps F fell by 1.51 eV, E0 ended at −1904.1459 eV, and the largest force ended at 0.044 eV/Å. The cell's moment is 9.00 μB, against 8.00 without the defect. The relaxation and the second sampling of k took 104 min of wall time on 16 CPU cores.

Its atoms are N 1 to 16, V 17 to 25, Se 26 to 57 and Ba 58 to 96. These are the relaxed atoms nearest to the defect, and any others that moved far, with the moments that VASP found in their spheres.

| Atom | From the defect (Å) | Offset x, y, z (Å) | Moved (Å) | Moment (μB) |
|---|---|---|---|---|
| V25 (the defect's) | 0.00 | 0.00 0.00 0.00 | 0.75 | 2.66 |
| N5 | 2.06 | 0.51 −1.30 1.51 | 0.27 | −0.16 |
| N4 | 2.14 | −1.86 −1.06 0.07 | 0.29 | −0.16 |
| Se45 | 2.72 | 0.58 0.73 −2.55 | 0.43 | −0.01 |
| V18 | 2.72 | −1.18 −1.97 1.47 | 0.09 | 1.18 |
| V19 | 2.98 | 2.47 −0.90 1.40 | 0.27 | −0.55 |
| N10 | 3.22 | 0.66 2.75 1.54 | 0.28 | −0.07 |
| Ba77 | 3.51 | −1.71 −1.59 −2.62 | 0.05 | 0.01 |
| N15 | 3.69 | 3.11 0.79 1.81 | 0.36 | 0.05 |
| N9 | 3.73 | −2.28 2.95 0.05 | 0.45 | −0.11 |
| Ba90 | 3.79 | 0.19 0.44 3.76 | 0.19 | 0.01 |
| N14 | 3.84 | 3.39 −1.78 0.23 | 0.12 | 0.06 |
| V21 | 3.87 | −1.22 3.42 1.34 | 0.12 | 1.14 |
| V24 | 3.96 | 2.41 2.49 1.91 | 0.14 | 0.10 |

On the way, 1 of the magnetic ions' moments turned over, so this energy also has that change of spin order in it.

These pairs are much closer than any of their kind in the perfect crystal: V–V at 2.72 Å and V–V at 2.98 Å.

VASP's levels round the last filled one were these, in eV.

```
 spin component 1
 k-point     1 :       0.2300    0.2700    0.3330
  band No.  band energies     occupation
    380       2.5724      1.00000
    381       2.6203      1.00000
    382       2.7255      1.00000
    383       2.8293      1.00000
    384       2.8874      1.00000
    385       2.9532      1.00000
    386       3.7298      0.00000
    387       3.7909      0.00000
    388       3.8592      0.00000
    389       3.9301      0.00000
    390       3.9704      0.00000
    391       4.0437      0.00000
 spin component 2
 k-point     1 :       0.2300    0.2700    0.3330
  band No.  band energies     occupation
    371       1.0547      1.00000
    372       1.1622      1.00000
    373       1.2377      1.00000
    374       1.3269      1.00000
    375       1.4709      1.00000
    376       2.4847      1.00000
    377       3.7300      0.00000
    378       3.8012      0.00000
    379       3.8670      0.00000
    380       3.9501      0.00000
    381       4.0116      0.00000
    382       4.0493      0.00000
```

The mean potential at the atoms differs from the perfect cell's so that +0.061 eV is added to each, and the perfect cell's highest filled level, 2.966 eV, is taken away. The shares are from VASP's projections on the atoms.

| Spin | Band | Level (eV) | Filling | Atoms spanned | Largest shares |
|---|---|---|---|---|---|
| up | 385 | 0.05 | 1.00 | 4.4 | V25 45%, V20 8%, V18 6% |
| up | 386 | 0.82 | 0.00 | 54.3 | V20 3%, V17 3%, V24 3% |
| down | 376 | −0.42 | 1.00 | 2 | V19 69%, V24 8%, N5 5% |
| down | 377 | 0.82 | 0.00 | 46.8 | V24 6%, V19 4%, Ba74 3% |

E_defect − E_perfect = −1904.1459 − (−1920.5785) = 16.433 eV.

With the second sampling of k the same atoms gave this.

```
   1 F= -.19036099E+04 E0= -.19036099E+04  d E =-.923506E-13  mag=     8.9999
```

There the difference is −1903.6099 − (−1920.0327) = 16.423 eV. The error bar is √(0.010² + 0.002²), which is rounded to 0.01 eV.

Against the pure elements, with E_F = 0, E_f = 16.433 + (−26.193) − (−11.924) = 2.16 ± 0.01 eV. It becomes 2.16 + (−2.39) − (−2.71) = 2.48 eV when N-rich and 2.16 + (−0.08) − (−0.40) = 2.48 eV when N-poor. The first start shown for this charge has a formation energy lower by 0.871 eV, and that one counts.

##### Charge −1

VASP printed this energy after each step of the relaxation, in eV, and then these last iterations.

```
   1 F= -.18965928E+04 E0= -.18965928E+04  d E =-.154218E-27  mag=     7.9958
   1 F= -.18977078E+04 E0= -.18977078E+04  d E =-.189771E+04  mag=     8.0009
   2 F= -.18984219E+04 E0= -.18984219E+04  d E =-.189842E+04  mag=     8.0001
   3 F= -.18990102E+04 E0= -.18990102E+04  d E =-.189901E+04  mag=     8.0002
   4 F= -.18994582E+04 E0= -.18994582E+04  d E =-.189946E+04  mag=     7.9997
   5 F= -.18997404E+04 E0= -.18997404E+04  d E =-.189974E+04  mag=     8.0001
   6 F= -.18999309E+04 E0= -.18999298E+04  d E =-.189993E+04  mag=     7.4415
   7 F= -.19000922E+04 E0= -.19000919E+04  d E =-.190009E+04  mag=    10.0619
   8 F= -.19002748E+04 E0= -.19002747E+04  d E =-.190027E+04  mag=     9.9979
   1 F= -.19003969E+04 E0= -.19003966E+04  d E =-.583205E-03  mag=    10.0000
   1 F= -.19010584E+04 E0= -.19010579E+04  d E =-.842094E-03  mag=    11.9731
   1 F= -.19009827E+04 E0= -.19009824E+04  d E =-.683883E-03  mag=    11.9830
   1 F= -.19011313E+04 E0= -.19011309E+04  d E =-.826026E-03  mag=    11.9769
   1 F= -.19011513E+04 E0= -.19011509E+04  d E =-.746414E-03  mag=    11.9800
   1 F= -.19011704E+04 E0= -.19011701E+04  d E =-.685963E-03  mag=    11.9817
   1 F= -.19011801E+04 E0= -.19011798E+04  d E =-.615143E-03  mag=    11.9868
   1 F= -.19011853E+04 E0= -.19011850E+04  d E =-.606053E-03  mag=    12.0196

       N       E                     dE             d eps       ncg     rms          rms(c)
...
DAV:   7    -0.190118590070E+04    0.25438E-01   -0.55556E-02  1976   0.576E-01    0.749E-01
DAV:   8    -0.190118059835E+04    0.53023E-02   -0.45483E-02  2016   0.445E-01    0.575E-01
DAV:   9    -0.190118220478E+04   -0.16064E-02   -0.27480E-02  2064   0.345E-01    0.361E-01
DAV:  10    -0.190118502631E+04   -0.28215E-02   -0.19188E-02  2008   0.234E-01    0.248E-01
DAV:  11    -0.190118531765E+04   -0.29135E-03   -0.46709E-03  2032   0.124E-01    0.176E-01
DAV:  12    -0.190118528381E+04    0.33840E-04   -0.18583E-03  1512   0.766E-02
   1 F= -.19011853E+04 E0= -.19011850E+04  d E =-.606053E-03  mag=    12.0196

  free  energy   TOTEN  =     -1901.18528381 eV
  energy  without entropy=    -1901.18467776  energy(sigma->0) =    -1901.18498079
```

It started from the perfect crystal's positions, with the bonds round one or two ions bent to hold the extra charge, slightly shaken. In 17 steps F fell by 4.59 eV, E0 ended at −1901.1850 eV, and the largest force ended at 0.205 eV/Å. The cell's moment is 11.98 μB, against 8.00 without the defect. The relaxation and the second sampling of k took 261 min of wall time on 16 CPU cores.

Its atoms are N 1 to 16, V 17 to 25, Se 26 to 57 and Ba 58 to 96. These are the relaxed atoms nearest to the defect, and any others that moved far, with the moments that VASP found in their spheres.

| Atom | From the defect (Å) | Offset x, y, z (Å) | Moved (Å) | Moment (μB) |
|---|---|---|---|---|
| V25 (the defect's) | 0.00 | 0.00 0.00 0.00 | 0.63 | 2.52 |
| N9 | 2.10 | −1.41 1.54 −0.20 | 0.37 | −0.15 |
| N5 | 2.25 | 0.96 −1.76 1.02 | 0.61 | −0.12 |
| N4 | 2.37 | −1.61 −1.73 −0.17 | 0.24 | −0.10 |
| N10 | 2.44 | 1.06 1.83 1.23 | 0.43 | −0.12 |
| V18 | 2.86 | −0.68 −2.57 1.06 | 0.28 | 1.06 |
| V21 | 2.87 | −0.75 2.54 1.11 | 0.21 | 1.24 |
| Se45 | 2.95 | 1.11 0.03 −2.74 | 0.53 | 0.00 |
| Ba90 | 3.56 | 0.67 −0.29 3.48 | 0.17 | 0.03 |
| V19 | 3.57 | 2.95 −1.65 1.15 | 0.23 | 1.23 |
| Ba95 | 3.64 | −3.63 0.07 0.04 | 0.15 | 0.01 |
| V24 | 3.74 | 2.89 1.75 1.61 | 0.15 | 1.01 |
| Ba77 | 3.80 | −1.20 −2.25 −2.82 | 0.10 | 0.01 |
| Ba91 | 3.84 | −1.22 2.29 −2.84 | 0.13 | 0.01 |
| N15 | 3.93 | 3.62 −0.01 1.53 | 0.41 | −0.14 |

These pairs are much closer than any of their kind in the perfect crystal: V–V at 2.86 Å and V–V at 2.87 Å.

VASP's levels round the last filled one were these, in eV.

```
 spin component 1
 k-point     1 :       0.2300    0.2700    0.3330
  band No.  band energies     occupation
    382       2.6259      1.00000
    383       2.7073      1.00000
    384       2.8127      1.00000
    385       2.8820      1.00000
    386       3.0902      1.00000
    387       3.6796      0.99220
    388       3.7803      0.00000
    389       3.8350      0.00000
    390       3.9206      0.00000
    391       3.9814      0.00000
    392       4.0189      0.00000
    393       4.0477      0.00000
 spin component 2
 k-point     1 :       0.2300    0.2700    0.3330
  band No.  band energies     occupation
    370       1.0195      1.00000
    371       1.0570      1.00000
    372       1.1575      1.00000
    373       1.1788      1.00000
    374       1.2485      1.00000
    375       1.3872      1.00000
    376       3.7480      0.00779
    377       3.7951      0.00000
    378       3.8585      0.00000
    379       4.0203      0.00000
    380       4.0610      0.00000
    381       4.0916      0.00000
```

The mean potential at the atoms differs from the perfect cell's so that +0.048 eV is added to each, and the perfect cell's highest filled level, 2.966 eV, is taken away. The shares are from VASP's projections on the atoms.

| Spin | Band | Level (eV) | Filling | Atoms spanned | Largest shares |
|---|---|---|---|---|---|
| up | 386 | 0.17 | 1.00 | 5.1 | V24 31%, V19 26%, V21 17% |
| up | 387 | 0.76 | 0.99 | 46.7 | V20 6%, V17 5%, V23 4% |
| up | 388 | 0.86 | 0.00 | 53.4 | V22 3%, Ba58 3%, V25 3% |
| down | 375 | −1.53 | 1.00 | 13.4 | N8 15%, N15 15%, N14 13% |
| down | 376 | 0.83 | 0.01 | 49.8 | Ba74 3%, Ba59 3%, Ba64 3% |

The orbital that holds the electron, or part of it, spans 46.7 atoms and lies near the conduction band's edge, so the electron has gone to the band. From this start the defect doesn't localise that carrier, so this isn't counted as a charge state of its own. The carrier is taken as free, which leaves out any weaker binding.

##### Its transition levels

Its lowest states cross where E_F = (0.95 − (0.80))/1 = 0.16 eV, from +2 to +1 and E_F = (1.29 − (0.95))/1 = 0.34 eV, from +1 to 0.

#### The Se vacancy, on site Se15

##### Charge +2

VASP printed this energy after each step of the relaxation, in eV, and then these last iterations.

```
   1 F= -.19079230E+04 E0= -.19079230E+04  d E =-.200026E-14  mag=     8.0000
   1 F= -.19082507E+04 E0= -.19082507E+04  d E =-.190825E+04  mag=     8.0000
   2 F= -.19083698E+04 E0= -.19083698E+04  d E =-.190837E+04  mag=     8.0000
   3 F= -.19084706E+04 E0= -.19084706E+04  d E =-.190847E+04  mag=     8.0000
   4 F= -.19085170E+04 E0= -.19085170E+04  d E =-.190852E+04  mag=     8.0000
   5 F= -.19085546E+04 E0= -.19085546E+04  d E =-.190855E+04  mag=     8.0000
   6 F= -.19085671E+04 E0= -.19085671E+04  d E =-.190857E+04  mag=     8.0000
   7 F= -.19085747E+04 E0= -.19085747E+04  d E =-.190857E+04  mag=     8.0000
   8 F= -.19085804E+04 E0= -.19085804E+04  d E =-.190858E+04  mag=     8.0000
   9 F= -.19085829E+04 E0= -.19085829E+04  d E =-.190858E+04  mag=     8.0000
  10 F= -.19085843E+04 E0= -.19085843E+04  d E =-.190858E+04  mag=     8.0000
  11 F= -.19085847E+04 E0= -.19085847E+04  d E =-.190858E+04  mag=     8.0000
  12 F= -.19085855E+04 E0= -.19085855E+04  d E =-.190859E+04  mag=     8.0000
  13 F= -.19085862E+04 E0= -.19085862E+04  d E =-.190859E+04  mag=     8.0000
  14 F= -.19085866E+04 E0= -.19085866E+04  d E =-.190859E+04  mag=     8.0000
  15 F= -.19085870E+04 E0= -.19085870E+04  d E =-.190859E+04  mag=     8.0000
  16 F= -.19085874E+04 E0= -.19085874E+04  d E =-.190859E+04  mag=     8.0000
   1 F= -.19085878E+04 E0= -.19085878E+04  d E =-.187930E-17  mag=     8.0000

       N       E                     dE             d eps       ncg     rms          rms(c)
...
DAV:   3    -0.190860266105E+04    0.15073E-01   -0.15031E-02  1688   0.306E-01    0.559E-01
DAV:   4    -0.190858701830E+04    0.15643E-01   -0.74962E-02  1784   0.589E-01    0.238E-01
DAV:   5    -0.190858902037E+04   -0.20021E-02   -0.23222E-02  1776   0.268E-01    0.263E-01
DAV:   6    -0.190858845401E+04    0.56636E-03   -0.24540E-03  1736   0.887E-02    0.181E-01
DAV:   7    -0.190858800463E+04    0.44937E-03   -0.22073E-03  1584   0.825E-02    0.111E-01
DAV:   8    -0.190858783926E+04    0.16538E-03   -0.93349E-04  1312   0.668E-02
   1 F= -.19085878E+04 E0= -.19085878E+04  d E =-.187930E-17  mag=     8.0000

  free  energy   TOTEN  =     -1908.58783926 eV
  energy  without entropy=    -1908.58783926  energy(sigma->0) =    -1908.58783926
```

At this charge every ion could keep its nominal one. It started from the perfect crystal's positions, slightly shaken. In 18 steps F fell by 0.66 eV, E0 ended at −1908.5878 eV, and the largest force ended at 0.038 eV/Å. The cell's moment is 8.00 μB, against 8.00 without the defect. The relaxation and the second sampling of k took 104 min of wall time on 16 CPU cores.

Its atoms are N 1 to 16, V 17 to 24, Se 25 to 55 and Ba 56 to 95. These are the relaxed atoms nearest to the defect, and any others that moved far, with the moments that VASP found in their spheres.

| Atom | From the defect (Å) | Offset x, y, z (Å) | Moved (Å) | Moment (μB) |
|---|---|---|---|---|
| V23 | 2.63 | −0.13 0.91 −2.46 | 0.07 | 1.52 |
| N13 | 3.00 | −2.00 0.37 −2.21 | 0.29 | −0.11 |
| Ba83 | 3.14 | −2.39 −2.04 −0.08 | 0.14 | 0.04 |
| Ba93 | 3.16 | 2.00 2.44 0.06 | 0.04 | 0.05 |
| Ba58 | 3.19 | 2.18 −2.31 −0.28 | 0.05 | 0.03 |
| Ba82 | 3.38 | −0.16 0.09 3.38 | 0.13 | 0.02 |
| Ba68 | 3.49 | −2.41 2.52 −0.15 | 0.11 | 0.03 |
| N7 | 3.51 | 0.15 2.74 −2.19 | 0.10 | −0.17 |
| N6 | 3.96 | 0.64 0.23 −3.90 | 0.04 | −0.16 |
| Se49 | 4.34 | 2.15 −2.20 3.06 | 0.12 | 0.00 |
| Se27 | 4.37 | 4.36 0.20 −0.20 | 0.07 | 0.01 |
| Se51 | 4.38 | −0.16 −4.36 0.37 | 0.13 | −0.01 |
| Ba84 | 4.45 | −1.30 −1.89 −3.81 | 0.07 | 0.01 |
| N8 | 4.46 | 0.90 −3.43 −2.70 | 0.03 | −0.10 |

VASP's levels round the last filled one were these, in eV.

```
 spin component 1
 k-point     1 :       0.2300    0.2700    0.3330
  band No.  band energies     occupation
    375       2.4021      1.00000
    376       2.4804      1.00000
    377       2.5392      1.00000
    378       2.6756      1.00000
    379       2.7750      1.00000
    380       2.9594      1.00000
    381       3.5677      0.00000
    382       3.6881      0.00000
    383       3.7573      0.00000
    384       3.8144      0.00000
    385       3.8749      0.00000
    386       3.9369      0.00000
 spin component 2
 k-point     1 :       0.2300    0.2700    0.3330
  band No.  band energies     occupation
    367       0.9747      1.00000
    368       0.9976      1.00000
    369       1.0715      1.00000
    370       1.1165      1.00000
    371       1.2143      1.00000
    372       1.3371      1.00000
    373       3.5348      0.00000
    374       3.7257      0.00000
    375       3.7972      0.00000
    376       3.8673      0.00000
    377       3.9542      0.00000
    378       4.0178      0.00000
```

The mean potential at the atoms differs from the perfect cell's so that +0.091 eV is added to each, and the perfect cell's highest filled level, 2.966 eV, is taken away. The shares are from VASP's projections on the atoms.

| Spin | Band | Level (eV) | Filling | Atoms spanned | Largest shares |
|---|---|---|---|---|---|
| up | 380 | 0.08 | 1.00 | 9.4 | V23 27%, V20 9%, V22 8% |
| up | 381 | 0.69 | 0.00 | 5.4 | V24 32%, V21 23%, V19 18% |
| down | 372 | −1.54 | 1.00 | 14.9 | N5 14%, N4 13%, N3 11% |
| down | 373 | 0.66 | 0.00 | 8.3 | V23 29%, Ba93 10%, Ba58 9% |

VASP's potentials at the atoms were these, in eV.

```
       1 -67.6445       2 -68.1327       3 -68.0318       4 -67.6841       5 -68.0121
       6 -67.7875       7 -68.3424       8 -68.0541       9 -68.0587      10 -68.3991
      11 -68.3876      12 -67.8653      13 -68.2545      14 -67.7924      15 -68.2593
      16 -67.8368      17 -55.2349      18 -55.4355      19 -55.4339      20 -55.6868
      21 -56.0742      22 -55.6601      23 -55.1943      24 -55.6068      25 -59.0395
      26 -58.9253      27 -59.4288      28 -59.1681      29 -59.0829      30 -59.1102
      31 -59.4649      32 -59.1405      33 -59.0196      34 -58.8921      35 -59.5092
      36 -59.2162      37 -59.0279      38 -59.0061      39 -59.3284      40 -59.1382
      41 -59.0881      42 -58.9510      43 -59.4626      44 -59.1859      45 -59.1593
      46 -59.1081      47 -59.6823      48 -59.1724      49 -59.0890      50 -59.0326
      51 -59.5527      52 -59.2473      53 -59.1060      54 -59.0020      55 -59.2138
      56 -42.1390      57 -42.1415      58 -42.7518      59 -42.0433      60 -42.2711
      61 -42.1468      62 -42.2157      63 -42.3383      64 -41.7056      65 -42.6124
      66 -42.1639      67 -42.2586      68 -42.5007      69 -41.7870      70 -42.1023
      71 -42.1318      72 -42.3880      73 -42.4045      74 -42.1563      75 -42.3731
      76 -42.1905      77 -42.1656      78 -42.4724      79 -42.1181      80 -42.3331
      81 -42.1985      82 -42.4515      83 -42.6484      84 -41.9112      85 -42.5942
      86 -42.2042      87 -42.2689      88 -42.4037      89 -41.7283      90 -42.2965
      91 -42.1775      92 -42.4245      93 -42.6678      94 -42.1996      95 -42.3884
```

The point-charge model gives +0.429 eV for the images. Beyond 6.54 Å the 55 far atoms' potentials differ from the model's by +0.090 V, with a scatter of 0.099 V. So E_corr = 0.429 − (+2)(0.090) = +0.249 eV.

E_defect − E_perfect = −1908.5878 − (−1920.5785) = 11.991 eV.

With the second sampling of k the same atoms gave this.

```
   1 F= -.19080845E+04 E0= -.19080845E+04  d E =-.547735E-27  mag=     8.0004
```

There the difference is −1908.0845 − (−1920.0327) = 11.948 eV. The error bar is √(0.043² + 0.197² + 0.000²), which is rounded to 0.20 eV.

Against the pure elements, with E_F = 0, E_f = 11.991 + (0.249) + (−14.159) + (+2)(2.986) = 4.05 ± 0.20 eV. It becomes 4.05 + (−2.07) = 1.98 eV when N-rich and 4.05 + (−4.38) = −0.33 eV when N-poor.

##### Charge +1

VASP printed this energy after each step of the relaxation, in eV, and then these last iterations.

```
   1 F= -.19049779E+04 E0= -.19049779E+04  d E =-.543683E-45  mag=     7.0008
   1 F= -.19053335E+04 E0= -.19053335E+04  d E =-.190533E+04  mag=     7.0004
   2 F= -.19054147E+04 E0= -.19054147E+04  d E =-.190541E+04  mag=     6.9999
   3 F= -.19054573E+04 E0= -.19054573E+04  d E =-.190546E+04  mag=     7.0004
   4 F= -.19054879E+04 E0= -.19054879E+04  d E =-.190549E+04  mag=     7.0003
   5 F= -.19054980E+04 E0= -.19054980E+04  d E =-.190550E+04  mag=     7.0001
   6 F= -.19055038E+04 E0= -.19055038E+04  d E =-.190550E+04  mag=     7.0004
   7 F= -.19055062E+04 E0= -.19055062E+04  d E =-.190551E+04  mag=     7.0001
   8 F= -.19055077E+04 E0= -.19055077E+04  d E =-.190551E+04  mag=     6.9997
   9 F= -.19055087E+04 E0= -.19055087E+04  d E =-.190551E+04  mag=     6.9999
  10 F= -.19055095E+04 E0= -.19055095E+04  d E =-.190551E+04  mag=     7.0000
  11 F= -.19055101E+04 E0= -.19055101E+04  d E =-.190551E+04  mag=     7.0000
  12 F= -.19055106E+04 E0= -.19055106E+04  d E =-.190551E+04  mag=     7.0000
  13 F= -.19055108E+04 E0= -.19055108E+04  d E =-.190551E+04  mag=     6.9999
  14 F= -.19055112E+04 E0= -.19055112E+04  d E =-.190551E+04  mag=     7.0000
   1 F= -.19055115E+04 E0= -.19055115E+04  d E =-.518737E-35  mag=     7.0000

       N       E                     dE             d eps       ncg     rms          rms(c)
...
DAV:   2    -0.190553178241E+04    0.11096E-01   -0.74568E-02  1696   0.610E-01    0.694E-01
DAV:   3    -0.190551846832E+04    0.13314E-01   -0.17589E-02  1728   0.313E-01    0.443E-01
DAV:   4    -0.190551125439E+04    0.72139E-02   -0.37275E-02  1872   0.400E-01    0.185E-01
DAV:   5    -0.190551195344E+04   -0.69905E-03   -0.90247E-03  2040   0.164E-01    0.194E-01
DAV:   6    -0.190551166764E+04    0.28580E-03   -0.13243E-03  1488   0.622E-02    0.131E-01
DAV:   7    -0.190551154302E+04    0.12462E-03   -0.13352E-03  1480   0.629E-02
   1 F= -.19055115E+04 E0= -.19055115E+04  d E =-.518737E-35  mag=     7.0000

  free  energy   TOTEN  =     -1905.51154302 eV
  energy  without entropy=    -1905.51154302  energy(sigma->0) =    -1905.51154302
```

It has 1 electron more than the nominal charges would give. It started from the perfect crystal's positions, with the bonds round one or two ions bent to hold the extra charge, slightly shaken. In 16 steps F fell by 0.53 eV, E0 ended at −1905.5115 eV, and the largest force ended at 0.059 eV/Å. The cell's moment is 7.00 μB, against 8.00 without the defect. The relaxation and the second sampling of k took 123 min of wall time on 16 CPU cores.

Its atoms are N 1 to 16, V 17 to 24, Se 25 to 55 and Ba 56 to 95. These are the relaxed atoms nearest to the defect, and any others that moved far, with the moments that VASP found in their spheres.

| Atom | From the defect (Å) | Offset x, y, z (Å) | Moved (Å) | Moment (μB) |
|---|---|---|---|---|
| V23 | 2.68 | −0.17 0.95 −2.50 | 0.04 | 1.03 |
| N13 | 3.08 | −1.98 0.44 −2.31 | 0.18 | −0.10 |
| Ba93 | 3.15 | 2.02 2.42 0.05 | 0.02 | 0.00 |
| Ba58 | 3.18 | 2.16 −2.32 −0.28 | 0.05 | −0.01 |
| Ba83 | 3.22 | −2.40 −2.15 −0.09 | 0.05 | −0.01 |
| Ba82 | 3.34 | −0.16 0.07 3.33 | 0.08 | −0.02 |
| Ba68 | 3.45 | −2.37 2.51 −0.16 | 0.08 | 0.00 |
| N7 | 3.51 | 0.14 2.73 −2.20 | 0.10 | −0.14 |
| N6 | 3.95 | 0.66 0.26 −3.88 | 0.04 | −0.12 |
| Se49 | 4.38 | 2.16 −2.22 3.10 | 0.07 | 0.00 |
| Se27 | 4.39 | 4.39 0.18 −0.16 | 0.03 | 0.00 |
| Ba84 | 4.44 | −1.29 −1.93 −3.78 | 0.06 | 0.02 |
| Se51 | 4.45 | −0.12 −4.43 0.42 | 0.04 | −0.01 |
| N8 | 4.46 | 0.89 −3.42 −2.72 | 0.02 | −0.09 |

VASP's levels round the last filled one were these, in eV.

```
 spin component 1
 k-point     1 :       0.2300    0.2700    0.3330
  band No.  band energies     occupation
    375       2.4722      1.00000
    376       2.5462      1.00000
    377       2.6166      1.00000
    378       2.7333      1.00000
    379       2.8450      1.00000
    380       2.8975      1.00000
    381       3.6216      0.00000
    382       3.7225      0.00000
    383       3.8015      0.00000
    384       3.8549      0.00000
    385       3.8933      0.00000
    386       3.9612      0.00000
 spin component 2
 k-point     1 :       0.2300    0.2700    0.3330
  band No.  band energies     occupation
    368       1.0198      1.00000
    369       1.1288      1.00000
    370       1.2091      1.00000
    371       1.2536      1.00000
    372       1.3901      1.00000
    373       2.7360      1.00000
    374       3.7057      0.00000
    375       3.7765      0.00000
    376       3.8329      0.00000
    377       3.9688      0.00000
    378       4.0129      0.00000
    379       4.0469      0.00000
```

The mean potential at the atoms differs from the perfect cell's so that +0.070 eV is added to each, and the perfect cell's highest filled level, 2.966 eV, is taken away. The shares are from VASP's projections on the atoms.

| Spin | Band | Level (eV) | Filling | Atoms spanned | Largest shares |
|---|---|---|---|---|---|
| up | 380 | 0.00 | 1.00 | 6.1 | V24 27%, V21 23%, V19 17% |
| up | 381 | 0.73 | 0.00 | 19.5 | V23 16%, V22 11%, V20 6% |
| down | 373 | −0.16 | 1.00 | 6.7 | V23 33%, Ba93 11%, Ba58 9% |
| down | 374 | 0.81 | 0.00 | 52.1 | V23 4%, Ba85 3%, Ba82 3% |

VASP's potentials at the atoms were these, in eV.

```
       1 -67.6316       2 -68.0666       3 -68.0246       4 -67.6383       5 -67.9591
       6 -67.7729       7 -68.2288       8 -67.7565       9 -67.6695      10 -68.0625
      11 -68.1271      12 -67.9390      13 -68.2956      14 -67.6443      15 -68.1637
      16 -67.7621      17 -55.2175      18 -55.3976      19 -55.1704      20 -55.4315
      21 -55.2408      22 -55.6023      23 -55.4522      24 -55.4212      25 -59.0735
      26 -58.9935      27 -59.3769      28 -59.2474      29 -59.1392      30 -59.1827
      31 -59.4484      32 -59.2085      33 -59.0655      34 -58.9766      35 -59.4501
      36 -59.2674      37 -59.0958      38 -59.0937      39 -59.2643      40 -59.2050
      41 -59.1543      42 -59.0001      43 -59.4643      44 -59.2132      45 -59.1932
      46 -59.1910      47 -59.4337      48 -59.1932      49 -59.1220      50 -59.0630
      51 -59.4866      52 -59.2877      53 -59.1578      54 -59.0659      55 -59.2329
      56 -42.2200      57 -42.2072      58 -42.6721      59 -41.9837      60 -42.3139
      61 -42.2318      62 -42.2648      63 -42.3269      64 -41.6958      65 -42.6730
      66 -42.2303      67 -42.3132      68 -42.5027      69 -41.8202      70 -42.1674
      71 -42.2194      72 -42.4486      73 -42.3765      74 -42.1475      75 -42.3999
      76 -42.2474      77 -42.2042      78 -42.4560      79 -42.0308      80 -42.3121
      81 -42.2564      82 -42.5030      83 -42.6191      84 -41.7428      85 -42.6736
      86 -42.2840      87 -42.3532      88 -42.3136      89 -41.6268      90 -42.1948
      91 -42.2394      92 -42.4324      93 -42.5749      94 -42.0829      95 -42.5055
```

The point-charge model gives +0.107 eV for the images. Beyond 6.54 Å the 55 far atoms' potentials differ from the model's by +0.065 V, with a scatter of 0.031 V. So E_corr = 0.107 − (+1)(0.065) = +0.042 eV.

E_defect − E_perfect = −1905.5115 − (−1920.5785) = 15.067 eV.

With the second sampling of k the same atoms gave this.

```
   1 F= -.19050155E+04 E0= -.19050155E+04  d E =-.760502E-13  mag=     7.0000
```

There the difference is −1905.0155 − (−1920.0327) = 15.017 eV. The error bar is √(0.050² + 0.031² + 0.000²), which is rounded to 0.06 eV.

Against the pure elements, with E_F = 0, E_f = 15.067 + (0.042) + (−14.159) + (+1)(2.986) = 3.94 ± 0.06 eV. It becomes 3.94 + (−2.07) = 1.87 eV when N-rich and 3.94 + (−4.38) = −0.45 eV when N-poor.

##### Charge 0

VASP printed this energy after each step of the relaxation, in eV, and then these last iterations.

```
   1 F= -.19013601E+04 E0= -.19013601E+04  d E =-.441418E-34  mag=     8.0000
   1 F= -.19018367E+04 E0= -.19018367E+04  d E =-.190184E+04  mag=     8.0024
   2 F= -.19019026E+04 E0= -.19019026E+04  d E =-.190190E+04  mag=     7.9994
   3 F= -.19019347E+04 E0= -.19019347E+04  d E =-.190193E+04  mag=     7.9976
   4 F= -.19019602E+04 E0= -.19019602E+04  d E =-.190196E+04  mag=     7.9994
   5 F= -.19019704E+04 E0= -.19019704E+04  d E =-.190197E+04  mag=     8.0000
   6 F= -.19019750E+04 E0= -.19019750E+04  d E =-.190198E+04  mag=     8.0007
   7 F= -.19019779E+04 E0= -.19019779E+04  d E =-.190198E+04  mag=     8.0008
   8 F= -.19019796E+04 E0= -.19019796E+04  d E =-.190198E+04  mag=     8.0002
   9 F= -.19019804E+04 E0= -.19019804E+04  d E =-.190198E+04  mag=     7.9993
  10 F= -.19019810E+04 E0= -.19019810E+04  d E =-.190198E+04  mag=     8.0012
  11 F= -.19019814E+04 E0= -.19019814E+04  d E =-.190198E+04  mag=     7.9996
  12 F= -.19019817E+04 E0= -.19019817E+04  d E =-.190198E+04  mag=     8.0004
   1 F= -.19019820E+04 E0= -.19019820E+04  d E =-.194709E-34  mag=     8.0000

       N       E                     dE             d eps       ncg     rms          rms(c)
...
DAV:   2    -0.190199918188E+04    0.86346E-02   -0.60230E-02  1692   0.530E-01    0.591E-01
DAV:   3    -0.190198825721E+04    0.10925E-01   -0.13176E-02  1696   0.271E-01    0.376E-01
DAV:   4    -0.190198155258E+04    0.67046E-02   -0.34113E-02  1744   0.378E-01    0.130E-01
DAV:   5    -0.190198229704E+04   -0.74447E-03   -0.83509E-03  1872   0.160E-01    0.156E-01
DAV:   6    -0.190198209238E+04    0.20467E-03   -0.10781E-03  1344   0.593E-02    0.101E-01
DAV:   7    -0.190198199818E+04    0.94193E-04   -0.37841E-04   984   0.478E-02
   1 F= -.19019820E+04 E0= -.19019820E+04  d E =-.194709E-34  mag=     8.0000

  free  energy   TOTEN  =     -1901.98199818 eV
  energy  without entropy=    -1901.98199818  energy(sigma->0) =    -1901.98199818
```

It has 2 electrons more than the nominal charges would give. It started from PET-MAD's structure, with the bonds round one or two ions bent to hold the extra charge, slightly shaken. In 14 steps F fell by 0.62 eV, E0 ended at −1901.9820 eV, and the largest force ended at 0.027 eV/Å. The cell's moment is 8.00 μB, against 8.00 without the defect. The relaxation and the second sampling of k took 117 min of wall time on 16 CPU cores.

Its atoms are N 1 to 16, V 17 to 24, Se 25 to 55 and Ba 56 to 95. These are the relaxed atoms nearest to the defect, and any others that moved far, with the moments that VASP found in their spheres.

| Atom | From the defect (Å) | Offset x, y, z (Å) | Moved (Å) | Moment (μB) |
|---|---|---|---|---|
| V23 | 2.72 | −0.15 0.95 −2.54 | 0.07 | 0.65 |
| Ba93 | 3.06 | 1.98 2.33 0.02 | 0.12 | 0.03 |
| N13 | 3.07 | −2.01 0.42 −2.28 | 0.20 | −0.09 |
| Ba58 | 3.13 | 2.14 −2.28 −0.28 | 0.09 | 0.00 |
| Ba83 | 3.15 | −2.36 −2.07 −0.12 | 0.12 | 0.04 |
| Ba82 | 3.32 | −0.17 0.07 3.32 | 0.07 | 0.03 |
| Ba68 | 3.40 | −2.34 2.46 −0.17 | 0.04 | 0.03 |
| N7 | 3.49 | 0.15 2.71 −2.20 | 0.11 | −0.09 |
| N6 | 4.02 | 0.62 0.26 −3.97 | 0.12 | −0.06 |
| Se49 | 4.39 | 2.16 −2.22 3.11 | 0.06 | 0.00 |
| Ba84 | 4.43 | −1.31 −1.92 −3.77 | 0.04 | 0.02 |
| Se51 | 4.44 | −0.11 −4.42 0.41 | 0.05 | −0.01 |
| Se27 | 4.44 | 4.44 0.16 −0.13 | 0.03 | 0.00 |
| N8 | 4.51 | 0.87 −3.45 −2.77 | 0.04 | −0.09 |

VASP's levels round the last filled one were these, in eV.

```
 spin component 1
 k-point     1 :       0.2300    0.2700    0.3330
  band No.  band energies     occupation
    376       2.5753      1.00000
    377       2.6432      1.00000
    378       2.7407      1.00000
    379       2.8857      1.00000
    380       2.9237      1.00000
    381       3.2217      1.00000
    382       3.6708      0.00000
    383       3.7569      0.00000
    384       3.8190      0.00000
    385       3.9323      0.00000
    386       3.9505      0.00000
    387       4.0060      0.00000
 spin component 2
 k-point     1 :       0.2300    0.2700    0.3330
  band No.  band energies     occupation
    368       1.0536      1.00000
    369       1.1629      1.00000
    370       1.2376      1.00000
    371       1.2818      1.00000
    372       1.4164      1.00000
    373       2.9960      1.00000
    374       3.6983      0.00000
    375       3.7709      0.00000
    376       3.8204      0.00000
    377       4.0001      0.00000
    378       4.0109      0.00000
    379       4.0634      0.00000
```

The mean potential at the atoms differs from the perfect cell's so that +0.063 eV is added to each, and the perfect cell's highest filled level, 2.966 eV, is taken away. The shares are from VASP's projections on the atoms.

| Spin | Band | Level (eV) | Filling | Atoms spanned | Largest shares |
|---|---|---|---|---|---|
| up | 381 | 0.32 | 1.00 | 10 | V23 24%, V22 12%, Ba82 9% |
| up | 382 | 0.77 | 0.00 | 50.7 | V24 4%, V21 3%, V19 3% |
| down | 373 | 0.09 | 1.00 | 2.1 | V23 68%, Ba58 6%, Ba93 6% |
| down | 374 | 0.79 | 0.00 | 49.6 | Ba85 3%, Ba65 3%, Ba86 3% |

E_defect − E_perfect = −1901.9820 − (−1920.5785) = 18.597 eV.

With the second sampling of k the same atoms gave this.

```
   1 F= -.19014846E+04 E0= -.19014846E+04  d E =-.950588E-12  mag=     7.9999
```

There the difference is −1901.4846 − (−1920.0327) = 18.548 eV. The error bar is √(0.048² + 0.000²), which is rounded to 0.05 eV.

Against the pure elements, with E_F = 0, E_f = 18.597 + (−14.159) = 4.44 ± 0.05 eV. It becomes 4.44 + (−2.07) = 2.37 eV when N-rich and 4.44 + (−4.38) = 0.05 eV when N-poor.

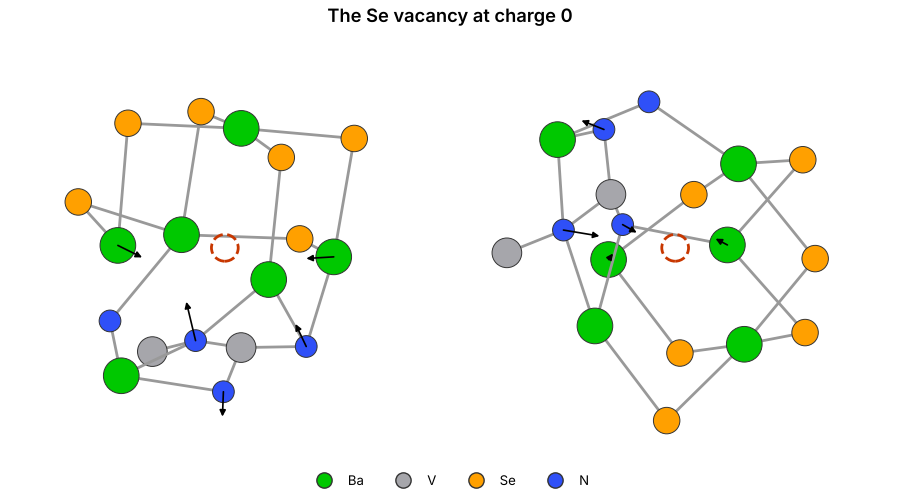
The relaxed atoms within 4.7 Å of the Se vacancy at charge 0, in two views. The dashed ring is the site that was emptied. An arrow starts at an atom's new place and shows the move that brought it there, 6 times enlarged, where that is over 0.1 Å.

##### Its transition levels

Of these states, that at +1 is lowest for every Fermi level in the gap.

#### The Se interstitial, from void 1

##### Charge +1

VASP printed this energy after each step of the relaxation, in eV, and then these last iterations.

```
   1 F= -.19383250E+04 E0= -.19383250E+04  d E =-.285695E-38  mag=     5.0001
   1 F= -.19392667E+04 E0= -.19392667E+04  d E =-.193927E+04  mag=     5.0000
   2 F= -.19395865E+04 E0= -.19395865E+04  d E =-.193959E+04  mag=     5.0000
   3 F= -.19397266E+04 E0= -.19397266E+04  d E =-.193973E+04  mag=     5.0000
   4 F= -.19398234E+04 E0= -.19398234E+04  d E =-.193982E+04  mag=     5.0000
   5 F= -.19398804E+04 E0= -.19398804E+04  d E =-.193988E+04  mag=     5.0000
   6 F= -.19399258E+04 E0= -.19399258E+04  d E =-.193993E+04  mag=     5.0000
   7 F= -.19399630E+04 E0= -.19399630E+04  d E =-.193996E+04  mag=     5.0000
   8 F= -.19399964E+04 E0= -.19399964E+04  d E =-.194000E+04  mag=     5.0000
   9 F= -.19400186E+04 E0= -.19400186E+04  d E =-.194002E+04  mag=     5.0000
  10 F= -.19400285E+04 E0= -.19400285E+04  d E =-.194003E+04  mag=     5.0000
  11 F= -.19400374E+04 E0= -.19400374E+04  d E =-.194004E+04  mag=     5.0000
  12 F= -.19400411E+04 E0= -.19400411E+04  d E =-.194004E+04  mag=     5.0000
  13 F= -.19400446E+04 E0= -.19400446E+04  d E =-.194004E+04  mag=     5.0000
  14 F= -.19400458E+04 E0= -.19400458E+04  d E =-.194005E+04  mag=     5.0000
  15 F= -.19400475E+04 E0= -.19400475E+04  d E =-.194005E+04  mag=     5.0000
  16 F= -.19400482E+04 E0= -.19400482E+04  d E =-.194005E+04  mag=     5.0000
  17 F= -.19400487E+04 E0= -.19400487E+04  d E =-.194005E+04  mag=     5.0000
  18 F= -.19400492E+04 E0= -.19400492E+04  d E =-.194005E+04  mag=     5.0000
   1 F= -.19400499E+04 E0= -.19400499E+04  d E =-.290461E-21  mag=     5.0000

       N       E                     dE             d eps       ncg     rms          rms(c)
...
DAV:   2    -0.194009695439E+04    0.22945E-01   -0.16733E-01  1720   0.934E-01    0.104E+00
DAV:   3    -0.194006399880E+04    0.32956E-01   -0.44013E-02  1760   0.501E-01    0.623E-01
DAV:   4    -0.194005044112E+04    0.13558E-01   -0.88567E-02  1912   0.580E-01    0.301E-01
DAV:   5    -0.194005075313E+04   -0.31201E-03   -0.15757E-02  1832   0.238E-01    0.285E-01
DAV:   6    -0.194004998728E+04    0.76585E-03   -0.13304E-02  1848   0.168E-01    0.143E-01
DAV:   7    -0.194004990346E+04    0.83821E-04   -0.17180E-03  1520   0.819E-02
   1 F= -.19400499E+04 E0= -.19400499E+04  d E =-.290461E-21  mag=     5.0000

  free  energy   TOTEN  =     -1940.04990346 eV
  energy  without entropy=    -1940.04990346  energy(sigma->0) =    -1940.04990346
```

It has 3 holes more than the nominal charges would give. It started from PET-MAD's structure, with the bonds round one or two ions bent to hold the extra charge, slightly shaken. In 20 steps F fell by 1.72 eV, E0 ended at −1940.0499 eV, and the largest force ended at 0.053 eV/Å. The cell's moment is 5.00 μB, against 8.00 without the defect. The relaxation and the second sampling of k took 130 min of wall time on 16 CPU cores.

Its atoms are N 1 to 16, V 17 to 24, Se 25 to 57 and Ba 58 to 97. These are the relaxed atoms nearest to the defect, and any others that moved far, with the moments that VASP found in their spheres.

| Atom | From the defect (Å) | Offset x, y, z (Å) | Moved (Å) | Moment (μB) |
|---|---|---|---|---|
| Se57 (the defect's) | 0.00 | 0.00 0.00 0.00 |  | −0.01 |
| V20 | 2.53 | −0.56 0.14 2.46 | 0.16 | 1.06 |
| Ba87 | 2.94 | −0.05 0.42 −2.91 | 0.29 | 0.00 |
| N16 | 2.98 | 0.21 1.67 2.46 | 0.94 | −0.15 |
| Ba96 | 3.16 | 2.26 −2.08 0.75 | 0.34 | 0.00 |
| N7 | 3.18 | −0.24 −1.99 2.46 | 0.33 | −0.03 |
| Ba71 | 3.24 | −2.70 −1.74 0.44 | 0.20 | 0.01 |
| Ba66 | 3.26 | −1.76 2.67 0.62 | 0.12 | 0.01 |
| N2 | 3.40 | −2.50 0.35 2.27 | 0.21 | −0.10 |
| Ba81 | 3.54 | 2.17 2.70 0.73 | 0.36 | 0.00 |
| Se48 | 3.95 | 2.31 −1.93 −2.56 | 0.19 | 0.00 |
| Se28 | 4.09 | −2.44 −1.91 −2.67 | 0.16 | 0.00 |
| N9 | 4.32 | 4.29 0.00 0.52 | 0.13 | −0.06 |
| Se52 | 4.34 | 2.23 2.74 −2.51 | 0.04 | 0.00 |
| N6 | 4.58 | 0.42 −4.45 1.02 | 0.45 | −0.01 |
| Ba80 | 5.36 | 1.69 2.37 4.49 | 0.32 | 0.00 |

VASP's levels round the last filled one were these, in eV.

```
 spin component 1
 k-point     1 :       0.2300    0.2700    0.3330
  band No.  band energies     occupation
    380       1.7353      1.00000
    381       2.3360      1.00000
    382       2.3828      1.00000
    383       2.4721      1.00000
    384       2.6363      1.00000
    385       2.7301      1.00000
    386       3.6445      0.00000
    387       3.6905      0.00000
    388       3.8479      0.00000
    389       3.8817      0.00000
    390       3.9399      0.00000
    391       4.0001      0.00000
 spin component 2
 k-point     1 :       0.2300    0.2700    0.3330
  band No.  band energies     occupation
    375       1.2001      1.00000
    376       1.2627      1.00000
    377       1.2993      1.00000
    378       1.4179      1.00000
    379       1.4956      1.00000
    380       1.7802      1.00000
    381       3.7545      0.00000
    382       3.8953      0.00000
    383       3.9415      0.00000
    384       3.9783      0.00000
    385       4.0669      0.00000
    386       4.0941      0.00000
```

The mean potential at the atoms differs from the perfect cell's so that +0.013 eV is added to each, and the perfect cell's highest filled level, 2.966 eV, is taken away. The shares are from VASP's projections on the atoms.

| Spin | Band | Level (eV) | Filling | Atoms spanned | Largest shares |
|---|---|---|---|---|---|
| up | 385 | −0.22 | 1.00 | 5.4 | V18 35%, V19 18%, V17 16% |
| up | 386 | 0.69 | 0.00 | 10.1 | V24 18%, V23 16%, V21 16% |
| down | 380 | −1.17 | 1.00 | 7.3 | Se57 24%, N16 23%, Se35 13% |
| down | 381 | 0.80 | 0.00 | 16.5 | V23 21%, V22 6%, V20 6% |

VASP's potentials at the atoms were these, in eV.

```
       1 -67.7565       2 -68.1071       3 -68.1652       4 -67.6532       5 -67.9623
       6 -68.0262       7 -68.1648       8 -67.9882       9 -68.0034      10 -68.3697
      11 -68.2755      12 -67.9814      13 -68.3929      14 -67.6401      15 -68.1910
      16 -67.7510      17 -55.7847      18 -55.4634      19 -55.3117      20 -55.4058
      21 -56.0549      22 -55.6906      23 -56.1804      24 -55.5578      25 -59.0166
      26 -58.8612      27 -59.3201      28 -58.9260      29 -59.0183      30 -59.0580
      31 -59.4625      32 -59.0981      33 -58.9566      34 -58.8881      35 -59.0148
      36 -59.2182      37 -58.9266      38 -58.8839      39 -59.1416      40 -58.9715
      41 -58.9243      42 -58.9875      43 -59.4184      44 -59.1060      45 -59.0421
      46 -58.9306      47 -59.5881      48 -58.9169      49 -58.9864      50 -58.9114
      51 -59.4636      52 -58.9898      53 -59.0469      54 -58.9504      55 -59.6014
      56 -59.1568      57 -58.7726      58 -41.9656      59 -41.9182      60 -42.5023
      61 -42.0157      62 -42.5434      63 -42.1011      64 -42.1333      65 -42.0874
      66 -41.5360      67 -42.5310      68 -42.1501      69 -42.2012      70 -42.1828
      71 -41.5969      72 -42.2334      73 -42.0533      74 -42.2802      75 -42.2405
      76 -42.1653      77 -42.1931      78 -42.1134      79 -42.0877      80 -41.9675
      81 -42.1614      82 -42.2155      83 -42.0981      84 -42.2420      85 -42.4318
      86 -41.8876      87 -41.8880      88 -42.0793      89 -42.1640      90 -42.3264
      91 -41.7154      92 -42.2033      93 -42.1094      94 -42.4285      95 -42.2665
      96 -41.9501      97 -42.1034
```

The point-charge model gives +0.107 eV for the images. Beyond 6.54 Å the 54 far atoms' potentials differ from the model's by −0.010 V, with a scatter of 0.139 V. So E_corr = 0.107 − (+1)(−0.010) = +0.117 eV.

E_defect − E_perfect = −1940.0499 − (−1920.5785) = −19.471 eV.

With the second sampling of k the same atoms gave this.

```
   1 F= -.19394813E+04 E0= -.19394813E+04  d E =-.849810E-28  mag=     5.0000
```

There the difference is −1939.4813 − (−1920.0327) = −19.449 eV. The error bar is √(0.023² + 0.139² + 0.001²), which is rounded to 0.14 eV.

Against the pure elements, with E_F = 0, E_f = −19.471 + (0.117) − (−14.159) + (+1)(2.986) = −2.21 ± 0.14 eV. It becomes −2.21 − (−2.07) = −0.14 eV when N-rich and −2.21 − (−4.38) = 2.17 eV when N-poor.

##### Charge 0

VASP printed this energy after each step of the relaxation, in eV, and then these last iterations.

```
   1 F= -.19352923E+04 E0= -.19352923E+04  d E =-.212484E-38  mag=     5.9999
   1 F= -.19361439E+04 E0= -.19361439E+04  d E =-.193614E+04  mag=     5.9999
   2 F= -.19364320E+04 E0= -.19364320E+04  d E =-.193643E+04  mag=     6.0000
   3 F= -.19365471E+04 E0= -.19365471E+04  d E =-.193655E+04  mag=     6.0000
   4 F= -.19366182E+04 E0= -.19366182E+04  d E =-.193662E+04  mag=     6.0000
   5 F= -.19366678E+04 E0= -.19366678E+04  d E =-.193667E+04  mag=     6.0000
   6 F= -.19367053E+04 E0= -.19367053E+04  d E =-.193671E+04  mag=     6.0000
   7 F= -.19367438E+04 E0= -.19367438E+04  d E =-.193674E+04  mag=     6.0000
   8 F= -.19367756E+04 E0= -.19367756E+04  d E =-.193678E+04  mag=     6.0000
   9 F= -.19367960E+04 E0= -.19367960E+04  d E =-.193680E+04  mag=     6.0000
  10 F= -.19368059E+04 E0= -.19368059E+04  d E =-.193681E+04  mag=     6.0000
  11 F= -.19368127E+04 E0= -.19368127E+04  d E =-.193681E+04  mag=     6.0000
  12 F= -.19368162E+04 E0= -.19368162E+04  d E =-.193682E+04  mag=     6.0000
  13 F= -.19368184E+04 E0= -.19368184E+04  d E =-.193682E+04  mag=     6.0000
  14 F= -.19368191E+04 E0= -.19368191E+04  d E =-.193682E+04  mag=     6.0000
  15 F= -.19368203E+04 E0= -.19368203E+04  d E =-.193682E+04  mag=     6.0000
  16 F= -.19368208E+04 E0= -.19368208E+04  d E =-.193682E+04  mag=     6.0000
  17 F= -.19368213E+04 E0= -.19368213E+04  d E =-.193682E+04  mag=     6.0000
  18 F= -.19368217E+04 E0= -.19368217E+04  d E =-.193682E+04  mag=     6.0000
   1 F= -.19368223E+04 E0= -.19368223E+04  d E =-.118328E-45  mag=     6.0000

       N       E                     dE             d eps       ncg     rms          rms(c)
...
DAV:   3    -0.193683579349E+04    0.20405E-01   -0.27644E-02  1872   0.403E-01    0.583E-01
DAV:   4    -0.193682337713E+04    0.12416E-01   -0.57672E-02  2016   0.500E-01    0.295E-01
DAV:   5    -0.193682353391E+04   -0.15678E-03   -0.13837E-02  1880   0.207E-01    0.253E-01
DAV:   6    -0.193682256302E+04    0.97089E-03   -0.66790E-03  1864   0.137E-01    0.151E-01
DAV:   7    -0.193682244838E+04    0.11464E-03   -0.25322E-03  1712   0.901E-02    0.984E-02
DAV:   8    -0.193682232636E+04    0.12202E-03   -0.20609E-04   936   0.415E-02
   1 F= -.19368223E+04 E0= -.19368223E+04  d E =-.118328E-45  mag=     6.0000

  free  energy   TOTEN  =     -1936.82232636 eV
  energy  without entropy=    -1936.82232636  energy(sigma->0) =    -1936.82232636
```

It has 2 holes more than the nominal charges would give. It started from PET-MAD's structure, with the bonds round one or two ions bent to hold the extra charge, slightly shaken. In 20 steps F fell by 1.53 eV, E0 ended at −1936.8223 eV, and the largest force ended at 0.058 eV/Å. The cell's moment is 6.00 μB, against 8.00 without the defect. The relaxation and the second sampling of k took 146 min of wall time on 16 CPU cores.

Its atoms are N 1 to 16, V 17 to 24, Se 25 to 57 and Ba 58 to 97. These are the relaxed atoms nearest to the defect, and any others that moved far, with the moments that VASP found in their spheres.

| Atom | From the defect (Å) | Offset x, y, z (Å) | Moved (Å) | Moment (μB) |
|---|---|---|---|---|
| Se57 (the defect's) | 0.00 | 0.00 0.00 0.00 |  | −0.01 |
| V20 | 2.53 | −0.55 0.10 2.47 | 0.15 | 1.05 |
| Ba87 | 2.92 | −0.04 0.39 −2.89 | 0.30 | 0.00 |
| N16 | 2.98 | 0.22 1.64 2.48 | 0.93 | −0.15 |
| N7 | 3.15 | −0.14 −1.96 2.46 | 0.30 | −0.11 |
| Ba96 | 3.17 | 2.31 −2.04 0.74 | 0.27 | 0.00 |
| Ba66 | 3.23 | −1.74 2.64 0.65 | 0.11 | 0.01 |
| Ba71 | 3.29 | −2.69 −1.84 0.49 | 0.17 | 0.02 |
| N2 | 3.39 | −2.49 0.31 2.28 | 0.19 | −0.10 |
| Ba81 | 3.53 | 2.18 2.67 0.75 | 0.35 | 0.00 |
| Se48 | 3.98 | 2.34 −1.93 −2.57 | 0.21 | 0.00 |
| Se28 | 4.08 | −2.42 −1.95 −2.65 | 0.15 | 0.00 |
| V23 | 4.30 | −0.48 −3.70 2.14 | 0.15 | 0.96 |
| Se52 | 4.32 | 2.24 2.72 −2.50 | 0.04 | 0.00 |
| Ba80 | 5.35 | 1.69 2.32 4.51 | 0.32 | 0.00 |

VASP's levels round the last filled one were these, in eV.

```
 spin component 1
 k-point     1 :       0.2300    0.2700    0.3330
  band No.  band energies     occupation
    381       2.3693      1.00000
    382       2.4380      1.00000
    383       2.4746      1.00000
    384       2.6517      1.00000
    385       2.7161      1.00000
    386       2.7435      1.00000
    387       3.6822      0.00000
    388       3.7761      0.00000
    389       3.8793      0.00000
    390       3.9247      0.00000
    391       4.0103      0.00000
    392       4.0683      0.00000
 spin component 2
 k-point     1 :       0.2300    0.2700    0.3330
  band No.  band energies     occupation
    375       1.2203      1.00000
    376       1.3235      1.00000
    377       1.3958      1.00000
    378       1.4729      1.00000
    379       1.5630      1.00000
    380       1.8646      1.00000
    381       3.8010      0.00000
    382       3.8869      0.00000
    383       3.9536      0.00000
    384       4.0538      0.00000
    385       4.1158      0.00000
    386       4.1479      0.00000
```

The mean potential at the atoms differs from the perfect cell's so that −0.011 eV is added to each, and the perfect cell's highest filled level, 2.966 eV, is taken away. The shares are from VASP's projections on the atoms.

| Spin | Band | Level (eV) | Filling | Atoms spanned | Largest shares |
|---|---|---|---|---|---|
| up | 386 | −0.23 | 1.00 | 7.5 | V23 26%, V22 21%, V21 12% |
| up | 387 | 0.70 | 0.00 | 4.7 | V24 33%, V21 29%, V19 13% |
| down | 380 | −1.11 | 1.00 | 7.7 | N16 22%, Se57 22%, Se35 12% |
| down | 381 | 0.82 | 0.00 | 52.4 | Ba67 3%, V21 3%, Ba68 3% |

E_defect − E_perfect = −1936.8223 − (−1920.5785) = −16.244 eV.

With the second sampling of k the same atoms gave this.

```
   1 F= -.19362611E+04 E0= -.19362611E+04  d E =-.674871E-15  mag=     6.0000
```

There the difference is −1936.2611 − (−1920.0327) = −16.228 eV. The error bar is √(0.015² + 0.001²), which is rounded to 0.02 eV.

Against the pure elements, with E_F = 0, E_f = −16.244 − (−14.159) = −2.09 ± 0.02 eV. It becomes −2.09 − (−2.07) = −0.02 eV when N-rich and −2.09 − (−4.38) = 2.30 eV when N-poor.

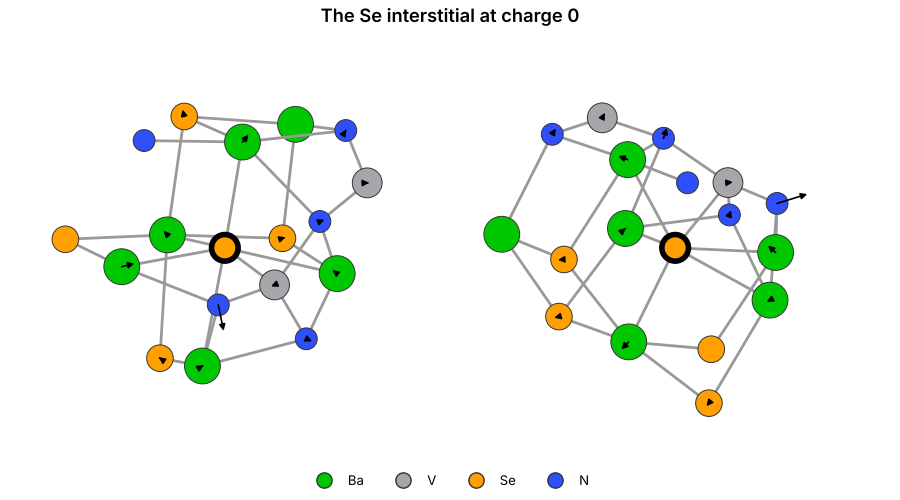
The relaxed atoms within 4.7 Å of the Se interstitial at charge 0, in two views. The defect's own atom has a thick black ring. An arrow starts at an atom's new place and shows the move that brought it there, at true scale, where that is over 0.1 Å.

##### Charge −1

VASP printed this energy after each step of the relaxation, in eV, and then these last iterations.

```
   1 F= -.19320304E+04 E0= -.19320304E+04  d E =-.126554E-53  mag=     7.0007
   1 F= -.19329186E+04 E0= -.19329186E+04  d E =-.193292E+04  mag=     7.0000
   2 F= -.19332450E+04 E0= -.19332450E+04  d E =-.193325E+04  mag=     7.0000
   3 F= -.19333613E+04 E0= -.19333613E+04  d E =-.193336E+04  mag=     7.0000
   4 F= -.19334210E+04 E0= -.19334210E+04  d E =-.193342E+04  mag=     7.0000
   5 F= -.19334426E+04 E0= -.19334426E+04  d E =-.193344E+04  mag=     7.0000
   6 F= -.19334567E+04 E0= -.19334567E+04  d E =-.193346E+04  mag=     7.0000
   7 F= -.19334686E+04 E0= -.19334686E+04  d E =-.193347E+04  mag=     7.0000
   8 F= -.19334739E+04 E0= -.19334739E+04  d E =-.193347E+04  mag=     7.0000
   9 F= -.19334773E+04 E0= -.19334773E+04  d E =-.193348E+04  mag=     7.0000
  10 F= -.19334789E+04 E0= -.19334789E+04  d E =-.193348E+04  mag=     7.0000
  11 F= -.19334796E+04 E0= -.19334796E+04  d E =-.193348E+04  mag=     7.0000
  12 F= -.19334801E+04 E0= -.19334801E+04  d E =-.193348E+04  mag=     7.0000
  13 F= -.19334804E+04 E0= -.19334804E+04  d E =-.193348E+04  mag=     7.0000
  14 F= -.19334806E+04 E0= -.19334806E+04  d E =-.193348E+04  mag=     7.0000
   1 F= -.19334810E+04 E0= -.19334810E+04  d E =-.939193E-29  mag=     7.0000

       N       E                     dE             d eps       ncg     rms          rms(c)
DAV:   1    -0.193350192581E+04   -0.19335E+04   -0.51631E-01  1672   0.144E+00    0.793E-01
DAV:   2    -0.193349478420E+04    0.71416E-02   -0.48621E-02  1760   0.463E-01    0.515E-01
DAV:   3    -0.193348644987E+04    0.83343E-02   -0.99563E-03  1720   0.225E-01    0.340E-01
DAV:   4    -0.193348058250E+04    0.58674E-02   -0.29191E-02  1752   0.337E-01    0.132E-01
DAV:   5    -0.193348120672E+04   -0.62422E-03   -0.72167E-03  1808   0.145E-01    0.145E-01
DAV:   6    -0.193348101431E+04    0.19241E-03   -0.96289E-04  1288   0.561E-02
   1 F= -.19334810E+04 E0= -.19334810E+04  d E =-.939193E-29  mag=     7.0000

  free  energy   TOTEN  =     -1933.48101431 eV
  energy  without entropy=    -1933.48101431  energy(sigma->0) =    -1933.48101431
```

It has 1 hole more than the nominal charges would give. It started from PET-MAD's structure, with the bonds round one or two ions bent to hold the extra charge, slightly shaken. In 16 steps F fell by 1.45 eV, E0 ended at −1933.4810 eV, and the largest force ended at 0.023 eV/Å. The cell's moment is 7.00 μB, against 8.00 without the defect. The relaxation and the second sampling of k took 115 min of wall time on 16 CPU cores.

Its atoms are N 1 to 16, V 17 to 24, Se 25 to 57 and Ba 58 to 97. These are the relaxed atoms nearest to the defect, and any others that moved far, with the moments that VASP found in their spheres.

| Atom | From the defect (Å) | Offset x, y, z (Å) | Moved (Å) | Moment (μB) |
|---|---|---|---|---|
| Se57 (the defect's) | 0.00 | 0.00 0.00 0.00 |  | −0.01 |
| V20 | 2.53 | −0.53 0.09 2.47 | 0.15 | 1.06 |
| Ba87 | 2.91 | −0.02 0.38 −2.88 | 0.31 | 0.00 |
| N16 | 2.98 | 0.25 1.63 2.48 | 0.92 | −0.15 |
| N7 | 3.15 | −0.13 −1.96 2.46 | 0.28 | −0.11 |
| Ba96 | 3.18 | 2.35 −2.01 0.74 | 0.23 | 0.00 |
| Ba66 | 3.22 | −1.72 2.65 0.66 | 0.10 | 0.01 |
| Ba71 | 3.29 | −2.68 −1.84 0.48 | 0.17 | 0.02 |
| N2 | 3.38 | −2.48 0.31 2.28 | 0.17 | −0.10 |
| Ba81 | 3.56 | 2.18 2.72 0.75 | 0.30 | 0.00 |
| Se48 | 3.98 | 2.34 −1.95 −2.57 | 0.21 | 0.00 |
| Se28 | 4.08 | −2.41 −1.95 −2.65 | 0.16 | 0.00 |
| V23 | 4.29 | −0.47 −3.69 2.12 | 0.12 | 0.97 |
| Se52 | 4.33 | 2.25 2.72 −2.51 | 0.03 | 0.00 |

VASP's levels round the last filled one were these, in eV.

```
 spin component 1
 k-point     1 :       0.2300    0.2700    0.3330
  band No.  band energies     occupation
    382       2.4813      1.00000
    383       2.5770      1.00000
    384       2.6997      1.00000
    385       2.7627      1.00000
    386       2.8177      1.00000
    387       2.9895      1.00000
    388       3.7682      0.00000
    389       3.8545      0.00000
    390       3.9351      0.00000
    391       4.0068      0.00000
    392       4.0667      0.00000
    393       4.1693      0.00000
 spin component 2
 k-point     1 :       0.2300    0.2700    0.3330
  band No.  band energies     occupation
    375       1.2771      1.00000
    376       1.3502      1.00000
    377       1.4314      1.00000
    378       1.5193      1.00000
    379       1.5598      1.00000
    380       1.8594      1.00000
    381       3.7961      0.00000
    382       3.8736      0.00000
    383       3.9613      0.00000
    384       4.0857      0.00000
    385       4.1492      0.00000
    386       4.1876      0.00000
```

The mean potential at the atoms differs from the perfect cell's so that −0.037 eV is added to each, and the perfect cell's highest filled level, 2.966 eV, is taken away. The shares are from VASP's projections on the atoms.

| Spin | Band | Level (eV) | Filling | Atoms spanned | Largest shares |
|---|---|---|---|---|---|
| up | 387 | −0.01 | 1.00 | 5.6 | V21 28%, V24 25%, V19 17% |
| up | 388 | 0.77 | 0.00 | 44 | V23 6%, V20 6%, V17 4% |
| down | 380 | −1.14 | 1.00 | 7.8 | N16 22%, Se57 22%, Se35 12% |
| down | 381 | 0.79 | 0.00 | 48.3 | Ba68 4%, Ba78 4%, Ba83 4% |

VASP's potentials at the atoms were these, in eV.

```
       1 -67.7247       2 -68.0918       3 -68.1279       4 -67.6265       5 -67.9389
       6 -67.6005       7 -67.8609       8 -67.6765       9 -67.5157      10 -68.0145
      11 -67.8945      12 -67.5403      13 -67.8536      14 -67.5232      15 -68.1094
      16 -67.6817      17 -55.7768      18 -55.4235      19 -55.0870      20 -55.3545
      21 -55.1237      22 -55.2942      23 -55.2841      24 -55.3460      25 -59.1104
      26 -58.9906      27 -59.3209      28 -58.9561      29 -59.1332      30 -59.1907
      31 -59.4721      32 -59.1726      33 -59.0543      34 -59.0053      35 -59.0073
      36 -59.2695      37 -59.0627      38 -58.9987      39 -59.1294      40 -59.0677
      41 -59.0243      42 -58.9916      43 -59.2894      44 -59.1817      45 -59.1105
      46 -59.0579      47 -59.3140      48 -58.9526      49 -59.0895      50 -58.9861
      51 -59.4030      52 -59.0542      53 -59.1004      54 -59.0794      55 -59.2452
      56 -59.1656      57 -58.7267      58 -42.0772      59 -42.0395      60 -42.4207
      61 -41.9717      62 -42.4144      63 -42.2416      64 -42.2414      65 -42.1397
      66 -41.5552      67 -42.6335      68 -42.2741      69 -42.3503      70 -42.1354
      71 -41.4555      72 -42.2782      73 -42.2033      74 -42.4214      75 -42.2468
      76 -42.0480      77 -42.2624      78 -42.2428      79 -42.1817      80 -41.9480
      81 -42.0602      82 -42.2514      83 -42.1871      84 -42.2796      85 -42.2629
      86 -41.6256      87 -41.9495      88 -42.2095      89 -42.2364      90 -42.2919
      91 -41.6176      92 -42.1220      93 -42.2200      94 -42.4596      95 -42.1413
      96 -41.7302      97 -42.0908
```

The point-charge model gives +0.107 eV for the images. Beyond 6.54 Å the 54 far atoms' potentials differ from the model's by −0.052 V, with a scatter of 0.062 V. So E_corr = 0.107 − (−1)(−0.052) = +0.055 eV.

E_defect − E_perfect = −1933.4810 − (−1920.5785) = −12.902 eV.

With the second sampling of k the same atoms gave this.

```
   1 F= -.19329217E+04 E0= -.19329217E+04  d E =-.548534E-12  mag=     7.0000
```

There the difference is −1932.9217 − (−1920.0327) = −12.889 eV. The error bar is √(0.013² + 0.062² + 0.000²), which is rounded to 0.07 eV.

Against the pure elements, with E_F = 0, E_f = −12.902 + (0.055) − (−14.159) + (−1)(2.986) = −1.67 ± 0.07 eV. It becomes −1.67 − (−2.07) = 0.39 eV when N-rich and −1.67 − (−4.38) = 2.71 eV when N-poor.

##### Charge −2

VASP printed this energy after each step of the relaxation, in eV, and then these last iterations.

```
   1 F= -.19289468E+04 E0= -.19289465E+04  d E =-.513540E-03  mag=     8.0000
   1 F= -.19294294E+04 E0= -.19294294E+04  d E =-.192943E+04  mag=     8.0000
   2 F= -.19295543E+04 E0= -.19295543E+04  d E =-.192955E+04  mag=     8.0000
   3 F= -.19296066E+04 E0= -.19296066E+04  d E =-.192961E+04  mag=     8.0000
   4 F= -.19296359E+04 E0= -.19296359E+04  d E =-.192964E+04  mag=     8.0000
   5 F= -.19296510E+04 E0= -.19296510E+04  d E =-.192965E+04  mag=     8.0000
   6 F= -.19296656E+04 E0= -.19296656E+04  d E =-.192967E+04  mag=     8.0000
   7 F= -.19296867E+04 E0= -.19296867E+04  d E =-.192969E+04  mag=     8.0000
   8 F= -.19296835E+04 E0= -.19296835E+04  d E =-.192968E+04  mag=     8.0000
   9 F= -.19297150E+04 E0= -.19297150E+04  d E =-.192971E+04  mag=     8.0000
  10 F= -.19297211E+04 E0= -.19297211E+04  d E =-.192972E+04  mag=     8.0000
  11 F= -.19297267E+04 E0= -.19297267E+04  d E =-.192973E+04  mag=     8.0000
  12 F= -.19297308E+04 E0= -.19297308E+04  d E =-.192973E+04  mag=     8.0000
  13 F= -.19297318E+04 E0= -.19297318E+04  d E =-.192973E+04  mag=     8.0000
  14 F= -.19297327E+04 E0= -.19297327E+04  d E =-.192973E+04  mag=     8.0000
  15 F= -.19297332E+04 E0= -.19297332E+04  d E =-.192973E+04  mag=     8.0000
  16 F= -.19297337E+04 E0= -.19297337E+04  d E =-.192973E+04  mag=     8.0000
  17 F= -.19297340E+04 E0= -.19297340E+04  d E =-.192973E+04  mag=     8.0000
   1 F= -.19297345E+04 E0= -.19297345E+04  d E =-.815505E-08  mag=     8.0000

       N       E                     dE             d eps       ncg     rms          rms(c)
...
DAV:   3    -0.192974867805E+04    0.17245E-01   -0.21336E-02  1848   0.353E-01    0.524E-01
DAV:   4    -0.192973514649E+04    0.13532E-01   -0.62593E-02  1960   0.524E-01    0.257E-01
DAV:   5    -0.192973582515E+04   -0.67866E-03   -0.16189E-02  1744   0.215E-01    0.237E-01
DAV:   6    -0.192973489505E+04    0.93010E-03   -0.54390E-03  1808   0.123E-01    0.131E-01
DAV:   7    -0.192973464339E+04    0.25167E-03   -0.22119E-03  1688   0.885E-02    0.917E-02
DAV:   8    -0.192973450606E+04    0.13733E-03   -0.32547E-04   936   0.499E-02
   1 F= -.19297345E+04 E0= -.19297345E+04  d E =-.815505E-08  mag=     8.0000

  free  energy   TOTEN  =     -1929.73450606 eV
  energy  without entropy=    -1929.73450605  energy(sigma->0) =    -1929.73450605
```

At this charge every ion could keep its nominal one. It started from PET-MAD's structure, slightly shaken. In 19 steps F fell by 0.79 eV, E0 ended at −1929.7345 eV, and the largest force ended at 0.061 eV/Å. The cell's moment is 8.00 μB, against 8.00 without the defect. The relaxation and the second sampling of k took 113 min of wall time on 16 CPU cores.

Its atoms are N 1 to 16, V 17 to 24, Se 25 to 57 and Ba 58 to 97. These are the relaxed atoms nearest to the defect, and any others that moved far, with the moments that VASP found in their spheres.

| Atom | From the defect (Å) | Offset x, y, z (Å) | Moved (Å) | Moment (μB) |
|---|---|---|---|---|
| Se57 (the defect's) | 0.00 | 0.00 0.00 0.00 |  | −0.02 |
| V20 | 2.53 | −0.57 0.08 2.47 | 0.18 | 1.29 |
| Ba87 | 2.91 | −0.07 0.34 −2.89 | 0.29 | 0.00 |
| N16 | 3.00 | 0.13 1.68 2.49 | 1.00 | −0.18 |
| Ba96 | 3.16 | 2.27 −2.09 0.72 | 0.27 | 0.01 |
| N7 | 3.17 | −0.25 −2.03 2.42 | 0.25 | −0.14 |
| Ba66 | 3.23 | −1.80 2.60 0.65 | 0.12 | 0.02 |
| Ba71 | 3.30 | −2.68 −1.87 0.50 | 0.22 | 0.02 |
| N2 | 3.42 | −2.54 0.26 2.27 | 0.19 | −0.13 |
| Ba81 | 3.47 | 2.10 2.67 0.75 | 0.33 | 0.01 |
| Se48 | 3.99 | 2.29 −1.99 −2.59 | 0.22 | 0.00 |
| Se28 | 4.12 | −2.45 −1.98 −2.65 | 0.14 | 0.00 |
| Se52 | 4.30 | 2.21 2.69 −2.52 | 0.03 | 0.00 |
| N9 | 4.30 | 4.27 −0.17 0.47 | 0.15 | −0.11 |

VASP's levels round the last filled one were these, in eV.

```
 spin component 1
 k-point     1 :       0.2300    0.2700    0.3330
  band No.  band energies     occupation
    383       2.6128      1.00000
    384       2.7004      1.00000
    385       2.7731      1.00000
    386       2.8571      1.00000
    387       2.9869      1.00000
    388       3.6491      1.00000
    389       3.7995      0.00000
    390       3.9023      0.00000
    391       3.9586      0.00000
    392       4.0608      0.00000
    393       4.1477      0.00000
    394       4.1930      0.00000
 spin component 2
 k-point     1 :       0.2300    0.2700    0.3330
  band No.  band energies     occupation
    375       1.2974      1.00000
    376       1.3655      1.00000
    377       1.4636      1.00000
    378       1.5481      1.00000
    379       1.6042      1.00000
    380       1.8720      1.00000
    381       3.7904      0.00000
    382       3.8679      0.00000
    383       3.9593      0.00000
    384       4.1026      0.00000
    385       4.1561      0.00000
    386       4.1919      0.00000
```

The mean potential at the atoms differs from the perfect cell's so that −0.048 eV is added to each, and the perfect cell's highest filled level, 2.966 eV, is taken away. The shares are from VASP's projections on the atoms.

| Spin | Band | Level (eV) | Filling | Atoms spanned | Largest shares |
|---|---|---|---|---|---|
| up | 388 | 0.64 | 1.00 | 10.5 | V20 25%, V23 13%, V17 8% |
| up | 389 | 0.79 | 0.00 | 42.7 | V20 6%, Ba58 3%, Ba79 3% |
| down | 380 | −1.14 | 1.00 | 7.7 | N16 24%, Se57 21%, Se35 11% |
| down | 381 | 0.78 | 0.00 | 41.9 | Ba83 4%, Ba78 4%, Ba68 4% |

VASP's potentials at the atoms were these, in eV.

```
       1 -67.6483       2 -67.9893       3 -68.0422       4 -67.5692       5 -67.9115
       6 -67.4288       7 -67.7454       8 -67.6800       9 -67.4990      10 -68.0051
      11 -67.8820      12 -67.5058      13 -67.8322      14 -67.4962      15 -68.1053
      16 -67.4650      17 -55.6292      18 -55.3612      19 -55.0586      20 -55.0470
      21 -55.1010      22 -55.2516      23 -55.0697      24 -55.3388      25 -59.1461
      26 -59.0285      27 -59.3197      28 -58.9755      29 -59.1742      30 -59.2323
      31 -59.4692      32 -59.1996      33 -59.0863      34 -59.0387      35 -59.0156
      36 -59.2701      37 -59.0969      38 -59.0417      39 -59.1167      40 -59.0815
      41 -59.0591      42 -59.0080      43 -59.2961      44 -59.2104      45 -59.1318
      46 -59.0970      47 -59.3084      48 -58.9579      49 -59.1221      50 -59.0163
      51 -59.4256      52 -59.0618      53 -59.1274      54 -59.1126      55 -59.2293
      56 -59.1860      57 -58.7136      58 -42.1154      59 -42.0763      60 -42.4736
      61 -41.9053      62 -42.3340      63 -42.2865      64 -42.2665      65 -42.0790
      66 -41.4884      67 -42.6645      68 -42.2821      69 -42.3798      70 -42.1313
      71 -41.4180      72 -42.2483      73 -42.2310      74 -42.4531      75 -42.2667
      76 -42.0470      77 -42.2467      78 -42.2778      79 -42.2214      80 -41.9232
      81 -42.0094      82 -42.2442      83 -42.2012      84 -42.2896      85 -42.2610
      86 -41.5885      87 -41.9545      88 -42.2433      89 -42.2791      90 -42.3078
      91 -41.6178      92 -42.1457      93 -42.2456      94 -42.4546      95 -42.1344
      96 -41.6938      97 -42.0949
```

The point-charge model gives +0.429 eV for the images. Beyond 6.54 Å the 56 far atoms' potentials differ from the model's by −0.073 V, with a scatter of 0.059 V. So E_corr = 0.429 − (−2)(−0.073) = +0.283 eV.

E_defect − E_perfect = −1929.7345 − (−1920.5785) = −9.156 eV.

With the second sampling of k the same atoms gave this.

```
   1 F= -.19292289E+04 E0= -.19292289E+04  d E =-.102098E-06  mag=     8.0000
```

There the difference is −1929.2288 − (−1920.0327) = −9.196 eV. The error bar is √(0.040² + 0.118² + 0.001²), which is rounded to 0.13 eV.

Against the pure elements, with E_F = 0, E_f = −9.156 + (0.283) − (−14.159) + (−2)(2.986) = −0.69 ± 0.13 eV. It becomes −0.69 − (−2.07) = 1.38 eV when N-rich and −0.69 − (−4.38) = 3.70 eV when N-poor.

##### Its transition levels

Its lowest states cross where E_F = (−2.09 − (−2.21))/1 = 0.13 eV, from +1 to 0 and E_F = (−1.67 − (−2.09))/1 = 0.41 eV, from 0 to −1.

#### The Se-on-N antisite, on site N8

##### Charge +1

VASP printed this energy after each step of the relaxation, in eV, and then these last iterations.

```
   1 F= -.19238033E+04 E0= -.19238033E+04  d E =-.716781E-30  mag=     8.0000
   1 F= -.19272586E+04 E0= -.19272586E+04  d E =-.192726E+04  mag=     8.0000
   2 F= -.19294832E+04 E0= -.19294832E+04  d E =-.192948E+04  mag=     8.0000
   3 F= -.19301832E+04 E0= -.19301832E+04  d E =-.193018E+04  mag=     8.0000
   4 F= -.19303614E+04 E0= -.19303614E+04  d E =-.193036E+04  mag=     8.0000
   5 F= -.19304306E+04 E0= -.19304306E+04  d E =-.193043E+04  mag=     8.0000
   6 F= -.19304671E+04 E0= -.19304671E+04  d E =-.193047E+04  mag=     8.0000
   7 F= -.19304961E+04 E0= -.19304961E+04  d E =-.193050E+04  mag=     8.0000
   8 F= -.19305152E+04 E0= -.19305152E+04  d E =-.193052E+04  mag=     8.0000
   9 F= -.19305301E+04 E0= -.19305301E+04  d E =-.193053E+04  mag=     8.0000
  10 F= -.19305391E+04 E0= -.19305391E+04  d E =-.193054E+04  mag=     8.0000
  11 F= -.19305471E+04 E0= -.19305471E+04  d E =-.193055E+04  mag=     8.0000
  12 F= -.19305530E+04 E0= -.19305530E+04  d E =-.193055E+04  mag=     8.0000
  13 F= -.19305578E+04 E0= -.19305578E+04  d E =-.193056E+04  mag=     8.0000
  14 F= -.19305619E+04 E0= -.19305619E+04  d E =-.193056E+04  mag=     8.0000
  15 F= -.19305645E+04 E0= -.19305645E+04  d E =-.193056E+04  mag=     8.0000
  16 F= -.19305663E+04 E0= -.19305663E+04  d E =-.193057E+04  mag=     8.0000
  17 F= -.19305677E+04 E0= -.19305677E+04  d E =-.193057E+04  mag=     8.0000
  18 F= -.19305690E+04 E0= -.19305690E+04  d E =-.193057E+04  mag=     8.0000
   1 F= -.19305703E+04 E0= -.19305703E+04  d E =-.954377E-13  mag=     8.0000

       N       E                     dE             d eps       ncg     rms          rms(c)
...
DAV:   5    -0.193057414153E+04   -0.43241E-02   -0.65900E-02  1912   0.465E-01    0.520E-01
DAV:   6    -0.193057191779E+04    0.22237E-02   -0.11979E-02  2320   0.183E-01    0.356E-01
DAV:   7    -0.193057096902E+04    0.94878E-03   -0.62502E-03  1728   0.139E-01    0.233E-01
DAV:   8    -0.193057075133E+04    0.21768E-03   -0.12543E-03  1352   0.778E-02    0.179E-01
DAV:   9    -0.193057042642E+04    0.32492E-03   -0.10335E-03  1264   0.770E-02    0.107E-01
DAV:  10    -0.193057030555E+04    0.12086E-03   -0.10884E-03  1376   0.772E-02
   1 F= -.19305703E+04 E0= -.19305703E+04  d E =-.954377E-13  mag=     8.0000

  free  energy   TOTEN  =     -1930.57030555 eV
  energy  without entropy=    -1930.57030555  energy(sigma->0) =    -1930.57030555
```

At this charge every ion could keep its nominal one. It started from the perfect crystal's positions, slightly shaken. In 20 steps F fell by 6.77 eV, E0 ended at −1930.5703 eV, and the largest force ended at 0.068 eV/Å. The cell's moment is 8.00 μB, against 8.00 without the defect. The relaxation and the second sampling of k took 138 min of wall time on 16 CPU cores.

Its atoms are N 1 to 15, V 16 to 23, Se 24 to 56 and Ba 57 to 96. These are the relaxed atoms nearest to the defect, and any others that moved far, with the moments that VASP found in their spheres.

| Atom | From the defect (Å) | Offset x, y, z (Å) | Moved (Å) | Moment (μB) |
|---|---|---|---|---|
| Se40 (the defect's) | 0.00 | 0.00 0.00 0.00 | 0.88 | −0.01 |
| V19 | 2.41 | −1.53 −1.14 1.48 | 0.24 | 1.66 |
| Ba80 | 3.07 | 1.63 2.55 −0.46 | 0.54 | 0.01 |
| Ba65 | 3.22 | −2.62 1.86 −0.28 | 0.20 | 0.02 |
| Ba95 | 3.29 | 1.61 −2.87 −0.14 | 0.18 | 0.00 |
| N7 | 3.42 | −1.15 −2.94 1.32 | 0.20 | −0.14 |
| Ba86 | 3.49 | −0.74 −0.45 −3.38 | 0.18 | 0.00 |
| N2 | 3.56 | −3.31 −0.58 1.19 | 0.14 | −0.14 |
| Ba79 | 3.76 | 1.18 1.35 3.30 | 0.16 | 0.01 |
| N9 | 3.82 | 3.64 −1.05 −0.49 | 0.18 | −0.12 |
| N14 | 4.04 | −0.65 3.97 −0.40 | 0.20 | −0.12 |
| Se34 | 4.15 | −1.25 −0.71 3.89 | 0.12 | −0.01 |
| V20 | 4.26 | 4.17 −0.10 0.88 | 0.05 | 1.19 |
| Se52 | 4.29 | 1.52 1.92 −3.53 | 0.15 | 0.00 |

VASP's levels round the last filled one were these, in eV.

```
 spin component 1
 k-point     1 :       0.2300    0.2700    0.3330
  band No.  band energies     occupation
    379       2.4928      1.00000
    380       2.5770      1.00000
    381       2.6783      1.00000
    382       2.7362      1.00000
    383       2.8715      1.00000
    384       2.9824      1.00000
    385       3.5747      0.00000
    386       3.7407      0.00000
    387       3.8191      0.00000
    388       3.9139      0.00000
    389       3.9690      0.00000
    390       4.0128      0.00000
 spin component 2
 k-point     1 :       0.2300    0.2700    0.3330
  band No.  band energies     occupation
    371       1.0962      1.00000
    372       1.1634      1.00000
    373       1.2200      1.00000
    374       1.3197      1.00000
    375       1.3762      1.00000
    376       1.4642      1.00000
    377       3.7833      0.00000
    378       3.8219      0.00000
    379       3.9264      0.00000
    380       4.0707      0.00000
    381       4.1081      0.00000
    382       4.1253      0.00000
```

The mean potential at the atoms differs from the perfect cell's so that −0.029 eV is added to each, and the perfect cell's highest filled level, 2.966 eV, is taken away. The shares are from VASP's projections on the atoms.

| Spin | Band | Level (eV) | Filling | Atoms spanned | Largest shares |
|---|---|---|---|---|---|
| up | 384 | −0.01 | 1.00 | 5.3 | V23 32%, V20 21%, V18 19% |
| up | 385 | 0.58 | 0.00 | 7.6 | V19 28%, V22 18%, V16 11% |
| down | 376 | −1.53 | 1.00 | 18.5 | N9 11%, N11 10%, N5 8% |
| down | 377 | 0.79 | 0.00 | 55.6 | V19 4%, V16 3%, Ba96 3% |

VASP's potentials at the atoms were these, in eV.

```
       1 -67.8200       2 -68.3280       3 -68.1691       4 -67.6563       5 -67.9445
       6 -67.7619       7 -68.3296       8 -67.6454       9 -67.4462      10 -67.8739
      11 -67.9010      12 -67.5934      13 -68.0305      14 -67.6004      15 -68.1108
      16 -55.7797      17 -55.4459      18 -55.0947      19 -55.0762      20 -55.0445
      21 -55.3401      22 -55.3839      23 -55.3273      24 -58.9915      25 -58.9031
      26 -59.3219      27 -59.1663      28 -59.0387      29 -59.0938      30 -59.4988
      31 -59.1691      32 -58.9737      33 -58.9141      34 -59.4313      35 -59.1929
      36 -59.0342      37 -59.0241      38 -59.2154      39 -59.1530      40 -59.3936
      41 -59.0224      42 -58.8895      43 -59.3138      44 -59.1072      45 -59.0910
      46 -58.9840      47 -59.2852      48 -59.0618      49 -58.9695      50 -58.8583
      51 -59.3288      52 -59.0871      53 -58.9826      54 -58.9484      55 -59.3030
      56 -59.1547      57 -42.1260      58 -42.1343      59 -42.4118      60 -41.8632
      61 -42.3368      62 -42.1554      63 -42.2093      64 -42.2374      65 -41.8226
      66 -42.6016      67 -42.1247      68 -42.2227      69 -42.3348      70 -41.6958
      71 -42.2292      72 -42.0918      73 -42.3402      74 -42.2756      75 -42.0701
      76 -42.2630      77 -42.1000      78 -42.0597      79 -42.5004      80 -41.6724
      81 -42.2029      82 -42.0790      83 -42.1961      84 -42.2007      85 -41.5866
      86 -42.4406      87 -42.0586      88 -42.1836      89 -42.1885      90 -41.4971
      91 -42.0499      92 -42.1183      93 -42.3166      94 -42.3830      95 -41.9661
      96 -42.5292
```

The point-charge model gives +0.107 eV for the images. Beyond 6.54 Å the 53 far atoms' potentials differ from the model's by −0.033 V, with a scatter of 0.058 V. So E_corr = 0.107 − (+1)(−0.033) = +0.140 eV.

E_defect − E_perfect = −1930.5703 − (−1920.5785) = −9.992 eV.

With the second sampling of k the same atoms gave this.

```
   1 F= -.19300235E+04 E0= -.19300235E+04  d E =-.260122E-12  mag=     8.0000
```

There the difference is −1930.0235 − (−1920.0327) = −9.991 eV. The error bar is √(0.001² + 0.058² + 0.001²), which is rounded to 0.06 eV.

Against the pure elements, with E_F = 0, E_f = −9.992 + (0.140) − (−14.159) + (−8.919) + (+1)(2.986) = −1.63 ± 0.06 eV. It becomes −1.63 − (−2.07) + (0.12) = 0.56 eV when N-rich and −1.63 − (−4.38) + (−2.19) = 0.56 eV when N-poor.

##### Charge 0

VASP printed this energy after each step of the relaxation, in eV, and then these last iterations.

```
   1 F= -.19266277E+04 E0= -.19266277E+04  d E =-.842712E-11  mag=     9.0002
   1 F= -.19270456E+04 E0= -.19270456E+04  d E =-.192705E+04  mag=     8.9968
   2 F= -.19271082E+04 E0= -.19271082E+04  d E =-.192711E+04  mag=     8.9988
   3 F= -.19271381E+04 E0= -.19271381E+04  d E =-.192714E+04  mag=     8.9996
   4 F= -.19271582E+04 E0= -.19271582E+04  d E =-.192716E+04  mag=     9.0004
   5 F= -.19271664E+04 E0= -.19271664E+04  d E =-.192717E+04  mag=     9.0013
   6 F= -.19271726E+04 E0= -.19271726E+04  d E =-.192717E+04  mag=     9.0005
   7 F= -.19271768E+04 E0= -.19271768E+04  d E =-.192718E+04  mag=     8.9986
   8 F= -.19271798E+04 E0= -.19271798E+04  d E =-.192718E+04  mag=     9.0006
   9 F= -.19271813E+04 E0= -.19271813E+04  d E =-.192718E+04  mag=     8.9991
  10 F= -.19271826E+04 E0= -.19271826E+04  d E =-.192718E+04  mag=     8.9984
  11 F= -.19271835E+04 E0= -.19271835E+04  d E =-.192718E+04  mag=     9.0001
  12 F= -.19271845E+04 E0= -.19271845E+04  d E =-.192718E+04  mag=     9.0003
  13 F= -.19271851E+04 E0= -.19271851E+04  d E =-.192719E+04  mag=     8.9995
  14 F= -.19271855E+04 E0= -.19271855E+04  d E =-.192719E+04  mag=     8.9996
  15 F= -.19271859E+04 E0= -.19271859E+04  d E =-.192719E+04  mag=     9.0001
   1 F= -.19271863E+04 E0= -.19271863E+04  d E =-.139865E-19  mag=     9.0000

       N       E                     dE             d eps       ncg     rms          rms(c)
...
DAV:   2    -0.192721013905E+04    0.10968E-01   -0.89685E-02  1712   0.666E-01    0.732E-01
DAV:   3    -0.192719496422E+04    0.15175E-01   -0.18683E-02  1752   0.333E-01    0.466E-01
DAV:   4    -0.192718606465E+04    0.88996E-02   -0.42771E-02  1808   0.435E-01    0.174E-01
DAV:   5    -0.192718674714E+04   -0.68249E-03   -0.10273E-02  1864   0.183E-01    0.185E-01
DAV:   6    -0.192718638589E+04    0.36125E-03   -0.28976E-03  1696   0.892E-02    0.103E-01
DAV:   7    -0.192718632437E+04    0.61512E-04   -0.42144E-04   992   0.504E-02
   1 F= -.19271863E+04 E0= -.19271863E+04  d E =-.139865E-19  mag=     9.0000

  free  energy   TOTEN  =     -1927.18632437 eV
  energy  without entropy=    -1927.18632437  energy(sigma->0) =    -1927.18632437
```

It has 1 electron more than the nominal charges would give. It started from PET-MAD's structure, with the bonds round one or two ions bent to hold the extra charge, slightly shaken. In 17 steps F fell by 0.56 eV, E0 ended at −1927.1863 eV, and the largest force ended at 0.033 eV/Å. The cell's moment is 9.00 μB, against 8.00 without the defect. The relaxation and the second sampling of k took 101 min of wall time on 16 CPU cores.

Its atoms are N 1 to 15, V 16 to 23, Se 24 to 56 and Ba 57 to 96. These are the relaxed atoms nearest to the defect, and any others that moved far, with the moments that VASP found in their spheres.

| Atom | From the defect (Å) | Offset x, y, z (Å) | Moved (Å) | Moment (μB) |
|---|---|---|---|---|
| Se40 (the defect's) | 0.00 | 0.00 0.00 0.00 | 0.97 | −0.01 |
| V19 | 2.44 | −1.46 −1.07 1.64 | 0.24 | 1.80 |
| Ba80 | 3.07 | 1.71 2.53 −0.32 | 0.46 | 0.01 |
| Ba65 | 3.20 | −2.59 1.87 −0.17 | 0.24 | 0.02 |
| Ba95 | 3.28 | 1.66 −2.83 −0.03 | 0.17 | 0.00 |
| Ba86 | 3.38 | −0.66 −0.40 −3.29 | 0.16 | 0.01 |
| N7 | 3.42 | −1.01 −2.89 1.54 | 0.23 | −0.20 |
| N2 | 3.51 | −3.21 −0.53 1.33 | 0.14 | −0.17 |
| N9 | 3.86 | 3.71 −0.99 −0.38 | 0.17 | −0.12 |
| Ba79 | 3.91 | 1.24 1.40 3.44 | 0.13 | 0.01 |
| N14 | 4.02 | −0.55 3.97 −0.28 | 0.18 | −0.12 |
| Se52 | 4.25 | 1.61 1.97 −3.41 | 0.15 | 0.00 |
| Se34 | 4.26 | −1.12 −0.65 4.06 | 0.12 | −0.01 |
| V20 | 4.38 | 4.26 −0.05 0.99 | 0.05 | 1.17 |

VASP's levels round the last filled one were these, in eV.

```
 spin component 1
 k-point     1 :       0.2300    0.2700    0.3330
  band No.  band energies     occupation
    380       2.6825      1.00000
    381       2.7276      1.00000
    382       2.7815      1.00000
    383       2.8936      1.00000
    384       2.9639      1.00000
    385       3.1365      1.00000
    386       3.7333      0.00000
    387       3.7607      0.00000
    388       3.8929      0.00000
    389       3.9941      0.00000
    390       4.0207      0.00000
    391       4.0768      0.00000
 spin component 2
 k-point     1 :       0.2300    0.2700    0.3330
  band No.  band energies     occupation
    371       1.1193      1.00000
    372       1.1927      1.00000
    373       1.2657      1.00000
    374       1.3343      1.00000
    375       1.3997      1.00000
    376       1.4843      1.00000
    377       3.7838      0.00000
    378       3.8486      0.00000
    379       3.9050      0.00000
    380       4.0942      0.00000
    381       4.1118      0.00000
    382       4.1373      0.00000
```

The mean potential at the atoms differs from the perfect cell's so that −0.048 eV is added to each, and the perfect cell's highest filled level, 2.966 eV, is taken away. The shares are from VASP's projections on the atoms.

| Spin | Band | Level (eV) | Filling | Atoms spanned | Largest shares |
|---|---|---|---|---|---|
| up | 385 | 0.12 | 1.00 | 4.5 | V19 38%, V22 22%, V16 15% |
| up | 386 | 0.72 | 0.00 | 13.1 | V19 23%, V22 10%, V16 8% |
| down | 376 | −1.53 | 1.00 | 19.5 | N5 10%, N9 10%, N4 8% |
| down | 377 | 0.77 | 0.00 | 54.6 | Ba66 3%, Ba63 3%, Ba67 3% |

E_defect − E_perfect = −1927.1863 − (−1920.5785) = −6.608 eV.

With the second sampling of k the same atoms gave this.

```
   1 F= -.19266323E+04 E0= -.19266323E+04  d E =-.482376E-20  mag=     8.9999
```

There the difference is −1926.6323 − (−1920.0327) = −6.600 eV. The error bar is √(0.008² + 0.000²), which is rounded to 0.01 eV.

Against the pure elements, with E_F = 0, E_f = −6.608 − (−14.159) + (−8.919) = −1.37 ± 0.01 eV. It becomes −1.37 − (−2.07) + (0.12) = 0.82 eV when N-rich and −1.37 − (−4.38) + (−2.19) = 0.82 eV when N-poor.

##### Charge −1

VASP printed this energy after each step of the relaxation, in eV, and then these last iterations.

```
   1 F= -.19147147E+04 E0= -.19147143E+04  d E =-.689098E-03  mag=     9.9743
   1 F= -.19189962E+04 E0= -.19189956E+04  d E =-.191900E+04  mag=     9.9731
   2 F= -.19220767E+04 E0= -.19220761E+04  d E =-.192208E+04  mag=     9.9623
   3 F= -.19229986E+04 E0= -.19229982E+04  d E =-.192300E+04  mag=     9.9731
   4 F= -.19232592E+04 E0= -.19232587E+04  d E =-.192326E+04  mag=     9.9911
   5 F= -.19233351E+04 E0= -.19233343E+04  d E =-.192334E+04  mag=     9.9997
   6 F= -.19233819E+04 E0= -.19233813E+04  d E =-.192338E+04  mag=     9.9953
   7 F= -.19234180E+04 E0= -.19234180E+04  d E =-.192342E+04  mag=     9.9992
   8 F= -.19234550E+04 E0= -.19234550E+04  d E =-.192345E+04  mag=     9.9994
   9 F= -.19234780E+04 E0= -.19234780E+04  d E =-.192348E+04  mag=    10.0009
  10 F= -.19234912E+04 E0= -.19234912E+04  d E =-.192349E+04  mag=     9.9999
  11 F= -.19234991E+04 E0= -.19234991E+04  d E =-.192350E+04  mag=    10.0026
  12 F= -.19235040E+04 E0= -.19235040E+04  d E =-.192350E+04  mag=     9.9999
  13 F= -.19235101E+04 E0= -.19235101E+04  d E =-.192351E+04  mag=     9.9997
  14 F= -.19235177E+04 E0= -.19235177E+04  d E =-.192352E+04  mag=    10.0000
  15 F= -.19235229E+04 E0= -.19235229E+04  d E =-.192352E+04  mag=     9.9989
  16 F= -.19235276E+04 E0= -.19235276E+04  d E =-.192353E+04  mag=     9.9993
  17 F= -.19235316E+04 E0= -.19235316E+04  d E =-.192353E+04  mag=    10.0014
  18 F= -.19235378E+04 E0= -.19235378E+04  d E =-.192354E+04  mag=     9.9988
  19 F= -.19235422E+04 E0= -.19235422E+04  d E =-.192354E+04  mag=    10.0006
  20 F= -.19235461E+04 E0= -.19235461E+04  d E =-.192355E+04  mag=    10.0005
  21 F= -.19235501E+04 E0= -.19235501E+04  d E =-.192355E+04  mag=    10.0000
  22 F= -.19235535E+04 E0= -.19235535E+04  d E =-.192355E+04  mag=    10.0002
  23 F= -.19235568E+04 E0= -.19235568E+04  d E =-.192356E+04  mag=     9.9992
  24 F= -.19235600E+04 E0= -.19235600E+04  d E =-.192356E+04  mag=    10.0000
   1 F= -.19235627E+04 E0= -.19235627E+04  d E =-.349714E-13  mag=    10.0000
   1 F= -.19235583E+04 E0= -.19235583E+04  d E =-.289973E-16  mag=     9.9999
   1 F= -.19235665E+04 E0= -.19235665E+04  d E =-.172866E-15  mag=    10.0000
   1 F= -.19235645E+04 E0= -.19235645E+04  d E =-.611865E-17  mag=    10.0000

       N       E                     dE             d eps       ncg     rms          rms(c)
...
DAV:  10    -0.192356427777E+04    0.72972E-02   -0.85723E-02  2168   0.567E-01    0.345E-01
DAV:  11    -0.192356470632E+04   -0.42854E-03   -0.24369E-02  1776   0.264E-01    0.322E-01
DAV:  12    -0.192356481833E+04   -0.11201E-03   -0.91650E-03  1784   0.134E-01    0.262E-01
DAV:  13    -0.192356480063E+04    0.17700E-04   -0.10872E-02  1920   0.169E-01    0.199E-01
DAV:  14    -0.192356460363E+04    0.19700E-03   -0.38687E-03  1712   0.130E-01    0.123E-01
DAV:  15    -0.192356453079E+04    0.72837E-04   -0.96180E-04  1256   0.638E-02
   1 F= -.19235645E+04 E0= -.19235645E+04  d E =-.611865E-17  mag=    10.0000

  free  energy   TOTEN  =     -1923.56453079 eV
  energy  without entropy=    -1923.56453079  energy(sigma->0) =    -1923.56453079
```

It has 2 electrons more than the nominal charges would give. It started from the perfect crystal's positions, with the bonds round one or two ions bent to hold the extra charge, slightly shaken. In 29 steps F fell by 8.85 eV, E0 ended at −1923.5645 eV, and the largest force ended at 0.148 eV/Å. The cell's moment is 10.00 μB, against 8.00 without the defect. The relaxation and the second sampling of k took 177 min of wall time on 16 CPU cores.

Its atoms are N 1 to 15, V 16 to 23, Se 24 to 56 and Ba 57 to 96. These are the relaxed atoms nearest to the defect, and any others that moved far, with the moments that VASP found in their spheres.

| Atom | From the defect (Å) | Offset x, y, z (Å) | Moved (Å) | Moment (μB) |
|---|---|---|---|---|
| Se40 (the defect's) | 0.00 | 0.00 0.00 0.00 | 1.13 | −0.01 |
| V19 | 2.48 | −1.41 −0.95 1.81 | 0.22 | 2.04 |
| Ba80 | 3.09 | 1.75 2.55 −0.11 | 0.41 | 0.01 |
| Ba65 | 3.21 | −2.57 1.92 −0.01 | 0.28 | 0.03 |
| Ba86 | 3.23 | −0.60 −0.32 −3.16 | 0.13 | 0.01 |
| Ba95 | 3.24 | 1.68 −2.77 0.13 | 0.18 | 0.02 |
| N7 | 3.46 | −0.99 −2.84 1.72 | 0.27 | −0.21 |
| N2 | 3.57 | −3.18 −0.43 1.56 | 0.20 | −0.16 |
| N9 | 3.89 | 3.77 −0.94 −0.20 | 0.17 | −0.11 |
| N14 | 4.03 | −0.52 4.00 −0.12 | 0.21 | −0.12 |
| Ba79 | 4.10 | 1.28 1.43 3.63 | 0.12 | 0.02 |
| Se52 | 4.17 | 1.67 2.06 −3.22 | 0.15 | 0.00 |
| Ba70 | 4.40 | −3.48 −2.69 −0.09 | 0.06 | 0.03 |
| Se48 | 4.43 | 1.62 −2.69 −3.12 | 0.05 | 0.00 |

VASP's levels round the last filled one were these, in eV.

```
 spin component 1
 k-point     1 :       0.2300    0.2700    0.3330
  band No.  band energies     occupation
    381       2.7476      1.00000
    382       2.8200      1.00000
    383       2.8994      1.00000
    384       2.9576      1.00000
    385       3.1650      1.00000
    386       3.4945      1.00000
    387       3.7392      0.00000
    388       3.8659      0.00000
    389       3.9570      0.00000
    390       4.0289      0.00000
    391       4.0694      0.00000
    392       4.1510      0.00000
 spin component 2
 k-point     1 :       0.2300    0.2700    0.3330
  band No.  band energies     occupation
    371       1.1785      1.00000
    372       1.2416      1.00000
    373       1.3182      1.00000
    374       1.3674      1.00000
    375       1.4415      1.00000
    376       1.5271      1.00000
    377       3.7714      0.00000
    378       3.8560      0.00000
    379       3.8837      0.00000
    380       4.0997      0.00000
    381       4.1118      0.00000
    382       4.1390      0.00000
```

The mean potential at the atoms differs from the perfect cell's so that −0.060 eV is added to each, and the perfect cell's highest filled level, 2.966 eV, is taken away. The shares are from VASP's projections on the atoms.

| Spin | Band | Level (eV) | Filling | Atoms spanned | Largest shares |
|---|---|---|---|---|---|
| up | 385 | 0.14 | 1.00 | 4.1 | V19 43%, V16 19%, V22 12% |
| up | 386 | 0.47 | 1.00 | 6.7 | V19 33%, V22 16%, V16 7% |
| up | 387 | 0.71 | 0.00 | 53.8 | V16 4%, V17 3%, V19 3% |
| down | 376 | −1.50 | 1.00 | 20.9 | N9 10%, N5 8%, N11 7% |
| down | 377 | 0.74 | 0.00 | 50.9 | Ba66 3%, Ba67 3%, Ba63 3% |

VASP's potentials at the atoms were these, in eV.

```
       1 -67.4637       2 -67.7639       3 -67.9089       4 -67.5482       5 -67.8928
       6 -67.3765       7 -67.9021       8 -67.6597       9 -67.4343      10 -67.9149
      11 -67.8493      12 -67.5007      13 -67.9054      14 -67.6025      15 -68.1191
      16 -55.0524      17 -55.3183      18 -55.1138      19 -54.1657      20 -55.0505
      21 -55.2217      22 -54.8462      23 -55.3413      24 -59.1005      25 -59.0058
      26 -59.2571      27 -59.1652      28 -59.1449      29 -59.1956      30 -59.2918
      31 -59.2162      32 -59.0904      33 -59.0072      34 -59.2108      35 -59.2336
      36 -59.0803      37 -59.0737      38 -59.2551      39 -59.1824      40 -59.0973
      41 -59.0643      42 -58.9795      43 -59.2992      44 -59.1984      45 -59.1055
      46 -59.0904      47 -59.3120      48 -59.0749      49 -59.0551      50 -58.9681
      51 -59.3681      52 -59.1432      53 -59.0921      54 -59.0745      55 -59.1699
      56 -59.2163      57 -42.2261      58 -42.1313      59 -42.4588      60 -41.7306
      61 -42.2225      62 -42.2525      63 -42.3015      64 -42.1220      65 -41.7040
      66 -42.6867      67 -42.2345      68 -42.2846      69 -42.1338      70 -41.5876
      71 -42.1291      72 -42.2152      73 -42.3804      74 -42.2941      75 -42.0439
      76 -42.3233      77 -42.2288      78 -42.1886      79 -42.5666      80 -41.7931
      81 -42.2501      82 -42.1940      83 -42.2422      84 -42.2026      85 -41.6131
      86 -42.3144      87 -42.1840      88 -42.2827      89 -42.2249      90 -41.5062
      91 -42.1262      92 -42.2253      93 -42.4030      94 -42.1731      95 -41.8232
      96 -42.4123
```

The point-charge model gives +0.107 eV for the images. Beyond 6.54 Å the 52 far atoms' potentials differ from the model's by −0.055 V, with a scatter of 0.037 V. So E_corr = 0.107 − (−1)(−0.055) = +0.052 eV.

E_defect − E_perfect = −1923.5645 − (−1920.5785) = −2.986 eV.

With the second sampling of k the same atoms gave this.

```
   1 F= -.19230624E+04 E0= -.19230624E+04  d E =-.328970E-11  mag=    10.0000
```

There the difference is −1923.0624 − (−1920.0327) = −3.030 eV. The error bar is √(0.044² + 0.037² + 0.005²), which is rounded to 0.06 eV.

Against the pure elements, with E_F = 0, E_f = −2.986 + (0.052) − (−14.159) + (−8.919) + (−1)(2.986) = −0.68 ± 0.06 eV. It becomes −0.68 − (−2.07) + (0.12) = 1.51 eV when N-rich and −0.68 − (−4.38) + (−2.19) = 1.51 eV when N-poor.

##### Its transition levels

Its lowest states cross where E_F = (−1.37 − (−1.63))/1 = 0.26 eV, from +1 to 0.

#### The N vacancy, on site N6

##### Charge +3

VASP printed this energy after each step of the relaxation, in eV, and then these last iterations.

```
   1 F= -.19175230E+04 E0= -.19175230E+04  d E =-.250439E-13  mag=     8.0000
   1 F= -.19182524E+04 E0= -.19182524E+04  d E =-.191825E+04  mag=     8.0000
   2 F= -.19187816E+04 E0= -.19187816E+04  d E =-.191878E+04  mag=     8.0000
   3 F= -.19189394E+04 E0= -.19189394E+04  d E =-.191894E+04  mag=     8.0000
   4 F= -.19190246E+04 E0= -.19190246E+04  d E =-.191902E+04  mag=     8.0000
   5 F= -.19190810E+04 E0= -.19190810E+04  d E =-.191908E+04  mag=     8.0000
   6 F= -.19191039E+04 E0= -.19191039E+04  d E =-.191910E+04  mag=     8.0000
   7 F= -.19191166E+04 E0= -.19191166E+04  d E =-.191912E+04  mag=     8.0000
   8 F= -.19191234E+04 E0= -.19191234E+04  d E =-.191912E+04  mag=     8.0000
   9 F= -.19191265E+04 E0= -.19191265E+04  d E =-.191913E+04  mag=     8.0000
  10 F= -.19191285E+04 E0= -.19191285E+04  d E =-.191913E+04  mag=     8.0000
  11 F= -.19191289E+04 E0= -.19191289E+04  d E =-.191913E+04  mag=     8.0000
  12 F= -.19191296E+04 E0= -.19191296E+04  d E =-.191913E+04  mag=     8.0000
  13 F= -.19191298E+04 E0= -.19191298E+04  d E =-.191913E+04  mag=     8.0000
  14 F= -.19191301E+04 E0= -.19191301E+04  d E =-.191913E+04  mag=     8.0000
  15 F= -.19191303E+04 E0= -.19191303E+04  d E =-.191913E+04  mag=     8.0000
  16 F= -.19191305E+04 E0= -.19191305E+04  d E =-.191913E+04  mag=     8.0000
   1 F= -.19191308E+04 E0= -.19191308E+04  d E =-.221881E-11  mag=     8.0000

       N       E                     dE             d eps       ncg     rms          rms(c)
...
DAV:   3    -0.191913633698E+04    0.76342E-02   -0.97955E-03  1744   0.236E-01    0.338E-01
DAV:   4    -0.191913117511E+04    0.51619E-02   -0.28428E-02  1912   0.340E-01    0.207E-01
DAV:   5    -0.191913143594E+04   -0.26083E-03   -0.60076E-03  1776   0.136E-01    0.176E-01
DAV:   6    -0.191913104752E+04    0.38843E-03   -0.20377E-03  1520   0.750E-02    0.104E-01
DAV:   7    -0.191913083778E+04    0.20974E-03   -0.10312E-03  1400   0.699E-02    0.702E-02
DAV:   8    -0.191913076621E+04    0.71566E-04   -0.63176E-04  1160   0.505E-02
   1 F= -.19191308E+04 E0= -.19191308E+04  d E =-.221881E-11  mag=     8.0000

  free  energy   TOTEN  =     -1919.13076621 eV
  energy  without entropy=    -1919.13076621  energy(sigma->0) =    -1919.13076621
```

At this charge every ion could keep its nominal one. It started from the perfect crystal's positions, slightly shaken. In 18 steps F fell by 1.61 eV, E0 ended at −1919.1308 eV, and the largest force ended at 0.025 eV/Å. The cell's moment is 8.00 μB, against 8.00 without the defect. The relaxation and the second sampling of k took 117 min of wall time on 16 CPU cores.

Its atoms are N 1 to 15, V 16 to 23, Se 24 to 55 and Ba 56 to 95. These are the relaxed atoms nearest to the defect, and any others that moved far, with the moments that VASP found in their spheres.

| Atom | From the defect (Å) | Offset x, y, z (Å) | Moved (Å) | Moment (μB) |
|---|---|---|---|---|
| V18 | 2.00 | −0.89 0.69 1.65 | 0.29 | 2.17 |
| Ba64 | 2.90 | −1.98 −2.11 0.08 | 0.04 | 0.05 |
| N14 | 2.94 | −0.48 2.47 1.51 | 0.12 | −0.20 |
| N5 | 3.12 | −2.75 0.24 1.45 | 0.08 | −0.17 |
| Ba79 | 3.17 | 2.29 −2.19 0.01 | 0.45 | 0.02 |
| Ba80 | 3.29 | −0.34 0.30 −3.26 | 0.43 | 0.01 |
| Ba74 | 3.45 | 2.10 2.73 0.24 | 0.12 | 0.01 |
| N15 | 3.85 | 0.24 −3.68 1.09 | 0.07 | −0.10 |
| N12 | 3.92 | 3.89 0.52 0.06 | 0.13 | −0.07 |
| Ba89 | 4.00 | −3.15 2.46 −0.15 | 0.13 | 0.02 |
| Se38 | 4.09 | −0.69 −0.14 4.03 | 0.18 | −0.01 |
| Se51 | 4.18 | 1.90 −2.06 −3.10 | 0.03 | 0.00 |
| Se31 | 4.38 | 1.91 2.59 −2.98 | 0.08 | 0.00 |
| Se39 | 4.48 | −2.62 −2.03 −3.01 | 0.01 | 0.00 |

VASP's levels round the last filled one were these, in eV.

```
 spin component 1
 k-point     1 :       0.2300    0.2700    0.3330
  band No.  band energies     occupation
    375       2.3666      1.00000
    376       2.4130      1.00000
    377       2.4998      1.00000
    378       2.6080      1.00000
    379       2.6433      1.00000
    380       2.7272      1.00000
    381       3.4988      0.00000
    382       3.6247      0.00000
    383       3.6768      0.00000
    384       3.7761      0.00000
    385       3.8474      0.00000
    386       3.9176      0.00000
 spin component 2
 k-point     1 :       0.2300    0.2700    0.3330
  band No.  band energies     occupation
    367       0.9955      1.00000
    368       1.0219      1.00000
    369       1.0551      1.00000
    370       1.0723      1.00000
    371       1.1725      1.00000
    372       1.2803      1.00000
    373       3.6636      0.00000
    374       3.7834      0.00000
    375       3.8279      0.00000
    376       3.8987      0.00000
    377       3.9786      0.00000
    378       4.0357      0.00000
```

The mean potential at the atoms differs from the perfect cell's so that +0.059 eV is added to each, and the perfect cell's highest filled level, 2.966 eV, is taken away. The shares are from VASP's projections on the atoms.

| Spin | Band | Level (eV) | Filling | Atoms spanned | Largest shares |
|---|---|---|---|---|---|
| up | 380 | −0.18 | 1.00 | 10 | V23 19%, V17 16%, V18 11% |
| up | 381 | 0.59 | 0.00 | 10.4 | V18 25%, V19 12%, V16 7% |
| down | 372 | −1.63 | 1.00 | 9.4 | N13 24%, N12 16%, Se54 11% |
| down | 373 | 0.76 | 0.00 | 21.4 | V18 15%, Ba64 8%, V16 6% |

VASP's potentials at the atoms were these, in eV.

```
       1 -68.0424       2 -68.4072       3 -68.3491       4 -67.7691       5 -68.2564
       6 -67.7553       7 -68.2346       8 -68.0092       9 -68.0780      10 -68.3783
      11 -68.3644      12 -67.8031      13 -68.0593      14 -68.3608      15 -68.0266
      16 -55.9746      17 -55.5231      18 -54.7699      19 -55.5995      20 -55.9673
      21 -55.6774      22 -55.3664      23 -55.6286      24 -58.9459      25 -59.0301
      26 -59.3628      27 -59.1091      28 -59.0218      29 -59.0004      30 -59.6253
      31 -59.1431      32 -58.9242      33 -58.8783      34 -59.4330      35 -59.1647
      36 -58.9620      37 -58.8962      38 -59.4357      39 -59.2132      40 -58.9577
      41 -58.8445      42 -59.3854      43 -59.1740      44 -58.9894      45 -59.0145
      46 -59.5853      47 -59.1162      48 -58.9501      49 -58.8842      50 -59.4449
      51 -59.2677      52 -58.9622      53 -58.9046      54 -59.2855      55 -59.1187
      56 -42.0341      57 -42.0446      58 -42.4339      59 -42.0228      60 -42.2835
      61 -42.1088      62 -42.0854      63 -42.3759      64 -42.1122      65 -42.5331
      66 -42.0481      67 -42.1686      68 -42.3208      69 -41.7460      70 -42.1824
      71 -42.0854      72 -42.3149      73 -42.3989      74 -42.2259      75 -42.3401
      76 -42.0754      77 -42.0530      78 -42.4544      79 -42.2780      80 -42.5183
      81 -42.0610      82 -42.1433      83 -42.3282      84 -41.7925      85 -42.5353
      86 -42.1193      87 -42.1635      88 -42.3580      89 -41.8430      90 -42.2640
      91 -42.0526      92 -42.2981      93 -42.3416      94 -42.1701      95 -42.3237
```

The point-charge model gives +0.965 eV for the images. Beyond 6.54 Å the 54 far atoms' potentials differ from the model's by +0.060 V, with a scatter of 0.094 V. So E_corr = 0.965 − (+3)(0.060) = +0.785 eV.

E_defect − E_perfect = −1919.1308 − (−1920.5785) = 1.448 eV.

With the second sampling of k the same atoms gave this.

```
   1 F= -.19185943E+04 E0= -.19185943E+04  d E =-.133153E-13  mag=     8.0002
```

There the difference is −1918.5943 − (−1920.0327) = 1.438 eV. The error bar is √(0.009² + 0.281² + 0.000²), which is rounded to 0.28 eV.

Against the pure elements, with E_F = 0, E_f = 1.448 + (0.785) + (−8.919) + (+3)(2.986) = 2.27 ± 0.28 eV. It becomes 2.27 + (0.12) = 2.39 eV when N-rich and 2.27 + (−2.19) = 0.08 eV when N-poor.

##### Charge +2

VASP printed this energy after each step of the relaxation, in eV, and then these last iterations.

```
   1 F= -.19142738E+04 E0= -.19142738E+04  d E =-.417786E-55  mag=     7.0000
   1 F= -.19149700E+04 E0= -.19149700E+04  d E =-.191497E+04  mag=     9.0022
   2 F= -.19153462E+04 E0= -.19153462E+04  d E =-.191535E+04  mag=     8.9996
   3 F= -.19155033E+04 E0= -.19155033E+04  d E =-.191550E+04  mag=     8.9982
   4 F= -.19155938E+04 E0= -.19155938E+04  d E =-.191559E+04  mag=     8.9995
   5 F= -.19156685E+04 E0= -.19156685E+04  d E =-.191567E+04  mag=     8.9984
   6 F= -.19157098E+04 E0= -.19157098E+04  d E =-.191571E+04  mag=     8.9993
   7 F= -.19157424E+04 E0= -.19157424E+04  d E =-.191574E+04  mag=     8.9996
   8 F= -.19157552E+04 E0= -.19157552E+04  d E =-.191576E+04  mag=     8.9999
   9 F= -.19157621E+04 E0= -.19157621E+04  d E =-.191576E+04  mag=     8.9997
  10 F= -.19157673E+04 E0= -.19157673E+04  d E =-.191577E+04  mag=     8.9998
  11 F= -.19157691E+04 E0= -.19157691E+04  d E =-.191577E+04  mag=     9.0007
  12 F= -.19157709E+04 E0= -.19157709E+04  d E =-.191577E+04  mag=     9.0008
  13 F= -.19157717E+04 E0= -.19157717E+04  d E =-.191577E+04  mag=     9.0001
  14 F= -.19157727E+04 E0= -.19157727E+04  d E =-.191577E+04  mag=     8.9990
  15 F= -.19157734E+04 E0= -.19157734E+04  d E =-.191577E+04  mag=     8.9999
  16 F= -.19157740E+04 E0= -.19157740E+04  d E =-.191577E+04  mag=     9.0009
  17 F= -.19157743E+04 E0= -.19157743E+04  d E =-.191577E+04  mag=     8.9998
  18 F= -.19157747E+04 E0= -.19157747E+04  d E =-.191577E+04  mag=     8.9998
   1 F= -.19157750E+04 E0= -.19157750E+04  d E =-.597211E-53  mag=     9.0000

       N       E                     dE             d eps       ncg     rms          rms(c)
...
DAV:   5    -0.191577711372E+04   -0.20132E-02   -0.25651E-02  1856   0.273E-01    0.296E-01
DAV:   6    -0.191577622570E+04    0.88803E-03   -0.40151E-03  1864   0.110E-01    0.186E-01
DAV:   7    -0.191577565532E+04    0.57038E-03   -0.23702E-03  1664   0.101E-01    0.114E-01
DAV:   8    -0.191577541596E+04    0.23936E-03   -0.11174E-03  1376   0.730E-02    0.848E-02
DAV:   9    -0.191577515825E+04    0.25770E-03   -0.32610E-04   952   0.588E-02    0.642E-02
DAV:  10    -0.191577504295E+04    0.11531E-03   -0.11789E-03  1488   0.636E-02
   1 F= -.19157750E+04 E0= -.19157750E+04  d E =-.597211E-53  mag=     9.0000

  free  energy   TOTEN  =     -1915.77504295 eV
  energy  without entropy=    -1915.77504295  energy(sigma->0) =    -1915.77504295
```

It has 1 electron more than the nominal charges would give. It started from the perfect crystal's positions, with the bonds round one or two ions bent to hold the extra charge, slightly shaken. In 20 steps F fell by 1.50 eV, E0 ended at −1915.7750 eV, and the largest force ended at 0.070 eV/Å. The cell's moment is 9.00 μB, against 8.00 without the defect. The relaxation and the second sampling of k took 139 min of wall time on 16 CPU cores.

Its atoms are N 1 to 15, V 16 to 23, Se 24 to 55 and Ba 56 to 95. These are the relaxed atoms nearest to the defect, and any others that moved far, with the moments that VASP found in their spheres.

| Atom | From the defect (Å) | Offset x, y, z (Å) | Moved (Å) | Moment (μB) |
|---|---|---|---|---|
| V18 | 1.95 | −0.86 0.69 1.61 | 0.25 | 2.27 |
| Ba64 | 2.89 | −1.98 −2.10 0.09 | 0.03 | 0.06 |
| N14 | 2.94 | −0.48 2.49 1.49 | 0.12 | −0.22 |
| Ba79 | 3.10 | 2.26 −2.12 0.01 | 0.38 | 0.03 |
| N5 | 3.13 | −2.75 0.22 1.46 | 0.09 | −0.16 |
| Ba80 | 3.27 | −0.35 0.31 −3.24 | 0.41 | 0.01 |
| Ba74 | 3.46 | 2.09 2.74 0.22 | 0.12 | 0.01 |
| N15 | 3.82 | 0.24 −3.65 1.10 | 0.04 | −0.10 |
| N12 | 3.92 | 3.88 0.58 0.02 | 0.07 | −0.08 |
| Ba89 | 3.99 | −3.11 2.49 −0.10 | 0.08 | 0.02 |
| Se38 | 4.07 | −0.67 −0.15 4.01 | 0.16 | −0.01 |
| Se51 | 4.18 | 1.89 −2.05 −3.11 | 0.04 | 0.00 |
| Se31 | 4.40 | 1.91 2.60 −3.00 | 0.05 | 0.00 |
| Se39 | 4.48 | −2.61 −2.04 −3.02 | 0.01 | 0.00 |

VASP's levels round the last filled one were these, in eV.

```
 spin component 1
 k-point     1 :       0.2300    0.2700    0.3330
  band No.  band energies     occupation
    376       2.4677      1.00000
    377       2.5249      1.00000
    378       2.5949      1.00000
    379       2.7017      1.00000
    380       2.7552      1.00000
    381       3.0149      1.00000
    382       3.5181      0.00000
    383       3.6404      0.00000
    384       3.7828      0.00000
    385       3.8387      0.00000
    386       3.9002      0.00000
    387       3.9759      0.00000
 spin component 2
 k-point     1 :       0.2300    0.2700    0.3330
  band No.  band energies     occupation
    367       1.0133      1.00000
    368       1.0324      1.00000
    369       1.0999      1.00000
    370       1.1410      1.00000
    371       1.2443      1.00000
    372       1.3171      1.00000
    373       3.6927      0.00000
    374       3.7946      0.00000
    375       3.8460      0.00000
    376       3.8817      0.00000
    377       3.9911      0.00000
    378       4.0500      0.00000
```

The mean potential at the atoms differs from the perfect cell's so that +0.034 eV is added to each, and the perfect cell's highest filled level, 2.966 eV, is taken away. The shares are from VASP's projections on the atoms.

| Spin | Band | Level (eV) | Filling | Atoms spanned | Largest shares |
|---|---|---|---|---|---|
| up | 381 | 0.08 | 1.00 | 5.6 | V20 31%, V18 21%, V23 19% |
| up | 382 | 0.59 | 0.00 | 11.3 | V19 18%, V18 17%, V16 10% |
| down | 372 | −1.61 | 1.00 | 11.2 | N13 21%, N12 14%, Se54 10% |
| down | 373 | 0.76 | 0.00 | 31.2 | V18 10%, Ba64 6%, V16 6% |

VASP's potentials at the atoms were these, in eV.

```
       1 -68.0177       2 -68.3949       3 -68.3405       4 -67.7167       5 -68.1654
       6 -67.7366       7 -68.2240       8 -67.7201       9 -67.6751      10 -68.0768
      11 -68.0596      12 -67.6765      13 -67.9843      14 -68.2717      15 -68.0244
      16 -55.9530      17 -55.4930      18 -54.5552      19 -55.5885      20 -55.2146
      21 -55.4160      22 -55.3623      23 -55.4748      24 -58.9683      25 -59.0908
      26 -59.3431      27 -59.1591      28 -59.0675      29 -59.0714      30 -59.6213
      31 -59.1895      32 -58.9617      33 -58.9459      34 -59.4471      35 -59.2097
      36 -59.0233      37 -58.9658      38 -59.3817      39 -59.2649      40 -59.0070
      41 -58.8827      42 -59.3060      43 -59.1996      44 -59.0368      45 -59.0831
      46 -59.3387      47 -59.1314      48 -58.9818      49 -58.9194      50 -59.3730
      51 -59.3065      52 -58.9934      53 -58.9657      54 -59.2757      55 -59.1342
      56 -42.0954      57 -42.1065      58 -42.3530      59 -41.9914      60 -42.2948
      61 -42.1765      62 -42.1339      63 -42.3737      64 -42.1090      65 -42.5814
      66 -42.1146      67 -42.2280      68 -42.3176      69 -41.7169      70 -42.2392
      71 -42.1622      72 -42.3756      73 -42.3925      74 -42.1677      75 -42.3587
      76 -42.1411      77 -42.0760      78 -42.4248      79 -42.2669      80 -42.5568
      81 -42.1185      82 -42.1983      83 -42.2737      84 -41.6699      85 -42.5981
      86 -42.1831      87 -42.1951      88 -42.2705      89 -41.7486      90 -42.1881
      91 -42.1229      92 -42.2937      93 -42.3378      94 -42.0627      95 -42.3615
```

The point-charge model gives +0.429 eV for the images. Beyond 6.54 Å the 54 far atoms' potentials differ from the model's by +0.040 V, with a scatter of 0.070 V. So E_corr = 0.429 − (+2)(0.040) = +0.349 eV.

E_defect − E_perfect = −1915.7750 − (−1920.5785) = 4.804 eV.

With the second sampling of k the same atoms gave this.

```
   1 F= -.19152351E+04 E0= -.19152351E+04  d E =-.313328E-18  mag=     9.0003
```

There the difference is −1915.2351 − (−1920.0327) = 4.798 eV. The error bar is √(0.006² + 0.139² + 0.001²), which is rounded to 0.14 eV.

Against the pure elements, with E_F = 0, E_f = 4.804 + (0.349) + (−8.919) + (+2)(2.986) = 2.20 ± 0.14 eV. It becomes 2.20 + (0.12) = 2.33 eV when N-rich and 2.20 + (−2.19) = 0.01 eV when N-poor.

##### Charge +1

VASP printed this energy after each step of the relaxation, in eV, and then these last iterations.

```
   1 F= -.19110110E+04 E0= -.19110110E+04  d E =-.159059E-12  mag=     8.0006
   1 F= -.19116289E+04 E0= -.19116289E+04  d E =-.191163E+04  mag=     7.9985
   2 F= -.19120051E+04 E0= -.19120051E+04  d E =-.191201E+04  mag=     8.0003
   3 F= -.19121425E+04 E0= -.19121425E+04  d E =-.191214E+04  mag=     7.9983
   4 F= -.19122163E+04 E0= -.19122163E+04  d E =-.191222E+04  mag=     7.9994
   5 F= -.19122507E+04 E0= -.19122507E+04  d E =-.191225E+04  mag=     7.9978
   6 F= -.19122641E+04 E0= -.19122641E+04  d E =-.191226E+04  mag=     8.0005
   7 F= -.19122711E+04 E0= -.19122711E+04  d E =-.191227E+04  mag=     8.0001
   8 F= -.19122742E+04 E0= -.19122742E+04  d E =-.191227E+04  mag=     7.9992
   9 F= -.19122766E+04 E0= -.19122766E+04  d E =-.191228E+04  mag=     8.0001
  10 F= -.19122778E+04 E0= -.19122778E+04  d E =-.191228E+04  mag=     8.0005
  11 F= -.19122787E+04 E0= -.19122787E+04  d E =-.191228E+04  mag=     8.0004
  12 F= -.19122795E+04 E0= -.19122795E+04  d E =-.191228E+04  mag=     7.9996
  13 F= -.19122799E+04 E0= -.19122799E+04  d E =-.191228E+04  mag=     8.0009
  14 F= -.19122802E+04 E0= -.19122802E+04  d E =-.191228E+04  mag=     8.0002
  15 F= -.19122805E+04 E0= -.19122805E+04  d E =-.191228E+04  mag=     8.0003
  16 F= -.19122807E+04 E0= -.19122807E+04  d E =-.191228E+04  mag=     8.0001
   1 F= -.19122809E+04 E0= -.19122809E+04  d E =-.861680E-15  mag=     8.0000

       N       E                     dE             d eps       ncg     rms          rms(c)
...
DAV:   2    -0.191229433403E+04    0.65206E-02   -0.48856E-02  1704   0.444E-01    0.494E-01
DAV:   3    -0.191228665140E+04    0.76826E-02   -0.92443E-03  1736   0.225E-01    0.335E-01
DAV:   4    -0.191228078064E+04    0.58708E-02   -0.26159E-02  1776   0.334E-01    0.143E-01
DAV:   5    -0.191228133597E+04   -0.55533E-03   -0.75487E-03  1776   0.143E-01    0.150E-01
DAV:   6    -0.191228104250E+04    0.29347E-03   -0.13158E-03  1424   0.650E-02    0.903E-02
DAV:   7    -0.191228092483E+04    0.11767E-03   -0.48504E-04  1088   0.507E-02
   1 F= -.19122809E+04 E0= -.19122809E+04  d E =-.861680E-15  mag=     8.0000

  free  energy   TOTEN  =     -1912.28092483 eV
  energy  without entropy=    -1912.28092483  energy(sigma->0) =    -1912.28092483
```

It has 2 electrons more than the nominal charges would give. It started from the perfect crystal's positions, with the bonds round one or two ions bent to hold the extra charge, slightly shaken. In 18 steps F fell by 1.27 eV, E0 ended at −1912.2809 eV, and the largest force ended at 0.033 eV/Å. The cell's moment is 8.00 μB, against 8.00 without the defect. The relaxation and the second sampling of k took 138 min of wall time on 16 CPU cores.

Its atoms are N 1 to 15, V 16 to 23, Se 24 to 55 and Ba 56 to 95. These are the relaxed atoms nearest to the defect, and any others that moved far, with the moments that VASP found in their spheres.

| Atom | From the defect (Å) | Offset x, y, z (Å) | Moved (Å) | Moment (μB) |
|---|---|---|---|---|
| V18 | 1.99 | −0.85 0.74 1.64 | 0.26 | 2.19 |
| Ba64 | 2.86 | −1.98 −2.06 0.10 | 0.05 | −0.02 |
| N14 | 2.97 | −0.45 2.52 1.50 | 0.11 | −0.20 |
| Ba79 | 3.02 | 2.22 −2.05 −0.02 | 0.29 | −0.02 |
| Ba80 | 3.18 | −0.32 0.30 −3.15 | 0.32 | −0.02 |
| N5 | 3.20 | −2.80 0.23 1.52 | 0.13 | −0.15 |
| Ba74 | 3.39 | 2.06 2.68 0.20 | 0.06 | 0.01 |
| N15 | 3.85 | 0.25 −3.69 1.06 | 0.08 | −0.10 |
| Ba89 | 3.97 | −3.10 2.47 −0.08 | 0.10 | 0.03 |
| N12 | 3.97 | 3.92 0.59 −0.01 | 0.05 | −0.08 |
| Se38 | 4.11 | −0.72 −0.20 4.04 | 0.19 | −0.01 |
| Se51 | 4.24 | 1.94 −2.07 −3.16 | 0.05 | 0.00 |
| Se31 | 4.45 | 1.94 2.60 −3.04 | 0.02 | 0.00 |
| Se39 | 4.49 | −2.62 −2.05 −3.02 | 0.01 | 0.00 |

VASP's levels round the last filled one were these, in eV.

```
 spin component 1
 k-point     1 :       0.2300    0.2700    0.3330
  band No.  band energies     occupation
    376       2.5217      1.00000
    377       2.6540      1.00000
    378       2.7218      1.00000
    379       2.7787      1.00000
    380       2.8595      1.00000
    381       3.1107      1.00000
    382       3.5985      0.00000
    383       3.7221      0.00000
    384       3.7895      0.00000
    385       3.8403      0.00000
    386       3.9241      0.00000
    387       4.0056      0.00000
 spin component 2
 k-point     1 :       0.2300    0.2700    0.3330
  band No.  band energies     occupation
    368       1.0515      1.00000
    369       1.1405      1.00000
    370       1.1977      1.00000
    371       1.2906      1.00000
    372       1.3648      1.00000
    373       3.1931      1.00000
    374       3.7390      0.00000
    375       3.8047      0.00000
    376       3.8493      0.00000
    377       3.9726      0.00000
    378       4.0442      0.00000
    379       4.0660      0.00000
```

The mean potential at the atoms differs from the perfect cell's so that +0.029 eV is added to each, and the perfect cell's highest filled level, 2.966 eV, is taken away. The shares are from VASP's projections on the atoms.

| Spin | Band | Level (eV) | Filling | Atoms spanned | Largest shares |
|---|---|---|---|---|---|
| up | 381 | 0.17 | 1.00 | 5.5 | V23 29%, V18 22%, V20 21% |
| up | 382 | 0.66 | 0.00 | 7.8 | V19 27%, V16 20%, V22 10% |
| down | 373 | 0.26 | 1.00 | 8.3 | V18 24%, Ba64 18%, Ba79 13% |
| down | 374 | 0.80 | 0.00 | 54.3 | Ba65 3%, Ba80 3%, Ba85 3% |

VASP's potentials at the atoms were these, in eV.

```
       1 -67.9892       2 -68.3635       3 -68.2725       4 -67.6338       5 -67.9857
       6 -67.7131       7 -68.2195       8 -67.6365       9 -67.6279      10 -67.9710
      11 -68.0125      12 -67.6492      13 -67.9807      14 -68.0007      15 -67.9965
      16 -55.8600      17 -55.4890      18 -54.2251      19 -55.5623      20 -55.1632
      21 -55.3924      22 -55.3180      23 -55.2555      24 -59.0184      25 -59.0956
      26 -59.3603      27 -59.2188      28 -59.0897      29 -59.1461      30 -59.5814
      31 -59.2036      32 -59.0059      33 -58.9941      34 -59.4700      35 -59.2587
      36 -59.0690      37 -59.0390      38 -59.2217      39 -59.2827      40 -59.0705
      41 -58.9504      42 -59.3013      43 -59.2125      44 -59.1020      45 -59.1491
      46 -59.3363      47 -59.1832      48 -59.0337      49 -58.9748      50 -59.3347
      51 -59.2920      52 -59.0487      53 -59.0281      54 -59.2770      55 -59.1898
      56 -42.1718      57 -42.1704      58 -42.3515      59 -41.9347      60 -42.3276
      61 -42.2178      62 -42.1334      63 -42.3201      64 -41.9795      65 -42.6556
      66 -42.1824      67 -42.2916      68 -42.3337      69 -41.7279      70 -42.2556
      71 -42.2218      72 -42.4281      73 -42.3213      74 -42.0679      75 -42.4062
      76 -42.1999      77 -42.1260      78 -42.4404      79 -42.1442      80 -42.4882
      81 -42.1934      82 -42.2514      83 -42.2756      84 -41.6422      85 -42.6724
      86 -42.2283      87 -42.2582      88 -42.2425      89 -41.6400      90 -42.1773
      91 -42.1923      92 -42.3518      93 -42.3471      94 -42.0517      95 -42.4014
```

The point-charge model gives +0.107 eV for the images. Beyond 6.54 Å the 54 far atoms' potentials differ from the model's by +0.037 V, with a scatter of 0.057 V. So E_corr = 0.107 − (+1)(0.037) = +0.070 eV.

E_defect − E_perfect = −1912.2809 − (−1920.5785) = 8.298 eV.

With the second sampling of k the same atoms gave this.

```
   1 F= -.19117389E+04 E0= -.19117389E+04  d E =-.527367E-14  mag=     8.0000
```

There the difference is −1911.7389 − (−1920.0327) = 8.294 eV. The error bar is √(0.004² + 0.057² + 0.000²), which is rounded to 0.06 eV.

Against the pure elements, with E_F = 0, E_f = 8.298 + (0.070) + (−8.919) + (+1)(2.986) = 2.43 ± 0.06 eV. It becomes 2.43 + (0.12) = 2.56 eV when N-rich and 2.43 + (−2.19) = 0.24 eV when N-poor.

##### Charge 0

VASP printed this energy after each step of the relaxation, in eV, and then these last iterations.

```
   1 F= -.19078521E+04 E0= -.19078521E+04  d E =-.301394E-15  mag=     9.0015
   1 F= -.19085335E+04 E0= -.19085335E+04  d E =-.190853E+04  mag=     9.0001
   2 F= -.19087480E+04 E0= -.19087480E+04  d E =-.190875E+04  mag=     8.9996
   3 F= -.19088827E+04 E0= -.19088827E+04  d E =-.190888E+04  mag=     8.9998
   4 F= -.19089292E+04 E0= -.19089292E+04  d E =-.190893E+04  mag=     9.0000
   5 F= -.19089537E+04 E0= -.19089537E+04  d E =-.190895E+04  mag=     8.9997
   6 F= -.19089650E+04 E0= -.19089650E+04  d E =-.190897E+04  mag=     9.0001
   7 F= -.19089699E+04 E0= -.19089699E+04  d E =-.190897E+04  mag=     9.0001
   8 F= -.19089729E+04 E0= -.19089729E+04  d E =-.190897E+04  mag=     8.9999
   9 F= -.19089749E+04 E0= -.19089749E+04  d E =-.190897E+04  mag=     8.9999
  10 F= -.19089758E+04 E0= -.19089758E+04  d E =-.190898E+04  mag=     9.0000
  11 F= -.19089766E+04 E0= -.19089766E+04  d E =-.190898E+04  mag=     9.0000
  12 F= -.19089773E+04 E0= -.19089773E+04  d E =-.190898E+04  mag=     9.0001
  13 F= -.19089778E+04 E0= -.19089778E+04  d E =-.190898E+04  mag=     8.9999
  14 F= -.19089782E+04 E0= -.19089782E+04  d E =-.190898E+04  mag=     9.0001
  15 F= -.19089785E+04 E0= -.19089785E+04  d E =-.190898E+04  mag=     9.0000
   1 F= -.19089790E+04 E0= -.19089790E+04  d E =-.233914E-56  mag=     9.0000

       N       E                     dE             d eps       ncg     rms          rms(c)
...
DAV:   2    -0.190900088561E+04    0.90836E-02   -0.83165E-02  1728   0.592E-01    0.628E-01
DAV:   3    -0.190898909719E+04    0.11788E-01   -0.12926E-02  1824   0.278E-01    0.439E-01
DAV:   4    -0.190897868235E+04    0.10415E-01   -0.44448E-02  1792   0.448E-01    0.184E-01
DAV:   5    -0.190897965263E+04   -0.97029E-03   -0.13565E-02  1744   0.192E-01    0.189E-01
DAV:   6    -0.190897921696E+04    0.43567E-03   -0.24429E-03  1664   0.847E-02    0.118E-01
DAV:   7    -0.190897903210E+04    0.18486E-03   -0.83789E-04  1272   0.678E-02
   1 F= -.19089790E+04 E0= -.19089790E+04  d E =-.233914E-56  mag=     9.0000

  free  energy   TOTEN  =     -1908.97903210 eV
  energy  without entropy=    -1908.97903210  energy(sigma->0) =    -1908.97903210
```

It has 3 electrons more than the nominal charges would give. It started from PET-MAD's structure, with the bonds round one or two ions bent to hold the extra charge, slightly shaken. In 17 steps F fell by 1.13 eV, E0 ended at −1908.9790 eV, and the largest force ended at 0.048 eV/Å. The cell's moment is 9.00 μB, against 8.00 without the defect. The relaxation and the second sampling of k took 118 min of wall time on 16 CPU cores.

Its atoms are N 1 to 15, V 16 to 23, Se 24 to 55 and Ba 56 to 95. These are the relaxed atoms nearest to the defect, and any others that moved far, with the moments that VASP found in their spheres.

| Atom | From the defect (Å) | Offset x, y, z (Å) | Moved (Å) | Moment (μB) |
|---|---|---|---|---|
| V18 | 1.98 | −0.85 0.75 1.62 | 0.24 | 2.19 |
| Ba64 | 2.92 | −2.03 −2.10 0.12 | 0.05 | 0.00 |
| Ba79 | 2.98 | 2.17 −2.04 0.00 | 0.25 | −0.02 |
| N14 | 2.98 | −0.46 2.54 1.50 | 0.10 | −0.20 |
| Ba80 | 3.15 | −0.33 0.29 −3.12 | 0.29 | −0.02 |
| N5 | 3.19 | −2.80 0.25 1.50 | 0.10 | −0.15 |
| Ba74 | 3.40 | 2.07 2.69 0.19 | 0.07 | 0.01 |
| N15 | 3.79 | 0.20 −3.61 1.11 | 0.06 | −0.09 |
| N12 | 3.96 | 3.91 0.59 −0.01 | 0.04 | −0.08 |
| Ba89 | 3.98 | −3.10 2.49 −0.09 | 0.08 | 0.03 |
| Se38 | 4.10 | −0.73 −0.21 4.03 | 0.18 | −0.01 |
| Se51 | 4.23 | 1.94 −2.07 −3.15 | 0.04 | 0.00 |
| Se31 | 4.44 | 1.93 2.60 −3.05 | 0.02 | 0.00 |
| Se39 | 4.50 | −2.62 −2.05 −3.02 | 0.01 | 0.00 |

VASP's levels round the last filled one were these, in eV.

```
 spin component 1
 k-point     1 :       0.2300    0.2700    0.3330
  band No.  band energies     occupation
    377       2.6725      1.00000
    378       2.7393      1.00000
    379       2.7939      1.00000
    380       2.8623      1.00000
    381       2.9580      1.00000
    382       3.1116      1.00000
    383       3.6818      0.00000
    384       3.7816      0.00000
    385       3.8186      0.00000
    386       3.9121      0.00000
    387       3.9976      0.00000
    388       4.0455      0.00000
 spin component 2
 k-point     1 :       0.2300    0.2700    0.3330
  band No.  band energies     occupation
    368       1.1027      1.00000
    369       1.2078      1.00000
    370       1.2405      1.00000
    371       1.3259      1.00000
    372       1.4147      1.00000
    373       3.2181      1.00000
    374       3.7318      0.00000
    375       3.7995      0.00000
    376       3.8409      0.00000
    377       4.0210      0.00000
    378       4.0541      0.00000
    379       4.0731      0.00000
```

The mean potential at the atoms differs from the perfect cell's so that +0.004 eV is added to each, and the perfect cell's highest filled level, 2.966 eV, is taken away. The shares are from VASP's projections on the atoms.

| Spin | Band | Level (eV) | Filling | Atoms spanned | Largest shares |
|---|---|---|---|---|---|
| up | 382 | 0.15 | 1.00 | 5.4 | V23 30%, V18 24%, V20 18% |
| up | 383 | 0.72 | 0.00 | 36.2 | V18 9%, V23 6%, V20 4% |
| down | 373 | 0.26 | 1.00 | 8.2 | V18 24%, Ba64 16%, Ba79 13% |
| down | 374 | 0.77 | 0.00 | 49.5 | Ba65 3%, Ba61 3%, Ba85 3% |

E_defect − E_perfect = −1908.9790 − (−1920.5785) = 11.600 eV.

With the second sampling of k the same atoms gave this.

```
   1 F= -.19084346E+04 E0= -.19084346E+04  d E =-.442365E-11  mag=     8.9999
```

There the difference is −1908.4346 − (−1920.0327) = 11.598 eV. The error bar is √(0.001² + 0.000²), which is rounded to 0.01 eV.

Against the pure elements, with E_F = 0, E_f = 11.600 + (−8.919) = 2.68 ± 0.01 eV. It becomes 2.68 + (0.12) = 2.80 eV when N-rich and 2.68 + (−2.19) = 0.49 eV when N-poor.

##### Charge −1

VASP printed this energy after each step of the relaxation, in eV, and then these last iterations.

```
   1 F= -.19036481E+04 E0= -.19036481E+04  d E =-.106098E-11  mag=    10.0009
   1 F= -.19043625E+04 E0= -.19043625E+04  d E =-.190436E+04  mag=    10.0000
   2 F= -.19049159E+04 E0= -.19049159E+04  d E =-.190492E+04  mag=    10.0001
   3 F= -.19051375E+04 E0= -.19051375E+04  d E =-.190514E+04  mag=    10.0001
   4 F= -.19052521E+04 E0= -.19052521E+04  d E =-.190525E+04  mag=     9.9998
   5 F= -.19052960E+04 E0= -.19052960E+04  d E =-.190530E+04  mag=     9.9996
   6 F= -.19053104E+04 E0= -.19053104E+04  d E =-.190531E+04  mag=     9.9999
   7 F= -.19053175E+04 E0= -.19053175E+04  d E =-.190532E+04  mag=    10.0001
   8 F= -.19053230E+04 E0= -.19053230E+04  d E =-.190532E+04  mag=     9.9999
   9 F= -.19053270E+04 E0= -.19053270E+04  d E =-.190533E+04  mag=     9.9997
  10 F= -.19053296E+04 E0= -.19053296E+04  d E =-.190533E+04  mag=     9.9998
  11 F= -.19053312E+04 E0= -.19053312E+04  d E =-.190533E+04  mag=    10.0001
  12 F= -.19053326E+04 E0= -.19053326E+04  d E =-.190533E+04  mag=    10.0000
  13 F= -.19053333E+04 E0= -.19053333E+04  d E =-.190533E+04  mag=     9.9998
  14 F= -.19053338E+04 E0= -.19053338E+04  d E =-.190533E+04  mag=    10.0000
  15 F= -.19053343E+04 E0= -.19053343E+04  d E =-.190533E+04  mag=    10.0000
  16 F= -.19053345E+04 E0= -.19053345E+04  d E =-.190533E+04  mag=    10.0000
  17 F= -.19053347E+04 E0= -.19053347E+04  d E =-.190533E+04  mag=    10.0000
   1 F= -.19053350E+04 E0= -.19053350E+04  d E =-.467989E-08  mag=    10.0000

       N       E                     dE             d eps       ncg     rms          rms(c)
...
DAV:   2    -0.190535269500E+04    0.95932E-02   -0.65025E-02  1708   0.566E-01    0.643E-01
DAV:   3    -0.190534152455E+04    0.11170E-01   -0.14431E-02  1704   0.278E-01    0.418E-01
DAV:   4    -0.190533467049E+04    0.68541E-02   -0.33002E-02  1840   0.382E-01    0.182E-01
DAV:   5    -0.190533530629E+04   -0.63580E-03   -0.79876E-03  1864   0.151E-01    0.170E-01
DAV:   6    -0.190533511581E+04    0.19047E-03   -0.14546E-03  1544   0.694E-02    0.111E-01
DAV:   7    -0.190533504704E+04    0.68771E-04   -0.75427E-04  1216   0.590E-02
   1 F= -.19053350E+04 E0= -.19053350E+04  d E =-.467989E-08  mag=    10.0000

  free  energy   TOTEN  =     -1905.33504704 eV
  energy  without entropy=    -1905.33504704  energy(sigma->0) =    -1905.33504704
```

It has 4 electrons more than the nominal charges would give. It started from the perfect crystal's positions, with the bonds round one or two ions bent to hold the extra charge, slightly shaken. In 19 steps F fell by 1.69 eV, E0 ended at −1905.3350 eV, and the largest force ended at 0.041 eV/Å. The cell's moment is 10.00 μB, against 8.00 without the defect. The relaxation and the second sampling of k took 121 min of wall time on 16 CPU cores.

Its atoms are N 1 to 15, V 16 to 23, Se 24 to 55 and Ba 56 to 95. These are the relaxed atoms nearest to the defect, and any others that moved far, with the moments that VASP found in their spheres.

| Atom | From the defect (Å) | Offset x, y, z (Å) | Moved (Å) | Moment (μB) |
|---|---|---|---|---|
| V18 | 1.98 | −0.84 0.72 1.64 | 0.26 | 2.24 |
| Ba64 | 2.91 | −2.01 −2.11 0.10 | 0.04 | 0.03 |
| Ba79 | 2.95 | 2.16 −2.01 0.00 | 0.22 | 0.00 |
| N14 | 2.98 | −0.45 2.51 1.53 | 0.09 | −0.21 |
| Ba80 | 3.16 | −0.33 0.29 −3.13 | 0.30 | −0.03 |
| N5 | 3.17 | −2.77 0.24 1.52 | 0.11 | −0.18 |
| Ba74 | 3.37 | 2.05 2.66 0.18 | 0.04 | 0.00 |
| N15 | 3.80 | 0.21 −3.65 1.07 | 0.07 | −0.10 |
| Ba89 | 3.95 | −3.07 2.49 −0.09 | 0.10 | 0.04 |
| N12 | 3.96 | 3.91 0.58 −0.02 | 0.05 | −0.08 |
| Se38 | 4.15 | −0.73 −0.18 4.08 | 0.24 | −0.01 |
| Se51 | 4.25 | 1.94 −2.08 −3.16 | 0.05 | 0.00 |
| Se31 | 4.46 | 1.94 2.60 −3.07 | 0.02 | 0.00 |
| Se39 | 4.50 | −2.61 −2.04 −3.05 | 0.03 | 0.00 |

VASP's levels round the last filled one were these, in eV.

```
 spin component 1
 k-point     1 :       0.2300    0.2700    0.3330
  band No.  band energies     occupation
    378       2.7751      1.00000
    379       2.8361      1.00000
    380       2.8869      1.00000
    381       2.9983      1.00000
    382       3.1806      1.00000
    383       3.5734      1.00000
    384       3.7491      0.00000
    385       3.7901      0.00000
    386       3.8712      0.00000
    387       3.9764      0.00000
    388       4.0271      0.00000
    389       4.1047      0.00000
 spin component 2
 k-point     1 :       0.2300    0.2700    0.3330
  band No.  band energies     occupation
    368       1.1215      1.00000
    369       1.2201      1.00000
    370       1.2635      1.00000
    371       1.3347      1.00000
    372       1.4308      1.00000
    373       3.4351      1.00000
    374       3.7267      0.00000
    375       3.7899      0.00000
    376       3.8302      0.00000
    377       4.0249      0.00000
    378       4.0541      0.00000
    379       4.0822      0.00000
```

The mean potential at the atoms differs from the perfect cell's so that +0.002 eV is added to each, and the perfect cell's highest filled level, 2.966 eV, is taken away. The shares are from VASP's projections on the atoms.

| Spin | Band | Level (eV) | Filling | Atoms spanned | Largest shares |
|---|---|---|---|---|---|
| up | 382 | 0.22 | 1.00 | 5.5 | V18 29%, V23 28%, V20 12% |
| up | 383 | 0.61 | 1.00 | 14.3 | V18 20%, V23 11%, V17 8% |
| up | 384 | 0.79 | 0.00 | 44.3 | V18 6%, Ba66 3%, Ba65 3% |
| down | 373 | 0.47 | 1.00 | 9.8 | V18 19%, Ba80 15%, Ba79 14% |
| down | 374 | 0.76 | 0.00 | 46.8 | Ba65 3%, Ba61 3%, Ba76 3% |

VASP's potentials at the atoms were these, in eV.

```
       1 -67.5547       2 -68.0126       3 -67.9495       4 -67.4641       5 -67.8547
       6 -67.5976       7 -68.1261       8 -67.5915       9 -67.5830      10 -67.9489
      11 -68.0009      12 -67.5956      13 -67.9476      14 -67.9072      15 -67.6895
      16 -55.0923      17 -55.0799      18 -54.0817      19 -55.3253      20 -55.1289
      21 -55.3440      22 -55.1180      23 -55.1314      24 -59.0999      25 -59.1603
      26 -59.2881      27 -59.2644      28 -59.1577      29 -59.2519      30 -59.3643
      31 -59.2272      32 -59.0863      33 -59.0637      34 -59.4160      35 -59.2981
      36 -59.1252      37 -59.1403      38 -59.1718      39 -59.2766      40 -59.1441
      41 -59.0494      42 -59.3139      43 -59.2557      44 -59.1920      45 -59.2529
      46 -59.3432      47 -59.2355      48 -59.1040      49 -59.0751      50 -59.3545
      51 -59.3317      52 -59.1485      53 -59.1221      54 -59.2626      55 -59.2597
      56 -42.2750      57 -42.2418      58 -42.3678      59 -41.8588      60 -42.3105
      61 -42.2921      62 -42.1619      63 -42.2472      64 -41.7111      65 -42.7269
      66 -42.2727      67 -42.3569      68 -42.3022      69 -41.6311      70 -42.1638
      71 -42.2866      72 -42.4235      73 -42.2760      74 -41.9378      75 -42.3697
      76 -42.2871      77 -42.2097      78 -42.4446      79 -42.0763      80 -42.4475
      81 -42.2980      82 -42.3266      83 -42.2754      84 -41.6581      85 -42.7388
      86 -42.3189      87 -42.3722      88 -42.2282      89 -41.5547      90 -42.1806
      91 -42.3083      92 -42.4414      93 -42.3625      94 -41.9835      95 -42.4225
```

The point-charge model gives +0.107 eV for the images. Beyond 6.54 Å the 54 far atoms' potentials differ from the model's by −0.006 V, with a scatter of 0.033 V. So E_corr = 0.107 − (−1)(−0.006) = +0.102 eV.

E_defect − E_perfect = −1905.3350 − (−1920.5785) = 15.244 eV.

With the second sampling of k the same atoms gave this.

```
   1 F= -.19048551E+04 E0= -.19048551E+04  d E =-.444502E-11  mag=    10.0001
```

There the difference is −1904.8551 − (−1920.0327) = 15.178 eV. The error bar is √(0.066² + 0.033² + 0.000²), which is rounded to 0.08 eV.

Against the pure elements, with E_F = 0, E_f = 15.244 + (0.102) + (−8.919) + (−1)(2.986) = 3.44 ± 0.08 eV. It becomes 3.44 + (0.12) = 3.56 eV when N-rich and 3.44 + (−2.19) = 1.25 eV when N-poor.

##### Its transition levels

Its lowest states cross where E_F = (2.43 − (2.20))/1 = 0.23 eV, from +2 to +1 and E_F = (2.68 − (2.43))/1 = 0.25 eV, from +1 to 0.

#### The N interstitial, from void 1

##### Charge +1

VASP printed this energy after each step of the relaxation, in eV, and then these last iterations.

```
   1 F= -.19316816E+04 E0= -.19316816E+04  d E =-.541189E-52  mag=     3.9983
   1 F= -.19323832E+04 E0= -.19323832E+04  d E =-.193238E+04  mag=     4.0000
   2 F= -.19327050E+04 E0= -.19327050E+04  d E =-.193270E+04  mag=     4.0000
   3 F= -.19328388E+04 E0= -.19328388E+04  d E =-.193284E+04  mag=     4.0000
   4 F= -.19329157E+04 E0= -.19329157E+04  d E =-.193292E+04  mag=     4.0000
   5 F= -.19329544E+04 E0= -.19329544E+04  d E =-.193295E+04  mag=     4.0000
   6 F= -.19329685E+04 E0= -.19329685E+04  d E =-.193297E+04  mag=     4.0000
   7 F= -.19329763E+04 E0= -.19329763E+04  d E =-.193298E+04  mag=     4.0000
   8 F= -.19329809E+04 E0= -.19329809E+04  d E =-.193298E+04  mag=     4.0000
   9 F= -.19329836E+04 E0= -.19329836E+04  d E =-.193298E+04  mag=     4.0000
  10 F= -.19329848E+04 E0= -.19329848E+04  d E =-.193298E+04  mag=     4.0000
  11 F= -.19329858E+04 E0= -.19329858E+04  d E =-.193299E+04  mag=     4.0000
  12 F= -.19329864E+04 E0= -.19329864E+04  d E =-.193299E+04  mag=     4.0000
  13 F= -.19329871E+04 E0= -.19329871E+04  d E =-.193299E+04  mag=     4.0000
  14 F= -.19329877E+04 E0= -.19329877E+04  d E =-.193299E+04  mag=     4.0000
  15 F= -.19329881E+04 E0= -.19329881E+04  d E =-.193299E+04  mag=     4.0000
   1 F= -.19329887E+04 E0= -.19329887E+04  d E =-.460779E-12  mag=     4.0000

       N       E                     dE             d eps       ncg     rms          rms(c)
...
DAV:   3    -0.193299895288E+04    0.15548E-01   -0.17120E-02  1728   0.317E-01    0.472E-01
DAV:   4    -0.193298828356E+04    0.10669E-01   -0.51584E-02  1760   0.473E-01    0.167E-01
DAV:   5    -0.193298939321E+04   -0.11097E-02   -0.14195E-02  1816   0.218E-01    0.197E-01
DAV:   6    -0.193298903284E+04    0.36037E-03   -0.17894E-03  1640   0.764E-02    0.134E-01
DAV:   7    -0.193298880585E+04    0.22699E-03   -0.80344E-04  1288   0.593E-02    0.919E-02
DAV:   8    -0.193298867625E+04    0.12960E-03   -0.31337E-04   936   0.471E-02
   1 F= -.19329887E+04 E0= -.19329887E+04  d E =-.460779E-12  mag=     4.0000

  free  energy   TOTEN  =     -1932.98867625 eV
  energy  without entropy=    -1932.98867625  energy(sigma->0) =    -1932.98867625
```

It has 4 holes more than the nominal charges would give. It started from PET-MAD's structure, with the bonds round one or two ions bent to hold the extra charge, slightly shaken. In 17 steps F fell by 1.31 eV, E0 ended at −1932.9887 eV, and the largest force ended at 0.028 eV/Å. The cell's moment is 4.00 μB, against 8.00 without the defect. The relaxation and the second sampling of k took 111 min of wall time on 16 CPU cores.

Its atoms are N 1 to 17, V 18 to 25, Se 26 to 57 and Ba 58 to 97. These are the relaxed atoms nearest to the defect, and any others that moved far, with the moments that VASP found in their spheres.

| Atom | From the defect (Å) | Offset x, y, z (Å) | Moved (Å) | Moment (μB) |
|---|---|---|---|---|
| N17 (the defect's) | 0.00 | 0.00 0.00 0.00 |  | −0.01 |
| V21 | 1.73 | −0.05 0.19 1.72 | 0.54 | 0.02 |
| Ba87 | 2.66 | 0.35 0.52 −2.58 | 0.23 | 0.00 |
| N16 | 2.75 | 0.98 1.57 2.03 | 0.49 | 0.00 |
| Ba71 | 2.78 | −2.30 −1.56 0.23 | 0.19 | 0.00 |
| N7 | 2.83 | 0.26 −1.76 2.20 | 0.20 | −0.01 |
| N2 | 2.86 | −1.98 0.59 1.97 | 0.05 | −0.03 |
| Ba66 | 3.17 | −1.18 2.90 0.51 | 0.07 | 0.01 |
| Ba96 | 3.21 | 2.65 −1.71 0.56 | 0.21 | 0.00 |
| Se29 | 3.89 | −2.00 −1.77 −2.83 | 0.21 | 0.00 |
| V24 | 4.04 | −0.10 −3.50 2.02 | 0.19 | 0.04 |
| Ba81 | 4.16 | 2.78 3.04 0.58 | 0.18 | 0.00 |
| Se49 | 4.16 | 2.74 −1.71 −2.63 | 0.12 | 0.00 |
| V18 | 4.26 | −3.73 1.03 1.78 | 0.15 | 0.39 |
| N6 | 4.37 | 0.84 −4.22 0.77 | 0.33 | −0.01 |

VASP's levels round the last filled one were these, in eV.

```
 spin component 1
 k-point     1 :       0.2300    0.2700    0.3330
  band No.  band energies     occupation
    379       1.6323      1.00000
    380       2.2558      1.00000
    381       2.3443      1.00000
    382       2.4638      1.00000
    383       2.5834      1.00000
    384       2.7149      1.00000
    385       3.6239      0.00000
    386       3.6976      0.00000
    387       3.8050      0.00000
    388       3.8203      0.00000
    389       3.8662      0.00000
    390       3.9245      0.00000
 spin component 2
 k-point     1 :       0.2300    0.2700    0.3330
  band No.  band energies     occupation
    375       1.1534      1.00000
    376       1.2372      1.00000
    377       1.3127      1.00000
    378       1.4040      1.00000
    379       1.6093      1.00000
    380       2.2814      1.00000
    381       3.7423      0.00000
    382       3.8432      0.00000
    383       3.8904      0.00000
    384       3.9145      0.00000
    385       3.9596      0.00000
    386       4.0203      0.00000
```

The mean potential at the atoms differs from the perfect cell's so that +0.057 eV is added to each, and the perfect cell's highest filled level, 2.966 eV, is taken away. The shares are from VASP's projections on the atoms.

| Spin | Band | Level (eV) | Filling | Atoms spanned | Largest shares |
|---|---|---|---|---|---|
| up | 384 | −0.19 | 1.00 | 5.2 | V19 36%, V18 17%, V20 16% |
| up | 385 | 0.72 | 0.00 | 6.3 | V22 27%, V25 25%, V20 10% |
| down | 380 | −0.63 | 1.00 | 4.1 | N16 40%, N17 25%, Se36 14% |
| down | 381 | 0.83 | 0.00 | 18.9 | V24 20%, V23 6%, V22 3% |

VASP's potentials at the atoms were these, in eV.

```
       1 -67.8330       2 -68.0938       3 -68.2185       4 -67.6804       5 -68.0005
       6 -68.1653       7 -68.3319       8 -68.0394       9 -68.0692      10 -68.4167
      11 -68.3544      12 -68.0293      13 -68.4597      14 -67.7047      15 -68.2478
      16 -67.3402      17 -67.4722      18 -55.9166      19 -55.5077      20 -55.3338
      21 -55.8583      22 -56.1279      23 -55.7393      24 -56.2963      25 -55.5993
      26 -59.0539      27 -58.9212      28 -59.3107      29 -59.0020      30 -59.0764
      31 -59.1061      32 -59.5601      33 -59.1780      34 -58.9233      35 -58.9297
      36 -58.5413      37 -59.2937      38 -58.9601      39 -58.8931      40 -59.2346
      41 -59.0678      42 -58.9308      43 -59.0175      44 -59.3830      45 -59.1909
      46 -59.0540      47 -58.8759      48 -59.5938      49 -59.1038      50 -59.0421
      51 -58.9640      52 -59.4966      53 -59.1107      54 -59.0829      55 -58.9806
      56 -59.6473      57 -59.2490      58 -41.9692      59 -41.8186      60 -42.5342
      61 -42.0922      62 -42.5943      63 -42.1557      64 -42.2091      65 -42.1520
      66 -41.6888      67 -42.6169      68 -42.1943      69 -42.2324      70 -42.1822
      71 -41.4678      72 -42.2813      73 -42.0904      74 -42.3820      75 -42.3636
      76 -42.2374      77 -42.3141      78 -42.1676      79 -42.1501      80 -41.9099
      81 -41.9727      82 -42.3139      83 -42.1233      84 -42.3076      85 -42.4496
      86 -41.9406      87 -41.8609      88 -42.1002      89 -42.2271      90 -42.3541
      91 -41.7576      92 -42.3127      93 -42.1699      94 -42.4389      95 -42.3016
      96 -42.1399      97 -42.2642
```

The point-charge model gives +0.107 eV for the images. Beyond 6.54 Å the 51 far atoms' potentials differ from the model's by +0.035 V, with a scatter of 0.131 V. So E_corr = 0.107 − (+1)(0.035) = +0.072 eV.

E_defect − E_perfect = −1932.9887 − (−1920.5785) = −12.410 eV.

With the second sampling of k the same atoms gave this.

```
   1 F= -.19324347E+04 E0= -.19324347E+04  d E =-.447391E-46  mag=     4.0000
```

There the difference is −1932.4347 − (−1920.0327) = −12.402 eV. The error bar is √(0.008² + 0.131² + 0.001²), which is rounded to 0.13 eV.

Against the pure elements, with E_F = 0, E_f = −12.410 + (0.072) − (−8.919) + (+1)(2.986) = −0.43 ± 0.13 eV. It becomes −0.43 − (0.12) = −0.55 eV when N-rich and −0.43 − (−2.19) = 1.76 eV when N-poor.

##### Charge 0

VASP printed this energy after each step of the relaxation, in eV, and then these last iterations.

```
   1 F= -.19287995E+04 E0= -.19287995E+04  d E =-.432188E-18  mag=     4.9993
   1 F= -.19293193E+04 E0= -.19293193E+04  d E =-.192932E+04  mag=     5.0000
   2 F= -.19295674E+04 E0= -.19295674E+04  d E =-.192957E+04  mag=     5.0000
   3 F= -.19296425E+04 E0= -.19296425E+04  d E =-.192964E+04  mag=     5.0000
   4 F= -.19296871E+04 E0= -.19296871E+04  d E =-.192969E+04  mag=     5.0000
   5 F= -.19297071E+04 E0= -.19297071E+04  d E =-.192971E+04  mag=     5.0000
   6 F= -.19297153E+04 E0= -.19297153E+04  d E =-.192972E+04  mag=     5.0000
   7 F= -.19297222E+04 E0= -.19297222E+04  d E =-.192972E+04  mag=     5.0000
   8 F= -.19297254E+04 E0= -.19297254E+04  d E =-.192973E+04  mag=     5.0000
   9 F= -.19297277E+04 E0= -.19297277E+04  d E =-.192973E+04  mag=     5.0000
  10 F= -.19297289E+04 E0= -.19297289E+04  d E =-.192973E+04  mag=     5.0000
  11 F= -.19297298E+04 E0= -.19297298E+04  d E =-.192973E+04  mag=     5.0000
  12 F= -.19297304E+04 E0= -.19297304E+04  d E =-.192973E+04  mag=     5.0000
  13 F= -.19297311E+04 E0= -.19297311E+04  d E =-.192973E+04  mag=     5.0000
  14 F= -.19297317E+04 E0= -.19297317E+04  d E =-.192973E+04  mag=     5.0000
  15 F= -.19297321E+04 E0= -.19297321E+04  d E =-.192973E+04  mag=     5.0000
  16 F= -.19297324E+04 E0= -.19297324E+04  d E =-.192973E+04  mag=     5.0000
   1 F= -.19297329E+04 E0= -.19297329E+04  d E =-.369391E-19  mag=     5.0000

       N       E                     dE             d eps       ncg     rms          rms(c)
...
DAV:   3    -0.192974622467E+04    0.15894E-01   -0.17959E-02  1808   0.331E-01    0.528E-01
DAV:   4    -0.192973331595E+04    0.12909E-01   -0.53103E-02  1912   0.496E-01    0.233E-01
DAV:   5    -0.192973397402E+04   -0.65807E-03   -0.15865E-02  1800   0.213E-01    0.217E-01
DAV:   6    -0.192973327031E+04    0.70371E-03   -0.37965E-03  1736   0.101E-01    0.127E-01
DAV:   7    -0.192973303372E+04    0.23660E-03   -0.64203E-04  1104   0.627E-02    0.108E-01
DAV:   8    -0.192973290434E+04    0.12937E-03   -0.25857E-04   920   0.421E-02
   1 F= -.19297329E+04 E0= -.19297329E+04  d E =-.369391E-19  mag=     5.0000

  free  energy   TOTEN  =     -1929.73290434 eV
  energy  without entropy=    -1929.73290434  energy(sigma->0) =    -1929.73290434
```

It has 3 holes more than the nominal charges would give. It started from PET-MAD's structure, with the bonds round one or two ions bent to hold the extra charge, slightly shaken. In 18 steps F fell by 0.93 eV, E0 ended at −1929.7329 eV, and the largest force ended at 0.038 eV/Å. The cell's moment is 5.00 μB, against 8.00 without the defect. The relaxation and the second sampling of k took 132 min of wall time on 16 CPU cores.

Its atoms are N 1 to 17, V 18 to 25, Se 26 to 57 and Ba 58 to 97. These are the relaxed atoms nearest to the defect, and any others that moved far, with the moments that VASP found in their spheres.

| Atom | From the defect (Å) | Offset x, y, z (Å) | Moved (Å) | Moment (μB) |
|---|---|---|---|---|
| N17 (the defect's) | 0.00 | 0.00 0.00 0.00 |  | −0.01 |
| V21 | 1.73 | −0.04 0.17 1.73 | 0.56 | 0.03 |
| Ba87 | 2.65 | 0.37 0.50 −2.57 | 0.21 | 0.00 |
| N16 | 2.75 | 0.97 1.56 2.04 | 0.50 | 0.00 |
| Ba71 | 2.79 | −2.30 −1.57 0.24 | 0.21 | 0.00 |
| N7 | 2.84 | 0.28 −1.77 2.20 | 0.17 | −0.01 |
| N2 | 2.85 | −1.97 0.56 1.99 | 0.06 | −0.03 |
| Ba66 | 3.15 | −1.18 2.88 0.52 | 0.08 | 0.01 |
| Ba96 | 3.25 | 2.70 −1.71 0.56 | 0.17 | 0.00 |
| Se29 | 3.89 | −1.98 −1.79 −2.83 | 0.21 | 0.00 |
| V24 | 4.04 | −0.08 −3.52 1.99 | 0.14 | 0.06 |
| Ba81 | 4.17 | 2.76 3.07 0.60 | 0.13 | 0.01 |
| Se49 | 4.18 | 2.73 −1.75 −2.64 | 0.12 | 0.00 |
| V18 | 4.25 | −3.72 1.01 1.79 | 0.13 | 0.39 |

VASP's levels round the last filled one were these, in eV.

```
 spin component 1
 k-point     1 :       0.2300    0.2700    0.3330
  band No.  band energies     occupation
    380       2.2541      1.00000
    381       2.4677      1.00000
    382       2.5300      1.00000
    383       2.6404      1.00000
    384       2.7485      1.00000
    385       2.9103      1.00000
    386       3.6925      0.00000
    387       3.8066      0.00000
    388       3.8312      0.00000
    389       3.8660      0.00000
    390       3.9140      0.00000
    391       4.0025      0.00000
 spin component 2
 k-point     1 :       0.2300    0.2700    0.3330
  band No.  band energies     occupation
    375       1.2166      1.00000
    376       1.2798      1.00000
    377       1.3435      1.00000
    378       1.4287      1.00000
    379       1.5973      1.00000
    380       2.2613      1.00000
    381       3.7559      0.00000
    382       3.8505      0.00000
    383       3.8800      0.00000
    384       3.9380      0.00000
    385       3.9743      0.00000
    386       4.0750      0.00000
```

The mean potential at the atoms differs from the perfect cell's so that +0.030 eV is added to each, and the perfect cell's highest filled level, 2.966 eV, is taken away. The shares are from VASP's projections on the atoms.

| Spin | Band | Level (eV) | Filling | Atoms spanned | Largest shares |
|---|---|---|---|---|---|
| up | 385 | −0.03 | 1.00 | 5.2 | V25 31%, V22 23%, V20 20% |
| up | 386 | 0.76 | 0.00 | 8.1 | V24 32%, V23 13%, N12 3% |
| down | 380 | −0.67 | 1.00 | 4.1 | N16 40%, N17 25%, Se36 14% |
| down | 381 | 0.82 | 0.00 | 23.1 | V24 18%, V23 4%, Ba84 3% |

E_defect − E_perfect = −1929.7329 − (−1920.5785) = −9.154 eV.

With the second sampling of k the same atoms gave this.

```
   1 F= -.19291792E+04 E0= -.19291792E+04  d E =-.146116E-17  mag=     5.0001
```

There the difference is −1929.1792 − (−1920.0327) = −9.147 eV. The error bar is √(0.008² + 0.001²), which is rounded to 0.01 eV.

Against the pure elements, with E_F = 0, E_f = −9.154 − (−8.919) = −0.24 ± 0.01 eV. It becomes −0.24 − (0.12) = −0.36 eV when N-rich and −0.24 − (−2.19) = 1.96 eV when N-poor.

##### Charge −1

VASP printed this energy after each step of the relaxation, in eV, and then these last iterations.

```
   1 F= -.19256308E+04 E0= -.19256308E+04  d E =-.687802E-15  mag=     5.9999
   1 F= -.19261206E+04 E0= -.19261206E+04  d E =-.192612E+04  mag=     6.0000
   2 F= -.19263779E+04 E0= -.19263779E+04  d E =-.192638E+04  mag=     6.0000
   3 F= -.19264499E+04 E0= -.19264499E+04  d E =-.192645E+04  mag=     6.0000
   4 F= -.19264943E+04 E0= -.19264943E+04  d E =-.192649E+04  mag=     6.0000
   5 F= -.19265154E+04 E0= -.19265154E+04  d E =-.192652E+04  mag=     6.0000
   6 F= -.19265236E+04 E0= -.19265236E+04  d E =-.192652E+04  mag=     6.0000
   7 F= -.19265294E+04 E0= -.19265294E+04  d E =-.192653E+04  mag=     6.0000
   8 F= -.19265332E+04 E0= -.19265332E+04  d E =-.192653E+04  mag=     6.0000
   9 F= -.19265360E+04 E0= -.19265360E+04  d E =-.192654E+04  mag=     6.0000
  10 F= -.19265371E+04 E0= -.19265371E+04  d E =-.192654E+04  mag=     6.0000
  11 F= -.19265381E+04 E0= -.19265381E+04  d E =-.192654E+04  mag=     6.0000
  12 F= -.19265389E+04 E0= -.19265389E+04  d E =-.192654E+04  mag=     6.0000
  13 F= -.19265397E+04 E0= -.19265397E+04  d E =-.192654E+04  mag=     6.0000
  14 F= -.19265403E+04 E0= -.19265403E+04  d E =-.192654E+04  mag=     6.0000
  15 F= -.19265407E+04 E0= -.19265407E+04  d E =-.192654E+04  mag=     6.0000
  16 F= -.19265409E+04 E0= -.19265409E+04  d E =-.192654E+04  mag=     6.0000
   1 F= -.19265412E+04 E0= -.19265412E+04  d E =-.694224E-31  mag=     6.0000

       N       E                     dE             d eps       ncg     rms          rms(c)
...
DAV:   2    -0.192656042114E+04    0.80606E-02   -0.72563E-02  1744   0.558E-01    0.598E-01
DAV:   3    -0.192654981841E+04    0.10603E-01   -0.12249E-02  1768   0.265E-01    0.410E-01
DAV:   4    -0.192654104912E+04    0.87693E-02   -0.37342E-02  1784   0.410E-01    0.166E-01
DAV:   5    -0.192654166474E+04   -0.61562E-03   -0.11021E-02  1824   0.180E-01    0.160E-01
DAV:   6    -0.192654133887E+04    0.32587E-03   -0.20914E-03  1584   0.801E-02    0.998E-02
DAV:   7    -0.192654123610E+04    0.10277E-03   -0.27963E-04   920   0.425E-02
   1 F= -.19265412E+04 E0= -.19265412E+04  d E =-.694224E-31  mag=     6.0000

  free  energy   TOTEN  =     -1926.54123610 eV
  energy  without entropy=    -1926.54123610  energy(sigma->0) =    -1926.54123610
```

It has 2 holes more than the nominal charges would give. It started from PET-MAD's structure, with the bonds round one or two ions bent to hold the extra charge, slightly shaken. In 18 steps F fell by 0.91 eV, E0 ended at −1926.5412 eV, and the largest force ended at 0.036 eV/Å. The cell's moment is 6.00 μB, against 8.00 without the defect. The relaxation and the second sampling of k took 116 min of wall time on 16 CPU cores.

Its atoms are N 1 to 17, V 18 to 25, Se 26 to 57 and Ba 58 to 97. These are the relaxed atoms nearest to the defect, and any others that moved far, with the moments that VASP found in their spheres.

| Atom | From the defect (Å) | Offset x, y, z (Å) | Moved (Å) | Moment (μB) |
|---|---|---|---|---|
| N17 (the defect's) | 0.00 | 0.00 0.00 0.00 |  | −0.01 |
| V21 | 1.73 | −0.03 0.09 1.73 | 0.58 | 0.03 |
| Ba87 | 2.62 | 0.36 0.40 −2.57 | 0.20 | 0.00 |
| N16 | 2.74 | 0.96 1.49 2.09 | 0.54 | −0.01 |
| N2 | 2.85 | −1.98 0.44 2.00 | 0.05 | −0.03 |
| N7 | 2.86 | 0.36 −1.82 2.18 | 0.17 | −0.07 |
| Ba71 | 2.88 | −2.27 −1.74 0.29 | 0.17 | 0.01 |
| Ba66 | 3.05 | −1.17 2.76 0.52 | 0.10 | 0.01 |
| Ba96 | 3.31 | 2.73 −1.78 0.55 | 0.15 | 0.00 |
| Se29 | 3.92 | −1.98 −1.90 −2.79 | 0.20 | 0.00 |
| V24 | 4.06 | −0.01 −3.58 1.92 | 0.07 | 0.95 |
| Ba81 | 4.08 | 2.74 2.96 0.62 | 0.14 | 0.01 |
| V18 | 4.22 | −3.72 0.89 1.79 | 0.13 | 0.38 |
| Se49 | 4.23 | 2.74 −1.84 −2.64 | 0.14 | 0.00 |

VASP's levels round the last filled one were these, in eV.

```
 spin component 1
 k-point     1 :       0.2300    0.2700    0.3330
  band No.  band energies     occupation
    381       2.4574      1.00000
    382       2.5169      1.00000
    383       2.6394      1.00000
    384       2.7239      1.00000
    385       2.7700      1.00000
    386       2.9231      1.00000
    387       3.7454      0.00000
    388       3.8289      0.00000
    389       3.8795      0.00000
    390       3.9096      0.00000
    391       4.0005      0.00000
    392       4.0907      0.00000
 spin component 2
 k-point     1 :       0.2300    0.2700    0.3330
  band No.  band energies     occupation
    375       1.2446      1.00000
    376       1.3362      1.00000
    377       1.4254      1.00000
    378       1.4736      1.00000
    379       1.6448      1.00000
    380       2.2771      1.00000
    381       3.7664      0.00000
    382       3.8455      0.00000
    383       3.9074      0.00000
    384       4.0043      0.00000
    385       4.0661      0.00000
    386       4.1394      0.00000
```

The mean potential at the atoms differs from the perfect cell's so that +0.007 eV is added to each, and the perfect cell's highest filled level, 2.966 eV, is taken away. The shares are from VASP's projections on the atoms.

| Spin | Band | Level (eV) | Filling | Atoms spanned | Largest shares |
|---|---|---|---|---|---|
| up | 386 | −0.04 | 1.00 | 5.6 | V22 27%, V25 27%, V20 17% |
| up | 387 | 0.79 | 0.00 | 49.5 | V25 4%, Ba67 4%, V22 3% |
| down | 380 | −0.68 | 1.00 | 4.1 | N16 40%, N17 25%, Se36 13% |
| down | 381 | 0.81 | 0.00 | 49.8 | Ba67 4%, Ba68 4%, Ba78 4% |

VASP's potentials at the atoms were these, in eV.

```
       1 -67.8162       2 -68.0776       3 -68.1922       4 -67.6640       5 -67.9841
       6 -67.7334       7 -68.0261       8 -67.7208       9 -67.5783      10 -68.0454
      11 -67.9624      12 -67.5899      13 -67.9135      14 -67.6027      15 -68.1664
      16 -67.3060      17 -67.4144      18 -55.9138      19 -55.4833      20 -55.1480
      21 -55.8049      22 -55.1808      23 -55.3484      24 -55.4154      25 -55.3917
      26 -59.1463      27 -59.0419      28 -59.3258      29 -59.0452      30 -59.1846
      31 -59.2258      32 -59.5696      33 -59.2453      34 -59.0248      35 -59.0424
      36 -58.5349      37 -59.3404      38 -59.0850      39 -59.0002      40 -59.2168
      41 -59.1516      42 -59.0293      43 -59.0360      44 -59.2600      45 -59.2599
      46 -59.1200      47 -58.9998      48 -59.3230      49 -59.1259      50 -59.1340
      51 -59.0340      52 -59.4404      53 -59.1702      54 -59.1368      55 -59.1013
      56 -59.2991      57 -59.2547      58 -42.0847      59 -41.9314      60 -42.4647
      61 -42.0518      62 -42.4421      63 -42.2838      64 -42.3105      65 -42.1913
      66 -41.6807      67 -42.7050      68 -42.3066      69 -42.3741      70 -42.1643
      71 -41.3872      72 -42.3185      73 -42.2238      74 -42.5152      75 -42.3628
      76 -42.1188      77 -42.3615      78 -42.2815      79 -42.2363      80 -41.8953
      81 -41.9215      82 -42.3392      83 -42.2103      84 -42.3368      85 -42.3054
      86 -41.6660      87 -41.8833      88 -42.2302      89 -42.3074      90 -42.3258
      91 -41.6753      92 -42.2062      93 -42.2675      94 -42.4730      95 -42.2079
      96 -41.9339      97 -42.2445
```

The point-charge model gives +0.107 eV for the images. Beyond 6.54 Å the 51 far atoms' potentials differ from the model's by −0.009 V, with a scatter of 0.064 V. So E_corr = 0.107 − (−1)(−0.009) = +0.099 eV.

E_defect − E_perfect = −1926.5412 − (−1920.5785) = −5.963 eV.

With the second sampling of k the same atoms gave this.

```
   1 F= -.19259922E+04 E0= -.19259922E+04  d E =-.324437E-35  mag=     6.0001
```

There the difference is −1925.9922 − (−1920.0327) = −5.960 eV. The error bar is √(0.003² + 0.064² + 0.000²), which is rounded to 0.07 eV.

Against the pure elements, with E_F = 0, E_f = −5.963 + (0.099) − (−8.919) + (−1)(2.986) = 0.07 ± 0.07 eV. It becomes 0.07 − (0.12) = −0.05 eV when N-rich and 0.07 − (−2.19) = 2.26 eV when N-poor.

##### Charge −2

VASP printed this energy after each step of the relaxation, in eV, and then these last iterations.

```
   1 F= -.19220352E+04 E0= -.19220352E+04  d E =-.658967E-37  mag=     7.0001
   1 F= -.19224884E+04 E0= -.19224884E+04  d E =-.192249E+04  mag=     7.0000
   2 F= -.19227171E+04 E0= -.19227171E+04  d E =-.192272E+04  mag=     7.0000
   3 F= -.19228387E+04 E0= -.19228387E+04  d E =-.192284E+04  mag=     7.0000
   4 F= -.19228968E+04 E0= -.19228968E+04  d E =-.192290E+04  mag=     7.0000
   5 F= -.19229412E+04 E0= -.19229412E+04  d E =-.192294E+04  mag=     7.0000
   6 F= -.19229660E+04 E0= -.19229660E+04  d E =-.192297E+04  mag=     7.0000
   7 F= -.19229827E+04 E0= -.19229827E+04  d E =-.192298E+04  mag=     7.0000
   8 F= -.19229980E+04 E0= -.19229980E+04  d E =-.192300E+04  mag=     7.0000
   9 F= -.19230056E+04 E0= -.19230056E+04  d E =-.192301E+04  mag=     7.0000
  10 F= -.19230095E+04 E0= -.19230095E+04  d E =-.192301E+04  mag=     7.0000
  11 F= -.19230117E+04 E0= -.19230117E+04  d E =-.192301E+04  mag=     7.0000
  12 F= -.19230131E+04 E0= -.19230131E+04  d E =-.192301E+04  mag=     7.0000
  13 F= -.19230139E+04 E0= -.19230139E+04  d E =-.192301E+04  mag=     7.0000
  14 F= -.19230145E+04 E0= -.19230145E+04  d E =-.192301E+04  mag=     7.0000
  15 F= -.19230148E+04 E0= -.19230148E+04  d E =-.192301E+04  mag=     7.0000
  16 F= -.19230151E+04 E0= -.19230151E+04  d E =-.192302E+04  mag=     7.0000
   1 F= -.19230155E+04 E0= -.19230155E+04  d E =-.127239E-11  mag=     7.0000

       N       E                     dE             d eps       ncg     rms          rms(c)
...
DAV:   2    -0.192304059878E+04    0.13024E-01   -0.93434E-02  1728   0.711E-01    0.781E-01
DAV:   3    -0.192302283229E+04    0.17766E-01   -0.25788E-02  1736   0.386E-01    0.469E-01
DAV:   4    -0.192301555909E+04    0.72732E-02   -0.42629E-02  1936   0.420E-01    0.199E-01
DAV:   5    -0.192301585859E+04   -0.29950E-03   -0.76925E-03  1888   0.161E-01    0.195E-01
DAV:   6    -0.192301553171E+04    0.32688E-03   -0.34798E-03  1696   0.888E-02    0.111E-01
DAV:   7    -0.192301548077E+04    0.50946E-04   -0.39659E-04   968   0.509E-02
   1 F= -.19230155E+04 E0= -.19230155E+04  d E =-.127239E-11  mag=     7.0000

  free  energy   TOTEN  =     -1923.01548077 eV
  energy  without entropy=    -1923.01548077  energy(sigma->0) =    -1923.01548077
```

It has 1 hole more than the nominal charges would give. It started from PET-MAD's structure, with the bonds round one or two ions bent to hold the extra charge, slightly shaken. In 18 steps F fell by 0.98 eV, E0 ended at −1923.0155 eV, and the largest force ended at 0.032 eV/Å. The cell's moment is 7.00 μB, against 8.00 without the defect. The relaxation and the second sampling of k took 92 min of wall time on 16 CPU cores.

Its atoms are N 1 to 17, V 18 to 25, Se 26 to 57 and Ba 58 to 97. These are the relaxed atoms nearest to the defect, and any others that moved far, with the moments that VASP found in their spheres.

| Atom | From the defect (Å) | Offset x, y, z (Å) | Moved (Å) | Moment (μB) |
|---|---|---|---|---|
| N17 (the defect's) | 0.00 | 0.00 0.00 0.00 |  | −0.02 |
| V21 | 1.77 | −0.16 0.12 1.75 | 0.50 | 0.20 |
| Ba87 | 2.61 | 0.27 0.37 −2.56 | 0.24 | 0.00 |
| N16 | 2.78 | 0.68 1.63 2.14 | 0.74 | −0.02 |
| N7 | 2.88 | 0.24 −1.88 2.17 | 0.18 | −0.08 |
| N2 | 2.89 | −2.03 0.35 2.03 | 0.10 | −0.07 |
| Ba71 | 2.92 | −2.31 −1.76 0.27 | 0.19 | 0.01 |
| Ba66 | 3.07 | −1.33 2.72 0.46 | 0.10 | 0.02 |
| Ba96 | 3.16 | 2.56 −1.79 0.49 | 0.20 | 0.00 |
| Ba81 | 3.92 | 2.56 2.90 0.61 | 0.23 | 0.01 |
| Se29 | 4.00 | −2.06 −1.93 −2.83 | 0.19 | 0.00 |
| V24 | 4.08 | −0.10 −3.62 1.88 | 0.07 | 0.95 |
| Se49 | 4.23 | 2.65 −1.87 −2.71 | 0.15 | 0.00 |
| V18 | 4.30 | −3.86 0.88 1.68 | 0.05 | 1.10 |

VASP's levels round the last filled one were these, in eV.

```
 spin component 1
 k-point     1 :       0.2300    0.2700    0.3330
  band No.  band energies     occupation
    382       2.5524      1.00000
    383       2.6469      1.00000
    384       2.7657      1.00000
    385       2.8096      1.00000
    386       2.9124      1.00000
    387       3.0217      1.00000
    388       3.7254      0.00000
    389       3.8012      0.00000
    390       3.8886      0.00000
    391       3.9934      0.00000
    392       4.0821      0.00000
    393       4.1280      0.00000
 spin component 2
 k-point     1 :       0.2300    0.2700    0.3330
  band No.  band energies     occupation
    375       1.3381      1.00000
    376       1.3985      1.00000
    377       1.4796      1.00000
    378       1.6001      1.00000
    379       1.8153      1.00000
    380       2.3352      1.00000
    381       3.7473      0.00000
    382       3.8269      0.00000
    383       3.9086      0.00000
    384       4.0430      0.00000
    385       4.1212      0.00000
    386       4.1588      0.00000
```

The mean potential at the atoms differs from the perfect cell's so that −0.017 eV is added to each, and the perfect cell's highest filled level, 2.966 eV, is taken away. The shares are from VASP's projections on the atoms.

| Spin | Band | Level (eV) | Filling | Atoms spanned | Largest shares |
|---|---|---|---|---|---|
| up | 387 | 0.04 | 1.00 | 3.5 | V18 51%, V21 10%, N2 8% |
| up | 388 | 0.74 | 0.00 | 48.2 | Ba67 4%, V25 4%, Ba77 4% |
| down | 380 | −0.65 | 1.00 | 4.1 | N16 40%, N17 26%, Se36 12% |
| down | 381 | 0.76 | 0.00 | 41.6 | Ba67 4%, Ba68 4%, Ba78 4% |

VASP's potentials at the atoms were these, in eV.

```
       1 -67.5174       2 -67.5918       3 -67.9071       4 -67.5723       5 -67.9153
       6 -67.6391       7 -67.8804       8 -67.7379       9 -67.5854      10 -68.0414
      11 -67.9746      12 -67.5766      13 -67.8752      14 -67.5693      15 -68.1519
      16 -67.1255      17 -67.1968      18 -55.0761      19 -55.3207      20 -55.1360
      21 -55.5628      22 -55.1744      23 -55.3325      24 -55.3182      25 -55.3962
      26 -59.1894      27 -59.0766      28 -59.2547      29 -59.0828      30 -59.2071
      31 -59.2979      32 -59.3101      33 -59.2773      34 -59.0674      35 -59.0897
      36 -58.5181      37 -59.3918      38 -59.0916      39 -59.0577      40 -59.1664
      41 -59.1695      42 -59.0372      43 -59.1031      44 -59.2456      45 -59.3230
      46 -59.1426      47 -59.0519      48 -59.3424      49 -59.1724      50 -59.1562
      51 -59.0957      52 -59.4534      53 -59.2115      54 -59.1924      55 -59.1647
      56 -59.2736      57 -59.3247      58 -42.1515      59 -41.9542      60 -42.4686
      61 -42.0039      62 -42.4629      63 -42.3372      64 -42.3191      65 -42.0604
      66 -41.5415      67 -42.7942      68 -42.3726      69 -42.3818      70 -42.0184
      71 -41.3040      72 -42.2240      73 -42.2699      74 -42.4640      75 -42.3409
      76 -42.0571      77 -42.4395      78 -42.3532      79 -42.2909      80 -41.8645
      81 -41.9785      82 -42.3280      83 -42.2770      84 -42.3738      85 -42.3132
      86 -41.6922      87 -41.8752      88 -42.2836      89 -42.3472      90 -42.3156
      91 -41.6803      92 -42.2677      93 -42.3365      94 -42.5279      95 -42.1737
      96 -41.8501      97 -42.2803
```

The point-charge model gives +0.429 eV for the images. Beyond 6.54 Å the 51 far atoms' potentials differ from the model's by −0.018 V, with a scatter of 0.072 V. So E_corr = 0.429 − (−2)(−0.018) = +0.392 eV.

E_defect − E_perfect = −1923.0155 − (−1920.5785) = −2.437 eV.

With the second sampling of k the same atoms gave this.

```
   1 F= -.19224674E+04 E0= -.19224674E+04  d E =-.101797E-21  mag=     7.0000
```

There the difference is −1922.4674 − (−1920.0327) = −2.435 eV. The error bar is √(0.002² + 0.144² + 0.000²), which is rounded to 0.15 eV.

Against the pure elements, with E_F = 0, E_f = −2.437 + (0.392) − (−8.919) + (−2)(2.986) = 0.90 ± 0.15 eV. It becomes 0.90 − (0.12) = 0.78 eV when N-rich and 0.90 − (−2.19) = 3.10 eV when N-poor.

##### Charge −3

VASP printed this energy after each step of the relaxation, in eV, and then these last iterations.

```
   1 F= -.19185674E+04 E0= -.19185674E+04  d E =-.412859E-04  mag=     8.0000
   1 F= -.19189139E+04 E0= -.19189139E+04  d E =-.191891E+04  mag=     8.0000
   2 F= -.19190775E+04 E0= -.19190775E+04  d E =-.191908E+04  mag=     8.0000
   3 F= -.19191555E+04 E0= -.19191555E+04  d E =-.191916E+04  mag=     8.0000
   4 F= -.19192066E+04 E0= -.19192066E+04  d E =-.191921E+04  mag=     8.0000
   5 F= -.19192423E+04 E0= -.19192423E+04  d E =-.191924E+04  mag=     8.0000
   6 F= -.19192662E+04 E0= -.19192662E+04  d E =-.191927E+04  mag=     8.0000
   7 F= -.19192821E+04 E0= -.19192821E+04  d E =-.191928E+04  mag=     8.0000
   8 F= -.19192922E+04 E0= -.19192922E+04  d E =-.191929E+04  mag=     8.0000
   9 F= -.19192989E+04 E0= -.19192989E+04  d E =-.191930E+04  mag=     8.0000
  10 F= -.19193019E+04 E0= -.19193019E+04  d E =-.191930E+04  mag=     8.0000
  11 F= -.19193037E+04 E0= -.19193037E+04  d E =-.191930E+04  mag=     8.0000
  12 F= -.19193045E+04 E0= -.19193045E+04  d E =-.191930E+04  mag=     8.0000
  13 F= -.19193052E+04 E0= -.19193052E+04  d E =-.191931E+04  mag=     8.0000
  14 F= -.19193056E+04 E0= -.19193056E+04  d E =-.191931E+04  mag=     8.0000
   1 F= -.19193060E+04 E0= -.19193060E+04  d E =-.275584E-04  mag=     8.0000

       N       E                     dE             d eps       ncg     rms          rms(c)
...
DAV:   2    -0.191933077290E+04    0.11547E-01   -0.83818E-02  1696   0.550E-01    0.627E-01
DAV:   3    -0.191931688164E+04    0.13891E-01   -0.15989E-02  1720   0.284E-01    0.433E-01
DAV:   4    -0.191930494297E+04    0.11939E-01   -0.52547E-02  1704   0.449E-01    0.171E-01
DAV:   5    -0.191930638747E+04   -0.14445E-02   -0.17276E-02  1864   0.203E-01    0.197E-01
DAV:   6    -0.191930615768E+04    0.22979E-03   -0.13951E-03  1336   0.699E-02    0.139E-01
DAV:   7    -0.191930601702E+04    0.14066E-03   -0.60958E-04  1104   0.497E-02
   1 F= -.19193060E+04 E0= -.19193060E+04  d E =-.275584E-04  mag=     8.0000

  free  energy   TOTEN  =     -1919.30601702 eV
  energy  without entropy=    -1919.30598946  energy(sigma->0) =    -1919.30600324
```

It started from PET-MAD's structure, slightly shaken. In 16 steps F fell by 0.74 eV, E0 ended at −1919.3060 eV, and the largest force ended at 0.035 eV/Å. The cell's moment is 8.00 μB, against 8.00 without the defect. The relaxation and the second sampling of k took 109 min of wall time on 16 CPU cores.

Its atoms are N 1 to 17, V 18 to 25, Se 26 to 57 and Ba 58 to 97. These are the relaxed atoms nearest to the defect, and any others that moved far, with the moments that VASP found in their spheres.

| Atom | From the defect (Å) | Offset x, y, z (Å) | Moved (Å) | Moment (μB) |
|---|---|---|---|---|
| N17 (the defect's) | 0.00 | 0.00 0.00 0.00 |  | −0.02 |
| V21 | 1.76 | −0.16 0.13 1.75 | 0.51 | 0.20 |
| Ba87 | 2.61 | 0.28 0.39 −2.57 | 0.23 | 0.01 |
| N16 | 2.78 | 0.71 1.63 2.14 | 0.72 | −0.02 |
| N7 | 2.88 | 0.25 −1.86 2.18 | 0.18 | −0.08 |
| N2 | 2.89 | −2.02 0.36 2.04 | 0.10 | −0.06 |
| Ba71 | 2.91 | −2.31 −1.75 0.27 | 0.19 | 0.02 |
| Ba66 | 3.08 | −1.32 2.74 0.47 | 0.10 | 0.02 |
| Ba96 | 3.16 | 2.56 −1.78 0.49 | 0.21 | 0.01 |
| Ba81 | 3.94 | 2.58 2.92 0.60 | 0.21 | 0.01 |
| Se29 | 3.98 | −2.06 −1.90 −2.82 | 0.19 | 0.00 |
| V24 | 4.07 | −0.10 −3.61 1.89 | 0.07 | 0.97 |
| Se49 | 4.22 | 2.66 −1.85 −2.71 | 0.15 | 0.00 |
| V18 | 4.30 | −3.86 0.89 1.68 | 0.05 | 1.11 |

VASP's levels round the last filled one were these, in eV.

```
 spin component 1
 k-point     1 :       0.2300    0.2700    0.3330
  band No.  band energies     occupation
    383       2.6240      1.00000
    384       2.7496      1.00000
    385       2.7895      1.00000
    386       2.8978      1.00000
    387       2.9959      1.00000
    388       3.6912      0.99974
    389       3.7893      0.00026
    390       3.8694      0.00000
    391       3.9703      0.00000
    392       4.0602      0.00000
    393       4.1046      0.00000
    394       4.1620      0.00000
 spin component 2
 k-point     1 :       0.2300    0.2700    0.3330
  band No.  band energies     occupation
    375       1.3209      1.00000
    376       1.3757      1.00000
    377       1.4592      1.00000
    378       1.5808      1.00000
    379       1.7977      1.00000
    380       2.3199      1.00000
    381       3.7642      0.00000
    382       3.8316      0.00000
    383       3.9058      0.00000
    384       4.0519      0.00000
    385       4.1188      0.00000
    386       4.1549      0.00000
```

The mean potential at the atoms differs from the perfect cell's so that −0.012 eV is added to each, and the perfect cell's highest filled level, 2.966 eV, is taken away. The shares are from VASP's projections on the atoms.

| Spin | Band | Level (eV) | Filling | Atoms spanned | Largest shares |
|---|---|---|---|---|---|
| up | 388 | 0.71 | 1.00 | 47.5 | V25 4%, Ba67 4%, Ba77 4% |
| up | 389 | 0.81 | 0.00 | 47.3 | Ba67 4%, Ba68 4%, Ba78 4% |
| down | 380 | −0.66 | 1.00 | 4 | N16 40%, N17 26%, Se36 12% |
| down | 381 | 0.79 | 0.00 | 44.3 | Ba78 4%, Ba67 4%, Ba83 4% |

The defect, or an ion beside it, has given up one or more of the electrons that its nominal charge would keep. The orbital that holds the electron, or part of it, spans 47.5 atoms and lies near the conduction band's edge, so the electron has gone to the band. From this start the defect doesn't localise that carrier, so this isn't counted as a charge state of its own. The carrier is taken as free, which leaves out any weaker binding.

##### Its transition levels

Its lowest states cross where E_F = (−0.24 − (−0.43))/1 = 0.20 eV, from +1 to 0 and E_F = (0.07 − (−0.24))/1 = 0.30 eV, from 0 to −1.

#### The N-on-Se antisite, on site Se11

##### Charge +1

VASP printed this energy after each step of the relaxation, in eV, and then these last iterations.

```
   1 F= -.19131187E+04 E0= -.19131187E+04  d E =-.336018E-10  mag=     7.9683
   1 F= -.19146030E+04 E0= -.19146030E+04  d E =-.191460E+04  mag=     6.0023
   2 F= -.19155672E+04 E0= -.19155672E+04  d E =-.191557E+04  mag=     5.9997
   3 F= -.19163857E+04 E0= -.19163857E+04  d E =-.191639E+04  mag=     6.0022
   4 F= -.19167867E+04 E0= -.19167867E+04  d E =-.191679E+04  mag=     6.0011
   5 F= -.19169668E+04 E0= -.19169668E+04  d E =-.191697E+04  mag=     6.0009
   6 F= -.19170456E+04 E0= -.19170456E+04  d E =-.191705E+04  mag=     6.0022
   7 F= -.19170817E+04 E0= -.19170817E+04  d E =-.191708E+04  mag=     6.0012
   8 F= -.19171069E+04 E0= -.19171069E+04  d E =-.191711E+04  mag=     6.0012
   9 F= -.19171147E+04 E0= -.19171147E+04  d E =-.191711E+04  mag=     6.0000
  10 F= -.19171188E+04 E0= -.19171188E+04  d E =-.191712E+04  mag=     6.0005
  11 F= -.19171211E+04 E0= -.19171211E+04  d E =-.191712E+04  mag=     6.0000
  12 F= -.19171225E+04 E0= -.19171225E+04  d E =-.191712E+04  mag=     6.0008
  13 F= -.19171234E+04 E0= -.19171234E+04  d E =-.191712E+04  mag=     6.0006
  14 F= -.19171241E+04 E0= -.19171241E+04  d E =-.191712E+04  mag=     5.9999
  15 F= -.19171245E+04 E0= -.19171245E+04  d E =-.191712E+04  mag=     5.9998
  16 F= -.19171249E+04 E0= -.19171249E+04  d E =-.191712E+04  mag=     6.0004
  17 F= -.19171252E+04 E0= -.19171252E+04  d E =-.191713E+04  mag=     5.9998
  18 F= -.19171255E+04 E0= -.19171255E+04  d E =-.191713E+04  mag=     6.0000
   1 F= -.19171257E+04 E0= -.19171257E+04  d E =-.196237E-27  mag=     6.0000

       N       E                     dE             d eps       ncg     rms          rms(c)
...
DAV:   5    -0.191712778504E+04   -0.13877E-02   -0.27492E-02  1768   0.310E-01    0.349E-01
DAV:   6    -0.191712667482E+04    0.11102E-02   -0.72501E-03  1976   0.139E-01    0.215E-01
DAV:   7    -0.191712629838E+04    0.37644E-03   -0.18195E-03  1656   0.823E-02    0.145E-01
DAV:   8    -0.191712607256E+04    0.22582E-03   -0.36042E-04   960   0.555E-02    0.106E-01
DAV:   9    -0.191712583992E+04    0.23264E-03   -0.62989E-04  1192   0.615E-02    0.596E-02
DAV:  10    -0.191712573101E+04    0.10891E-03   -0.36911E-04   928   0.550E-02
   1 F= -.19171257E+04 E0= -.19171257E+04  d E =-.196237E-27  mag=     6.0000

  free  energy   TOTEN  =     -1917.12573101 eV
  energy  without entropy=    -1917.12573101  energy(sigma->0) =    -1917.12573101
```

It has 2 holes more than the nominal charges would give. It started from the perfect crystal's positions, with the bonds round one or two ions bent to hold the extra charge, slightly shaken. In 20 steps F fell by 4.01 eV, E0 ended at −1917.1257 eV, and the largest force ended at 0.068 eV/Å. The cell's moment is 6.00 μB, against 8.00 without the defect. The relaxation and the second sampling of k took 165 min of wall time on 16 CPU cores.

Its atoms are N 1 to 17, V 18 to 25, Se 26 to 56 and Ba 57 to 96. These are the relaxed atoms nearest to the defect, and any others that moved far, with the moments that VASP found in their spheres.

| Atom | From the defect (Å) | Offset x, y, z (Å) | Moved (Å) | Moment (μB) |
|---|---|---|---|---|
| N17 (the defect's) | 0.00 | 0.00 0.00 0.00 | 0.32 | −0.01 |
| V25 | 1.81 | −0.24 −0.14 −1.79 | 0.38 | 0.07 |
| Ba59 | 2.81 | 1.95 2.00 −0.26 | 0.29 | 0.01 |
| N8 | 2.91 | 0.84 1.03 −2.59 | 0.26 | 0.00 |
| Ba78 | 2.91 | −0.18 −0.03 2.91 | 0.46 | 0.00 |
| Ba74 | 2.92 | 1.95 −2.18 0.01 | 0.20 | 0.01 |
| N15 | 3.00 | 0.14 −1.98 −2.24 | 0.15 | −0.06 |
| N10 | 3.01 | −2.00 0.19 −2.23 | 0.24 | −0.02 |
| Ba89 | 3.25 | −2.33 −2.25 −0.25 | 0.10 | 0.01 |
| Ba84 | 3.25 | −2.37 2.22 −0.15 | 0.10 | 0.01 |
| Se50 | 4.34 | 2.17 2.22 3.04 | 0.04 | 0.00 |
| Se30 | 4.49 | 2.15 −2.33 3.17 | 0.05 | 0.00 |
| Se55 | 4.50 | −0.04 4.50 −0.08 | 0.07 | 0.00 |
| Se32 | 4.51 | 4.48 −0.09 −0.51 | 0.12 | 0.00 |

VASP's levels round the last filled one were these, in eV.

```
 spin component 1
 k-point     1 :       0.2300    0.2700    0.3330
  band No.  band energies     occupation
    377       2.3220      1.00000
    378       2.4548      1.00000
    379       2.5312      1.00000
    380       2.6323      1.00000
    381       2.7590      1.00000
    382       2.8285      1.00000
    383       3.6369      0.00000
    384       3.6774      0.00000
    385       3.7618      0.00000
    386       3.8473      0.00000
    387       3.8908      0.00000
    388       3.9316      0.00000
 spin component 2
 k-point     1 :       0.2300    0.2700    0.3330
  band No.  band energies     occupation
    371       1.1109      1.00000
    372       1.1853      1.00000
    373       1.2856      1.00000
    374       1.3445      1.00000
    375       1.4838      1.00000
    376       1.6415      1.00000
    377       3.7095      0.00000
    378       3.8046      0.00000
    379       3.8535      0.00000
    380       3.9778      0.00000
    381       4.0033      0.00000
    382       4.0255      0.00000
```

The mean potential at the atoms differs from the perfect cell's so that +0.076 eV is added to each, and the perfect cell's highest filled level, 2.966 eV, is taken away. The shares are from VASP's projections on the atoms.

| Spin | Band | Level (eV) | Filling | Atoms spanned | Largest shares |
|---|---|---|---|---|---|
| up | 382 | −0.06 | 1.00 | 3.9 | V22 48%, V23 9%, N10 9% |
| up | 383 | 0.75 | 0.00 | 5.8 | V21 31%, V18 25%, V24 11% |
| down | 376 | −1.25 | 1.00 | 5.2 | N17 29%, N8 28%, N10 15% |
| down | 377 | 0.82 | 0.00 | 52.8 | V20 4%, V18 3%, Ba74 3% |

VASP's potentials at the atoms were these, in eV.

```
       1 -68.0464       2 -68.3865       3 -68.3013       4 -67.7473       5 -68.0902
       6 -67.7256       7 -68.2266       8 -67.5394       9 -67.6249      10 -67.8010
      11 -68.0046      12 -67.6336      13 -67.9885      14 -67.8854      15 -68.2130
      16 -68.0165      17 -67.5837      18 -56.0271      19 -55.6151      20 -55.5617
      21 -55.5778      22 -55.1363      23 -55.3968      24 -55.3439      25 -55.7865
      26 -59.1006      27 -59.0217      28 -59.3244      29 -59.2278      30 -59.1750
      31 -59.1569      32 -59.6067      33 -59.2406      34 -59.0704      35 -58.9960
      36 -59.4766      37 -59.2596      38 -59.1319      39 -59.0597      40 -59.3689
      41 -59.2492      42 -59.1087      43 -58.9483      44 -59.2778      45 -59.2311
      46 -59.1364      47 -59.1393      48 -59.3267      49 -59.1819      50 -59.0861
      51 -58.9644      52 -59.3052      53 -59.1194      54 -58.9210      55 -59.2758
      56 -59.2039      57 -42.1854      58 -42.2254      59 -41.9960      60 -42.1155
      61 -42.3306      62 -42.2543      63 -42.3171      64 -42.4027      65 -41.8811
      66 -42.6569      67 -42.2301      68 -42.3835      69 -42.3793      70 -41.7374
      71 -42.2990      72 -42.1919      73 -42.5113      74 -42.3428      75 -42.2732
      76 -42.4248      77 -42.1683      78 -42.2246      79 -42.4695      80 -42.0625
      81 -42.4647      82 -42.1933      83 -42.2919      84 -42.2858      85 -41.6993
      86 -42.6676      87 -42.2403      88 -42.3259      89 -42.2981      90 -41.7199
      91 -42.1968      92 -42.2164      93 -42.3690      94 -42.3540      95 -42.1387
      96 -42.4468
```

The point-charge model gives +0.107 eV for the images. Beyond 6.54 Å the 55 far atoms' potentials differ from the model's by +0.099 V, with a scatter of 0.098 V. So E_corr = 0.107 − (+1)(0.099) = +0.008 eV.

E_defect − E_perfect = −1917.1257 − (−1920.5785) = 3.453 eV.

With the second sampling of k the same atoms gave this.

```
   1 F= -.19165826E+04 E0= -.19165826E+04  d E =-.108915E-16  mag=     6.0000
```

There the difference is −1916.5826 − (−1920.0327) = 3.450 eV. The error bar is √(0.003² + 0.098² + 0.000²), which is rounded to 0.10 eV.

Against the pure elements, with E_F = 0, E_f = 3.453 + (0.008) + (−14.159) − (−8.919) + (+1)(2.986) = 1.21 ± 0.10 eV. It becomes 1.21 + (−2.07) − (0.12) = −0.98 eV when N-rich and 1.21 + (−4.38) − (−2.19) = −0.98 eV when N-poor.

##### Charge 0

VASP printed this energy after each step of the relaxation, in eV, and then these last iterations.

```
   1 F= -.19133497E+04 E0= -.19133497E+04  d E =-.462291E-11  mag=     7.0003
   1 F= -.19136591E+04 E0= -.19136591E+04  d E =-.191366E+04  mag=     7.0013
   2 F= -.19137737E+04 E0= -.19137737E+04  d E =-.191377E+04  mag=     6.9974
   3 F= -.19138096E+04 E0= -.19138096E+04  d E =-.191381E+04  mag=     6.9976
   4 F= -.19138262E+04 E0= -.19138262E+04  d E =-.191383E+04  mag=     7.0022
   5 F= -.19138318E+04 E0= -.19138318E+04  d E =-.191383E+04  mag=     6.9999
   6 F= -.19138337E+04 E0= -.19138337E+04  d E =-.191383E+04  mag=     7.0014
   7 F= -.19138353E+04 E0= -.19138353E+04  d E =-.191384E+04  mag=     7.0003
   8 F= -.19138364E+04 E0= -.19138364E+04  d E =-.191384E+04  mag=     7.0006
   9 F= -.19138371E+04 E0= -.19138371E+04  d E =-.191384E+04  mag=     6.9996
  10 F= -.19138378E+04 E0= -.19138378E+04  d E =-.191384E+04  mag=     6.9995
   1 F= -.19138384E+04 E0= -.19138384E+04  d E =-.993303E-17  mag=     7.0000

       N       E                     dE             d eps       ncg     rms          rms(c)
...
DAV:   3    -0.191385746692E+04    0.25645E-01   -0.30905E-02  1720   0.395E-01    0.590E-01
DAV:   4    -0.191383756764E+04    0.19899E-01   -0.94346E-02  1736   0.600E-01    0.232E-01
DAV:   5    -0.191383963042E+04   -0.20628E-02   -0.25833E-02  1808   0.268E-01    0.271E-01
DAV:   6    -0.191383885972E+04    0.77070E-03   -0.40958E-03  1872   0.111E-01    0.162E-01
DAV:   7    -0.191383852047E+04    0.33925E-03   -0.16919E-03  1584   0.781E-02    0.116E-01
DAV:   8    -0.191383836867E+04    0.15180E-03   -0.43184E-04   960   0.510E-02
   1 F= -.19138384E+04 E0= -.19138384E+04  d E =-.993303E-17  mag=     7.0000

  free  energy   TOTEN  =     -1913.83836867 eV
  energy  without entropy=    -1913.83836867  energy(sigma->0) =    -1913.83836867
```

It has 1 hole more than the nominal charges would give. It started from PET-MAD's structure, with the bonds round one or two ions bent to hold the extra charge, slightly shaken. In 12 steps F fell by 0.49 eV, E0 ended at −1913.8384 eV, and the largest force ended at 0.025 eV/Å. The cell's moment is 7.00 μB, against 8.00 without the defect. The relaxation and the second sampling of k took 95 min of wall time on 16 CPU cores.

Its atoms are N 1 to 17, V 18 to 25, Se 26 to 56 and Ba 57 to 96. These are the relaxed atoms nearest to the defect, and any others that moved far, with the moments that VASP found in their spheres.

| Atom | From the defect (Å) | Offset x, y, z (Å) | Moved (Å) | Moment (μB) |
|---|---|---|---|---|
| N17 (the defect's) | 0.00 | 0.00 0.00 0.00 | 0.33 | 0.00 |
| V25 | 1.81 | −0.24 −0.13 −1.79 | 0.37 | 0.07 |
| Ba59 | 2.83 | 1.98 2.00 −0.27 | 0.26 | 0.01 |
| Ba78 | 2.89 | −0.18 −0.03 2.88 | 0.50 | 0.00 |
| N8 | 2.91 | 0.83 1.06 −2.59 | 0.25 | 0.00 |
| Ba74 | 2.94 | 1.95 −2.19 −0.01 | 0.18 | 0.01 |
| N15 | 2.99 | 0.14 −1.96 −2.25 | 0.13 | −0.06 |
| N10 | 3.01 | −2.00 0.21 −2.24 | 0.22 | −0.02 |
| Ba89 | 3.25 | −2.33 −2.25 −0.26 | 0.09 | 0.01 |
| Ba84 | 3.27 | −2.36 2.25 −0.16 | 0.09 | 0.01 |
| Se50 | 4.34 | 2.16 2.22 3.05 | 0.04 | 0.00 |
| Se30 | 4.48 | 2.14 −2.34 3.17 | 0.05 | 0.00 |
| Se55 | 4.50 | −0.03 4.50 −0.06 | 0.06 | 0.00 |
| Se32 | 4.51 | 4.49 −0.12 −0.42 | 0.04 | 0.00 |

VASP's levels round the last filled one were these, in eV.

```
 spin component 1
 k-point     1 :       0.2300    0.2700    0.3330
  band No.  band energies     occupation
    378       2.4876      1.00000
    379       2.6407      1.00000
    380       2.6879      1.00000
    381       2.7696      1.00000
    382       2.8265      1.00000
    383       2.9244      1.00000
    384       3.6692      0.00000
    385       3.7679      0.00000
    386       3.8224      0.00000
    387       3.8868      0.00000
    388       3.9294      0.00000
    389       3.9983      0.00000
 spin component 2
 k-point     1 :       0.2300    0.2700    0.3330
  band No.  band energies     occupation
    371       1.1806      1.00000
    372       1.2499      1.00000
    373       1.3265      1.00000
    374       1.3891      1.00000
    375       1.5060      1.00000
    376       1.6311      1.00000
    377       3.7113      0.00000
    378       3.8013      0.00000
    379       3.8406      0.00000
    380       3.9901      0.00000
    381       4.0150      0.00000
    382       4.0483      0.00000
```

The mean potential at the atoms differs from the perfect cell's so that +0.049 eV is added to each, and the perfect cell's highest filled level, 2.966 eV, is taken away. The shares are from VASP's projections on the atoms.

| Spin | Band | Level (eV) | Filling | Atoms spanned | Largest shares |
|---|---|---|---|---|---|
| up | 383 | 0.01 | 1.00 | 5.7 | V21 27%, V18 27%, V24 16% |
| up | 384 | 0.75 | 0.00 | 29.5 | V20 12%, V25 7%, V22 5% |
| down | 376 | −1.29 | 1.00 | 5.5 | N17 28%, N8 28%, N10 14% |
| down | 377 | 0.79 | 0.00 | 52.7 | Ba73 3%, Ba63 3%, V20 3% |

E_defect − E_perfect = −1913.8384 − (−1920.5785) = 6.740 eV.

With the second sampling of k the same atoms gave this.

```
   1 F= -.19132927E+04 E0= -.19132927E+04  d E =-.495751E-16  mag=     7.0001
```

There the difference is −1913.2927 − (−1920.0327) = 6.740 eV. The error bar is √(0.000² + 0.001²), which is rounded to 0.01 eV.

Against the pure elements, with E_F = 0, E_f = 6.740 + (−14.159) − (−8.919) = 1.50 ± 0.01 eV. It becomes 1.50 + (−2.07) − (0.12) = −0.69 eV when N-rich and 1.50 + (−4.38) − (−2.19) = −0.69 eV when N-poor.

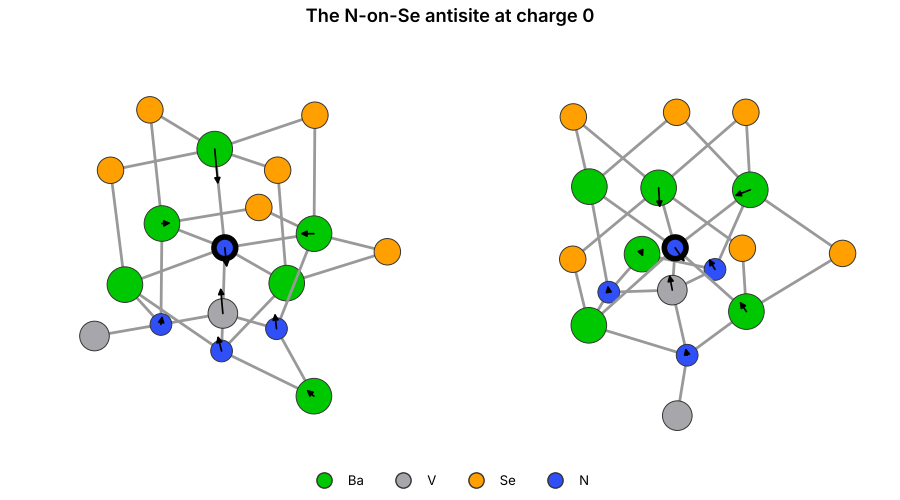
The relaxed atoms within 4.7 Å of the N-on-Se antisite at charge 0, in two views. The defect's own atom has a thick black ring. An arrow starts at an atom's new place and shows the move that brought it there, 2 times enlarged, where that is over 0.1 Å.

##### Charge −1

VASP printed this energy after each step of the relaxation, in eV, and then these last iterations.

```
   1 F= -.19078187E+04 E0= -.19078187E+04  d E =-.119290E-18  mag=     8.0000
   1 F= -.19088996E+04 E0= -.19088996E+04  d E =-.190890E+04  mag=     8.0000
   2 F= -.19095992E+04 E0= -.19095992E+04  d E =-.190960E+04  mag=     8.0000
   3 F= -.19099263E+04 E0= -.19099263E+04  d E =-.190993E+04  mag=     8.0000
   4 F= -.19100819E+04 E0= -.19100819E+04  d E =-.191008E+04  mag=     8.0000
   5 F= -.19102227E+04 E0= -.19102227E+04  d E =-.191022E+04  mag=     8.0000
   6 F= -.19102567E+04 E0= -.19102567E+04  d E =-.191026E+04  mag=     8.0000
   7 F= -.19102700E+04 E0= -.19102700E+04  d E =-.191027E+04  mag=     8.0000
   8 F= -.19102844E+04 E0= -.19102844E+04  d E =-.191028E+04  mag=     8.0000
   9 F= -.19102910E+04 E0= -.19102910E+04  d E =-.191029E+04  mag=     8.0000
  10 F= -.19102950E+04 E0= -.19102950E+04  d E =-.191030E+04  mag=     8.0000
  11 F= -.19102961E+04 E0= -.19102961E+04  d E =-.191030E+04  mag=     8.0000
  12 F= -.19102979E+04 E0= -.19102979E+04  d E =-.191030E+04  mag=     8.0000
  13 F= -.19102984E+04 E0= -.19102984E+04  d E =-.191030E+04  mag=     8.0000
  14 F= -.19102991E+04 E0= -.19102991E+04  d E =-.191030E+04  mag=     8.0000
  15 F= -.19102995E+04 E0= -.19102995E+04  d E =-.191030E+04  mag=     8.0000
  16 F= -.19102998E+04 E0= -.19102998E+04  d E =-.191030E+04  mag=     8.0000
   1 F= -.19103002E+04 E0= -.19103002E+04  d E =-.184165E-15  mag=     8.0000

       N       E                     dE             d eps       ncg     rms          rms(c)
...
DAV:   3    -0.191031034333E+04    0.11318E-01   -0.11987E-02  1760   0.277E-01    0.460E-01
DAV:   4    -0.191029980988E+04    0.10533E-01   -0.49876E-02  1776   0.480E-01    0.182E-01
DAV:   5    -0.191030108259E+04   -0.12727E-02   -0.15687E-02  1744   0.218E-01    0.221E-01
DAV:   6    -0.191030054219E+04    0.54041E-03   -0.27823E-03  1664   0.913E-02    0.126E-01
DAV:   7    -0.191030032350E+04    0.21869E-03   -0.75686E-04  1168   0.580E-02    0.958E-02
DAV:   8    -0.191030020757E+04    0.11593E-03   -0.24349E-04   888   0.443E-02
   1 F= -.19103002E+04 E0= -.19103002E+04  d E =-.184165E-15  mag=     8.0000

  free  energy   TOTEN  =     -1910.30020757 eV
  energy  without entropy=    -1910.30020757  energy(sigma->0) =    -1910.30020757
```

At this charge every ion could keep its nominal one. It started from the perfect crystal's positions, slightly shaken. In 18 steps F fell by 2.48 eV, E0 ended at −1910.3002 eV, and the largest force ended at 0.032 eV/Å. The cell's moment is 8.00 μB, against 8.00 without the defect. The relaxation and the second sampling of k took 120 min of wall time on 16 CPU cores.

Its atoms are N 1 to 17, V 18 to 25, Se 26 to 56 and Ba 57 to 96. These are the relaxed atoms nearest to the defect, and any others that moved far, with the moments that VASP found in their spheres.

| Atom | From the defect (Å) | Offset x, y, z (Å) | Moved (Å) | Moment (μB) |
|---|---|---|---|---|
| N17 (the defect's) | 0.00 | 0.00 0.00 0.00 | 0.31 | −0.01 |
| V25 | 1.84 | −0.23 −0.15 −1.82 | 0.36 | 0.23 |
| Ba59 | 2.80 | 1.97 1.97 −0.30 | 0.28 | 0.01 |
| Ba78 | 2.81 | −0.18 −0.04 2.81 | 0.54 | 0.01 |
| Ba74 | 2.90 | 1.90 −2.20 −0.07 | 0.21 | 0.03 |
| N8 | 2.95 | 0.84 1.04 −2.63 | 0.23 | −0.01 |
| N15 | 2.99 | 0.12 −1.93 −2.28 | 0.15 | −0.10 |
| N10 | 3.04 | −2.02 0.22 −2.26 | 0.22 | −0.03 |
| Ba84 | 3.24 | −2.36 2.21 −0.20 | 0.12 | 0.01 |
| Ba89 | 3.26 | −2.32 −2.27 −0.29 | 0.09 | 0.01 |
| Se50 | 4.34 | 2.16 2.22 3.04 | 0.04 | 0.00 |
| Se30 | 4.47 | 2.13 −2.35 3.15 | 0.05 | 0.00 |
| Se55 | 4.50 | −0.03 4.50 −0.09 | 0.06 | 0.00 |
| Se32 | 4.52 | 4.49 −0.13 −0.43 | 0.04 | 0.00 |

VASP's levels round the last filled one were these, in eV.

```
 spin component 1
 k-point     1 :       0.2300    0.2700    0.3330
  band No.  band energies     occupation
    379       2.6389      1.00000
    380       2.7802      1.00000
    381       2.8693      1.00000
    382       2.9049      1.00000
    383       2.9355      1.00000
    384       3.1694      1.00000
    385       3.6937      0.00000
    386       3.7803      0.00000
    387       3.8347      0.00000
    388       3.9121      0.00000
    389       3.9870      0.00000
    390       4.0421      0.00000
 spin component 2
 k-point     1 :       0.2300    0.2700    0.3330
  band No.  band energies     occupation
    371       1.2539      1.00000
    372       1.2780      1.00000
    373       1.3734      1.00000
    374       1.4335      1.00000
    375       1.6244      1.00000
    376       1.7080      1.00000
    377       3.7099      0.00000
    378       3.7876      0.00000
    379       3.8462      0.00000
    380       3.9970      0.00000
    381       4.0191      0.00000
    382       4.0906      0.00000
```

The mean potential at the atoms differs from the perfect cell's so that +0.029 eV is added to each, and the perfect cell's highest filled level, 2.966 eV, is taken away. The shares are from VASP's projections on the atoms.

| Spin | Band | Level (eV) | Filling | Atoms spanned | Largest shares |
|---|---|---|---|---|---|
| up | 384 | 0.23 | 1.00 | 3.3 | V20 53%, V25 12%, N15 4% |
| up | 385 | 0.76 | 0.00 | 51.3 | V20 5%, Ba66 3%, Ba86 3% |
| down | 376 | −1.23 | 1.00 | 5.4 | N17 31%, N8 26%, N15 10% |
| down | 377 | 0.77 | 0.00 | 48.8 | Ba86 4%, Ba66 3%, Ba62 3% |

VASP's potentials at the atoms were these, in eV.

```
       1 -67.5933       2 -68.0527       3 -67.9698       4 -67.5781       5 -67.8998
       6 -67.6287       7 -68.1541       8 -67.4213       9 -67.5656      10 -67.6555
      11 -67.9484      12 -67.5794      13 -67.9465      14 -67.4314      15 -67.8366
      16 -67.7157      17 -67.3575      18 -55.1743      19 -55.2980      20 -54.6430
      21 -55.3711      22 -55.0822      23 -55.3473      24 -55.1634      25 -55.5228
      26 -59.1826      27 -59.0686      28 -59.2561      29 -59.3092      30 -59.1948
      31 -59.2856      32 -59.3348      33 -59.2786      34 -59.1518      35 -59.0800
      36 -59.4297      37 -59.3361      38 -59.1880      39 -59.1809      40 -59.2037
      41 -59.2836      42 -59.1857      43 -59.0726      44 -59.2498      45 -59.2886
      46 -59.2381      47 -59.2638      48 -59.3420      49 -59.2669      50 -59.1522
      51 -59.0810      52 -59.3575      53 -59.2097      54 -59.0104      55 -59.2571
      56 -59.3094      57 -42.3139      58 -42.3014      59 -41.9481      60 -42.0446
      61 -42.3561      62 -42.3474      63 -42.3272      64 -42.3160      65 -41.7162
      66 -42.7750      67 -42.3555      68 -42.4593      69 -42.3381      70 -41.6486
      71 -42.2306      72 -42.2918      73 -42.5091      74 -42.1244      75 -42.1188
      76 -42.4501      77 -42.2813      78 -42.2039      79 -42.4272      80 -41.9409
      81 -42.3092      82 -42.3228      83 -42.3727      84 -42.2316      85 -41.7048
      86 -42.7790      87 -42.3501      88 -42.4355      89 -42.2723      90 -41.6035
      91 -42.2214      92 -42.3615      93 -42.4803      94 -42.3593      95 -42.0873
      96 -42.5003
```

The point-charge model gives +0.107 eV for the images. Beyond 6.54 Å the 55 far atoms' potentials differ from the model's by +0.035 V, with a scatter of 0.033 V. So E_corr = 0.107 − (−1)(0.035) = +0.142 eV.

E_defect − E_perfect = −1910.3002 − (−1920.5785) = 10.278 eV.

With the second sampling of k the same atoms gave this.

```
   1 F= -.19097552E+04 E0= -.19097552E+04  d E =-.150558E-25  mag=     8.0000
```

There the difference is −1909.7552 − (−1920.0327) = 10.277 eV. The error bar is √(0.001² + 0.033² + 0.000²), which is rounded to 0.03 eV.

Against the pure elements, with E_F = 0, E_f = 10.278 + (0.142) + (−14.159) − (−8.919) + (−1)(2.986) = 2.20 ± 0.03 eV. It becomes 2.20 + (−2.07) − (0.12) = 0.01 eV when N-rich and 2.20 + (−4.38) − (−2.19) = 0.01 eV when N-poor.

##### Its transition levels

Its lowest states cross where E_F = (1.50 − (1.21))/1 = 0.29 eV, from +1 to 0.

### All the formation energies

| Defect | Charge | N-rich (eV) | N-poor (eV) | Error bar (eV) |
|---|---|---|---|---|
| Ba vacancy | +1 | 0.31 | 2.62 | 0.14 |
| Ba vacancy | 0 | 0.47 | 2.79 | 0.02 |
| Ba vacancy | −1 | 0.82 | 3.14 | 0.06 |
| Ba vacancy | −2 | 1.57 | 3.88 | 0.11 |
| Ba interstitial | +2 | 3.23 | 0.92 | 0.10 |
| Ba-on-V antisite | +1 | 2.97 | 2.97 | 0.05 |
| Ba-on-V antisite | 0 | 2.61 | 2.61 | 0.03 |
| Ba-on-V antisite | −1 | 2.97 | 2.97 | 0.07 |
| V vacancy | +1 | 1.35 | 3.66 | 0.14 |
| V vacancy | 0 | 1.25 | 3.57 | 0.05 |
| V vacancy | −1 | 1.91 | 4.23 | 0.08 |
| V vacancy | −2 | 2.18 | 4.50 | 0.15 |
| V vacancy | −3 | 3.29 | 5.60 | 0.24 |
| V interstitial | +4 | 4.08 | 1.77 | 0.85 |
| V interstitial | +3 | 4.10 | 1.79 | 0.65 |
| V interstitial | +2 | 3.82 | 1.51 | 0.22 |
| V-on-Ba antisite | +2 | 1.12 | 1.12 | 0.30 |
| V-on-Ba antisite | +1 | 1.27 | 1.27 | 0.07 |
| V-on-Ba antisite | 0 | 1.61 | 1.61 | 0.01 |
| Se vacancy | +2 | 1.98 | −0.33 | 0.20 |
| Se vacancy | +1 | 1.87 | −0.45 | 0.06 |
| Se vacancy | 0 | 2.37 | 0.05 | 0.05 |
| Se interstitial | +1 | −0.14 | 2.17 | 0.14 |
| Se interstitial | 0 | −0.02 | 2.30 | 0.02 |
| Se interstitial | −1 | 0.39 | 2.71 | 0.07 |
| Se interstitial | −2 | 1.38 | 3.70 | 0.13 |
| Se-on-N antisite | +1 | 0.56 | 0.56 | 0.06 |
| Se-on-N antisite | 0 | 0.82 | 0.82 | 0.01 |
| Se-on-N antisite | −1 | 1.51 | 1.51 | 0.06 |
| N vacancy | +3 | 2.39 | 0.08 | 0.28 |
| N vacancy | +2 | 2.33 | 0.01 | 0.14 |
| N vacancy | +1 | 2.56 | 0.24 | 0.06 |
| N vacancy | 0 | 2.80 | 0.49 | 0.01 |
| N vacancy | −1 | 3.56 | 1.25 | 0.08 |
| N interstitial | +1 | −0.55 | 1.76 | 0.13 |
| N interstitial | 0 | −0.36 | 1.96 | 0.01 |
| N interstitial | −1 | −0.05 | 2.26 | 0.07 |
| N interstitial | −2 | 0.78 | 3.10 | 0.15 |
| N-on-Se antisite | +1 | −0.98 | −0.98 | 0.10 |
| N-on-Se antisite | 0 | −0.69 | −0.69 | 0.01 |
| N-on-Se antisite | −1 | 0.01 | 0.01 | 0.03 |

These are for a Fermi level at the valence band's top, and each grows by its charge times the Fermi level.

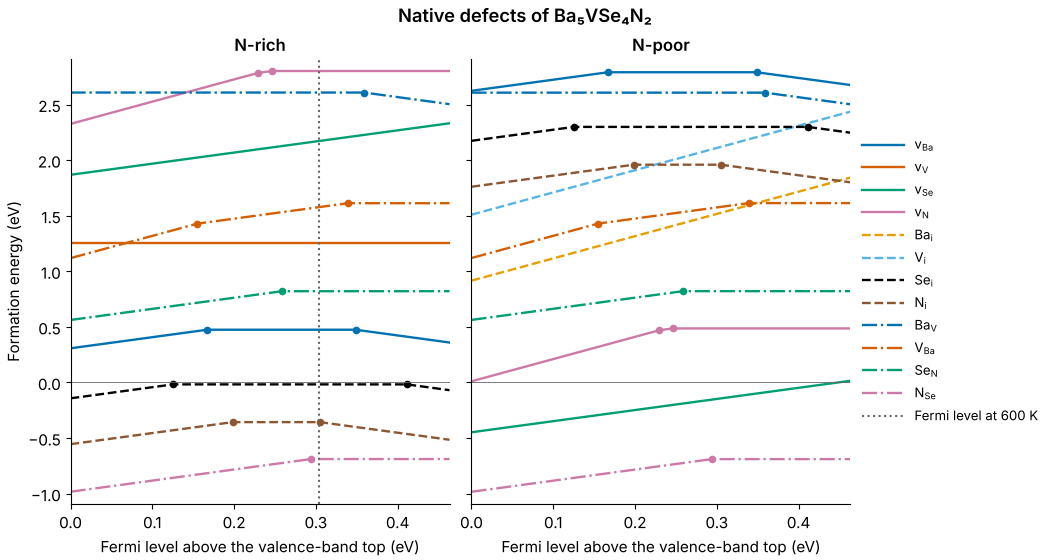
Each defect's formation energy against the Fermi level, in the lowest of the charge states that gave an energy, under N-rich and N-poor conditions. A line's slope is the charge, and a dot is a transition level. Vacancies (v) are solid, interstitials (i) dashed and antisites dash-dotted. The dotted line is the Fermi level at which the undoped crystal is neutral at 600 K, which is off the axis when N-poor. Lines above 2.9 eV or below −1.1 eV are cut off.

| Defect | Transition levels (eV above the valence band's top) |
|---|---|
| Ba vacancy | (+1/0) at 0.17 ± 0.14; (0/−1) at 0.35 ± 0.05 |
| Ba interstitial | +2 throughout, of the charges tried |
| Ba-on-V antisite | (0/−1) at 0.36 ± 0.06 |
| V vacancy | 0 throughout, of the charges tried |
| V interstitial | +2 throughout, of the charges tried |
| V-on-Ba antisite | (+2/+1) at 0.16 ± 0.30; (+1/0) at 0.34 ± 0.06 |
| Se vacancy | +1 throughout, of the charges tried |
| Se interstitial | (+1/0) at 0.13 ± 0.14; (0/−1) at 0.41 ± 0.06 |
| Se-on-N antisite | (+1/0) at 0.26 ± 0.06 |
| N vacancy | (+2/+1) at 0.23 ± 0.15; (+1/0) at 0.25 ± 0.06 |
| N interstitial | (+1/0) at 0.20 ± 0.13; (0/−1) at 0.30 ± 0.06 |
| N-on-Se antisite | (+1/0) at 0.29 ± 0.10 |

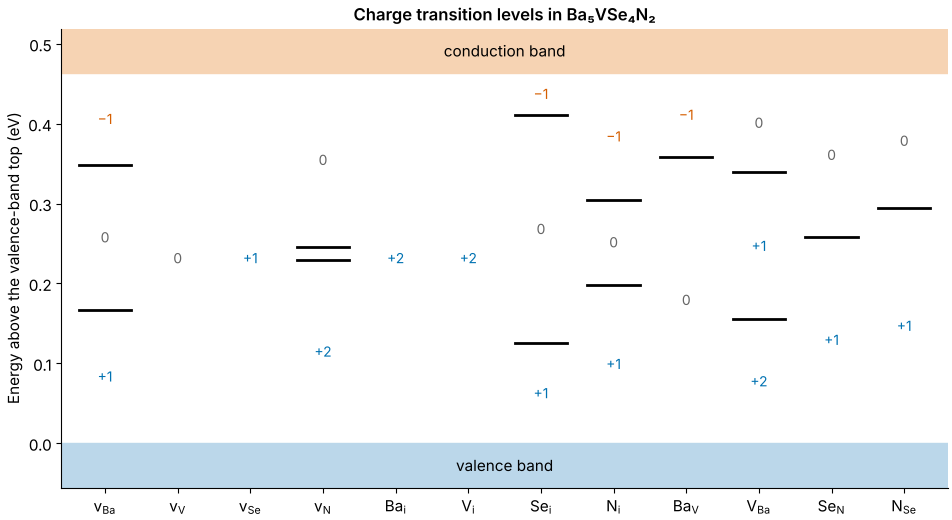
Each defect's transition levels in the gap, as black bars, with the charge that it takes for a Fermi level between them. Only some charges were tried, so a level can be missing, most of all for a dear defect. A defect without a bar keeps one of those charges across the gap, and a range too narrow for a label has none.

### Disorder that keeps the composition

A set of defects that changes neither the composition nor the charge has an energy that depends on no chemical potential or band edge. Its members are far apart, and take the cheapest of their calculated charges that cancel, one for each kind. Where a charge gave no energy, that can force unlikely ones, and the sum is only an upper bound. In its error bar their changes with k add with their signs.

| Set | Defects | Their E_f against the pure elements (eV) | Sum (eV) | For each defect (eV) |
|---|---|---|---|---|
| Se–N exchange | Se-on-N antisite at 0, N-on-Se antisite at 0 | (−1.37) + (1.50) | 0.13 ± 0.01 | 0.07 |
| Se Frenkel pair | Se vacancy at +1, Se interstitial at −1 | (3.94) + (−1.67) | 2.26 ± 0.08 | 1.13 |
| N Frenkel pair | N vacancy at 0, N interstitial at 0 | (2.68) + (−0.24) | 2.45 ± 0.01 | 1.22 |
| Schottky set | 5 × Ba vacancy at −1, 2 × N vacancy at 0, 4 × Se vacancy at +1, V vacancy at +1 | 5 × (3.21) + 2 × (2.68) + 4 × (3.94) + (4.06), with 12 atoms returned to the crystal at −1.892 each | 18.54 ± 0.50 | 1.54 |
| Ba–V exchange | Ba-on-V antisite at 0, V-on-Ba antisite at 0 | (2.93) + (1.29) | 4.22 ± 0.04 | 2.11 |
| Ba Frenkel pair | Ba vacancy at −2, Ba interstitial at +2 | (3.96) + (0.84) | 4.80 ± 0.15 | 2.40 |
| V Frenkel pair | V vacancy at −2, V interstitial at +2 | (4.89) + (1.11) | 6.01 ± 0.27 | 3.00 |

### A larger supercell

The error bars leave out the supercell's size, so the leading defects were relaxed again in 192 atoms, a cell with edges of 18.22, 18.50 and 18.51 Å. Only the directions in which it grew are tested. Each started from the smaller cell's displacements, with the k-point (0.230, −0.230, 0.250).

The perfect supercell's runs took 45 min of wall time on 60 CPU cores. VASP's last iterations for it, and its energy in eV, were these.

```
       N       E                     dE             d eps       ncg     rms          rms(c)
...
DAV:   6    -0.384107836665E+04    0.80557E-02   -0.31969E-02  4110   0.237E-01    0.422E-01
DAV:   7    -0.384107367924E+04    0.46874E-02   -0.87060E-03  3585   0.140E-01    0.335E-01
DAV:   8    -0.384106833317E+04    0.53461E-02   -0.80267E-03  3495   0.167E-01    0.229E-01
DAV:   9    -0.384106418051E+04    0.41527E-02   -0.12210E-02  3765   0.221E-01    0.114E-01
DAV:  10    -0.384106452425E+04   -0.34374E-03   -0.75679E-03  3330   0.872E-02    0.113E-01
DAV:  11    -0.384106448338E+04    0.40866E-04   -0.59950E-04  1725   0.392E-02
   1 F= -.38410645E+04 E0= -.38410645E+04  d E =-.433243E-38  mag=    16.0000

  free  energy   TOTEN  =     -3841.06448338 eV
  energy  without entropy=    -3841.06448338  energy(sigma->0) =    -3841.06448338
```

It printed this electrostatic potential at each atom, as an electron's energy in eV. Its atoms are N 1 to 32, V 33 to 48, Se 49 to 112 and Ba 113 to 192.

```
       1 -67.5706       2 -67.9762       3 -67.9795       4 -67.5946       5 -67.9293
       6 -67.5864       7 -68.1183       8 -67.6756       9 -67.5707      10 -67.9762
      11 -67.9796      12 -67.5947      13 -67.9294      14 -67.5868      15 -68.1182
      16 -67.6754      17 -67.5708      18 -67.9764      19 -67.9797      20 -67.5947
      21 -67.9293      22 -67.5865      23 -68.1183      24 -67.6755      25 -67.5708
      26 -67.9763      27 -67.9796      28 -67.5949      29 -67.9294      30 -67.5864
      31 -68.1183      32 -67.6753      33 -55.1405      34 -55.3474      35 -55.1233
      36 -55.3389      37 -55.1404      38 -55.3474      39 -55.1235      40 -55.3388
      41 -55.1407      42 -55.3475      43 -55.1234      44 -55.3389      45 -55.1406
      46 -55.3475      47 -55.1234      48 -55.3389      49 -59.0759      50 -58.9814
      51 -59.3054      52 -59.2170      53 -59.1312      54 -59.1908      55 -59.3403
      56 -59.1917      57 -59.0555      58 -58.9867      59 -59.3905      60 -59.2689
      61 -59.0916      62 -59.0688      63 -59.2388      64 -59.2147      65 -59.0756
      66 -58.9813      67 -59.3056      68 -59.2168      69 -59.1310      70 -59.1907
      71 -59.3403      72 -59.1915      73 -59.0556      74 -58.9868      75 -59.3905
      76 -59.2689      77 -59.0915      78 -59.0687      79 -59.2389      80 -59.2148
      81 -59.0756      82 -58.9813      83 -59.3054      84 -59.2171      85 -59.1313
      86 -59.1906      87 -59.3404      88 -59.1916      89 -59.0559      90 -58.9869
      91 -59.3906      92 -59.2687      93 -59.0915      94 -59.0689      95 -59.2387
      96 -59.2149      97 -59.0757      98 -58.9811      99 -59.3057     100 -59.2169
     101 -59.1313     102 -59.1906     103 -59.3404     104 -59.1914     105 -59.0556
     106 -58.9868     107 -59.3904     108 -59.2689     109 -59.0914     110 -59.0687
     111 -59.2391     112 -59.2150     113 -42.2253     114 -42.1859     115 -42.3990
     116 -41.9160     117 -42.2904     118 -42.2356     119 -42.2765     120 -42.2688
     121 -41.6348     122 -42.6883     123 -42.2432     124 -42.3173     125 -42.2678
     126 -41.5882     127 -42.1600     128 -42.2358     129 -42.4065     130 -42.3393
     131 -42.0156     132 -42.4160     133 -42.2249     134 -42.1859     135 -42.3988
     136 -41.9160     137 -42.2900     138 -42.2357     139 -42.2760     140 -42.2691
     141 -41.6350     142 -42.6882     143 -42.2430     144 -42.3172     145 -42.2680
     146 -41.5886     147 -42.1600     148 -42.2358     149 -42.4063     150 -42.3391
     151 -42.0156     152 -42.4158     153 -42.2247     154 -42.1860     155 -42.3985
     156 -41.9158     157 -42.2902     158 -42.2356     159 -42.2758     160 -42.2690
     161 -41.6351     162 -42.6884     163 -42.2431     164 -42.3172     165 -42.2682
     166 -41.5888     167 -42.1600     168 -42.2356     169 -42.4066     170 -42.3391
     171 -42.0156     172 -42.4160     173 -42.2249     174 -42.1857     175 -42.3991
     176 -41.9159     177 -42.2904     178 -42.2356     179 -42.2761     180 -42.2691
     181 -41.6350     182 -42.6882     183 -42.2431     184 -42.3173     185 -42.2678
     186 -41.5889     187 -42.1600     188 -42.2355     189 -42.4064     190 -42.3392
     191 -42.0155     192 -42.4159
```

#### The Se vacancy at 0

VASP's energies, step by step, were these.

```
   1 F= -.38224367E+04 E0= -.38224367E+04  d E =-.179926E-24  mag=    16.0004
   1 F= -.38224693E+04 E0= -.38224693E+04  d E =-.382247E+04  mag=    16.0000
   2 F= -.38224675E+04 E0= -.38224675E+04  d E =-.382247E+04  mag=    16.0000
   3 F= -.38224791E+04 E0= -.38224791E+04  d E =-.382248E+04  mag=    16.0000
   4 F= -.38224800E+04 E0= -.38224800E+04  d E =-.382248E+04  mag=    16.0000
   5 F= -.38224830E+04 E0= -.38224830E+04  d E =-.382248E+04  mag=    16.0000
   6 F= -.38224837E+04 E0= -.38224837E+04  d E =-.382248E+04  mag=    16.0000
   7 F= -.38224847E+04 E0= -.38224847E+04  d E =-.382248E+04  mag=    16.0000
   8 F= -.38224852E+04 E0= -.38224852E+04  d E =-.382249E+04  mag=    16.0000
   9 F= -.38224856E+04 E0= -.38224856E+04  d E =-.382249E+04  mag=    16.0000
   1 F= -.38224860E+04 E0= -.38224860E+04  d E =-.181633E-17  mag=    16.0000
   1 F= -.38224570E+04 E0= -.38224570E+04  d E =-.250898E-12  mag=    16.0007
   1 F= -.38224846E+04 E0= -.38224846E+04  d E =-.342007E-14  mag=    16.0023

  free  energy   TOTEN  =     -3822.48459545 eV
  energy  without entropy=    -3822.48459545  energy(sigma->0) =    -3822.48459545
```

The difference from the perfect cell is −3822.4846 − (−3841.0645) = 18.580 eV. So the formation energy changes by (18.580) − (18.597) = −0.02 eV. The relaxation took 245 min of wall time on 60 CPU cores.

#### The Se interstitial at 0

VASP's energies, step by step, were these.

```
   1 F= -.38561104E+04 E0= -.38561104E+04  d E =-.658916E-10  mag=    14.0001
   1 F= -.38569439E+04 E0= -.38569439E+04  d E =-.385694E+04  mag=    13.9959
   2 F= -.38571958E+04 E0= -.38571958E+04  d E =-.385720E+04  mag=    13.9980
   3 F= -.38572926E+04 E0= -.38572926E+04  d E =-.385729E+04  mag=    13.9981
   4 F= -.38573444E+04 E0= -.38573444E+04  d E =-.385734E+04  mag=    14.0058
   5 F= -.38573615E+04 E0= -.38573615E+04  d E =-.385736E+04  mag=    14.0021
   6 F= -.38573730E+04 E0= -.38573730E+04  d E =-.385737E+04  mag=    13.9992
   7 F= -.38573792E+04 E0= -.38573792E+04  d E =-.385738E+04  mag=    13.9984
   8 F= -.38573835E+04 E0= -.38573835E+04  d E =-.385738E+04  mag=    13.9978
   9 F= -.38573855E+04 E0= -.38573855E+04  d E =-.385739E+04  mag=    14.0006
  10 F= -.38573874E+04 E0= -.38573874E+04  d E =-.385739E+04  mag=    14.0022
  11 F= -.38573885E+04 E0= -.38573885E+04  d E =-.385739E+04  mag=    14.0010
  12 F= -.38573893E+04 E0= -.38573893E+04  d E =-.385739E+04  mag=    14.0003
  13 F= -.38573899E+04 E0= -.38573899E+04  d E =-.385739E+04  mag=    13.9994
  14 F= -.38573904E+04 E0= -.38573904E+04  d E =-.385739E+04  mag=    13.9997
  15 F= -.38573908E+04 E0= -.38573908E+04  d E =-.385739E+04  mag=    14.0007
  16 F= -.38573911E+04 E0= -.38573911E+04  d E =-.385739E+04  mag=    14.0003
   1 F= -.38573916E+04 E0= -.38573916E+04  d E =-.180664E-43  mag=    14.0000

  free  energy   TOTEN  =     -3857.39155381 eV
  energy  without entropy=    -3857.39155381  energy(sigma->0) =    -3857.39155381
```

The difference from the perfect cell is −3857.3915 − (−3841.0645) = −16.327 eV. So the formation energy changes by (−16.327) − (−16.244) = −0.08 eV. The relaxation took 228 min of wall time on 60 CPU cores.

#### The N-on-Se antisite at 0

VASP's energies, step by step, were these.

```
   1 F= -.38342057E+04 E0= -.38342057E+04  d E =-.952817E-25  mag=    15.0018
   1 F= -.38342940E+04 E0= -.38342940E+04  d E =-.383429E+04  mag=    14.9979
   2 F= -.38343165E+04 E0= -.38343165E+04  d E =-.383432E+04  mag=    14.9978
   3 F= -.38343290E+04 E0= -.38343290E+04  d E =-.383433E+04  mag=    14.9994
   4 F= -.38343347E+04 E0= -.38343347E+04  d E =-.383433E+04  mag=    14.9958
   5 F= -.38343374E+04 E0= -.38343374E+04  d E =-.383434E+04  mag=    15.0025
   6 F= -.38343393E+04 E0= -.38343393E+04  d E =-.383434E+04  mag=    15.0015
   7 F= -.38343406E+04 E0= -.38343406E+04  d E =-.383434E+04  mag=    14.9985
   8 F= -.38343413E+04 E0= -.38343413E+04  d E =-.383434E+04  mag=    15.0007
   9 F= -.38343416E+04 E0= -.38343416E+04  d E =-.383434E+04  mag=    15.0001
  10 F= -.38343421E+04 E0= -.38343421E+04  d E =-.383434E+04  mag=    15.0002
   1 F= -.38343426E+04 E0= -.38343426E+04  d E =-.141099E-30  mag=    15.0000
   1 F= -.38343146E+04 E0= -.38343146E+04  d E =-.655315E-33  mag=    15.0022
   1 F= -.38343425E+04 E0= -.38343425E+04  d E =-.234928E-31  mag=    15.0033

  free  energy   TOTEN  =     -3834.34247473 eV
  energy  without entropy=    -3834.34247473  energy(sigma->0) =    -3834.34247473
```

The difference from the perfect cell is −3834.3425 − (−3841.0645) = 6.722 eV. So the formation energy changes by (6.722) − (6.740) = −0.02 eV. The relaxation took 151 min of wall time on 60 CPU cores.

The tables and diagrams keep the smaller cell's energies, so that all the defects are treated alike.

### Equilibrium

A charge state's concentration is its sites per cm³ times exp(−E_f/kT), held below the number of sites, which a defect's charges share, and the Fermi level is where all charges cancel. Different defects don't compete for a site. Only the chosen site and its equivalents are counted. The entropy of vibrations and of spins is left out, as are clusters of defects. Free carriers follow Boltzmann's statistics in one parabolic valley, whose mass comes from the curvatures along x, y and z at the band's very edge. Those are taken from the calculation that relaxed the crystal with no Hubbard term. In a band this undercounts the states, and so the carriers, if there are several valleys, other bands near the edge, or a heavy direction between the axes. For holes the inverse masses along x, y and z are 0.199, 0.042 and 0.462, so the mass is (1² × 5.03 × 23.81 × 2.16)^(1/3) = 6.37, where the first factor is the edge's degeneracy. For electrons the inverse masses along x, y and z are 3.108, 2.919 and 0.304, so the mass is (1² × 0.32 × 0.34 × 3.29)^(1/3) = 0.71, where the first factor is the edge's degeneracy. With a net moment each edge is taken to have one spin, so a band offers (2πmkT/h²)^(3/2) states, which at 600 K is 5.7×10²⁰ cm⁻³ for holes and 2.1×10¹⁹ cm⁻³ for electrons. The temperatures are chosen to show the trend, and aren't a recipe for growth. The crystal may not survive the higher ones.

#### N-rich

|  | 450 K | 600 K | 750 K | 900 K | E_f at 600 K (eV) |
|---|---|---|---|---|---|
| Fermi level (eV) | 0.30 | 0.30 | 0.31 | 0.31 |  |
| N-on-Se antisite at 0 (cm⁻³) | 3.8×10²⁰ | 3.8×10²⁰ | 3.8×10²⁰ | 3.9×10²⁰ | −0.69 |
| Se interstitial at 0 (cm⁻³) | 4.1×10²⁰ | 3.7×10²⁰ | 3.4×10²⁰ | 3.2×10²⁰ | −0.02 |
| N interstitial at 0 (cm⁻³) | 3.5×10²⁰ | 3.3×10²⁰ | 3.1×10²⁰ | 3.0×10²⁰ | −0.36 |
| N interstitial at −1 (cm⁻³) | 3.2×10²⁰ | 3.2×10²⁰ | 3.3×10²⁰ | 3.3×10²⁰ | −0.36 |
| N-on-Se antisite at +1 (cm⁻³) | 3.2×10²⁰ | 3.2×10²⁰ | 3.1×10²⁰ | 3.1×10²⁰ | −0.68 |
| Se interstitial at −1 (cm⁻³) | 2.4×10¹⁹ | 4.7×10¹⁹ | 6.9×10¹⁹ | 8.9×10¹⁹ | 0.09 |
| N interstitial at +1 (cm⁻³) | 2.5×10¹⁹ | 4.3×10¹⁹ | 5.8×10¹⁹ | 6.9×10¹⁹ | −0.25 |
| Se interstitial at +1 (cm⁻³) | 4.4×10¹⁸ | 1.2×10¹⁹ | 2.1×10¹⁹ | 2.9×10¹⁹ | 0.16 |
| N-on-Se antisite at −1 (cm⁻³) | 1.5×10¹⁶ | 2.0×10¹⁷ | 9.6×10¹⁷ | 2.8×10¹⁸ | −0.30 |
| Ba vacancy at 0 (cm⁻³) | 3.4×10¹⁵ | 7.2×10¹⁶ | 4.5×10¹⁷ | 1.5×10¹⁸ | 0.47 |
| Ba vacancy at −1 (cm⁻³) | 1.0×10¹⁵ | 3.0×10¹⁶ | 2.4×10¹⁷ | 9.5×10¹⁷ | 0.52 |
| N interstitial at −2 (cm⁻³) | 3.5×10¹⁴ | 1.2×10¹⁶ | 9.5×10¹⁶ | 3.9×10¹⁷ | 0.17 |
| Ba vacancy at +1 (cm⁻³) | 1.1×10¹⁴ | 5.1×10¹⁵ | 5.2×10¹⁶ | 2.4×10¹⁷ | 0.61 |
| Se-on-N antisite at 0 (cm⁻³) | 4.4×10¹¹ | 8.8×10¹³ | 2.1×10¹⁵ | 1.8×10¹⁶ | 0.82 |
| Free holes (cm⁻³) | 1.6×10¹⁷ | 1.6×10¹⁸ | 6.9×10¹⁸ | 1.9×10¹⁹ |  |
| Free electrons (cm⁻³) | 2.1×10¹⁷ | 9.8×10¹⁷ | 2.7×10¹⁸ | 5.5×10¹⁸ |  |
| Fermi level after cooling to 300 K (eV) | 0.30 | 0.30 | 0.30 | 0.30 |  |
| Free holes after cooling (cm⁻³) | 1.9×10¹⁵ | 1.9×10¹⁵ | 1.9×10¹⁵ | 1.9×10¹⁵ |  |
| Free electrons after cooling (cm⁻³) | 1.3×10¹⁶ | 1.3×10¹⁶ | 1.3×10¹⁶ | 1.4×10¹⁶ |  |

The neutrality was solved again 300 times, with each formation energy drawn independently from its error bar. The middle 68% of those put the Fermi level at 600 K at 0.27 to 0.36 eV and the N-on-Se antisite at 0 at 1.7×10²⁰ to 6.0×10²⁰ cm⁻³, and after cooling gave 1.9×10¹⁴ to 7.0×10¹⁵ free holes and 3.6×10¹⁵ to 1.3×10¹⁷ free electrons per cm³.

When N-rich, the N-on-Se antisite at 0 fills 55% of the sites equivalent to its own at 600 K, which is beyond the dilute limit, so the figures only show that such disorder is easy.

#### N-poor

|  | 450 K | 600 K | 750 K | 900 K | E_f at 600 K (eV) |
|---|---|---|---|---|---|
| Fermi level (eV) | 0.52 | 0.53 | 0.53 | 0.53 |  |
| N-on-Se antisite at 0 (cm⁻³) | 6.9×10²⁰ | 6.6×10²⁰ | 6.3×10²⁰ | 6.0×10²⁰ | −0.69 |
| Se vacancy at 0 (cm⁻³) | 1.3×10²⁰ | 1.6×10²⁰ | 1.8×10²⁰ | 1.9×10²⁰ | 0.05 |
| Se vacancy at +1 (cm⁻³) | 7.2×10¹⁹ | 9.4×10¹⁹ | 1.2×10²⁰ | 1.3×10²⁰ | 0.08 |
| N-on-Se antisite at −1 (cm⁻³) | 8.3×10¹⁸ | 2.7×10¹⁹ | 4.9×10¹⁹ | 7.1×10¹⁹ | −0.52 |
| N-on-Se antisite at +1 (cm⁻³) | 1.9×10¹⁸ | 7.2×10¹⁸ | 1.7×10¹⁹ | 2.9×10¹⁹ | −0.45 |
| N vacancy at 0 (cm⁻³) | 2.5×10¹⁵ | 5.8×10¹⁶ | 3.8×10¹⁷ | 1.3×10¹⁸ | 0.49 |
| N vacancy at −1 (cm⁻³) | 5.6×10¹² | 6.5×10¹⁴ | 1.1×10¹⁶ | 6.7×10¹⁶ | 0.72 |
| Se vacancy at +2 (cm⁻³) | 5.0×10¹² | 3.7×10¹⁴ | 5.3×10¹⁵ | 3.3×10¹⁶ | 0.72 |
| N vacancy at +1 (cm⁻³) | 2.0×10¹² | 2.5×10¹⁴ | 4.7×10¹⁵ | 3.4×10¹⁶ | 0.77 |
| Se-on-N antisite at 0 (cm⁻³) | 4.4×10¹¹ | 8.8×10¹³ | 2.1×10¹⁵ | 1.8×10¹⁶ | 0.82 |
| Se-on-N antisite at −1 (cm⁻³) | 6.3×10⁹ | 4.0×10¹² | 1.8×10¹⁴ | 2.2×10¹⁵ | 0.98 |
| N vacancy at +2 (cm⁻³) | 1.0×10⁹ | 7.6×10¹¹ | 4.6×10¹³ | 7.2×10¹⁴ | 1.07 |
| Se-on-N antisite at +1 (cm⁻³) | 4.8×10⁸ | 4.8×10¹¹ | 3.2×10¹³ | 5.4×10¹⁴ | 1.09 |
| V-on-Ba antisite at 0 (cm⁻³) | 5.9×10² | 2.0×10⁷ | 1.0×10¹⁰ | 6.4×10¹¹ | 1.61 |
| Free holes (cm⁻³) | 5.1×10¹⁴ | 2.1×10¹⁶ | 2.2×10¹⁷ | 1.1×10¹⁸ |  |
| Free electrons (cm⁻³) | 6.5×10¹⁹ | 7.5×10¹⁹ | 8.3×10¹⁹ | 9.2×10¹⁹ |  |
| Fermi level after cooling to 300 K (eV) | 0.52 | 0.52 | 0.53 | 0.53 |  |
| Free holes after cooling (cm⁻³) | 3.8×10¹¹ | 3.3×10¹¹ | 3.0×10¹¹ | 2.9×10¹¹ |  |
| Free electrons after cooling (cm⁻³) | 6.5×10¹⁹ | 7.6×10¹⁹ | 8.3×10¹⁹ | 8.7×10¹⁹ |  |

The neutrality was solved again 300 times, with each formation energy drawn independently from its error bar. The middle 68% of those put the Fermi level at 600 K at 0.51 to 0.56 eV and the N-on-Se antisite at 0 at 6.1×10²⁰ to 6.8×10²⁰ cm⁻³, and after cooling gave 1.3×10¹¹ to 9.2×10¹¹ free holes and 2.7×10¹⁹ to 1.9×10²⁰ free electrons per cm³.

When N-poor, the N-on-Se antisite at 0 fills 95% of the sites equivalent to its own at 600 K, which is beyond the dilute limit, so the figures only show that such disorder is easy. When N-poor, the Fermi level comes within 2kT of a band or enters it, where Boltzmann's statistics overcount the carriers.

In cooling, each kind of defect keeps the number that it had when hot, and only its charge changes.

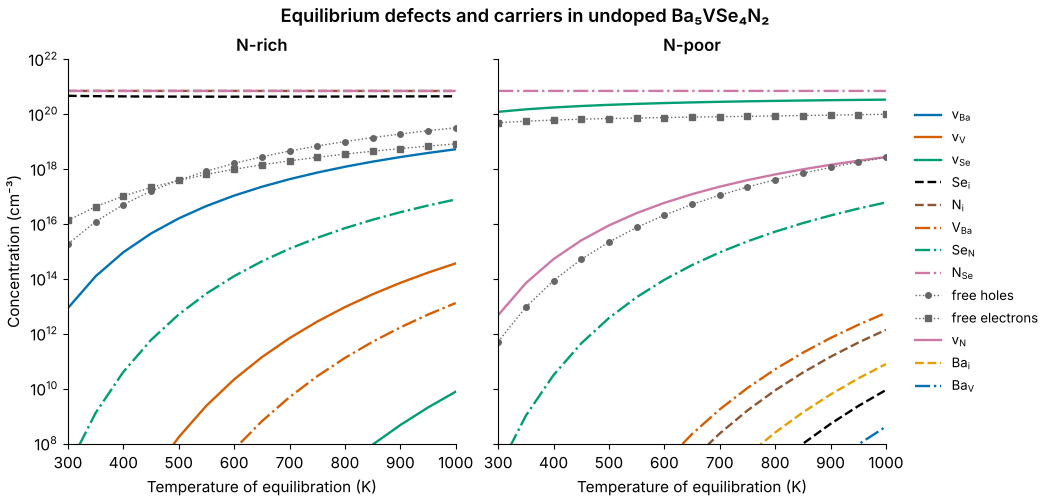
The concentrations of defects, summed over their charge states, and of carriers, if the crystal reaches equilibrium at each temperature. The formation energies and chemical potentials are those at 0 K. Two defects that compensate each other have nearly the same curve, so one can hide the other. What stays below the axis is left out.

#### With the masses of the whole bands

The calculation of the carriers' transport fitted the whole of its own r²SCAN+U bands, and gave density-of-states masses at 300 K of 4.61 for holes and 0.78 for electrons. Such masses change with the temperature, but held at those values they make 2(2πmkT/h²)^(3/2) at 600 K 7.0×10²⁰ and 4.9×10¹⁹ cm⁻³. Solving the neutrality again with them shows how much the masses matter.

| Condition | Fermi level at 600 K (eV) | Free holes (cm⁻³) | Free electrons (cm⁻³) | Holes after cooling (cm⁻³) | Electrons after cooling (cm⁻³) |
|---|---|---|---|---|---|
| N-rich | 0.30 | 2.0×10¹⁸ | 2.2×10¹⁸ | 2.3×10¹⁵ | 3.1×10¹⁶ |
| N-poor | 0.51 | 3.7×10¹⁶ | 1.2×10²⁰ | 6.3×10¹¹ | 1.1×10²⁰ |

Everything else here keeps the masses at the edges.

### Limits on doping

Doping moves the Fermi level towards a band, which makes the defects of opposite sign cheaper, and it stops where one of them costs nothing. Each limit is taken at the point of the chemical potentials' region that favours it most, which a linear programme finds, and which can lie between corners. A defect that takes the compensating sign nowhere in the gap is passed over, since its other charges are cheaper still. For p-type doping that is Δμ = −2.39 eV for Ba, −2.71 eV for V, −2.07 eV for Se and 0.12 eV for N. For n-type doping that is Δμ = −0.28 eV for Ba, −0.60 eV for V, −4.18 eV for Se and −1.99 eV for N. Even under the best conditions for p-type doping, the N-on-Se antisite at +1 costs nothing once the Fermi level falls to 0.98 eV, which is 0.98 eV short of the valence band. No native acceptor forbids n-type doping under the best conditions: the first, the N interstitial at −2 (tied with the N vacancy at −1), would cost nothing only with the Fermi level 0.98 eV inside the band. This says nothing of whether a suitable dopant exists.

### Limits

The supercell has 96 atoms. In 192 atoms the energy changed by −0.02 eV for the Se vacancy at 0, −0.08 eV for the Se interstitial at 0 and −0.02 eV for the N-on-Se antisite at 0. Each kind was calculated on one site, from one start for each charge, except for the few that were started again, where the lowest corrected formation energy counts. Clusters and impurities are left out, so the commonest defect is only that among defects of single atoms. In 5 of the states that count the energy had nearly stopped falling, but a force of over 0.1 eV/Å was left. The error bars cover the k-points, the charge correction and the unfinished relaxation, and leave out the cell's size, the functional and any lower minimum that no start found. The gap of 0.46 eV is that of r²SCAN+rVV10+U, against 0.72 eV in HSE06, and the free carriers and doping limits depend on it. Charges beyond those listed weren't tried. Semilocal DFT tends to bind holes on anions too weakly. Self-trapping wasn't tried. In so narrow a gap a defect's own level is hard to tell from a band's, so a state that was counted as the one may be the other. The filling of the shells with U wasn't controlled, so part of an energy's change with k may be a change of filling. Spin–orbit coupling is left out. The balance between an ion's charges, and so the levels and chemical potentials, depends on U. The ions' moments start parallel. A Hubbard term is added, with U − J = 1.8 eV on the d shell of V (fitted so that the shell has HSE06's moment in polymorph S1), in the crystal and in every phase that holds that element.

Further known sources of error: the cell's limited size.

## Dopants and hydrogen in polymorph S8 of Ba₅VSe₄N₂

### The set-up

A dopant is useful if it takes a site as an ion of another charge, and leaves its spare electron or hole in a band. For each of the crystal's ions, the ion of one charge more or less that is nearest to it in tabulated radius, from a list of common dopants, was tried where one was near enough. Hydrogen, which gets into most crystals, was put between the sites.

The supercell of 96 atoms, the settings of VASP's r²SCAN+rVV10+U, the formation energy and the crystal's chemical potentials are those of the native point defects. There the perfect cell's energy was −1920.5785 eV, and the band edges gave E_v = 2.986 eV and a gap of 0.46 eV.

### The dopants' chemical potentials

Each dopant is as rich as it can be without forming its pure element, or one of a few of its binaries with the crystal's elements. Unlike the crystal's own competing phases, these keep their calculated energies. Its other compounds weren't calculated, and any that form first would raise its formation energy, so these values favour dissolving it. The transition levels don't depend on that. A substitute was tried ionised and neutral, and with one more carrier if the neutral one kept its first, since two carriers together can be cheaper than one.

VASP's last line for each pure dopant is this, with the cell that it's for.

```
Br4     1 F= -.52251281E+02 E0= -.52251281E+02  d E =-.799729E-36
K1      1 F= -.57124357E+01 E0= -.57098159E+01  d E =-.523957E-02
Ga4     1 F= -.44131874E+02 E0= -.44129737E+02  d E =-.427402E-02
Nb1     1 F= -.24539908E+02 E0= -.24535747E+02  d E =-.832239E-02
O2      1 F= -.11352063E+02 E0= -.11352063E+02  d E =-.307837E-23  mag=     2.0000
P4      1 F= -.35576741E+02 E0= -.35576741E+02  d E =-.107601E-21
H2      1 F= -.68199768E+01 E0= -.68199768E+01  d E =-.303716E-40
```

So for each atom they have −13.0628 eV for Br, −5.7098 eV for K, −11.0324 eV for Ga, −24.5357 eV for Nb, −5.6760 eV for O, −8.8942 eV for P and −3.4100 eV for H.

For the binaries it printed these.

```
Br8Ba4      1 F= -.23961317E+03 E0= -.23961317E+03  d E =-.397753E-20
V4Br16      1 F= -.27661886E+03 E0= -.27661886E+03  d E =-.102663E-33  mag=     4.0000
V1Br2       1 F= -.43082639E+02 E0= -.43082639E+02  d E =-.540752E-13  mag=     3.0000
K2Se1       1 F= -.29410083E+02 E0= -.29410083E+02  d E =-.589164E-19
K6Se6       1 F= -.13232927E+03 E0= -.13232927E+03  d E =-.385396E-17
K4Se6       1 F= -.11726205E+03 E0= -.11726205E+03  d E =-.237388E-16
K2N6        1 F= -.66963519E+02 E0= -.66963519E+02  d E =-.483093E-30
Ga4Se6      1 F= -.13598813E+03 E0= -.13598813E+03  d E =-.281521E-11
Ga2Se2      1 F= -.53071227E+02 E0= -.53071227E+02  d E =-.118671E-32
Ga2N2       1 F= -.42812035E+02 E0= -.42812035E+02  d E =-.358362E-33
Nb1Se2      1 F= -.55765661E+02 E0= -.55758874E+02  d E =-.135736E-01
Nb6Se8      1 F= -.27452469E+03 E0= -.27450923E+03  d E =-.309139E-01
Nb6N10      1 F= -.25226949E+03 E0= -.25226949E+03  d E =-.300217E-15
Nb2N2       1 F= -.72022260E+02 E0= -.72020811E+02  d E =-.289777E-02
Ba1O1       1 F= -.37453934E+02 E0= -.37453934E+02  d E =-.368773E-23
Ba1O2       1 F= -.43996353E+02 E0= -.43996353E+02  d E =-.611384E-14
V2O4        1 F= -.63226993E+02 E0= -.63219234E+02  d E =-.155168E-01  mag=     2.0000
V6O10       1 F= -.17589996E+03 E0= -.17589996E+03  d E =-.616319E-17  mag=    10.0000
V4O10       1 F= -.13936520E+03 E0= -.13936520E+03  d E =-.184453E-24
Ba6P8       1 F= -.24417735E+03 E0= -.24417735E+03  d E =-.159915E-33
Ba2P6       1 F= -.11233181E+03 E0= -.11233181E+03  d E =-.272468E-33
V2P2        1 F= -.45212936E+02 E0= -.45207639E+02  d E =-.105936E-01
V2P4        1 F= -.63425172E+02 E0= -.63423574E+02  d E =-.319746E-02
Ba4H8       1 F= -.13966627E+03 E0= -.13966627E+03  d E =-.113794E-43
V1H2        1 F= -.19436246E+02 E0= -.19436150E+02  d E =-.191706E-03  mag=     0.0182
V2H1        1 F= -.27899031E+02 E0= -.27894852E+02  d E =-.835840E-02
H8Se4       1 F= -.84028982E+02 E0= -.84028982E+02  d E =-.129663E-17
H12N4       1 F= -.82471765E+02 E0= -.82471765E+02  d E =-.124775E-30
```

A binary D_m X_n with a formation energy ΔH from the pure elements allows at most Δμ(D) = (ΔH − n Δμ(X))/m.

| Binary | ΔH (eV for its formula) | Most Δμ of the dopant, N-rich (eV) | Most Δμ of the dopant, N-poor (eV) |
|---|---|---|---|
| BaBr₂ | −7.58 | −2.60 | −3.75 |
| VBr₄ | −4.98 | −0.57 | −1.15 |
| VBr₂ | −5.03 | −1.16 | −2.32 |
| K₂Se | −3.83 | −0.88 | 0.28 |
| KSe | −2.19 | −0.12 | 2.20 |
| K₂Se₃ | −4.74 | 0.73 | 4.21 |
| KN₃ | −1.01 | −1.38 | 5.57 |
| Ga₂Se₃ | −3.45 | 1.38 | 4.85 |
| GaSe | −1.34 | 0.72 | 3.04 |
| GaN | −1.45 | −1.58 | 0.74 |
| NbSe₂ | −2.91 | 1.23 | 5.86 |
| Nb₃Se₄ | −7.01 | 0.42 | 3.51 |
| Nb₃N₅ | −7.93 | −2.85 | 1.01 |
| NbN | −2.56 | −2.68 | −0.36 |
| BaO | −5.58 | −3.19 | −5.51 |
| BaO₂ | −6.45 | −2.03 | −3.19 |
| VO₂ | −8.33 | −2.81 | −3.97 |
| V₃O₅ | −23.80 | −3.13 | −4.52 |
| V₂O₅ | −17.45 | −2.41 | −3.33 |
| Ba₃P₄ | −7.93 | −0.19 | −1.93 |
| BaP₃ | −3.29 | −0.30 | −1.07 |
| VP | −1.79 | 0.93 | −1.39 |
| VP₂ | −2.00 | 0.36 | −0.80 |
| BaH₂ | −1.90 | 0.24 | −0.91 |
| VH₂ | −0.69 | 1.01 | −0.15 |
| V₂H | −0.64 | 4.79 | 0.16 |
| H₂Se | −0.03 | 1.02 | 2.18 |
| H₃N | −1.47 | −0.53 | 0.24 |

The lowest limit counts, and the pure element's is 0.

| Dopant | Δμ, N-rich (eV) | Δμ, N-poor (eV) |
|---|---|---|
| Br | −2.60, by BaBr₂ | −3.75, by BaBr₂ |
| K | −1.38, by KN₃ | 0.00, by K |
| Ga | −1.58, by GaN | 0.00, by Ga |
| Nb | −2.85, by Nb₃N₅ | −0.36, by NbN |
| O | −3.19, by BaO | −5.51, by BaO |
| P | −0.30, by BaP₃ | −1.93, by Ba₃P₄ |
| H | −0.53, by H₃N | −0.91, by BaH₂ |

### Choosing each dopant's site

Each was first relaxed on every distinct site, neutral, in the potential PET-MAD, which returned these energies in eV. A star marks a relaxation that hadn't ended. An element's distinct sites are numbered, and so are the voids between the atoms, the widest first.

| Dopant | Sites |
|---|---|
| Br-on-Se substitute | Se1 −599.359; Se2 −599.500; Se3 −599.035; Se4 −599.257; Se5 −599.287; Se6 −599.335; Se7 −598.957; Se8 −599.250; Se9 −599.352; Se10 −599.477; Se11 −599.025; Se12 −599.189; Se13 −599.342; Se14 −599.420; Se15 −599.181; Se16 −599.269 |
| K-on-Ba substitute | Ba1 −600.167; Ba2 −600.303; Ba3 −600.783; Ba4 −600.420; Ba5 −600.431; Ba6 −600.179; Ba7 −600.289; Ba8 −600.603; Ba9 −600.362; Ba10 −600.591; Ba11 −600.182; Ba12 −600.319; Ba13 −600.548; Ba14 −600.461; Ba15 −600.276; Ba16 −600.159; Ba17 −600.369; Ba18 −600.811; Ba19 −600.279; Ba20 −600.376 |
| Ga-on-V substitute | V1 −595.504; V2 −595.457; V3 −595.565; V4 −595.411 |
| Nb-on-V substitute | V1 −603.214; V2 −603.211; V3 −603.224; V4 −603.142 |
| O-on-N substitute | N1 −601.228; N2 −600.807; N3 −600.854; N4 −601.242; N5 −600.867; N6 −601.293; N7 −600.710; N8 −601.241 |
| P-on-Se substitute | Se1 −602.347; Se2 −602.198; Se3 −603.245; Se4 −602.449; Se5 −602.435; Se6 −602.326; Se7 −603.328; Se8 −602.470; Se9 −602.384; Se10 −602.144; Se11 −603.386; Se12 −602.507; Se13 −602.355; Se14 −602.202; Se15 −603.291; Se16 −602.403 |
| H interstitial | void 1 −606.170; void 2 −606.069; void 3 −606.215; void 4 −605.610; void 5 −605.688; void 6 −605.655; void 7 −605.695; void 8 −605.720 |

Together these 76 relaxations took 5 min of wall time on 60 CPU cores.

### The dopants, one by one

Each cell's orbitals, correction and error bar are found as for the native defects.

#### The Br-on-Se substitute, on site Se2

##### Charge +1

VASP printed this energy after each step of the relaxation, in eV, and then these last iterations.

```
   1 F= -.19221834E+04 E0= -.19221834E+04  d E =-.355871E-12  mag=     8.0031
   1 F= -.19224734E+04 E0= -.19224734E+04  d E =-.192247E+04  mag=     8.0000
   2 F= -.19225536E+04 E0= -.19225536E+04  d E =-.192255E+04  mag=     8.0000
   3 F= -.19225567E+04 E0= -.19225567E+04  d E =-.192256E+04  mag=     8.0000
   4 F= -.19225598E+04 E0= -.19225598E+04  d E =-.192256E+04  mag=     8.0000
   5 F= -.19225601E+04 E0= -.19225601E+04  d E =-.192256E+04  mag=     8.0000
   6 F= -.19225609E+04 E0= -.19225609E+04  d E =-.192256E+04  mag=     8.0000
   7 F= -.19225613E+04 E0= -.19225613E+04  d E =-.192256E+04  mag=     8.0000
   8 F= -.19225615E+04 E0= -.19225615E+04  d E =-.192256E+04  mag=     8.0000
   1 F= -.19225619E+04 E0= -.19225619E+04  d E =-.882252E-14  mag=     8.0000

       N       E                     dE             d eps       ncg     rms          rms(c)
...
DAV:   2    -0.192258298260E+04    0.10742E-01   -0.70445E-02  1704   0.512E-01    0.585E-01
DAV:   3    -0.192257071723E+04    0.12265E-01   -0.15780E-02  1776   0.270E-01    0.388E-01
DAV:   4    -0.192256181188E+04    0.89053E-02   -0.42692E-02  1768   0.387E-01    0.162E-01
DAV:   5    -0.192256240734E+04   -0.59546E-03   -0.10075E-02  1760   0.169E-01    0.164E-01
DAV:   6    -0.192256201448E+04    0.39286E-03   -0.24952E-03  1696   0.821E-02    0.949E-02
DAV:   7    -0.192256188882E+04    0.12566E-03   -0.36426E-04   920   0.484E-02
   1 F= -.19225619E+04 E0= -.19225619E+04  d E =-.882252E-14  mag=     8.0000

  free  energy   TOTEN  =     -1922.56188882 eV
  energy  without entropy=    -1922.56188882  energy(sigma->0) =    -1922.56188882
```

At this charge every ion could keep its nominal one. It started from the perfect crystal's positions, slightly shaken. In 10 steps F fell by 0.38 eV, E0 ended at −1922.5619 eV, and the largest force ended at 0.028 eV/Å. The cell's moment is 8.00 μB, against 8.00 without the defect. The relaxation and the second sampling of k took 66 min of wall time on 16 CPU cores.

Its atoms are N 1 to 16, V 17 to 24, Se 25 to 55, Br 56 and Ba 57 to 96. These are the relaxed atoms nearest to the defect, and any others that moved far, with the moments that VASP found in their spheres.

| Atom | From the defect (Å) | Offset x, y, z (Å) | Moved (Å) | Moment (μB) |
|---|---|---|---|---|
| Br56 (the defect's) | 0.00 | 0.00 0.00 0.00 | 0.02 | 0.00 |
| Ba67 | 3.36 | 2.38 −2.37 −0.01 | 0.09 | 0.00 |
| Ba92 | 3.36 | −2.39 −2.36 0.08 | 0.09 | 0.00 |
| Ba82 | 3.36 | 2.37 2.38 0.05 | 0.09 | 0.00 |
| Ba57 | 3.37 | −2.39 2.37 −0.04 | 0.10 | 0.00 |
| Ba93 | 3.51 | 0.02 −0.01 −3.51 | 0.18 | 0.00 |
| Ba61 | 3.71 | 0.01 0.06 3.71 | 0.17 | 0.00 |
| Se28 | 4.55 | −2.29 2.33 3.16 | 0.02 | 0.00 |
| Se44 | 4.55 | −2.30 −2.29 −3.19 | 0.04 | 0.00 |
| Se36 | 4.55 | 2.24 −2.29 3.24 | 0.04 | 0.00 |
| Se52 | 4.58 | 2.28 2.31 −3.24 | 0.04 | 0.00 |
| Se30 | 4.58 | −0.01 −4.58 −0.01 | 0.03 | 0.00 |
| Se53 | 4.59 | 4.58 0.01 0.20 | 0.03 | 0.00 |
| Se45 | 4.61 | −0.01 4.61 −0.01 | 0.03 | 0.00 |

VASP's levels round the last filled one were these, in eV.

```
 spin component 1
 k-point     1 :       0.2300    0.2700    0.3330
  band No.  band energies     occupation
    379       2.6707      1.00000
    380       2.7512      1.00000
    381       2.8112      1.00000
    382       2.8744      1.00000
    383       2.9916      1.00000
    384       3.0234      1.00000
    385       3.7374      0.00000
    386       3.8380      0.00000
    387       3.8856      0.00000
    388       4.0101      0.00000
    389       4.0578      0.00000
    390       4.0949      0.00000
 spin component 2
 k-point     1 :       0.2300    0.2700    0.3330
  band No.  band energies     occupation
    371       1.1382      1.00000
    372       1.2329      1.00000
    373       1.3316      1.00000
    374       1.3499      1.00000
    375       1.4231      1.00000
    376       1.5388      1.00000
    377       3.7586      0.00000
    378       3.8462      0.00000
    379       3.8973      0.00000
    380       4.0779      0.00000
    381       4.0954      0.00000
    382       4.1407      0.00000
```

The mean potential at the atoms differs from the perfect cell's so that −0.026 eV is added to each, and the perfect cell's highest filled level, 2.966 eV, is taken away. The shares are from VASP's projections on the atoms.

| Spin | Band | Level (eV) | Filling | Atoms spanned | Largest shares |
|---|---|---|---|---|---|
| up | 384 | 0.03 | 1.00 | 10.2 | V17 17%, V20 14%, V24 14% |
| up | 385 | 0.74 | 0.00 | 52.8 | Ba66 3%, Ba57 3%, Ba67 3% |
| down | 376 | −1.45 | 1.00 | 23.2 | N4 7%, N5 7%, N12 6% |
| down | 377 | 0.77 | 0.00 | 44.5 | Ba67 4%, Ba82 4%, Ba77 4% |

VASP's potentials at the atoms were these, in eV.

```
       1 -67.5089       2 -67.9212       3 -67.9116       4 -67.5246       5 -67.8577
       6 -67.5624       7 -68.0893       8 -67.6121       9 -67.5240      10 -67.9200
      11 -67.9333      12 -67.5315      13 -67.8812      14 -67.5149      15 -68.0470
      16 -67.6185      17 -55.0885      18 -55.2841      19 -55.0547      20 -55.2986
      21 -55.0975      22 -55.2926      23 -55.0911      24 -55.2793      25 -59.0963
      26 -58.9638      27 -59.2333      28 -59.2053      29 -59.0790      30 -59.2087
      31 -59.2640      32 -59.1238      33 -59.0724      34 -59.0942      35 -59.3293
      36 -59.2585      37 -59.0410      38 -59.0954      39 -59.1859      40 -59.1464
      41 -59.0226      42 -59.2318      43 -59.1451      44 -59.1524      45 -59.2046
      46 -59.3645      47 -59.1872      48 -59.0060      49 -59.0875      50 -59.3211
      51 -59.1963      52 -59.1163      53 -59.0988      54 -59.1988      55 -59.1998
      56 -69.2184      57 -42.4327      58 -42.1256      59 -42.3315      60 -41.8648
      61 -42.3230      62 -42.2321      63 -42.2756      64 -42.1963      65 -41.5483
      66 -42.6313      67 -42.4649      68 -42.2737      69 -42.1942      70 -41.5463
      71 -42.1380      72 -42.2343      73 -42.3490      74 -42.2669      75 -41.9228
      76 -42.3348      77 -42.2213      78 -42.1260      79 -42.3549      80 -41.8317
      81 -42.2076      82 -42.4466      83 -42.2778      84 -42.2410      85 -41.5925
      86 -42.6296      87 -42.2422      88 -42.2709      89 -42.2196      90 -41.5133
      91 -42.1149      92 -42.4426      93 -42.6066      94 -42.3131      95 -41.9652
      96 -42.3366
```

The point-charge model gives +0.107 eV for the images. Beyond 6.54 Å the 66 far atoms' potentials differ from the model's by −0.010 V, with a scatter of 0.019 V. So E_corr = 0.107 − (+1)(−0.010) = +0.117 eV.

E_defect − E_perfect = −1922.5619 − (−1920.5785) = −1.983 eV.

With the second sampling of k the same atoms gave this.

```
   1 F= -.19220429E+04 E0= -.19220429E+04  d E =-.124819E-25  mag=     8.0003
```

There the difference is −1922.0429 − (−1920.0327) = −2.010 eV. The error bar is √(0.027² + 0.019² + 0.000²), which is rounded to 0.03 eV.

Against the pure elements, with E_F = 0, E_f = −1.983 + (0.117) + (−14.159) − (−13.063) + (+1)(2.986) = 0.02 ± 0.03 eV. It becomes 0.02 + (−2.07) − (−2.60) = 0.55 eV when N-rich and 0.02 + (−4.38) − (−3.75) = −0.61 eV when N-poor.

##### Charge 0

VASP printed this energy after each step of the relaxation, in eV, and then these last iterations.

```
   1 F= -.19185820E+04 E0= -.19185817E+04  d E =-.535881E-03  mag=     8.9861
   1 F= -.19188166E+04 E0= -.19188163E+04  d E =-.191882E+04  mag=     8.9821
   2 F= -.19188354E+04 E0= -.19188351E+04  d E =-.191884E+04  mag=     8.9853
   3 F= -.19188375E+04 E0= -.19188372E+04  d E =-.191884E+04  mag=     8.9840
   4 F= -.19188395E+04 E0= -.19188392E+04  d E =-.191884E+04  mag=     8.9826
   5 F= -.19188404E+04 E0= -.19188401E+04  d E =-.191884E+04  mag=     8.9832
   6 F= -.19188412E+04 E0= -.19188409E+04  d E =-.191884E+04  mag=     8.9839
   7 F= -.19188414E+04 E0= -.19188411E+04  d E =-.191884E+04  mag=     8.9846
   1 F= -.19188417E+04 E0= -.19188414E+04  d E =-.599992E-03  mag=     8.9850

       N       E                     dE             d eps       ncg     rms          rms(c)
DAV:   1    -0.191887326643E+04   -0.19189E+04   -0.75415E-01  1680   0.149E+00    0.920E-01
DAV:   2    -0.191886168692E+04    0.11580E-01   -0.62261E-02  1712   0.460E-01    0.616E-01
DAV:   3    -0.191884843143E+04    0.13255E-01   -0.17590E-02  1744   0.274E-01    0.381E-01
DAV:   4    -0.191884100530E+04    0.74261E-02   -0.40645E-02  1736   0.358E-01    0.135E-01
DAV:   5    -0.191884187613E+04   -0.87083E-03   -0.92531E-03  1904   0.154E-01    0.153E-01
DAV:   6    -0.191884174273E+04    0.13340E-03   -0.12453E-03  1392   0.590E-02
   1 F= -.19188417E+04 E0= -.19188414E+04  d E =-.599992E-03  mag=     8.9850

  free  energy   TOTEN  =     -1918.84174273 eV
  energy  without entropy=    -1918.84114274  energy(sigma->0) =    -1918.84144274
```

It started from PET-MAD's structure, with the bonds round one or two ions bent to hold the extra charge, slightly shaken. In 9 steps F fell by 0.26 eV, E0 ended at −1918.8414 eV, and the largest force ended at 0.020 eV/Å. The cell's moment is 8.98 μB, against 8.00 without the defect. The relaxation and the second sampling of k took 68 min of wall time on 16 CPU cores.

Its atoms are N 1 to 16, V 17 to 24, Se 25 to 55, Br 56 and Ba 57 to 96. These are the relaxed atoms nearest to the defect, and any others that moved far, with the moments that VASP found in their spheres.

| Atom | From the defect (Å) | Offset x, y, z (Å) | Moved (Å) | Moment (μB) |
|---|---|---|---|---|
| Br56 (the defect's) | 0.00 | 0.00 0.00 0.00 | 0.03 | 0.00 |
| Ba92 | 3.36 | −2.39 −2.35 0.09 | 0.09 | 0.01 |
| Ba57 | 3.36 | −2.38 2.37 −0.03 | 0.10 | 0.01 |
| Ba67 | 3.36 | 2.38 −2.37 0.00 | 0.09 | 0.01 |
| Ba82 | 3.36 | 2.38 2.38 0.06 | 0.09 | 0.01 |
| Ba93 | 3.48 | 0.03 −0.01 −3.48 | 0.16 | 0.01 |
| Ba61 | 3.71 | 0.02 0.06 3.71 | 0.16 | 0.01 |
| Se44 | 4.54 | −2.30 −2.28 −3.19 | 0.03 | 0.00 |
| Se28 | 4.55 | −2.29 2.33 3.17 | 0.02 | 0.00 |
| Se36 | 4.56 | 2.25 −2.29 3.24 | 0.04 | 0.00 |
| Se52 | 4.58 | 2.28 2.31 −3.23 | 0.03 | 0.00 |
| Se30 | 4.58 | −0.01 −4.58 0.00 | 0.03 | 0.00 |
| Se53 | 4.59 | 4.59 0.01 0.21 | 0.03 | 0.00 |
| Se45 | 4.61 | −0.01 4.61 −0.01 | 0.02 | 0.00 |

VASP's levels round the last filled one were these, in eV.

```
 spin component 1
 k-point     1 :       0.2300    0.2700    0.3330
  band No.  band energies     occupation
    380       2.7334      1.00000
    381       2.7971      1.00000
    382       2.8561      1.00000
    383       2.9740      1.00000
    384       3.0072      1.00000
    385       3.7039      0.99229
    386       3.8212      0.00000
    387       3.8652      0.00000
    388       3.9894      0.00000
    389       4.0352      0.00000
    390       4.0714      0.00000
    391       4.1760      0.00000
 spin component 2
 k-point     1 :       0.2300    0.2700    0.3330
  band No.  band energies     occupation
    371       1.1233      1.00000
    372       1.2175      1.00000
    373       1.3149      1.00000
    374       1.3328      1.00000
    375       1.4051      1.00000
    376       1.5199      1.00000
    377       3.7724      0.00771
    378       3.8426      0.00000
    379       3.8935      0.00000
    380       4.0796      0.00000
    381       4.0982      0.00000
    382       4.1358      0.00000
```

The mean potential at the atoms differs from the perfect cell's so that −0.022 eV is added to each, and the perfect cell's highest filled level, 2.966 eV, is taken away. The shares are from VASP's projections on the atoms.

| Spin | Band | Level (eV) | Filling | Atoms spanned | Largest shares |
|---|---|---|---|---|---|
| up | 385 | 0.72 | 0.99 | 53 | Ba66 3%, V23 3%, Ba67 3% |
| up | 386 | 0.83 | 0.00 | 50.2 | Ba57 4%, Ba92 4%, Ba86 4% |
| down | 376 | −1.47 | 1.00 | 23.1 | N5 7%, N4 7%, N12 6% |
| down | 377 | 0.78 | 0.01 | 45.7 | Ba67 4%, Ba82 4%, Ba62 3% |

The orbital that holds the electron, or part of it, spans 53 atoms and lies near the conduction band's edge, so the electron has gone to the band. From this start the defect doesn't localise that carrier, so this isn't counted as a charge state of its own. The carrier is taken as free, which leaves out any weaker binding.

##### Its transition levels

Only charge +1 counts as a state of its own, so no level is found.

#### The K-on-Ba substitute, on site Ba18

##### Charge +1

VASP printed this energy after each step of the relaxation, in eV, and then these last iterations.

```
   1 F= -.19019051E+04 E0= -.19019051E+04  d E =-.289449E-19  mag=     5.9999
   1 F= -.19020512E+04 E0= -.19020512E+04  d E =-.190205E+04  mag=     6.0000
   2 F= -.19021468E+04 E0= -.19021468E+04  d E =-.190215E+04  mag=     6.0000
   3 F= -.19021937E+04 E0= -.19021937E+04  d E =-.190219E+04  mag=     6.0000
   4 F= -.19022218E+04 E0= -.19022218E+04  d E =-.190222E+04  mag=     6.0000
   5 F= -.19022386E+04 E0= -.19022386E+04  d E =-.190224E+04  mag=     6.0000
   6 F= -.19022445E+04 E0= -.19022445E+04  d E =-.190224E+04  mag=     6.0000
   7 F= -.19022475E+04 E0= -.19022475E+04  d E =-.190225E+04  mag=     6.0000
   8 F= -.19022500E+04 E0= -.19022500E+04  d E =-.190225E+04  mag=     6.0000
   9 F= -.19022509E+04 E0= -.19022509E+04  d E =-.190225E+04  mag=     6.0000
  10 F= -.19022514E+04 E0= -.19022514E+04  d E =-.190225E+04  mag=     6.0000
  11 F= -.19022519E+04 E0= -.19022519E+04  d E =-.190225E+04  mag=     6.0000
  12 F= -.19022522E+04 E0= -.19022522E+04  d E =-.190225E+04  mag=     6.0000
  13 F= -.19022524E+04 E0= -.19022524E+04  d E =-.190225E+04  mag=     6.0000
  14 F= -.19022526E+04 E0= -.19022526E+04  d E =-.190225E+04  mag=     6.0000
   1 F= -.19022530E+04 E0= -.19022530E+04  d E =-.130342E-43  mag=     6.0000

       N       E                     dE             d eps       ncg     rms          rms(c)
...
DAV:   2    -0.190226994125E+04    0.67807E-02   -0.66307E-02  1688   0.545E-01    0.561E-01
DAV:   3    -0.190226052003E+04    0.94212E-02   -0.10385E-02  1728   0.252E-01    0.383E-01
DAV:   4    -0.190225292434E+04    0.75957E-02   -0.31434E-02  1800   0.386E-01    0.155E-01
DAV:   5    -0.190225348396E+04   -0.55962E-03   -0.94029E-03  1752   0.165E-01    0.154E-01
DAV:   6    -0.190225312522E+04    0.35874E-03   -0.17477E-03  1552   0.754E-02    0.926E-02
DAV:   7    -0.190225299902E+04    0.12620E-03   -0.30771E-04   936   0.470E-02
   1 F= -.19022530E+04 E0= -.19022530E+04  d E =-.130342E-43  mag=     6.0000

  free  energy   TOTEN  =     -1902.25299902 eV
  energy  without entropy=    -1902.25299902  energy(sigma->0) =    -1902.25299902
```

It has 2 holes more than the nominal charges would give. It started from the neutral state's atoms. In 16 steps F fell by 0.35 eV, E0 ended at −1902.2530 eV, and the largest force ended at 0.033 eV/Å. The cell's moment is 6.00 μB, against 8.00 without the defect. The relaxation and the second sampling of k took 109 min of wall time on 16 CPU cores.

Its atoms are N 1 to 16, K 17, V 18 to 25, Se 26 to 57 and Ba 58 to 96. These are the relaxed atoms nearest to the defect, and any others that moved far, with the moments that VASP found in their spheres.

| Atom | From the defect (Å) | Offset x, y, z (Å) | Moved (Å) | Moment (μB) |
|---|---|---|---|---|
| K17 (the defect's) | 0.00 | 0.00 0.00 0.00 | 0.16 | 0.00 |
| Se56 | 3.16 | −2.04 −2.40 −0.21 | 0.12 | 0.00 |
| Se46 | 3.21 | 0.07 −0.05 3.21 | 0.11 | 0.00 |
| Se36 | 3.23 | −2.24 2.32 0.20 | 0.04 | −0.01 |
| Se28 | 3.28 | 2.34 −2.27 −0.33 | 0.05 | 0.00 |
| Se48 | 3.29 | 2.39 2.19 −0.57 | 0.10 | 0.00 |
| N7 | 3.34 | −2.14 0.30 −2.55 | 0.19 | −0.12 |
| Ba95 | 3.74 | 0.53 0.37 −3.69 | 0.18 | 0.00 |
| V24 | 3.84 | −2.35 −1.57 −2.60 | 0.13 | 0.84 |
| V21 | 3.89 | −2.39 2.10 −2.24 | 0.08 | 0.55 |
| Ba80 | 4.42 | 0.04 4.41 −0.37 | 0.06 | 0.01 |
| Ba94 | 4.43 | 2.38 2.22 3.02 | 0.02 | 0.00 |
| Ba70 | 4.46 | −4.45 −0.01 −0.30 | 0.05 | 0.01 |
| Ba69 | 4.46 | 2.35 −2.36 2.97 | 0.05 | 0.00 |

VASP's levels round the last filled one were these, in eV.

```
 spin component 1
 k-point     1 :       0.2300    0.2700    0.3330
  band No.  band energies     occupation
    376       2.2452      1.00000
    377       2.4308      1.00000
    378       2.5175      1.00000
    379       2.6665      1.00000
    380       2.7104      1.00000
    381       2.7893      1.00000
    382       3.5902      0.00000
    383       3.6585      0.00000
    384       3.7159      0.00000
    385       3.7576      0.00000
    386       3.8318      0.00000
    387       3.9070      0.00000
 spin component 2
 k-point     1 :       0.2300    0.2700    0.3330
  band No.  band energies     occupation
    370       0.9821      1.00000
    371       1.0307      1.00000
    372       1.1252      1.00000
    373       1.1490      1.00000
    374       1.2455      1.00000
    375       1.3622      1.00000
    376       3.7033      0.00000
    377       3.7722      0.00000
    378       3.8315      0.00000
    379       3.9371      0.00000
    380       3.9928      0.00000
    381       4.0223      0.00000
```

The mean potential at the atoms differs from the perfect cell's so that +0.123 eV is added to each, and the perfect cell's highest filled level, 2.966 eV, is taken away. The shares are from VASP's projections on the atoms.

| Spin | Band | Level (eV) | Filling | Atoms spanned | Largest shares |
|---|---|---|---|---|---|
| up | 381 | −0.05 | 1.00 | 6.5 | V18 28%, V19 24%, V24 7% |
| up | 382 | 0.75 | 0.00 | 7.9 | V22 24%, V25 21%, V24 11% |
| down | 375 | −1.48 | 1.00 | 16.7 | N16 12%, N4 11%, N7 9% |
| down | 376 | 0.86 | 0.00 | 55.1 | V22 3%, V23 3%, V24 3% |

VASP's potentials at the atoms were these, in eV.

```
       1 -67.6628       2 -68.1373       3 -68.0883       4 -67.6485       5 -68.0076
       6 -68.0036       7 -68.2832       8 -68.0879       9 -68.1136      10 -68.4603
      11 -68.4073      12 -68.0299      13 -68.4098      14 -67.7666      15 -68.2922
      16 -67.8137      17 -14.5099      18 -55.2282      19 -55.4190      20 -55.3623
      21 -55.7918      22 -56.1604      23 -55.7403      24 -55.7473      25 -55.6508
      26 -59.1103      27 -58.9840      28 -59.1843      29 -59.2688      30 -59.1623
      31 -59.1501      32 -59.4113      33 -59.2302      34 -59.1058      35 -58.9905
      36 -59.3591      37 -59.3289      38 -59.0619      39 -59.0538      40 -59.3422
      41 -59.2334      42 -59.1034      43 -59.0061      44 -59.4960      45 -59.2675
      46 -58.8876      47 -59.1828      48 -59.5530      49 -59.2217      50 -59.0954
      51 -58.9929      52 -59.5469      53 -59.3196      54 -59.1246      55 -59.0711
      56 -59.3500      57 -59.2992      58 -42.2286      59 -42.1665      60 -42.5541
      61 -42.0800      62 -42.5083      63 -42.1951      64 -42.3086      65 -42.2668
      66 -41.6981      67 -42.6955      68 -42.2490      69 -42.2752      70 -42.3823
      71 -41.7387      72 -42.2234      73 -42.2238      74 -42.4183      75 -42.4524
      76 -42.1836      77 -42.4614      78 -42.2260      79 -42.2444      80 -42.5202
      81 -42.1249      82 -42.3845      83 -42.2587      84 -42.3300      85 -42.4999
      86 -41.9526      87 -42.6917      88 -42.2480      89 -42.3928      90 -42.3977
      91 -41.7680      92 -42.3638      93 -42.1128      94 -42.4789      95 -42.2364
      96 -42.4839
```

The point-charge model gives +0.107 eV for the images. Beyond 6.54 Å the 55 far atoms' potentials differ from the model's by +0.125 V, with a scatter of 0.107 V. So E_corr = 0.107 − (+1)(0.125) = −0.018 eV.

E_defect − E_perfect = −1902.2530 − (−1920.5785) = 18.326 eV.

With the second sampling of k the same atoms gave this.

```
   1 F= -.19017195E+04 E0= -.19017195E+04  d E =-.226619E-41  mag=     6.0000
```

There the difference is −1901.7195 − (−1920.0327) = 18.313 eV. The error bar is √(0.012² + 0.107² + 0.000²), which is rounded to 0.11 eV.

Against the pure elements, with E_F = 0, E_f = 18.326 + (−0.018) + (−26.193) − (−5.710) + (+1)(2.986) = 0.81 ± 0.11 eV. It becomes 0.81 + (−2.39) − (−1.38) = −0.20 eV when N-rich and 0.81 + (−0.08) − (0.00) = 0.73 eV when N-poor.

##### Charge 0

VASP printed this energy after each step of the relaxation, in eV, and then these last iterations.

```
   1 F= -.18984854E+04 E0= -.18984854E+04  d E =-.288518E-36  mag=     7.0005
   1 F= -.18987107E+04 E0= -.18987107E+04  d E =-.189871E+04  mag=     7.0000
   2 F= -.18988561E+04 E0= -.18988561E+04  d E =-.189886E+04  mag=     7.0000
   3 F= -.18989014E+04 E0= -.18989014E+04  d E =-.189890E+04  mag=     7.0000
   4 F= -.18989294E+04 E0= -.18989294E+04  d E =-.189893E+04  mag=     7.0000
   5 F= -.18989471E+04 E0= -.18989471E+04  d E =-.189895E+04  mag=     7.0000
   6 F= -.18989619E+04 E0= -.18989619E+04  d E =-.189896E+04  mag=     7.0000
   7 F= -.18989748E+04 E0= -.18989748E+04  d E =-.189897E+04  mag=     7.0000
   8 F= -.18989845E+04 E0= -.18989845E+04  d E =-.189898E+04  mag=     7.0000
   9 F= -.18989920E+04 E0= -.18989920E+04  d E =-.189899E+04  mag=     7.0000
  10 F= -.18989961E+04 E0= -.18989961E+04  d E =-.189900E+04  mag=     7.0000
  11 F= -.18989995E+04 E0= -.18989995E+04  d E =-.189900E+04  mag=     7.0000
  12 F= -.18990025E+04 E0= -.18990025E+04  d E =-.189900E+04  mag=     7.0000
  13 F= -.18990036E+04 E0= -.18990036E+04  d E =-.189900E+04  mag=     7.0000
  14 F= -.18990044E+04 E0= -.18990044E+04  d E =-.189900E+04  mag=     7.0000
  15 F= -.18990048E+04 E0= -.18990048E+04  d E =-.189900E+04  mag=     7.0000
  16 F= -.18990052E+04 E0= -.18990052E+04  d E =-.189901E+04  mag=     7.0000
  17 F= -.18990053E+04 E0= -.18990053E+04  d E =-.189901E+04  mag=     7.0000
  18 F= -.18990055E+04 E0= -.18990055E+04  d E =-.189901E+04  mag=     7.0000
   1 F= -.18990058E+04 E0= -.18990058E+04  d E =-.119685E-25  mag=     7.0000

       N       E                     dE             d eps       ncg     rms          rms(c)
...
DAV:   2    -0.189902175779E+04    0.76727E-02   -0.66829E-02  1752   0.601E-01    0.619E-01
DAV:   3    -0.189901189656E+04    0.98612E-02   -0.13461E-02  1984   0.291E-01    0.420E-01
DAV:   4    -0.189900649813E+04    0.53984E-02   -0.26135E-02  2032   0.341E-01    0.226E-01
DAV:   5    -0.189900634912E+04    0.14901E-03   -0.66371E-03  2032   0.154E-01    0.180E-01
DAV:   6    -0.189900592287E+04    0.42625E-03   -0.21796E-03  1648   0.754E-02    0.117E-01
DAV:   7    -0.189900581160E+04    0.11127E-03   -0.10438E-03  1456   0.627E-02
   1 F= -.18990058E+04 E0= -.18990058E+04  d E =-.119685E-25  mag=     7.0000

  free  energy   TOTEN  =     -1899.00581160 eV
  energy  without entropy=    -1899.00581160  energy(sigma->0) =    -1899.00581160
```

It has 1 hole more than the nominal charges would give. It started from PET-MAD's structure, with the bonds round one or two ions bent to hold the extra charge, slightly shaken. In 20 steps F fell by 0.52 eV, E0 ended at −1899.0058 eV, and the largest force ended at 0.042 eV/Å. The cell's moment is 7.00 μB, against 8.00 without the defect. The relaxation and the second sampling of k took 116 min of wall time on 16 CPU cores.

Its atoms are N 1 to 16, K 17, V 18 to 25, Se 26 to 57 and Ba 58 to 96. These are the relaxed atoms nearest to the defect, and any others that moved far, with the moments that VASP found in their spheres.

| Atom | From the defect (Å) | Offset x, y, z (Å) | Moved (Å) | Moment (μB) |
|---|---|---|---|---|
| K17 (the defect's) | 0.00 | 0.00 0.00 0.00 | 0.15 | 0.00 |
| Se56 | 3.17 | −2.05 −2.41 −0.23 | 0.12 | 0.00 |
| Se46 | 3.22 | 0.05 −0.06 3.22 | 0.10 | 0.00 |
| Se36 | 3.23 | −2.24 2.33 0.21 | 0.05 | −0.01 |
| Se28 | 3.27 | 2.32 −2.28 −0.31 | 0.04 | 0.00 |
| Se48 | 3.29 | 2.42 2.18 −0.46 | 0.08 | 0.00 |
| N7 | 3.35 | −2.15 0.32 −2.55 | 0.20 | −0.13 |
| Ba95 | 3.75 | 0.55 0.40 −3.69 | 0.16 | 0.00 |
| V24 | 3.86 | −2.36 −1.55 −2.63 | 0.11 | 0.83 |
| V21 | 3.91 | −2.40 2.12 −2.24 | 0.06 | 0.58 |
| Ba80 | 4.40 | 0.08 4.38 −0.39 | 0.06 | 0.01 |
| Ba94 | 4.41 | 2.37 2.21 2.99 | 0.02 | 0.00 |
| Ba70 | 4.45 | −4.44 −0.01 −0.30 | 0.05 | 0.01 |
| Ba69 | 4.46 | 2.33 −2.36 2.98 | 0.04 | 0.00 |

VASP's levels round the last filled one were these, in eV.

```
 spin component 1
 k-point     1 :       0.2300    0.2700    0.3330
  band No.  band energies     occupation
    377       2.4702      1.00000
    378       2.5947      1.00000
    379       2.6881      1.00000
    380       2.7226      1.00000
    381       2.7913      1.00000
    382       2.8739      1.00000
    383       3.6375      0.00000
    384       3.7308      0.00000
    385       3.7707      0.00000
    386       3.8203      0.00000
    387       3.9149      0.00000
    388       3.9713      0.00000
 spin component 2
 k-point     1 :       0.2300    0.2700    0.3330
  band No.  band energies     occupation
    370       1.0219      1.00000
    371       1.0874      1.00000
    372       1.1709      1.00000
    373       1.2190      1.00000
    374       1.2767      1.00000
    375       1.3977      1.00000
    376       3.6989      0.00000
    377       3.7762      0.00000
    378       3.8181      0.00000
    379       3.9884      0.00000
    380       4.0109      0.00000
    381       4.0589      0.00000
```

The mean potential at the atoms differs from the perfect cell's so that +0.096 eV is added to each, and the perfect cell's highest filled level, 2.966 eV, is taken away. The shares are from VASP's projections on the atoms.

| Spin | Band | Level (eV) | Filling | Atoms spanned | Largest shares |
|---|---|---|---|---|---|
| up | 382 | 0.00 | 1.00 | 5.6 | V25 27%, V22 26%, V20 18% |
| up | 383 | 0.77 | 0.00 | 25.2 | V24 14%, V23 8%, V21 4% |
| down | 375 | −1.47 | 1.00 | 19.4 | N4 10%, N5 10%, N16 8% |
| down | 376 | 0.83 | 0.00 | 50.1 | Ba87 4%, Ba67 4%, Ba96 4% |

E_defect − E_perfect = −1899.0058 − (−1920.5785) = 21.573 eV.

With the second sampling of k the same atoms gave this.

```
   1 F= -.18984755E+04 E0= -.18984755E+04  d E =-.248464E-35  mag=     7.0000
```

There the difference is −1898.4755 − (−1920.0327) = 21.557 eV. The error bar is √(0.016² + 0.000²), which is rounded to 0.02 eV.

Against the pure elements, with E_F = 0, E_f = 21.573 + (−26.193) − (−5.710) = 1.09 ± 0.02 eV. It becomes 1.09 + (−2.39) − (−1.38) = 0.08 eV when N-rich and 1.09 + (−0.08) − (0.00) = 1.01 eV when N-poor.

##### Charge −1

VASP printed this energy after each step of the relaxation, in eV, and then these last iterations.

```
   1 F= -.18955496E+04 E0= -.18955496E+04  d E =-.154620E-12  mag=     8.0027
   1 F= -.18956878E+04 E0= -.18956878E+04  d E =-.189569E+04  mag=     8.0000
   2 F= -.18957118E+04 E0= -.18957118E+04  d E =-.189571E+04  mag=     8.0000
   3 F= -.18957196E+04 E0= -.18957196E+04  d E =-.189572E+04  mag=     8.0000
   4 F= -.18957261E+04 E0= -.18957261E+04  d E =-.189573E+04  mag=     8.0000
   5 F= -.18957303E+04 E0= -.18957303E+04  d E =-.189573E+04  mag=     8.0000
   6 F= -.18957324E+04 E0= -.18957324E+04  d E =-.189573E+04  mag=     8.0000
   7 F= -.18957335E+04 E0= -.18957335E+04  d E =-.189573E+04  mag=     8.0000
   8 F= -.18957341E+04 E0= -.18957341E+04  d E =-.189573E+04  mag=     8.0000
   9 F= -.18957348E+04 E0= -.18957348E+04  d E =-.189573E+04  mag=     8.0000
  10 F= -.18957352E+04 E0= -.18957352E+04  d E =-.189574E+04  mag=     8.0000
  11 F= -.18957355E+04 E0= -.18957355E+04  d E =-.189574E+04  mag=     8.0000
  12 F= -.18957358E+04 E0= -.18957358E+04  d E =-.189574E+04  mag=     8.0000
   1 F= -.18957362E+04 E0= -.18957362E+04  d E =-.143040E-12  mag=     8.0000

       N       E                     dE             d eps       ncg     rms          rms(c)
...
DAV:   3    -0.189574392959E+04    0.12000E-01   -0.15040E-02  1872   0.320E-01    0.434E-01
DAV:   4    -0.189573653520E+04    0.73944E-02   -0.34498E-02  1872   0.415E-01    0.195E-01
DAV:   5    -0.189573693191E+04   -0.39671E-03   -0.87054E-03  1736   0.163E-01    0.190E-01
DAV:   6    -0.189573649917E+04    0.43274E-03   -0.23064E-03  1600   0.825E-02    0.112E-01
DAV:   7    -0.189573627862E+04    0.22055E-03   -0.15308E-03  1576   0.782E-02    0.688E-02
DAV:   8    -0.189573618577E+04    0.92845E-04   -0.28553E-04   920   0.471E-02
   1 F= -.18957362E+04 E0= -.18957362E+04  d E =-.143040E-12  mag=     8.0000

  free  energy   TOTEN  =     -1895.73618577 eV
  energy  without entropy=    -1895.73618577  energy(sigma->0) =    -1895.73618577
```

At this charge every ion could keep its nominal one. It started from the perfect crystal's positions, slightly shaken. In 14 steps F fell by 0.19 eV, E0 ended at −1895.7362 eV, and the largest force ended at 0.035 eV/Å. The cell's moment is 8.00 μB, against 8.00 without the defect. The relaxation and the second sampling of k took 96 min of wall time on 16 CPU cores.

Its atoms are N 1 to 16, K 17, V 18 to 25, Se 26 to 57 and Ba 58 to 96. These are the relaxed atoms nearest to the defect, and any others that moved far, with the moments that VASP found in their spheres.

| Atom | From the defect (Å) | Offset x, y, z (Å) | Moved (Å) | Moment (μB) |
|---|---|---|---|---|
| K17 (the defect's) | 0.00 | 0.00 0.00 0.00 | 0.09 | 0.01 |
| Se56 | 3.18 | −2.07 −2.42 −0.16 | 0.04 | 0.00 |
| Se36 | 3.22 | −2.20 2.33 0.26 | 0.05 | 0.00 |
| N7 | 3.25 | −2.02 0.37 −2.51 | 0.14 | −0.16 |
| Se46 | 3.26 | 0.09 −0.02 3.26 | 0.10 | 0.00 |
| Se28 | 3.28 | 2.37 −2.25 −0.29 | 0.04 | 0.00 |
| Se48 | 3.31 | 2.44 2.20 −0.44 | 0.04 | 0.00 |
| V24 | 3.73 | −2.23 −1.44 −2.63 | 0.03 | 1.27 |
| Ba95 | 3.74 | 0.63 0.47 −3.66 | 0.15 | 0.00 |
| V21 | 3.92 | −2.34 2.23 −2.22 | 0.04 | 0.91 |
| Ba70 | 4.39 | −4.39 −0.01 −0.28 | 0.04 | 0.01 |
| Ba80 | 4.43 | 0.09 4.41 −0.37 | 0.07 | 0.01 |
| Ba84 | 4.45 | −2.19 −2.34 3.08 | 0.06 | 0.00 |
| Ba94 | 4.46 | 2.40 2.25 3.01 | 0.05 | 0.00 |

VASP's levels round the last filled one were these, in eV.

```
 spin component 1
 k-point     1 :       0.2300    0.2700    0.3330
  band No.  band energies     occupation
    378       2.5879      1.00000
    379       2.6902      1.00000
    380       2.7467      1.00000
    381       2.7828      1.00000
    382       2.8884      1.00000
    383       2.9783      1.00000
    384       3.6513      0.00000
    385       3.7483      0.00000
    386       3.8033      0.00000
    387       3.9182      0.00000
    388       3.9699      0.00000
    389       4.0142      0.00000
 spin component 2
 k-point     1 :       0.2300    0.2700    0.3330
  band No.  band energies     occupation
    370       1.0528      1.00000
    371       1.1782      1.00000
    372       1.2348      1.00000
    373       1.2710      1.00000
    374       1.3389      1.00000
    375       1.4534      1.00000
    376       3.6844      0.00000
    377       3.7615      0.00000
    378       3.8158      0.00000
    379       3.9963      0.00000
    380       4.0039      0.00000
    381       4.0649      0.00000
```

The mean potential at the atoms differs from the perfect cell's so that +0.070 eV is added to each, and the perfect cell's highest filled level, 2.966 eV, is taken away. The shares are from VASP's projections on the atoms.

| Spin | Band | Level (eV) | Filling | Atoms spanned | Largest shares |
|---|---|---|---|---|---|
| up | 383 | 0.08 | 1.00 | 4.9 | V21 37%, V24 22%, V18 11% |
| up | 384 | 0.75 | 0.00 | 48.6 | Ba87 4%, V20 3%, V25 3% |
| down | 375 | −1.44 | 1.00 | 21.1 | N13 9%, N12 8%, N7 8% |
| down | 376 | 0.79 | 0.00 | 45.4 | Ba87 4%, Ba67 4%, Ba88 3% |

VASP's potentials at the atoms were these, in eV.

```
       1 -67.6199       2 -68.0093       3 -68.0541       4 -67.6397       5 -67.9968
       6 -67.5374       7 -68.0458       8 -67.7535       9 -67.6331      10 -68.0619
      11 -68.0310      12 -67.6385      13 -67.9763      14 -67.6758      15 -68.2206
      16 -67.6643      17 -14.4627      18 -55.1842      19 -55.3991      20 -55.2007
      21 -55.3229      22 -55.1953      23 -55.3833      24 -55.0429      25 -55.4195
      26 -59.1938      27 -59.1150      28 -59.1934      29 -59.3297      30 -59.2667
      31 -59.2840      32 -59.4136      33 -59.3208      34 -59.1681      35 -59.1192
      36 -59.2458      37 -59.3867      38 -59.1812      39 -59.1653      40 -59.3195
      41 -59.3476      42 -59.1812      43 -59.0578      44 -59.3651      45 -59.3518
      46 -58.9729      47 -59.3129      48 -59.2489      49 -59.2714      50 -59.1738
      51 -59.0733      52 -59.4786      53 -59.3986      54 -59.1806      55 -59.2018
      56 -59.0798      57 -59.3179      58 -42.3403      59 -42.2462      60 -42.4677
      61 -41.9598      62 -42.3594      63 -42.3425      64 -42.4055      65 -42.2906
      66 -41.7014      67 -42.8153      68 -42.3737      69 -42.3968      70 -42.2870
      71 -41.6043      72 -42.2675      73 -42.3734      74 -42.5429      75 -42.4486
      76 -42.0877      77 -42.5306      78 -42.3537      79 -42.3202      80 -42.4387
      81 -42.0019      82 -42.4231      83 -42.3550      84 -42.3594      85 -42.3084
      86 -41.6635      87 -42.8265      88 -42.3718      89 -42.4521      90 -42.3385
      91 -41.6914      92 -42.2768      93 -42.2421      94 -42.4941      95 -42.0698
      96 -42.5241
```

The point-charge model gives +0.107 eV for the images. Beyond 6.54 Å the 56 far atoms' potentials differ from the model's by +0.067 V, with a scatter of 0.022 V. So E_corr = 0.107 − (−1)(0.067) = +0.174 eV.

E_defect − E_perfect = −1895.7362 − (−1920.5785) = 24.842 eV.

With the second sampling of k the same atoms gave this.

```
   1 F= -.18952117E+04 E0= -.18952117E+04  d E =-.128855E-15  mag=     8.0001
```

There the difference is −1895.2117 − (−1920.0327) = 24.821 eV. The error bar is √(0.021² + 0.022² + 0.000²), which is rounded to 0.03 eV.

Against the pure elements, with E_F = 0, E_f = 24.842 + (0.174) + (−26.193) − (−5.710) + (−1)(2.986) = 1.55 ± 0.03 eV. It becomes 1.55 + (−2.39) − (−1.38) = 0.53 eV when N-rich and 1.55 + (−0.08) − (0.00) = 1.47 eV when N-poor.

##### Its transition levels

Its lowest states cross where E_F = (1.09 − (0.81))/1 = 0.28 eV, from +1 to 0 and E_F = (1.55 − (1.09))/1 = 0.46 eV, from 0 to −1.

#### The Ga-on-V substitute, on site V3

##### Charge +1

VASP printed this energy after each step of the relaxation, in eV, and then these last iterations.

```
   1 F= -.19207919E+04 E0= -.19207919E+04  d E =-.486199E-52  mag=     5.0000
   1 F= -.19209709E+04 E0= -.19209709E+04  d E =-.192097E+04  mag=     5.0000
   2 F= -.19210583E+04 E0= -.19210583E+04  d E =-.192106E+04  mag=     5.0000
   3 F= -.19210898E+04 E0= -.19210898E+04  d E =-.192109E+04  mag=     5.0000
   4 F= -.19211078E+04 E0= -.19211078E+04  d E =-.192111E+04  mag=     5.0000
   5 F= -.19211168E+04 E0= -.19211168E+04  d E =-.192112E+04  mag=     5.0000
   6 F= -.19211180E+04 E0= -.19211180E+04  d E =-.192112E+04  mag=     5.0000
   7 F= -.19211206E+04 E0= -.19211206E+04  d E =-.192112E+04  mag=     5.0000
   8 F= -.19211214E+04 E0= -.19211214E+04  d E =-.192112E+04  mag=     5.0000
   9 F= -.19211221E+04 E0= -.19211221E+04  d E =-.192112E+04  mag=     5.0000
  10 F= -.19211226E+04 E0= -.19211226E+04  d E =-.192112E+04  mag=     5.0000
  11 F= -.19211230E+04 E0= -.19211230E+04  d E =-.192112E+04  mag=     5.0000
  12 F= -.19211231E+04 E0= -.19211231E+04  d E =-.192112E+04  mag=     5.0000
   1 F= -.19211236E+04 E0= -.19211236E+04  d E =-.701188E-13  mag=     5.0000

       N       E                     dE             d eps       ncg     rms          rms(c)
...
DAV:   3    -0.192113502511E+04    0.11267E-01   -0.12270E-02  2048   0.270E-01    0.435E-01
DAV:   4    -0.192112355836E+04    0.11467E-01   -0.42348E-02  1792   0.445E-01    0.178E-01
DAV:   5    -0.192112434113E+04   -0.78278E-03   -0.15540E-02  1904   0.207E-01    0.179E-01
DAV:   6    -0.192112392744E+04    0.41370E-03   -0.20961E-03  1688   0.829E-02    0.113E-01
DAV:   7    -0.192112369180E+04    0.23564E-03   -0.43745E-04   992   0.527E-02    0.845E-02
DAV:   8    -0.192112357023E+04    0.12157E-03   -0.23231E-04   912   0.443E-02
   1 F= -.19211236E+04 E0= -.19211236E+04  d E =-.701188E-13  mag=     5.0000

  free  energy   TOTEN  =     -1921.12357023 eV
  energy  without entropy=    -1921.12357023  energy(sigma->0) =    -1921.12357023
```

It has 2 holes more than the nominal charges would give. It started from the neutral state's atoms. In 14 steps F fell by 0.33 eV, E0 ended at −1921.1236 eV, and the largest force ended at 0.032 eV/Å. The cell's moment is 5.00 μB, against 8.00 without the defect. The relaxation and the second sampling of k took 86 min of wall time on 16 CPU cores.

Its atoms are N 1 to 16, V 17 to 23, Ga 24, Se 25 to 56 and Ba 57 to 96. These are the relaxed atoms nearest to the defect, and any others that moved far, with the moments that VASP found in their spheres.

| Atom | From the defect (Å) | Offset x, y, z (Å) | Moved (Å) | Moment (μB) |
|---|---|---|---|---|
| Ga24 (the defect's) | 0.00 | 0.00 0.00 0.00 | 0.07 | 0.00 |
| N6 | 1.85 | 0.87 −0.73 −1.47 | 0.14 | 0.00 |
| N7 | 1.94 | 0.29 1.89 0.30 | 0.09 | −0.02 |
| N13 | 2.00 | −1.96 −0.41 0.15 | 0.07 | −0.05 |
| Se55 | 2.69 | 0.25 −0.93 2.51 | 0.07 | 0.00 |
| Ba85 | 3.19 | −1.08 −2.74 −1.22 | 0.11 | 0.01 |
| Ba70 | 3.23 | −2.27 1.81 −1.42 | 0.03 | 0.00 |
| Ba69 | 3.52 | −2.15 1.46 2.38 | 0.03 | 0.01 |
| Ba95 | 3.54 | 2.78 1.86 −1.16 | 0.11 | 0.00 |
| V20 | 3.69 | −0.07 3.65 0.54 | 0.09 | 0.20 |
| Ba94 | 3.74 | 2.22 1.51 2.61 | 0.04 | 0.00 |
| V22 | 3.79 | −3.66 −0.97 0.01 | 0.06 | 0.74 |
| Ba60 | 4.03 | 2.88 −2.50 −1.31 | 0.07 | 0.00 |
| Ba61 | 4.21 | 0.56 −0.42 −4.15 | 0.03 | 0.00 |

VASP's levels round the last filled one were these, in eV.

```
 spin component 1
 k-point     1 :       0.2300    0.2700    0.3330
  band No.  band energies     occupation
    378       1.7599      1.00000
    379       2.4672      1.00000
    380       2.5449      1.00000
    381       2.6268      1.00000
    382       2.7136      1.00000
    383       2.7860      1.00000
    384       3.6972      0.00000
    385       3.7720      0.00000
    386       3.8392      0.00000
    387       3.9101      0.00000
    388       4.0079      0.00000
    389       4.0512      0.00000
 spin component 2
 k-point     1 :       0.2300    0.2700    0.3330
  band No.  band energies     occupation
    373       1.1907      1.00000
    374       1.3135      1.00000
    375       1.3230      1.00000
    376       1.4971      1.00000
    377       1.6782      1.00000
    378       1.7562      1.00000
    379       3.7820      0.00000
    380       3.8531      0.00000
    381       3.9165      0.00000
    382       4.0267      0.00000
    383       4.0777      0.00000
    384       4.0922      0.00000
```

The mean potential at the atoms differs from the perfect cell's so that +0.025 eV is added to each, and the perfect cell's highest filled level, 2.966 eV, is taken away. The shares are from VASP's projections on the atoms.

| Spin | Band | Level (eV) | Filling | Atoms spanned | Largest shares |
|---|---|---|---|---|---|
| up | 383 | −0.15 | 1.00 | 5.6 | V18 34%, V17 20%, V19 13% |
| up | 384 | 0.76 | 0.00 | 5 | V23 32%, V21 29%, V19 11% |
| down | 378 | −1.18 | 1.00 | 3.1 | N6 55%, N7 7%, Ba85 6% |
| down | 379 | 0.84 | 0.00 | 53.9 | Ba86 3%, V21 3%, Ba87 3% |

VASP's potentials at the atoms were these, in eV.

```
       1 -67.5856       2 -68.1578       3 -67.9805       4 -67.6082       5 -67.9627
       6 -67.0675       7 -68.1843       8 -67.9579       9 -67.9671      10 -68.3104
      11 -68.2498      12 -67.7391      13 -68.0641      14 -67.6904      15 -68.1898
      16 -67.7935      17 -55.1818      18 -55.3711      19 -55.3009      20 -55.9880
      21 -55.9395      22 -55.5974      23 -55.5107      24 -71.8234      25 -59.0406
      26 -58.9149      27 -59.3347      28 -59.1290      29 -59.0849      30 -59.1142
      31 -59.3294      32 -59.1374      33 -59.0229      34 -58.9063      35 -59.5579
      36 -59.1676      37 -59.0378      38 -59.0168      39 -59.2822      40 -59.1546
      41 -59.0244      42 -58.8981      43 -59.3723      44 -59.1765      45 -59.1148
      46 -59.1269      47 -59.5766      48 -59.1276      49 -59.0081      50 -58.9390
      51 -59.4591      52 -59.2338      53 -59.0653      54 -59.0079      55 -59.2992
      56 -59.1496      57 -42.1456      58 -42.1714      59 -42.4183      60 -41.7816
      61 -41.9577      62 -42.1584      63 -42.2246      64 -42.2901      65 -41.6531
      66 -42.6235      67 -42.1620      68 -42.2759      69 -42.2575      70 -41.6748
      71 -42.0899      72 -42.1617      73 -42.3420      74 -42.3687      75 -42.0734
      76 -42.3847      77 -42.1456      78 -42.1616      79 -42.4329      80 -42.0167
      81 -42.2990      82 -42.1741      83 -42.2481      84 -42.3669      85 -41.6885
      86 -42.6110      87 -42.1816      88 -42.2792      89 -42.3435      90 -41.6776
      91 -42.2359      92 -42.1721      93 -42.3770      94 -42.4573      95 -42.1118
      96 -42.3745
```

The point-charge model gives +0.107 eV for the images. Beyond 6.54 Å the 51 far atoms' potentials differ from the model's by +0.018 V, with a scatter of 0.049 V. So E_corr = 0.107 − (+1)(0.018) = +0.090 eV.

E_defect − E_perfect = −1921.1236 − (−1920.5785) = −0.545 eV.

With the second sampling of k the same atoms gave this.

```
   1 F= -.19205923E+04 E0= -.19205923E+04  d E =-.738416E-12  mag=     5.0000
```

There the difference is −1920.5923 − (−1920.0327) = −0.560 eV. The error bar is √(0.015² + 0.049² + 0.001²), which is rounded to 0.05 eV.

Against the pure elements, with E_F = 0, E_f = −0.545 + (0.090) + (−11.924) − (−11.032) + (+1)(2.986) = 1.64 ± 0.05 eV. It becomes 1.64 + (−2.71) − (−1.58) = 0.50 eV when N-rich and 1.64 + (−0.40) − (0.00) = 1.24 eV when N-poor.

##### Charge 0

VASP printed this energy after each step of the relaxation, in eV, and then these last iterations.

```
   1 F= -.19169633E+04 E0= -.19169633E+04  d E =-.454836E-35  mag=     6.0006
   1 F= -.19173585E+04 E0= -.19173585E+04  d E =-.191736E+04  mag=     6.0000
   2 F= -.19176483E+04 E0= -.19176483E+04  d E =-.191765E+04  mag=     6.0000
   3 F= -.19177156E+04 E0= -.19177156E+04  d E =-.191772E+04  mag=     6.0000
   4 F= -.19177434E+04 E0= -.19177434E+04  d E =-.191774E+04  mag=     6.0000
   5 F= -.19177551E+04 E0= -.19177551E+04  d E =-.191776E+04  mag=     6.0000
   6 F= -.19177584E+04 E0= -.19177584E+04  d E =-.191776E+04  mag=     6.0000
   7 F= -.19177617E+04 E0= -.19177617E+04  d E =-.191776E+04  mag=     6.0000
   8 F= -.19177633E+04 E0= -.19177633E+04  d E =-.191776E+04  mag=     6.0000
   9 F= -.19177640E+04 E0= -.19177640E+04  d E =-.191776E+04  mag=     6.0000
  10 F= -.19177647E+04 E0= -.19177647E+04  d E =-.191776E+04  mag=     6.0000
  11 F= -.19177650E+04 E0= -.19177650E+04  d E =-.191776E+04  mag=     6.0000
  12 F= -.19177652E+04 E0= -.19177652E+04  d E =-.191777E+04  mag=     6.0000
  13 F= -.19177653E+04 E0= -.19177653E+04  d E =-.191777E+04  mag=     6.0000
  14 F= -.19177654E+04 E0= -.19177654E+04  d E =-.191777E+04  mag=     6.0000
   1 F= -.19177656E+04 E0= -.19177656E+04  d E =-.740176E-46  mag=     6.0000

       N       E                     dE             d eps       ncg     rms          rms(c)
DAV:   1    -0.191777607763E+04   -0.19178E+04   -0.28424E-01  1648   0.110E+00    0.580E-01
DAV:   2    -0.191777240707E+04    0.36706E-02   -0.23512E-02  1768   0.336E-01    0.389E-01
DAV:   3    -0.191776764154E+04    0.47655E-02   -0.66311E-03  1696   0.187E-01    0.229E-01
DAV:   4    -0.191776542268E+04    0.22189E-02   -0.12249E-02  1736   0.219E-01    0.797E-02
DAV:   5    -0.191776561105E+04   -0.18837E-03   -0.24895E-03  1760   0.923E-02    0.880E-02
DAV:   6    -0.191776555715E+04    0.53895E-04   -0.52740E-04  1064   0.432E-02
   1 F= -.19177656E+04 E0= -.19177656E+04  d E =-.740176E-46  mag=     6.0000

  free  energy   TOTEN  =     -1917.76555715 eV
  energy  without entropy=    -1917.76555715  energy(sigma->0) =    -1917.76555715
```

It has 1 hole more than the nominal charges would give. It started from PET-MAD's structure, with the bonds round one or two ions bent to hold the extra charge, slightly shaken. In 16 steps F fell by 0.80 eV, E0 ended at −1917.7656 eV, and the largest force ended at 0.023 eV/Å. The cell's moment is 6.00 μB, against 8.00 without the defect. The relaxation and the second sampling of k took 78 min of wall time on 16 CPU cores.

Its atoms are N 1 to 16, V 17 to 23, Ga 24, Se 25 to 56 and Ba 57 to 96. These are the relaxed atoms nearest to the defect, and any others that moved far, with the moments that VASP found in their spheres.

| Atom | From the defect (Å) | Offset x, y, z (Å) | Moved (Å) | Moment (μB) |
|---|---|---|---|---|
| Ga24 (the defect's) | 0.00 | 0.00 0.00 0.00 | 0.09 | 0.00 |
| N6 | 1.85 | 0.86 −0.72 −1.47 | 0.16 | 0.00 |
| N7 | 1.94 | 0.30 1.89 0.31 | 0.09 | −0.02 |
| N13 | 1.99 | −1.95 −0.39 0.16 | 0.07 | −0.06 |
| Se55 | 2.71 | 0.25 −0.94 2.53 | 0.06 | 0.00 |
| Ba85 | 3.22 | −1.10 −2.79 −1.17 | 0.06 | 0.02 |
| Ba70 | 3.23 | −2.26 1.82 −1.41 | 0.02 | 0.00 |
| Ba69 | 3.52 | −2.13 1.45 2.39 | 0.04 | 0.01 |
| Ba95 | 3.57 | 2.81 1.89 −1.15 | 0.08 | 0.00 |
| V20 | 3.69 | −0.07 3.65 0.55 | 0.08 | 0.20 |
| Ba94 | 3.75 | 2.24 1.50 2.61 | 0.02 | 0.00 |
| V22 | 3.78 | −3.66 −0.92 0.01 | 0.03 | 0.85 |
| Ba60 | 4.00 | 2.85 −2.50 −1.28 | 0.08 | 0.01 |
| Ba61 | 4.18 | 0.55 −0.44 −4.12 | 0.02 | 0.00 |

VASP's levels round the last filled one were these, in eV.

```
 spin component 1
 k-point     1 :       0.2300    0.2700    0.3330
  band No.  band energies     occupation
    379       2.5172      1.00000
    380       2.6324      1.00000
    381       2.6853      1.00000
    382       2.7446      1.00000
    383       2.8067      1.00000
    384       2.9893      1.00000
    385       3.7544      0.00000
    386       3.8323      0.00000
    387       3.8883      0.00000
    388       4.0058      0.00000
    389       4.0313      0.00000
    390       4.0827      0.00000
 spin component 2
 k-point     1 :       0.2300    0.2700    0.3330
  band No.  band energies     occupation
    373       1.2708      1.00000
    374       1.3517      1.00000
    375       1.3788      1.00000
    376       1.5294      1.00000
    377       1.7253      1.00000
    378       1.7995      1.00000
    379       3.7727      0.00000
    380       3.8479      0.00000
    381       3.9039      0.00000
    382       4.0540      0.00000
    383       4.0839      0.00000
    384       4.1298      0.00000
```

The mean potential at the atoms differs from the perfect cell's so that −0.001 eV is added to each, and the perfect cell's highest filled level, 2.966 eV, is taken away. The shares are from VASP's projections on the atoms.

| Spin | Band | Level (eV) | Filling | Atoms spanned | Largest shares |
|---|---|---|---|---|---|
| up | 384 | 0.02 | 1.00 | 5.3 | V21 31%, V23 25%, V19 15% |
| up | 385 | 0.79 | 0.00 | 52.7 | V19 3%, V18 3%, Ba86 3% |
| down | 378 | −1.17 | 1.00 | 3.1 | N6 56%, N7 6%, Ba85 6% |
| down | 379 | 0.81 | 0.00 | 48.6 | Ba58 3%, Ba57 3%, Ba73 3% |

E_defect − E_perfect = −1917.7656 − (−1920.5785) = 2.813 eV.

With the second sampling of k the same atoms gave this.

```
   1 F= -.19172309E+04 E0= -.19172309E+04  d E =-.567991E-15  mag=     6.0001
```

There the difference is −1917.2309 − (−1920.0327) = 2.802 eV. The error bar is √(0.011² + 0.000²), which is rounded to 0.01 eV.

Against the pure elements, with E_F = 0, E_f = 2.813 + (−11.924) − (−11.032) = 1.92 ± 0.01 eV. It becomes 1.92 + (−2.71) − (−1.58) = 0.78 eV when N-rich and 1.92 + (−0.40) − (0.00) = 1.52 eV when N-poor.

##### Charge −1

VASP printed this energy after each step of the relaxation, in eV, and then these last iterations.

```
   1 F= -.19135688E+04 E0= -.19135687E+04  d E =-.130568E-03  mag=     6.9987
   1 F= -.19138339E+04 E0= -.19138339E+04  d E =-.191383E+04  mag=     7.0000
   2 F= -.19139615E+04 E0= -.19139615E+04  d E =-.191396E+04  mag=     7.0000
   3 F= -.19139876E+04 E0= -.19139876E+04  d E =-.191399E+04  mag=     7.0000
   4 F= -.19140027E+04 E0= -.19140027E+04  d E =-.191400E+04  mag=     7.0000
   5 F= -.19140056E+04 E0= -.19140056E+04  d E =-.191401E+04  mag=     7.0000
   6 F= -.19140067E+04 E0= -.19140067E+04  d E =-.191401E+04  mag=     7.0000
   7 F= -.19140077E+04 E0= -.19140077E+04  d E =-.191401E+04  mag=     7.0000
   8 F= -.19140087E+04 E0= -.19140087E+04  d E =-.191401E+04  mag=     7.0000
   9 F= -.19140094E+04 E0= -.19140094E+04  d E =-.191401E+04  mag=     7.0000
  10 F= -.19140100E+04 E0= -.19140100E+04  d E =-.191401E+04  mag=     7.0000
  11 F= -.19140106E+04 E0= -.19140106E+04  d E =-.191401E+04  mag=     7.0000
  12 F= -.19140111E+04 E0= -.19140111E+04  d E =-.191401E+04  mag=     7.0000
   1 F= -.19140118E+04 E0= -.19140118E+04  d E =-.126926E-15  mag=     7.0000

       N       E                     dE             d eps       ncg     rms          rms(c)
...
DAV:   2    -0.191403878692E+04    0.10729E-01   -0.10845E-01  1824   0.718E-01    0.767E-01
DAV:   3    -0.191402217918E+04    0.16608E-01   -0.20179E-02  1744   0.350E-01    0.497E-01
DAV:   4    -0.191401140024E+04    0.10779E-01   -0.51726E-02  1800   0.490E-01    0.197E-01
DAV:   5    -0.191401233299E+04   -0.93275E-03   -0.13952E-02  1960   0.222E-01    0.202E-01
DAV:   6    -0.191401187998E+04    0.45302E-03   -0.38367E-03  1840   0.103E-01    0.116E-01
DAV:   7    -0.191401181503E+04    0.64945E-04   -0.62639E-04  1128   0.567E-02
   1 F= -.19140118E+04 E0= -.19140118E+04  d E =-.126926E-15  mag=     7.0000

  free  energy   TOTEN  =     -1914.01181503 eV
  energy  without entropy=    -1914.01181503  energy(sigma->0) =    -1914.01181503
```

At this charge every ion could keep its nominal one. It started from the perfect crystal's positions, slightly shaken. In 14 steps F fell by 0.44 eV, E0 ended at −1914.0118 eV, and the largest force ended at 0.071 eV/Å. The cell's moment is 7.00 μB, against 8.00 without the defect. The relaxation and the second sampling of k took 69 min of wall time on 16 CPU cores.

Its atoms are N 1 to 16, V 17 to 23, Ga 24, Se 25 to 56 and Ba 57 to 96. These are the relaxed atoms nearest to the defect, and any others that moved far, with the moments that VASP found in their spheres.

| Atom | From the defect (Å) | Offset x, y, z (Å) | Moved (Å) | Moment (μB) |
|---|---|---|---|---|
| Ga24 (the defect's) | 0.00 | 0.00 0.00 0.00 | 0.13 | 0.01 |
| N6 | 1.85 | 0.86 −0.80 −1.44 | 0.19 | 0.00 |
| N7 | 1.90 | 0.30 1.84 0.37 | 0.08 | −0.03 |
| N13 | 2.00 | −1.95 −0.41 0.17 | 0.06 | −0.06 |
| Se55 | 2.85 | 0.20 −1.04 2.65 | 0.08 | 0.01 |
| Ba85 | 3.21 | −1.10 −2.81 −1.11 | 0.08 | 0.01 |
| Ba70 | 3.23 | −2.27 1.85 −1.35 | 0.06 | 0.01 |
| Ba69 | 3.50 | −2.10 1.43 2.40 | 0.09 | 0.01 |
| Ba95 | 3.52 | 2.80 1.84 −1.09 | 0.08 | 0.00 |
| Ba94 | 3.69 | 2.15 1.45 2.62 | 0.07 | 0.01 |
| V20 | 3.73 | −0.04 3.68 0.60 | 0.07 | 0.89 |
| V22 | 3.78 | −3.66 −0.94 0.05 | 0.02 | 0.86 |
| Ba60 | 4.04 | 2.85 −2.57 −1.24 | 0.05 | 0.01 |
| Ba61 | 4.12 | 0.54 −0.47 −4.06 | 0.03 | 0.00 |

VASP's levels round the last filled one were these, in eV.

```
 spin component 1
 k-point     1 :       0.2300    0.2700    0.3330
  band No.  band energies     occupation
    380       2.6402      1.00000
    381       2.7084      1.00000
    382       2.7580      1.00000
    383       2.8260      1.00000
    384       2.9752      1.00000
    385       3.5122      1.00000
    386       3.7389      0.00000
    387       3.8438      0.00000
    388       3.8947      0.00000
    389       4.0094      0.00000
    390       4.0869      0.00000
    391       4.1317      0.00000
 spin component 2
 k-point     1 :       0.2300    0.2700    0.3330
  band No.  band energies     occupation
    373       1.3154      1.00000
    374       1.3976      1.00000
    375       1.4364      1.00000
    376       1.6156      1.00000
    377       1.7696      1.00000
    378       1.8577      1.00000
    379       3.7541      0.00000
    380       3.8364      0.00000
    381       3.8928      0.00000
    382       4.0621      0.00000
    383       4.0902      0.00000
    384       4.1400      0.00000
```

The mean potential at the atoms differs from the perfect cell's so that −0.023 eV is added to each, and the perfect cell's highest filled level, 2.966 eV, is taken away. The shares are from VASP's projections on the atoms.

| Spin | Band | Level (eV) | Filling | Atoms spanned | Largest shares |
|---|---|---|---|---|---|
| up | 385 | 0.52 | 1.00 | 4.8 | V20 38%, V17 22%, N2 10% |
| up | 386 | 0.75 | 0.00 | 51.8 | Ba86 3%, Ba66 3%, Ba62 3% |
| down | 378 | −1.13 | 1.00 | 3.6 | N6 51%, N7 10%, Ba85 5% |
| down | 379 | 0.76 | 0.00 | 44.7 | Ba57 3%, Ba62 3%, Ba67 3% |

VASP's potentials at the atoms were these, in eV.

```
       1 -67.4707       2 -67.6286       3 -67.8701       4 -67.5471       5 -67.9018
       6 -66.9959       7 -67.7278       8 -67.6653       9 -67.5286      10 -67.9629
      11 -67.9259      12 -67.6081      13 -67.9384      14 -67.5752      15 -68.1224
      16 -67.5094      17 -55.0314      18 -55.2935      19 -55.1115      20 -55.1385
      21 -55.1226      22 -55.3514      23 -55.3188      24 -71.6155      25 -59.1267
      26 -59.0301      27 -59.2833      28 -59.2076      29 -59.1874      30 -59.2395
      31 -59.2895      32 -59.2249      33 -59.0874      34 -59.0339      35 -59.3459
      36 -59.2494      37 -59.1218      38 -59.1261      39 -59.2368      40 -59.2502
      41 -59.0903      42 -58.9959      43 -59.2950      44 -59.2544      45 -59.1540
      46 -59.2518      47 -59.3267      48 -59.1845      49 -59.0855      50 -59.0285
      51 -59.4025      52 -59.2970      53 -59.1391      54 -59.1334      55 -59.0823
      56 -59.1981      57 -42.2568      58 -42.2158      59 -42.3615      60 -41.6890
      61 -41.9408      62 -42.2860      63 -42.3138      64 -42.1963      65 -41.5732
      66 -42.7291      67 -42.2816      68 -42.3765      69 -42.1625      70 -41.5357
      71 -42.1304      72 -42.3015      73 -42.4321      74 -42.3520      75 -42.0220
      76 -42.4468      77 -42.2690      78 -42.2490      79 -42.3442      80 -41.8654
      81 -42.2994      82 -42.2791      83 -42.2643      84 -42.2796      85 -41.5151
      86 -42.7253      87 -42.2956      88 -42.3741      89 -42.2820      90 -41.5950
      91 -42.1574      92 -42.2878      93 -42.4209      94 -42.3321      95 -41.9780
      96 -42.4299
```

The point-charge model gives +0.107 eV for the images. Beyond 6.54 Å the 50 far atoms' potentials differ from the model's by −0.015 V, with a scatter of 0.023 V. So E_corr = 0.107 − (−1)(−0.015) = +0.092 eV.

E_defect − E_perfect = −1914.0118 − (−1920.5785) = 6.567 eV.

With the second sampling of k the same atoms gave this.

```
   1 F= -.19134915E+04 E0= -.19134915E+04  d E =-.537961E-11  mag=     7.0000
```

There the difference is −1913.4915 − (−1920.0327) = 6.541 eV. The error bar is √(0.026² + 0.023² + 0.001²), which is rounded to 0.04 eV.

Against the pure elements, with E_F = 0, E_f = 6.567 + (0.092) + (−11.924) − (−11.032) + (−1)(2.986) = 2.78 ± 0.04 eV. It becomes 2.78 + (−2.71) − (−1.58) = 1.65 eV when N-rich and 2.78 + (−0.40) − (0.00) = 2.38 eV when N-poor.

##### Its transition levels

Its lowest states cross where E_F = (1.92 − (1.64))/1 = 0.28 eV, from +1 to 0.

#### The Nb-on-V substitute, on site V3

##### Charge +1

VASP printed this energy after each step of the relaxation, in eV, and then these last iterations.

```
   1 F= -.19351435E+04 E0= -.19351435E+04  d E =-.416738E-44  mag=     7.0000
   1 F= -.19356982E+04 E0= -.19356982E+04  d E =-.193570E+04  mag=     7.0009
   2 F= -.19358581E+04 E0= -.19358581E+04  d E =-.193586E+04  mag=     7.0007
   3 F= -.19358900E+04 E0= -.19358900E+04  d E =-.193589E+04  mag=     6.9994
   4 F= -.19359146E+04 E0= -.19359146E+04  d E =-.193591E+04  mag=     6.9992
   5 F= -.19359256E+04 E0= -.19359256E+04  d E =-.193593E+04  mag=     7.0004
   6 F= -.19359299E+04 E0= -.19359299E+04  d E =-.193593E+04  mag=     7.0004
   7 F= -.19359343E+04 E0= -.19359343E+04  d E =-.193593E+04  mag=     7.0000
   8 F= -.19359365E+04 E0= -.19359365E+04  d E =-.193594E+04  mag=     7.0001
   9 F= -.19359376E+04 E0= -.19359376E+04  d E =-.193594E+04  mag=     7.0000
  10 F= -.19359383E+04 E0= -.19359383E+04  d E =-.193594E+04  mag=     7.0002
  11 F= -.19359391E+04 E0= -.19359391E+04  d E =-.193594E+04  mag=     7.0001
  12 F= -.19359397E+04 E0= -.19359397E+04  d E =-.193594E+04  mag=     7.0000
  13 F= -.19359403E+04 E0= -.19359403E+04  d E =-.193594E+04  mag=     7.0000
  14 F= -.19359407E+04 E0= -.19359407E+04  d E =-.193594E+04  mag=     7.0001
  15 F= -.19359410E+04 E0= -.19359410E+04  d E =-.193594E+04  mag=     6.9999
   1 F= -.19359415E+04 E0= -.19359415E+04  d E =-.466914E-20  mag=     7.0000

       N       E                     dE             d eps       ncg     rms          rms(c)
...
DAV:   4    -0.193593959753E+04    0.28653E-01   -0.11284E-01  1740   0.732E-01    0.261E-01
DAV:   5    -0.193594295389E+04   -0.33564E-02   -0.41570E-02  1936   0.353E-01    0.316E-01
DAV:   6    -0.193594242558E+04    0.52831E-03   -0.36223E-03  2136   0.128E-01    0.237E-01
DAV:   7    -0.193594193193E+04    0.49366E-03   -0.15413E-03  1472   0.734E-02    0.169E-01
DAV:   8    -0.193594164845E+04    0.28348E-03   -0.99460E-04  1288   0.711E-02    0.952E-02
DAV:   9    -0.193594152416E+04    0.12429E-03   -0.38120E-04   936   0.567E-02
   1 F= -.19359415E+04 E0= -.19359415E+04  d E =-.466914E-20  mag=     7.0000

  free  energy   TOTEN  =     -1935.94152416 eV
  energy  without entropy=    -1935.94152416  energy(sigma->0) =    -1935.94152416
```

At this charge every ion could keep its nominal one. It started from the perfect crystal's positions, slightly shaken. In 17 steps F fell by 0.80 eV, E0 ended at −1935.9415 eV, and the largest force ended at 0.032 eV/Å. The cell's moment is 7.00 μB, against 8.00 without the defect. The relaxation and the second sampling of k took 91 min of wall time on 16 CPU cores.

Its atoms are N 1 to 16, V 17 to 23, Se 24 to 55, Nb 56 and Ba 57 to 96. These are the relaxed atoms nearest to the defect, and any others that moved far, with the moments that VASP found in their spheres.

| Atom | From the defect (Å) | Offset x, y, z (Å) | Moved (Å) | Moment (μB) |
|---|---|---|---|---|
| Nb56 (the defect's) | 0.00 | 0.00 0.00 0.00 | 0.15 | 0.16 |
| N6 | 1.87 | 0.91 −0.75 −1.45 | 0.15 | −0.01 |
| N7 | 1.93 | 0.32 1.90 0.10 | 0.03 | −0.05 |
| N13 | 1.97 | −1.93 −0.34 −0.18 | 0.12 | −0.05 |
| Se54 | 2.61 | 0.26 −0.88 2.44 | 0.13 | 0.00 |
| Ba85 | 3.40 | −1.17 −2.85 −1.44 | 0.13 | 0.02 |
| Ba70 | 3.50 | −2.39 2.00 −1.59 | 0.11 | 0.01 |
| Ba69 | 3.56 | −2.19 1.64 2.28 | 0.09 | 0.01 |
| Ba95 | 3.73 | 2.87 1.99 −1.31 | 0.05 | 0.00 |
| Ba94 | 3.76 | 2.26 1.66 2.50 | 0.13 | 0.01 |
| V20 | 3.82 | −0.09 3.81 0.31 | 0.03 | 1.00 |
| V22 | 3.83 | −3.73 −0.85 −0.19 | 0.06 | 0.89 |
| Ba60 | 4.18 | 2.92 −2.60 −1.50 | 0.15 | 0.01 |
| Ba61 | 4.39 | 0.52 −0.37 −4.34 | 0.04 | 0.00 |

VASP's levels round the last filled one were these, in eV.

```
 spin component 1
 k-point     1 :       0.2300    0.2700    0.3330
  band No.  band energies     occupation
    378       2.5134      1.00000
    379       2.6090      1.00000
    380       2.7018      1.00000
    381       2.7832      1.00000
    382       2.9002      1.00000
    383       2.9385      1.00000
    384       3.6752      0.00000
    385       3.8301      0.00000
    386       3.8595      0.00000
    387       3.9194      0.00000
    388       3.9942      0.00000
    389       4.0471      0.00000
 spin component 2
 k-point     1 :       0.2300    0.2700    0.3330
  band No.  band energies     occupation
    371       1.0695      1.00000
    372       1.0916      1.00000
    373       1.1873      1.00000
    374       1.2725      1.00000
    375       1.3146      1.00000
    376       1.4330      1.00000
    377       3.7410      0.00000
    378       3.8458      0.00000
    379       3.8918      0.00000
    380       3.9864      0.00000
    381       4.0639      0.00000
    382       4.0921      0.00000
```

The mean potential at the atoms differs from the perfect cell's so that +0.001 eV is added to each, and the perfect cell's highest filled level, 2.966 eV, is taken away. The shares are from VASP's projections on the atoms.

| Spin | Band | Level (eV) | Filling | Atoms spanned | Largest shares |
|---|---|---|---|---|---|
| up | 383 | −0.03 | 1.00 | 7.3 | V23 26%, V19 17%, V21 17% |
| up | 384 | 0.71 | 0.00 | 21.9 | Nb56 15%, V22 10%, V20 5% |
| down | 376 | −1.53 | 1.00 | 15.8 | N5 14%, N4 13%, N3 7% |
| down | 377 | 0.78 | 0.00 | 33.5 | Nb56 12%, V22 5%, Ba94 4% |

VASP's potentials at the atoms were these, in eV.

```
       1 -67.6032       2 -68.0086       3 -68.0117       4 -67.5769       5 -67.9119
       6 -67.8835       7 -68.3242       8 -67.7011       9 -67.6090      10 -67.9704
      11 -68.0802      12 -67.9443      13 -68.5114      14 -67.5679      15 -68.1200
      16 -67.6841      17 -55.1758      18 -55.3393      19 -55.0886      20 -55.2989
      21 -55.1722      22 -55.5991      23 -55.3667      24 -58.9969      25 -58.9079
      26 -59.2809      27 -59.2073      28 -59.0573      29 -59.1035      30 -59.3772
      31 -59.1535      32 -58.9837      33 -58.9154      34 -59.3624      35 -59.2091
      36 -59.0140      37 -59.0054      38 -59.2035      39 -59.1546      40 -59.0518
      41 -58.9240      42 -59.3999      43 -59.1484      44 -59.1053      45 -59.1033
      46 -59.3481      47 -59.1417      48 -58.9845      49 -58.9353      50 -59.3782
      51 -59.2075      52 -59.0528      53 -58.9794      54 -59.7497      55 -59.1955
      56 -42.6928      57 -42.1440      58 -42.1169      59 -42.4523      60 -41.8312
      61 -42.3396      62 -42.1388      63 -42.1843      64 -42.2389      65 -41.6121
      66 -42.6079      67 -42.1321      68 -42.2207      69 -42.4496      70 -41.8142
      71 -42.1706      72 -42.1375      73 -42.3159      74 -42.3229      75 -42.0587
      76 -42.3364      77 -42.1370      78 -42.1105      79 -42.3870      80 -41.8658
      81 -42.2316      82 -42.1479      83 -42.2754      84 -42.3890      85 -41.7925
      86 -42.6072      87 -42.1586      88 -42.2728      89 -42.2173      90 -41.5636
      91 -42.1147      92 -42.1278      93 -42.3385      94 -42.4057      95 -42.0310
      96 -42.4475
```

The point-charge model gives +0.107 eV for the images. Beyond 6.54 Å the 51 far atoms' potentials differ from the model's by −0.022 V, with a scatter of 0.023 V. So E_corr = 0.107 − (+1)(−0.022) = +0.129 eV.

E_defect − E_perfect = −1935.9415 − (−1920.5785) = −15.363 eV.

With the second sampling of k the same atoms gave this.

```
   1 F= -.19353969E+04 E0= -.19353969E+04  d E =-.107688E-28  mag=     7.0000
```

There the difference is −1935.3970 − (−1920.0327) = −15.364 eV. The error bar is √(0.001² + 0.023² + 0.004²), which is rounded to 0.03 eV.

Against the pure elements, with E_F = 0, E_f = −15.363 + (0.129) + (−11.924) − (−24.536) + (+1)(2.986) = 0.36 ± 0.03 eV. It becomes 0.36 + (−2.71) − (−2.85) = 0.50 eV when N-rich and 0.36 + (−0.40) − (−0.36) = 0.33 eV when N-poor.

##### Charge 0

VASP printed this energy after each step of the relaxation, in eV, and then these last iterations.

```
   1 F= -.19312319E+04 E0= -.19312319E+04  d E =-.198242E-20  mag=     8.0008
   1 F= -.19317851E+04 E0= -.19317851E+04  d E =-.193179E+04  mag=     8.0015
   2 F= -.19322069E+04 E0= -.19322069E+04  d E =-.193221E+04  mag=     8.0004
   3 F= -.19323089E+04 E0= -.19323089E+04  d E =-.193231E+04  mag=     7.9994
   4 F= -.19323650E+04 E0= -.19323650E+04  d E =-.193236E+04  mag=     7.9984
   5 F= -.19323913E+04 E0= -.19323913E+04  d E =-.193239E+04  mag=     7.9997
   6 F= -.19324110E+04 E0= -.19324110E+04  d E =-.193241E+04  mag=     8.0003
   7 F= -.19324165E+04 E0= -.19324165E+04  d E =-.193242E+04  mag=     7.9996
   8 F= -.19324199E+04 E0= -.19324199E+04  d E =-.193242E+04  mag=     7.9997
   9 F= -.19324202E+04 E0= -.19324202E+04  d E =-.193242E+04  mag=     7.9996
  10 F= -.19324214E+04 E0= -.19324214E+04  d E =-.193242E+04  mag=     7.9998
  11 F= -.19324219E+04 E0= -.19324219E+04  d E =-.193242E+04  mag=     8.0003
  12 F= -.19324224E+04 E0= -.19324224E+04  d E =-.193242E+04  mag=     7.9999
  13 F= -.19324227E+04 E0= -.19324227E+04  d E =-.193242E+04  mag=     8.0000
  14 F= -.19324230E+04 E0= -.19324230E+04  d E =-.193242E+04  mag=     8.0001
  15 F= -.19324232E+04 E0= -.19324232E+04  d E =-.193242E+04  mag=     8.0001
   1 F= -.19324235E+04 E0= -.19324235E+04  d E =-.211084E-39  mag=     8.0000

       N       E                     dE             d eps       ncg     rms          rms(c)
...
DAV:   2    -0.193243617293E+04    0.45295E-02   -0.51285E-02  1944   0.500E-01    0.482E-01
DAV:   3    -0.193242995927E+04    0.62137E-02   -0.70407E-03  2216   0.214E-01    0.351E-01
DAV:   4    -0.193242336581E+04    0.65935E-02   -0.23622E-02  1852   0.335E-01    0.135E-01
DAV:   5    -0.193242379756E+04   -0.43174E-03   -0.86277E-03  1880   0.159E-01    0.133E-01
DAV:   6    -0.193242358774E+04    0.20982E-03   -0.10430E-03  1368   0.697E-02    0.902E-02
DAV:   7    -0.193242347471E+04    0.11303E-03   -0.27811E-04   912   0.519E-02
   1 F= -.19324235E+04 E0= -.19324235E+04  d E =-.211084E-39  mag=     8.0000

  free  energy   TOTEN  =     -1932.42347471 eV
  energy  without entropy=    -1932.42347471  energy(sigma->0) =    -1932.42347471
```

It has 1 electron more than the nominal charges would give. It started from PET-MAD's structure, with the bonds round one or two ions bent to hold the extra charge, slightly shaken. In 17 steps F fell by 1.19 eV, E0 ended at −1932.4235 eV, and the largest force ended at 0.023 eV/Å. The cell's moment is 8.00 μB, against 8.00 without the defect. The relaxation and the second sampling of k took 92 min of wall time on 16 CPU cores.

Its atoms are N 1 to 16, V 17 to 23, Se 24 to 55, Nb 56 and Ba 57 to 96. These are the relaxed atoms nearest to the defect, and any others that moved far, with the moments that VASP found in their spheres.

| Atom | From the defect (Å) | Offset x, y, z (Å) | Moved (Å) | Moment (μB) |
|---|---|---|---|---|
| Nb56 (the defect's) | 0.00 | 0.00 0.00 0.00 | 0.12 | 0.55 |
| N6 | 1.88 | 0.76 −0.78 −1.54 | 0.17 | −0.04 |
| N7 | 1.92 | 0.27 1.90 0.08 | 0.09 | −0.07 |
| N13 | 2.06 | −2.02 −0.39 0.04 | 0.05 | −0.07 |
| Se54 | 2.72 | 0.04 −0.88 2.58 | 0.15 | 0.01 |
| Ba85 | 3.40 | −1.27 −2.84 −1.37 | 0.10 | 0.02 |
| Ba70 | 3.44 | −2.44 1.91 −1.51 | 0.04 | 0.03 |
| Ba69 | 3.63 | −2.30 1.56 2.33 | 0.05 | 0.01 |
| Ba94 | 3.66 | 2.16 1.54 2.52 | 0.06 | 0.04 |
| Ba95 | 3.66 | 2.81 1.98 −1.26 | 0.06 | 0.01 |
| V20 | 3.81 | −0.17 3.79 0.35 | 0.04 | 1.01 |
| V22 | 3.88 | −3.78 −0.88 −0.10 | 0.04 | 0.97 |
| Ba60 | 4.06 | 2.81 −2.56 −1.42 | 0.09 | 0.02 |
| Ba61 | 4.32 | 0.43 −0.38 −4.28 | 0.04 | 0.00 |

VASP's levels round the last filled one were these, in eV.

```
 spin component 1
 k-point     1 :       0.2300    0.2700    0.3330
  band No.  band energies     occupation
    379       2.6318      1.00000
    380       2.7383      1.00000
    381       2.7760      1.00000
    382       2.9265      1.00000
    383       2.9724      1.00000
    384       3.2089      1.00000
    385       3.7475      0.00000
    386       3.8275      0.00000
    387       3.8801      0.00000
    388       3.9880      0.00000
    389       4.0471      0.00000
    390       4.0763      0.00000
 spin component 2
 k-point     1 :       0.2300    0.2700    0.3330
  band No.  band energies     occupation
    371       1.0947      1.00000
    372       1.1597      1.00000
    373       1.2394      1.00000
    374       1.3112      1.00000
    375       1.3583      1.00000
    376       1.4674      1.00000
    377       3.7542      0.00000
    378       3.8396      0.00000
    379       3.8811      0.00000
    380       4.0446      0.00000
    381       4.0621      0.00000
    382       4.1005      0.00000
```

The mean potential at the atoms differs from the perfect cell's so that −0.008 eV is added to each, and the perfect cell's highest filled level, 2.966 eV, is taken away. The shares are from VASP's projections on the atoms.

| Spin | Band | Level (eV) | Filling | Atoms spanned | Largest shares |
|---|---|---|---|---|---|
| up | 384 | 0.23 | 1.00 | 4.6 | Nb56 44%, V22 11%, Se54 5% |
| up | 385 | 0.77 | 0.00 | 49.5 | V22 5%, Nb56 4%, V23 3% |
| down | 376 | −1.51 | 1.00 | 19.4 | N5 11%, N4 11%, N3 7% |
| down | 377 | 0.78 | 0.00 | 52.3 | Nb56 4%, Ba66 3%, Ba86 3% |

E_defect − E_perfect = −1932.4235 − (−1920.5785) = −11.845 eV.

With the second sampling of k the same atoms gave this.

```
   1 F= -.19318816E+04 E0= -.19318816E+04  d E =-.333017E-11  mag=     8.0000
```

There the difference is −1931.8816 − (−1920.0327) = −11.849 eV. The error bar is √(0.004² + 0.001²), which is rounded to 0.01 eV.

Against the pure elements, with E_F = 0, E_f = −11.845 + (−11.924) − (−24.536) = 0.77 ± 0.01 eV. It becomes 0.77 + (−2.71) − (−2.85) = 0.90 eV when N-rich and 0.77 + (−0.40) − (−0.36) = 0.73 eV when N-poor.

##### Charge −1

VASP printed this energy after each step of the relaxation, in eV, and then these last iterations.

```
   1 F= -.19285921E+04 E0= -.19285921E+04  d E =-.138663E-07  mag=     6.9996
   1 F= -.19286010E+04 E0= -.19286010E+04  d E =-.192860E+04  mag=     7.0037
   2 F= -.19286037E+04 E0= -.19286037E+04  d E =-.192860E+04  mag=     7.0022
   3 F= -.19286058E+04 E0= -.19286058E+04  d E =-.192861E+04  mag=     6.9976
   4 F= -.19286070E+04 E0= -.19286070E+04  d E =-.192861E+04  mag=     6.9991
   5 F= -.19286077E+04 E0= -.19286077E+04  d E =-.192861E+04  mag=     6.9995
   6 F= -.19286079E+04 E0= -.19286079E+04  d E =-.192861E+04  mag=     6.9998
   1 F= -.19286086E+04 E0= -.19286086E+04  d E =-.170842E-08  mag=     7.0000

       N       E                     dE             d eps       ncg     rms          rms(c)
...
DAV:   2    -0.192863585754E+04    0.12020E-01   -0.10637E-01  1824   0.718E-01    0.692E-01
DAV:   3    -0.192862115641E+04    0.14701E-01   -0.19633E-02  2064   0.346E-01    0.475E-01
DAV:   4    -0.192860880915E+04    0.12347E-01   -0.41770E-02  1808   0.442E-01    0.207E-01
DAV:   5    -0.192860901158E+04   -0.20243E-03   -0.17187E-02  1976   0.219E-01    0.175E-01
DAV:   6    -0.192860871834E+04    0.29325E-03   -0.25738E-03  1912   0.892E-02    0.121E-01
DAV:   7    -0.192860862728E+04    0.91059E-04   -0.85608E-04   944   0.601E-02
   1 F= -.19286086E+04 E0= -.19286086E+04  d E =-.170842E-08  mag=     7.0000

  free  energy   TOTEN  =     -1928.60862728 eV
  energy  without entropy=    -1928.60862727  energy(sigma->0) =    -1928.60862728
```

It has 2 electrons more than the nominal charges would give. It started from the neutral state's atoms. In 8 steps F fell by 0.02 eV, E0 ended at −1928.6086 eV, and the largest force ended at 0.029 eV/Å. The cell's moment is 7.00 μB, against 8.00 without the defect. The relaxation and the second sampling of k took 72 min of wall time on 16 CPU cores.

Its atoms are N 1 to 16, V 17 to 23, Se 24 to 55, Nb 56 and Ba 57 to 96. These are the relaxed atoms nearest to the defect, and any others that moved far, with the moments that VASP found in their spheres.

| Atom | From the defect (Å) | Offset x, y, z (Å) | Moved (Å) | Moment (μB) |
|---|---|---|---|---|
| Nb56 (the defect's) | 0.00 | 0.00 0.00 0.00 | 0.13 | 0.14 |
| N6 | 1.88 | 0.75 −0.76 −1.55 | 0.16 | −0.01 |
| N7 | 1.92 | 0.28 1.90 0.10 | 0.08 | −0.04 |
| N13 | 2.07 | −2.04 −0.39 0.04 | 0.06 | −0.07 |
| Se54 | 2.72 | 0.01 −0.88 2.58 | 0.16 | 0.00 |
| Ba85 | 3.40 | −1.28 −2.82 −1.38 | 0.10 | 0.02 |
| Ba70 | 3.45 | −2.45 1.90 −1.53 | 0.05 | 0.02 |
| Ba69 | 3.61 | −2.30 1.55 2.31 | 0.04 | 0.01 |
| Ba94 | 3.64 | 2.16 1.54 2.50 | 0.06 | 0.00 |
| Ba95 | 3.65 | 2.80 1.96 −1.26 | 0.07 | 0.00 |
| V20 | 3.82 | −0.17 3.80 0.34 | 0.04 | 1.04 |
| V22 | 3.89 | −3.79 −0.87 −0.10 | 0.05 | 0.92 |
| Ba60 | 4.05 | 2.81 −2.55 −1.43 | 0.08 | 0.00 |
| Ba61 | 4.33 | 0.42 −0.37 −4.29 | 0.04 | 0.00 |

VASP's levels round the last filled one were these, in eV.

```
 spin component 1
 k-point     1 :       0.2300    0.2700    0.3330
  band No.  band energies     occupation
    379       2.6410      1.00000
    380       2.7468      1.00000
    381       2.7790      1.00000
    382       2.9291      1.00000
    383       2.9888      1.00000
    384       3.5806      1.00000
    385       3.7765      0.00000
    386       3.8194      0.00000
    387       3.8750      0.00000
    388       3.9908      0.00000
    389       4.0400      0.00000
    390       4.0757      0.00000
 spin component 2
 k-point     1 :       0.2300    0.2700    0.3330
  band No.  band energies     occupation
    372       1.1739      1.00000
    373       1.2488      1.00000
    374       1.3162      1.00000
    375       1.3684      1.00000
    376       1.4762      1.00000
    377       3.6180      1.00000
    378       3.7967      0.00000
    379       3.8362      0.00000
    380       3.9058      0.00000
    381       4.0495      0.00000
    382       4.0671      0.00000
    383       4.1199      0.00000
```

The mean potential at the atoms differs from the perfect cell's so that −0.007 eV is added to each, and the perfect cell's highest filled level, 2.966 eV, is taken away. The shares are from VASP's projections on the atoms.

| Spin | Band | Level (eV) | Filling | Atoms spanned | Largest shares |
|---|---|---|---|---|---|
| up | 384 | 0.61 | 1.00 | 7.4 | Nb56 33%, V22 13%, Ba94 4% |
| up | 385 | 0.80 | 0.00 | 26 | Nb56 15%, V22 8%, Ba66 3% |
| down | 377 | 0.65 | 1.00 | 7.1 | Nb56 36%, V22 6%, Ba94 6% |
| down | 378 | 0.82 | 0.00 | 44.6 | Nb56 7%, Ba57 3%, Ba62 3% |

VASP's potentials at the atoms were these, in eV.

```
       1 -67.5651       2 -67.9572       3 -67.9648       4 -67.5600       5 -67.9171
       6 -67.5972       7 -68.1119       8 -67.6879       9 -67.5812      10 -67.9784
      11 -67.9981      12 -67.6024      13 -68.1165      14 -67.5869      15 -68.1257
      16 -67.6218      17 -55.1234      18 -55.3273      19 -55.1112      20 -55.1788
      21 -55.1263      22 -55.3241      23 -55.3459      24 -59.0827      25 -59.0102
      26 -59.2577      27 -59.2238      28 -59.1609      29 -59.2011      30 -59.3545
      31 -59.2277      32 -59.0721      33 -59.0120      34 -59.3315      35 -59.2387
      36 -59.1101      37 -59.0904      38 -59.2294      39 -59.2313      40 -59.0949
      41 -58.9872      42 -59.3325      43 -59.2291      44 -59.1111      45 -59.2047
      46 -59.3362      47 -59.1860      48 -59.0452      49 -58.9985      50 -59.3914
      51 -59.2815      52 -59.0781      53 -59.0832      54 -59.3248      55 -59.2304
      56 -42.1494      57 -42.2328      58 -42.1895      59 -42.4193      60 -41.7466
      61 -42.1643      62 -42.2437      63 -42.2830      64 -42.2532      65 -41.6077
      66 -42.6909      67 -42.2180      68 -42.2743      69 -42.3262      70 -41.6231
      71 -42.1798      72 -42.2414      73 -42.4094      74 -42.3389      75 -42.0381
      76 -42.3783      77 -42.2265      78 -42.1921      79 -42.3742      80 -41.8664
      81 -42.2879      82 -42.2173      83 -42.1693      84 -42.2211      85 -41.7060
      86 -42.6915      87 -42.2496      88 -42.3551      89 -42.2439      90 -41.5801
      91 -42.1435      92 -42.1982      93 -42.3753      94 -42.1784      95 -41.9284
      96 -42.4012
```

The point-charge model gives +0.107 eV for the images. Beyond 6.54 Å the 51 far atoms' potentials differ from the model's by −0.038 V, with a scatter of 0.021 V. So E_corr = 0.107 − (−1)(−0.038) = +0.069 eV.

E_defect − E_perfect = −1928.6086 − (−1920.5785) = −8.030 eV.

With the second sampling of k the same atoms gave this.

```
   1 F= -.19281763E+04 E0= -.19281763E+04  d E =-.778851E-09  mag=     7.0000
```

There the difference is −1928.1763 − (−1920.0327) = −8.144 eV. The error bar is √(0.114² + 0.021² + 0.001²), which is rounded to 0.12 eV.

Against the pure elements, with E_F = 0, E_f = −8.030 + (0.069) + (−11.924) − (−24.536) + (−1)(2.986) = 1.66 ± 0.12 eV. It becomes 1.66 + (−2.71) − (−2.85) = 1.80 eV when N-rich and 1.66 + (−0.40) − (−0.36) = 1.63 eV when N-poor.

##### Its transition levels

Its lowest states cross where E_F = (0.77 − (0.36))/1 = 0.40 eV, from +1 to 0.

#### The O-on-N substitute, on site N6

##### Charge +1

VASP printed this energy after each step of the relaxation, in eV, and then these last iterations.

```
   1 F= -.19235298E+04 E0= -.19235298E+04  d E =-.413585E-26  mag=     8.0007
   1 F= -.19237206E+04 E0= -.19237206E+04  d E =-.192372E+04  mag=     8.0000
   2 F= -.19237995E+04 E0= -.19237995E+04  d E =-.192380E+04  mag=     8.0000
   3 F= -.19238445E+04 E0= -.19238445E+04  d E =-.192384E+04  mag=     8.0000
   4 F= -.19238693E+04 E0= -.19238693E+04  d E =-.192387E+04  mag=     8.0000
   5 F= -.19238829E+04 E0= -.19238829E+04  d E =-.192388E+04  mag=     8.0000
   6 F= -.19238877E+04 E0= -.19238877E+04  d E =-.192389E+04  mag=     8.0000
   7 F= -.19238911E+04 E0= -.19238911E+04  d E =-.192389E+04  mag=     8.0000
   8 F= -.19238931E+04 E0= -.19238931E+04  d E =-.192389E+04  mag=     8.0000
   9 F= -.19238940E+04 E0= -.19238940E+04  d E =-.192389E+04  mag=     8.0000
  10 F= -.19238951E+04 E0= -.19238951E+04  d E =-.192390E+04  mag=     8.0000
  11 F= -.19238956E+04 E0= -.19238956E+04  d E =-.192390E+04  mag=     8.0000
  12 F= -.19238960E+04 E0= -.19238960E+04  d E =-.192390E+04  mag=     8.0000
  13 F= -.19238963E+04 E0= -.19238963E+04  d E =-.192390E+04  mag=     8.0000
  14 F= -.19238964E+04 E0= -.19238964E+04  d E =-.192390E+04  mag=     8.0000
   1 F= -.19238968E+04 E0= -.19238968E+04  d E =-.140511E-18  mag=     8.0000

       N       E                     dE             d eps       ncg     rms          rms(c)
...
DAV:   3    -0.192390494632E+04    0.77973E-02   -0.84768E-03  1792   0.222E-01    0.369E-01
DAV:   4    -0.192389666842E+04    0.82779E-02   -0.31649E-02  1784   0.392E-01    0.148E-01
DAV:   5    -0.192389759870E+04   -0.93028E-03   -0.12592E-02  1784   0.179E-01    0.178E-01
DAV:   6    -0.192389731061E+04    0.28809E-03   -0.10802E-03  1352   0.613E-02    0.121E-01
DAV:   7    -0.192389701350E+04    0.29710E-03   -0.12250E-03  1488   0.627E-02    0.650E-02
DAV:   8    -0.192389684179E+04    0.17172E-03   -0.31154E-04   912   0.484E-02
   1 F= -.19238968E+04 E0= -.19238968E+04  d E =-.140511E-18  mag=     8.0000

  free  energy   TOTEN  =     -1923.89684179 eV
  energy  without entropy=    -1923.89684179  energy(sigma->0) =    -1923.89684179
```

At this charge every ion could keep its nominal one. It started from the perfect crystal's positions, slightly shaken. In 16 steps F fell by 0.37 eV, E0 ended at −1923.8968 eV, and the largest force ended at 0.026 eV/Å. The cell's moment is 8.00 μB, against 8.00 without the defect. The relaxation and the second sampling of k took 71 min of wall time on 16 CPU cores.

Its atoms are N 1 to 15, O 16, V 17 to 24, Se 25 to 56 and Ba 57 to 96. These are the relaxed atoms nearest to the defect, and any others that moved far, with the moments that VASP found in their spheres.

| Atom | From the defect (Å) | Offset x, y, z (Å) | Moved (Å) | Moment (μB) |
|---|---|---|---|---|
| O16 (the defect's) | 0.00 | 0.00 0.00 0.00 | 0.12 | −0.04 |
| V19 | 1.84 | −0.82 0.82 1.43 | 0.05 | 1.64 |
| Ba80 | 2.73 | 2.08 −1.77 0.10 | 0.04 | 0.01 |
| Ba65 | 2.83 | −1.95 −2.04 0.15 | 0.03 | 0.02 |
| Ba81 | 2.87 | −0.29 0.38 −2.83 | 0.07 | 0.00 |
| N5 | 3.12 | −2.72 0.41 1.46 | 0.03 | −0.11 |
| N14 | 3.14 | −0.50 2.68 1.55 | 0.08 | −0.14 |
| Ba75 | 3.54 | 2.10 2.83 0.25 | 0.09 | 0.00 |
| N15 | 3.74 | 0.24 −3.53 1.20 | 0.03 | −0.09 |
| Se39 | 3.92 | −0.62 −0.07 3.87 | 0.07 | 0.00 |
| N12 | 3.97 | 3.90 0.73 0.07 | 0.03 | −0.08 |
| Se52 | 4.11 | 1.96 −1.97 −3.04 | 0.01 | 0.00 |
| Ba90 | 4.15 | −3.17 2.68 −0.05 | 0.06 | 0.01 |
| Se40 | 4.40 | −2.60 −1.96 −2.97 | 0.01 | 0.00 |

VASP's levels round the last filled one were these, in eV.

```
 spin component 1
 k-point     1 :       0.2300    0.2700    0.3330
  band No.  band energies     occupation
    379       2.4943      1.00000
    380       2.6350      1.00000
    381       2.6685      1.00000
    382       2.7214      1.00000
    383       2.8012      1.00000
    384       2.9308      1.00000
    385       3.6713      0.00000
    386       3.7960      0.00000
    387       3.8382      0.00000
    388       3.8962      0.00000
    389       3.9964      0.00000
    390       4.0340      0.00000
 spin component 2
 k-point     1 :       0.2300    0.2700    0.3330
  band No.  band energies     occupation
    371       1.0421      1.00000
    372       1.0854      1.00000
    373       1.1863      1.00000
    374       1.2332      1.00000
    375       1.3048      1.00000
    376       1.4092      1.00000
    377       3.7680      0.00000
    378       3.8433      0.00000
    379       3.9017      0.00000
    380       4.0536      0.00000
    381       4.0620      0.00000
    382       4.1027      0.00000
```

The mean potential at the atoms differs from the perfect cell's so that +0.013 eV is added to each, and the perfect cell's highest filled level, 2.966 eV, is taken away. The shares are from VASP's projections on the atoms.

| Spin | Band | Level (eV) | Filling | Atoms spanned | Largest shares |
|---|---|---|---|---|---|
| up | 384 | −0.02 | 1.00 | 5.3 | V20 30%, V17 25%, V23 18% |
| up | 385 | 0.72 | 0.00 | 18.9 | V19 15%, V24 10%, V18 10% |
| down | 376 | −1.54 | 1.00 | 19.8 | N13 10%, N7 9%, N12 8% |
| down | 377 | 0.82 | 0.00 | 56.3 | Ba66 3%, Ba86 3% |

VASP's potentials at the atoms were these, in eV.

```
       1 -67.6274       2 -68.0124       3 -68.0479       4 -67.6787       5 -68.0763
       6 -67.5958       7 -68.1147       8 -67.9029       9 -67.6371      10 -68.1882
      11 -68.0411      12 -67.6224      13 -67.9399      14 -68.3748      15 -67.6979
      16 -76.2837      17 -55.1838      18 -55.4358      19 -55.2825      20 -55.3609
      21 -55.2436      22 -55.3800      23 -55.1214      24 -55.8788      25 -59.0409
      26 -58.9549      27 -59.3261      28 -59.1586      29 -59.1234      30 -59.1134
      31 -59.3676      32 -59.1700      33 -59.0105      34 -58.9316      35 -59.3698
      36 -59.2218      37 -59.0449      38 -58.9932      39 -59.3791      40 -59.2001
      41 -59.0181      42 -58.9104      43 -59.3199      44 -59.2037      45 -59.0654
      46 -59.1167      47 -59.3612      48 -59.1430      49 -59.0221      50 -58.9243
      51 -59.5337      52 -59.2637      53 -59.0445      54 -59.0129      55 -59.2315
      56 -59.1632      57 -42.1371      58 -42.1190      59 -42.4393      60 -41.9795
      61 -42.2498      62 -42.1735      63 -42.2634      64 -42.3149      65 -41.7703
      66 -42.6183      67 -42.1731      68 -42.2658      69 -42.2560      70 -41.5933
      71 -42.1198      72 -42.1685      73 -42.3729      74 -42.4389      75 -42.1048
      76 -42.3921      77 -42.1613      78 -42.1752      79 -42.3932      80 -42.0858
      81 -42.4316      82 -42.1485      83 -42.2177      84 -42.2983      85 -41.6803
      86 -42.6160      87 -42.1795      88 -42.2648      89 -42.3338      90 -41.6870
      91 -42.1585      92 -42.1521      93 -42.3480      94 -42.3211      95 -42.0268
      96 -42.3706
```

The point-charge model gives +0.107 eV for the images. Beyond 6.54 Å the 54 far atoms' potentials differ from the model's by +0.003 V, with a scatter of 0.027 V. So E_corr = 0.107 − (+1)(0.003) = +0.104 eV.

E_defect − E_perfect = −1923.8968 − (−1920.5785) = −3.318 eV.

With the second sampling of k the same atoms gave this.

```
   1 F= -.19233513E+04 E0= -.19233513E+04  d E =-.105082E-15  mag=     8.0000
```

There the difference is −1923.3513 − (−1920.0327) = −3.319 eV. The error bar is √(0.000² + 0.027² + 0.001²), which is rounded to 0.03 eV.

Against the pure elements, with E_F = 0, E_f = −3.318 + (0.104) + (−8.919) − (−5.676) + (+1)(2.986) = −3.47 ± 0.03 eV. It becomes −3.47 + (0.12) − (−3.19) = −0.16 eV when N-rich and −3.47 + (−2.19) − (−5.51) = −0.16 eV when N-poor.

##### Charge 0

VASP printed this energy after each step of the relaxation, in eV, and then these last iterations.

```
   1 F= -.19196146E+04 E0= -.19196146E+04  d E =-.969052E-15  mag=     8.9998
   1 F= -.19199496E+04 E0= -.19199496E+04  d E =-.191995E+04  mag=     9.0000
   2 F= -.19201508E+04 E0= -.19201508E+04  d E =-.192015E+04  mag=     9.0000
   3 F= -.19202397E+04 E0= -.19202397E+04  d E =-.192024E+04  mag=     9.0000
   4 F= -.19202791E+04 E0= -.19202791E+04  d E =-.192028E+04  mag=     9.0000
   5 F= -.19202979E+04 E0= -.19202979E+04  d E =-.192030E+04  mag=     9.0000
   6 F= -.19203053E+04 E0= -.19203053E+04  d E =-.192031E+04  mag=     9.0000
   7 F= -.19203089E+04 E0= -.19203089E+04  d E =-.192031E+04  mag=     9.0000
   8 F= -.19203108E+04 E0= -.19203108E+04  d E =-.192031E+04  mag=     9.0000
   9 F= -.19203131E+04 E0= -.19203131E+04  d E =-.192031E+04  mag=     9.0000
  10 F= -.19203151E+04 E0= -.19203151E+04  d E =-.192032E+04  mag=     9.0000
  11 F= -.19203165E+04 E0= -.19203165E+04  d E =-.192032E+04  mag=     9.0000
  12 F= -.19203174E+04 E0= -.19203174E+04  d E =-.192032E+04  mag=     9.0000
  13 F= -.19203183E+04 E0= -.19203183E+04  d E =-.192032E+04  mag=     9.0000
  14 F= -.19203188E+04 E0= -.19203188E+04  d E =-.192032E+04  mag=     9.0000
  15 F= -.19203192E+04 E0= -.19203192E+04  d E =-.192032E+04  mag=     9.0000
  16 F= -.19203194E+04 E0= -.19203194E+04  d E =-.192032E+04  mag=     9.0000
   1 F= -.19203199E+04 E0= -.19203199E+04  d E =-.498339E-31  mag=     9.0000

       N       E                     dE             d eps       ncg     rms          rms(c)
...
DAV:   3    -0.192033352981E+04    0.16362E-01   -0.19689E-02  1840   0.325E-01    0.507E-01
DAV:   4    -0.192031965676E+04    0.13873E-01   -0.53684E-02  1792   0.491E-01    0.207E-01
DAV:   5    -0.192032082268E+04   -0.11659E-02   -0.17691E-02  1808   0.209E-01    0.207E-01
DAV:   6    -0.192032034692E+04    0.47576E-03   -0.22264E-03  1776   0.857E-02    0.130E-01
DAV:   7    -0.192032002872E+04    0.31820E-03   -0.12389E-03  1360   0.702E-02    0.789E-02
DAV:   8    -0.192031987726E+04    0.15146E-03   -0.35165E-04   944   0.528E-02
   1 F= -.19203199E+04 E0= -.19203199E+04  d E =-.498339E-31  mag=     9.0000

  free  energy   TOTEN  =     -1920.31987726 eV
  energy  without entropy=    -1920.31987726  energy(sigma->0) =    -1920.31987726
```

It has 1 electron more than the nominal charges would give. It started from PET-MAD's structure, with the bonds round one or two ions bent to hold the extra charge, slightly shaken. In 18 steps F fell by 0.71 eV, E0 ended at −1920.3199 eV, and the largest force ended at 0.046 eV/Å. The cell's moment is 9.00 μB, against 8.00 without the defect. The relaxation and the second sampling of k took 97 min of wall time on 16 CPU cores.

Its atoms are N 1 to 15, O 16, V 17 to 24, Se 25 to 56 and Ba 57 to 96. These are the relaxed atoms nearest to the defect, and any others that moved far, with the moments that VASP found in their spheres.

| Atom | From the defect (Å) | Offset x, y, z (Å) | Moved (Å) | Moment (μB) |
|---|---|---|---|---|
| O16 (the defect's) | 0.00 | 0.00 0.00 0.00 | 0.20 | −0.04 |
| V19 | 1.90 | −0.75 0.81 1.55 | 0.04 | 1.94 |
| Ba80 | 2.71 | 2.09 −1.72 0.21 | 0.03 | 0.01 |
| Ba81 | 2.72 | −0.24 0.39 −2.68 | 0.02 | 0.01 |
| Ba65 | 2.78 | −1.92 −1.99 0.27 | 0.04 | 0.04 |
| N5 | 3.14 | −2.68 0.37 1.58 | 0.04 | −0.17 |
| N14 | 3.19 | −0.36 2.68 1.70 | 0.09 | −0.17 |
| Ba75 | 3.58 | 2.15 2.84 0.34 | 0.09 | 0.01 |
| N15 | 3.76 | 0.28 −3.50 1.33 | 0.07 | −0.10 |
| N12 | 4.02 | 3.95 0.73 0.16 | 0.03 | −0.08 |
| Ba90 | 4.05 | −3.08 2.64 0.07 | 0.03 | 0.03 |
| Se52 | 4.07 | 2.02 −1.96 −2.94 | 0.01 | 0.00 |
| Se39 | 4.08 | −0.57 −0.08 4.04 | 0.05 | 0.00 |
| Se40 | 4.31 | −2.55 −1.95 −2.87 | 0.01 | 0.00 |

VASP's levels round the last filled one were these, in eV.

```
 spin component 1
 k-point     1 :       0.2300    0.2700    0.3330
  band No.  band energies     occupation
    380       2.6678      1.00000
    381       2.7493      1.00000
    382       2.8083      1.00000
    383       2.8472      1.00000
    384       2.9793      1.00000
    385       3.3801      1.00000
    386       3.7554      0.00000
    387       3.8103      0.00000
    388       3.8770      0.00000
    389       4.0071      0.00000
    390       4.0330      0.00000
    391       4.0807      0.00000
 spin component 2
 k-point     1 :       0.2300    0.2700    0.3330
  band No.  band energies     occupation
    371       1.0802      1.00000
    372       1.1563      1.00000
    373       1.2482      1.00000
    374       1.2895      1.00000
    375       1.3571      1.00000
    376       1.4665      1.00000
    377       3.7621      0.00000
    378       3.8372      0.00000
    379       3.8868      0.00000
    380       4.0589      0.00000
    381       4.0759      0.00000
    382       4.1156      0.00000
```

The mean potential at the atoms differs from the perfect cell's so that −0.007 eV is added to each, and the perfect cell's highest filled level, 2.966 eV, is taken away. The shares are from VASP's projections on the atoms.

| Spin | Band | Level (eV) | Filling | Atoms spanned | Largest shares |
|---|---|---|---|---|---|
| up | 385 | 0.41 | 1.00 | 4.9 | V19 39%, V18 18%, V24 12% |
| up | 386 | 0.78 | 0.00 | 47.6 | V19 6%, V18 4%, V24 3% |
| down | 376 | −1.51 | 1.00 | 21.2 | N4 9%, N5 8%, N3 7% |
| down | 377 | 0.79 | 0.00 | 49.5 | Ba66 3%, Ba67 3%, Ba87 3% |

E_defect − E_perfect = −1920.3199 − (−1920.5785) = 0.259 eV.

With the second sampling of k the same atoms gave this.

```
   1 F= -.19198024E+04 E0= -.19198024E+04  d E =-.133037E-11  mag=     9.0000
```

There the difference is −1919.8024 − (−1920.0327) = 0.230 eV. The error bar is √(0.028² + 0.001²), which is rounded to 0.03 eV.

Against the pure elements, with E_F = 0, E_f = 0.259 + (−8.919) − (−5.676) = −2.98 ± 0.03 eV. It becomes −2.98 + (0.12) − (−3.19) = 0.33 eV when N-rich and −2.98 + (−2.19) − (−5.51) = 0.33 eV when N-poor.

##### Charge −1

VASP printed this energy after each step of the relaxation, in eV, and then these last iterations.

```
   1 F= -.19165777E+04 E0= -.19165762E+04  d E =-.292196E-02  mag=     9.9036
   1 F= -.19165821E+04 E0= -.19165808E+04  d E =-.191658E+04  mag=     9.9166
   2 F= -.19165834E+04 E0= -.19165823E+04  d E =-.191658E+04  mag=     9.9248
   3 F= -.19165839E+04 E0= -.19165827E+04  d E =-.191658E+04  mag=     9.9272
   4 F= -.19165844E+04 E0= -.19165833E+04  d E =-.191658E+04  mag=     9.9320
   5 F= -.19165850E+04 E0= -.19165840E+04  d E =-.191658E+04  mag=     9.9371
   6 F= -.19165852E+04 E0= -.19165843E+04  d E =-.191659E+04  mag=     9.9420
   7 F= -.19165855E+04 E0= -.19165846E+04  d E =-.191659E+04  mag=     9.9437
   8 F= -.19165856E+04 E0= -.19165847E+04  d E =-.191659E+04  mag=     9.9443
   9 F= -.19165857E+04 E0= -.19165848E+04  d E =-.191659E+04  mag=     9.9460
  10 F= -.19165858E+04 E0= -.19165850E+04  d E =-.191659E+04  mag=     9.9480
   1 F= -.19165860E+04 E0= -.19165851E+04  d E =-.165103E-02  mag=     9.9502

       N       E                     dE             d eps       ncg     rms          rms(c)
DAV:   1    -0.191660005275E+04   -0.19166E+04   -0.41244E-01  1696   0.145E+00    0.710E-01
DAV:   2    -0.191659503221E+04    0.50205E-02   -0.39845E-02  1896   0.469E-01    0.501E-01
DAV:   3    -0.191659013695E+04    0.48953E-02   -0.53504E-03  1800   0.187E-01    0.343E-01
DAV:   4    -0.191658561611E+04    0.45208E-02   -0.17383E-02  1760   0.298E-01    0.110E-01
DAV:   5    -0.191658598915E+04   -0.37304E-03   -0.50811E-03  1856   0.123E-01    0.117E-01
DAV:   6    -0.191658595497E+04    0.34180E-04   -0.34671E-04   984   0.402E-02
   1 F= -.19165860E+04 E0= -.19165851E+04  d E =-.165103E-02  mag=     9.9502

  free  energy   TOTEN  =     -1916.58595497 eV
  energy  without entropy=    -1916.58430394  energy(sigma->0) =    -1916.58512946
```

It started from the neutral state's atoms. In 12 steps F fell by 0.01 eV, E0 ended at −1916.5851 eV, and the largest force ended at 0.022 eV/Å. The cell's moment is 9.95 μB, against 8.00 without the defect. The relaxation and the second sampling of k took 58 min of wall time on 16 CPU cores.

Its atoms are N 1 to 15, O 16, V 17 to 24, Se 25 to 56 and Ba 57 to 96. These are the relaxed atoms nearest to the defect, and any others that moved far, with the moments that VASP found in their spheres.

| Atom | From the defect (Å) | Offset x, y, z (Å) | Moved (Å) | Moment (μB) |
|---|---|---|---|---|
| O16 (the defect's) | 0.00 | 0.00 0.00 0.00 | 0.20 | −0.04 |
| V19 | 1.90 | −0.75 0.80 1.55 | 0.05 | 1.98 |
| Ba80 | 2.71 | 2.09 −1.72 0.20 | 0.03 | 0.02 |
| Ba81 | 2.72 | −0.24 0.38 −2.69 | 0.02 | 0.01 |
| Ba65 | 2.78 | −1.93 −1.99 0.27 | 0.04 | 0.04 |
| N5 | 3.14 | −2.68 0.36 1.60 | 0.04 | −0.17 |
| N14 | 3.21 | −0.37 2.69 1.72 | 0.08 | −0.17 |
| Ba75 | 3.57 | 2.14 2.84 0.34 | 0.09 | 0.01 |
| N15 | 3.75 | 0.28 −3.49 1.34 | 0.09 | −0.10 |
| N12 | 4.01 | 3.95 0.72 0.15 | 0.04 | −0.09 |
| Ba90 | 4.05 | −3.07 2.64 0.07 | 0.03 | 0.03 |
| Se52 | 4.07 | 2.02 −1.97 −2.94 | 0.01 | 0.00 |
| Se39 | 4.09 | −0.57 −0.09 4.04 | 0.05 | 0.00 |
| Se40 | 4.30 | −2.54 −1.96 −2.87 | 0.01 | 0.00 |

VASP's levels round the last filled one were these, in eV.

```
 spin component 1
 k-point     1 :       0.2300    0.2700    0.3330
  band No.  band energies     occupation
    381       2.7279      1.00000
    382       2.7999      1.00000
    383       2.8408      1.00000
    384       2.9621      1.00000
    385       3.3448      1.00000
    386       3.7154      0.97506
    387       3.7996      0.00003
    388       3.8591      0.00000
    389       3.9862      0.00000
    390       4.0198      0.00000
    391       4.0581      0.00000
    392       4.1197      0.00000
 spin component 2
 k-point     1 :       0.2300    0.2700    0.3330
  band No.  band energies     occupation
    371       1.0715      1.00000
    372       1.1493      1.00000
    373       1.2433      1.00000
    374       1.2768      1.00000
    375       1.3427      1.00000
    376       1.4533      1.00000
    377       3.7709      0.02491
    378       3.8366      0.00000
    379       3.8852      0.00000
    380       4.0616      0.00000
    381       4.0781      0.00000
    382       4.1124      0.00000
```

The mean potential at the atoms differs from the perfect cell's so that −0.006 eV is added to each, and the perfect cell's highest filled level, 2.966 eV, is taken away. The shares are from VASP's projections on the atoms.

| Spin | Band | Level (eV) | Filling | Atoms spanned | Largest shares |
|---|---|---|---|---|---|
| up | 385 | 0.37 | 1.00 | 4.6 | V19 40%, V18 20%, V24 12% |
| up | 386 | 0.74 | 0.98 | 48.2 | V19 6%, V18 4%, V24 4% |
| up | 387 | 0.83 | 0.00 | 52.9 | V24 4%, V19 4%, V21 3% |
| down | 376 | −1.52 | 1.00 | 21.3 | N4 10%, N5 8%, N3 7% |
| down | 377 | 0.80 | 0.02 | 50.5 | Ba66 3%, Ba86 3%, Ba67 3% |

The orbital that holds the electron, or part of it, spans 48.2 atoms and lies near the conduction band's edge, so the electron has gone to the band. From this start the defect doesn't localise that carrier, so this isn't counted as a charge state of its own. The carrier is taken as free, which leaves out any weaker binding.

##### Its transition levels

Of these states, that at +1 is lowest for every Fermi level in the gap.

#### The P-on-Se substitute, on site Se11

##### Charge +1

VASP printed this energy after each step of the relaxation, in eV, and then these last iterations.

```
   1 F= -.19168782E+04 E0= -.19168782E+04  d E =-.157442E-23  mag=     6.0001
   1 F= -.19170327E+04 E0= -.19170327E+04  d E =-.191703E+04  mag=     6.0000
   2 F= -.19171243E+04 E0= -.19171243E+04  d E =-.191712E+04  mag=     6.0000
   3 F= -.19171622E+04 E0= -.19171622E+04  d E =-.191716E+04  mag=     6.0000
   4 F= -.19171859E+04 E0= -.19171859E+04  d E =-.191719E+04  mag=     6.0000
   5 F= -.19171974E+04 E0= -.19171974E+04  d E =-.191720E+04  mag=     6.0000
   6 F= -.19172021E+04 E0= -.19172021E+04  d E =-.191720E+04  mag=     6.0000
   7 F= -.19172043E+04 E0= -.19172043E+04  d E =-.191720E+04  mag=     6.0000
   8 F= -.19172059E+04 E0= -.19172059E+04  d E =-.191721E+04  mag=     6.0000
   9 F= -.19172068E+04 E0= -.19172068E+04  d E =-.191721E+04  mag=     6.0000
  10 F= -.19172071E+04 E0= -.19172071E+04  d E =-.191721E+04  mag=     6.0000
  11 F= -.19172075E+04 E0= -.19172075E+04  d E =-.191721E+04  mag=     6.0000
  12 F= -.19172077E+04 E0= -.19172077E+04  d E =-.191721E+04  mag=     6.0000
  13 F= -.19172079E+04 E0= -.19172079E+04  d E =-.191721E+04  mag=     6.0000
   1 F= -.19172082E+04 E0= -.19172082E+04  d E =-.271357E-29  mag=     6.0000

       N       E                     dE             d eps       ncg     rms          rms(c)
...
DAV:   2    -0.191722073015E+04    0.47163E-02   -0.50062E-02  1688   0.458E-01    0.493E-01
DAV:   3    -0.191721347889E+04    0.72513E-02   -0.78379E-03  1696   0.220E-01    0.328E-01
DAV:   4    -0.191720798364E+04    0.54952E-02   -0.23598E-02  1776   0.337E-01    0.121E-01
DAV:   5    -0.191720850749E+04   -0.52384E-03   -0.74048E-03  1688   0.149E-01    0.135E-01
DAV:   6    -0.191720827476E+04    0.23272E-03   -0.11355E-03  1400   0.627E-02    0.803E-02
DAV:   7    -0.191720817212E+04    0.10265E-03   -0.27958E-04   944   0.409E-02
   1 F= -.19172082E+04 E0= -.19172082E+04  d E =-.271357E-29  mag=     6.0000

  free  energy   TOTEN  =     -1917.20817212 eV
  energy  without entropy=    -1917.20817212  energy(sigma->0) =    -1917.20817212
```

It has 2 holes more than the nominal charges would give. It started from the neutral state's atoms. In 15 steps F fell by 0.33 eV, E0 ended at −1917.2082 eV, and the largest force ended at 0.045 eV/Å. The cell's moment is 6.00 μB, against 8.00 without the defect. The relaxation and the second sampling of k took 145 min of wall time on 16 CPU cores.

Its atoms are N 1 to 16, P 17, V 18 to 25, Se 26 to 56 and Ba 57 to 96. These are the relaxed atoms nearest to the defect, and any others that moved far, with the moments that VASP found in their spheres.

| Atom | From the defect (Å) | Offset x, y, z (Å) | Moved (Å) | Moment (μB) |
|---|---|---|---|---|
| P17 (the defect's) | 0.00 | 0.00 0.00 0.00 | 0.08 | −0.01 |
| V25 | 2.32 | −0.13 −0.18 −2.30 | 0.10 | 0.13 |
| Ba78 | 3.04 | −0.05 −0.06 3.03 | 0.10 | 0.00 |
| Ba59 | 3.09 | 2.20 2.10 −0.53 | 0.12 | 0.01 |
| Ba74 | 3.18 | 2.16 −2.32 −0.22 | 0.08 | 0.01 |
| Ba84 | 3.23 | −2.29 2.24 −0.37 | 0.07 | 0.01 |
| Ba89 | 3.25 | −2.23 −2.32 −0.45 | 0.06 | 0.01 |
| N10 | 3.27 | −1.86 0.19 −2.68 | 0.04 | −0.05 |
| N8 | 3.31 | 0.98 0.98 −3.00 | 0.09 | −0.01 |
| N15 | 3.34 | 0.24 −2.00 −2.66 | 0.05 | −0.06 |
| Se50 | 4.27 | 2.32 2.22 2.82 | 0.03 | 0.00 |
| Se53 | 4.39 | −2.38 2.25 2.93 | 0.04 | 0.00 |
| Se26 | 4.43 | −2.34 −2.43 2.87 | 0.03 | 0.00 |
| Se30 | 4.45 | 2.30 −2.39 2.96 | 0.02 | 0.00 |

VASP's levels round the last filled one were these, in eV.

```
 spin component 1
 k-point     1 :       0.2300    0.2700    0.3330
  band No.  band energies     occupation
    377       2.3201      1.00000
    378       2.4744      1.00000
    379       2.5313      1.00000
    380       2.6285      1.00000
    381       2.7465      1.00000
    382       2.8339      1.00000
    383       3.6163      0.00000
    384       3.6661      0.00000
    385       3.7395      0.00000
    386       3.8478      0.00000
    387       3.9061      0.00000
    388       3.9185      0.00000
 spin component 2
 k-point     1 :       0.2300    0.2700    0.3330
  band No.  band energies     occupation
    371       1.1339      1.00000
    372       1.2180      1.00000
    373       1.2992      1.00000
    374       1.3902      1.00000
    375       1.7194      1.00000
    376       1.8420      1.00000
    377       3.7471      0.00000
    378       3.8006      0.00000
    379       3.8807      0.00000
    380       3.9676      0.00000
    381       3.9986      0.00000
    382       4.0605      0.00000
```

The mean potential at the atoms differs from the perfect cell's so that +0.047 eV is added to each, and the perfect cell's highest filled level, 2.966 eV, is taken away. The shares are from VASP's projections on the atoms.

| Spin | Band | Level (eV) | Filling | Atoms spanned | Largest shares |
|---|---|---|---|---|---|
| up | 382 | −0.08 | 1.00 | 4.1 | V22 47%, V23 8%, N10 7% |
| up | 383 | 0.70 | 0.00 | 10.3 | V20 19%, V25 15%, V21 13% |
| down | 376 | −1.08 | 1.00 | 4.3 | P17 44%, N8 12%, Ba59 8% |
| down | 377 | 0.83 | 0.00 | 51.6 | V20 5%, V18 3%, V25 3% |

VASP's potentials at the atoms were these, in eV.

```
       1 -68.0401       2 -68.3746       3 -68.3174       4 -67.7465       5 -68.0851
       6 -67.7131       7 -68.2280       8 -67.7290       9 -67.6199      10 -68.0254
      11 -68.0008      12 -67.6324      13 -67.9683      14 -67.9172      15 -68.2915
      16 -68.0039      17 -87.0098      18 -56.0131      19 -55.6153      20 -55.5990
      21 -55.5660      22 -55.1341      23 -55.3888      24 -55.3265      25 -55.8182
      26 -58.9883      27 -58.9737      28 -59.3349      29 -59.2086      30 -59.0901
      31 -59.1100      32 -59.5957      33 -59.2119      34 -59.0256      35 -58.9593
      36 -59.4777      37 -59.2548      38 -59.0823      39 -59.0175      40 -59.3677
      41 -59.2364      42 -59.0479      43 -58.9173      44 -59.2791      45 -59.2010
      46 -59.0882      47 -59.1122      48 -59.3192      49 -59.1654      50 -58.9769
      51 -58.9223      52 -59.2689      53 -58.9991      54 -58.9568      55 -59.2398
      56 -59.1771      57 -42.1537      58 -42.1667      59 -42.1145      60 -42.0616
      61 -42.3255      62 -42.1941      63 -42.2865      64 -42.3912      65 -41.8165
      66 -42.6324      67 -42.1671      68 -42.2642      69 -42.3396      70 -41.7068
      71 -42.2866      72 -42.1562      73 -42.4452      74 -42.2623      75 -42.2031
      76 -42.4163      77 -42.1246      78 -41.9300      79 -42.4551      80 -42.0417
      81 -42.4128      82 -42.1347      83 -42.2273      84 -42.1092      85 -41.6312
      86 -42.6454      87 -42.1898      88 -42.2311      89 -42.1238      90 -41.6650
      91 -42.1512      92 -42.1619      93 -42.3548      94 -42.3539      95 -42.0963
      96 -42.4188
```

The point-charge model gives +0.107 eV for the images. Beyond 6.54 Å the 55 far atoms' potentials differ from the model's by +0.067 V, with a scatter of 0.111 V. So E_corr = 0.107 − (+1)(0.067) = +0.040 eV.

E_defect − E_perfect = −1917.2082 − (−1920.5785) = 3.370 eV.

With the second sampling of k the same atoms gave this.

```
   1 F= -.19166595E+04 E0= -.19166595E+04  d E =-.593116E-32  mag=     6.0000
```

There the difference is −1916.6595 − (−1920.0327) = 3.373 eV. The error bar is √(0.003² + 0.111² + 0.000²), which is rounded to 0.11 eV.

Against the pure elements, with E_F = 0, E_f = 3.370 + (0.040) + (−14.159) − (−8.894) + (+1)(2.986) = 1.13 ± 0.11 eV. It becomes 1.13 + (−2.07) − (−0.30) = −0.64 eV when N-rich and 1.13 + (−4.38) − (−1.93) = −1.33 eV when N-poor.

##### Charge 0

VASP printed this energy after each step of the relaxation, in eV, and then these last iterations.

```
   1 F= -.19137188E+04 E0= -.19137188E+04  d E =-.929423E-21  mag=     7.0002
   1 F= -.19138455E+04 E0= -.19138455E+04  d E =-.191385E+04  mag=     7.0000
   2 F= -.19138867E+04 E0= -.19138867E+04  d E =-.191389E+04  mag=     7.0000
   3 F= -.19138942E+04 E0= -.19138942E+04  d E =-.191389E+04  mag=     7.0000
   4 F= -.19138999E+04 E0= -.19138999E+04  d E =-.191390E+04  mag=     7.0000
   5 F= -.19139032E+04 E0= -.19139032E+04  d E =-.191390E+04  mag=     7.0000
   6 F= -.19139054E+04 E0= -.19139054E+04  d E =-.191391E+04  mag=     7.0000
   7 F= -.19139058E+04 E0= -.19139058E+04  d E =-.191391E+04  mag=     7.0000
   8 F= -.19139064E+04 E0= -.19139064E+04  d E =-.191391E+04  mag=     7.0000
   9 F= -.19139067E+04 E0= -.19139067E+04  d E =-.191391E+04  mag=     7.0000
   1 F= -.19139071E+04 E0= -.19139071E+04  d E =-.543364E-15  mag=     7.0000

       N       E                     dE             d eps       ncg     rms          rms(c)
...
DAV:   3    -0.191391949748E+04    0.15332E-01   -0.17331E-02  1728   0.322E-01    0.481E-01
DAV:   4    -0.191390666599E+04    0.12831E-01   -0.50701E-02  1700   0.496E-01    0.179E-01
DAV:   5    -0.191390781037E+04   -0.11444E-02   -0.17151E-02  1864   0.216E-01    0.191E-01
DAV:   6    -0.191390745950E+04    0.35087E-03   -0.19937E-03  1680   0.814E-02    0.124E-01
DAV:   7    -0.191390725540E+04    0.20411E-03   -0.38399E-04   936   0.522E-02    0.996E-02
DAV:   8    -0.191390713850E+04    0.11690E-03   -0.27511E-04   928   0.426E-02
   1 F= -.19139071E+04 E0= -.19139071E+04  d E =-.543364E-15  mag=     7.0000

  free  energy   TOTEN  =     -1913.90713850 eV
  energy  without entropy=    -1913.90713850  energy(sigma->0) =    -1913.90713850
```

It has 1 hole more than the nominal charges would give. It started from PET-MAD's structure, with the bonds round one or two ions bent to hold the extra charge, slightly shaken. In 11 steps F fell by 0.19 eV, E0 ended at −1913.9071 eV, and the largest force ended at 0.027 eV/Å. The cell's moment is 7.00 μB, against 8.00 without the defect. The relaxation and the second sampling of k took 98 min of wall time on 16 CPU cores.

Its atoms are N 1 to 16, P 17, V 18 to 25, Se 26 to 56 and Ba 57 to 96. These are the relaxed atoms nearest to the defect, and any others that moved far, with the moments that VASP found in their spheres.

| Atom | From the defect (Å) | Offset x, y, z (Å) | Moved (Å) | Moment (μB) |
|---|---|---|---|---|
| P17 (the defect's) | 0.00 | 0.00 0.00 0.00 | 0.09 | −0.01 |
| V25 | 2.32 | −0.13 −0.17 −2.31 | 0.09 | 0.13 |
| Ba78 | 3.03 | −0.04 −0.07 3.03 | 0.11 | 0.00 |
| Ba59 | 3.10 | 2.24 2.07 −0.54 | 0.08 | 0.01 |
| Ba74 | 3.18 | 2.17 −2.32 −0.24 | 0.06 | 0.01 |
| Ba84 | 3.23 | −2.28 2.25 −0.38 | 0.05 | 0.01 |
| Ba89 | 3.25 | −2.22 −2.33 −0.46 | 0.04 | 0.01 |
| N10 | 3.27 | −1.87 0.21 −2.68 | 0.03 | −0.05 |
| N8 | 3.31 | 0.97 1.00 −3.00 | 0.08 | −0.01 |
| N15 | 3.33 | 0.24 −1.99 −2.66 | 0.06 | −0.06 |
| Se50 | 4.27 | 2.32 2.21 2.83 | 0.02 | 0.00 |
| Se53 | 4.39 | −2.38 2.24 2.94 | 0.03 | 0.00 |
| Se26 | 4.43 | −2.34 −2.43 2.87 | 0.03 | 0.00 |
| Se30 | 4.45 | 2.29 −2.40 2.96 | 0.01 | 0.00 |

VASP's levels round the last filled one were these, in eV.

```
 spin component 1
 k-point     1 :       0.2300    0.2700    0.3330
  band No.  band energies     occupation
    378       2.5181      1.00000
    379       2.6539      1.00000
    380       2.6905      1.00000
    381       2.7678      1.00000
    382       2.8397      1.00000
    383       2.9406      1.00000
    384       3.6423      0.00000
    385       3.7334      0.00000
    386       3.8307      0.00000
    387       3.8848      0.00000
    388       3.9407      0.00000
    389       4.0367      0.00000
 spin component 2
 k-point     1 :       0.2300    0.2700    0.3330
  band No.  band energies     occupation
    371       1.2407      1.00000
    372       1.2637      1.00000
    373       1.3439      1.00000
    374       1.4435      1.00000
    375       1.7214      1.00000
    376       1.8304      1.00000
    377       3.7452      0.00000
    378       3.8047      0.00000
    379       3.8596      0.00000
    380       3.9721      0.00000
    381       4.0428      0.00000
    382       4.0643      0.00000
```

The mean potential at the atoms differs from the perfect cell's so that +0.020 eV is added to each, and the perfect cell's highest filled level, 2.966 eV, is taken away. The shares are from VASP's projections on the atoms.

| Spin | Band | Level (eV) | Filling | Atoms spanned | Largest shares |
|---|---|---|---|---|---|
| up | 383 | −0.01 | 1.00 | 5.5 | V21 28%, V18 26%, V24 17% |
| up | 384 | 0.70 | 0.00 | 6 | V20 31%, V25 25%, V22 5% |
| down | 376 | −1.12 | 1.00 | 4.3 | P17 45%, N8 13%, Ba59 9% |
| down | 377 | 0.80 | 0.00 | 52.1 | Ba86 4%, Ba66 3%, V20 3% |

E_defect − E_perfect = −1913.9071 − (−1920.5785) = 6.671 eV.

With the second sampling of k the same atoms gave this.

```
   1 F= -.19133579E+04 E0= -.19133579E+04  d E =-.129643E-24  mag=     7.0001
```

There the difference is −1913.3579 − (−1920.0327) = 6.675 eV. The error bar is √(0.003² + 0.001²), which is rounded to 0.01 eV.

Against the pure elements, with E_F = 0, E_f = 6.671 + (−14.159) − (−8.894) = 1.41 ± 0.01 eV. It becomes 1.41 + (−2.07) − (−0.30) = −0.36 eV when N-rich and 1.41 + (−4.38) − (−1.93) = −1.05 eV when N-poor.

##### Charge −1

VASP printed this energy after each step of the relaxation, in eV, and then these last iterations.

```
   1 F= -.19102374E+04 E0= -.19102374E+04  d E =-.693039E-25  mag=     8.0019
   1 F= -.19104198E+04 E0= -.19104198E+04  d E =-.191042E+04  mag=     8.0028
   2 F= -.19104535E+04 E0= -.19104535E+04  d E =-.191045E+04  mag=     7.9988
   3 F= -.19104663E+04 E0= -.19104663E+04  d E =-.191047E+04  mag=     7.9994
   4 F= -.19104771E+04 E0= -.19104771E+04  d E =-.191048E+04  mag=     7.9999
   5 F= -.19104832E+04 E0= -.19104832E+04  d E =-.191048E+04  mag=     8.0003
   6 F= -.19104885E+04 E0= -.19104885E+04  d E =-.191049E+04  mag=     8.0000
   7 F= -.19104918E+04 E0= -.19104918E+04  d E =-.191049E+04  mag=     7.9999
   8 F= -.19104940E+04 E0= -.19104940E+04  d E =-.191049E+04  mag=     7.9996
   9 F= -.19104947E+04 E0= -.19104947E+04  d E =-.191049E+04  mag=     8.0001
  10 F= -.19104956E+04 E0= -.19104956E+04  d E =-.191050E+04  mag=     8.0002
  11 F= -.19104960E+04 E0= -.19104960E+04  d E =-.191050E+04  mag=     8.0000
  12 F= -.19104965E+04 E0= -.19104965E+04  d E =-.191050E+04  mag=     7.9999
  13 F= -.19104968E+04 E0= -.19104968E+04  d E =-.191050E+04  mag=     7.9999
  14 F= -.19104969E+04 E0= -.19104969E+04  d E =-.191050E+04  mag=     8.0000
   1 F= -.19104972E+04 E0= -.19104972E+04  d E =-.208320E-22  mag=     8.0000

       N       E                     dE             d eps       ncg     rms          rms(c)
...
DAV:   2    -0.191051148547E+04    0.61538E-02   -0.54868E-02  1744   0.465E-01    0.476E-01
DAV:   3    -0.191050425771E+04    0.72278E-02   -0.81997E-03  1768   0.213E-01    0.342E-01
DAV:   4    -0.191049698538E+04    0.72723E-02   -0.29691E-02  1776   0.364E-01    0.149E-01
DAV:   5    -0.191049772868E+04   -0.74330E-03   -0.10266E-02  1816   0.160E-01    0.157E-01
DAV:   6    -0.191049738089E+04    0.34779E-03   -0.14225E-03  1360   0.679E-02    0.915E-02
DAV:   7    -0.191049722763E+04    0.15326E-03   -0.46587E-04  1000   0.531E-02
   1 F= -.19104972E+04 E0= -.19104972E+04  d E =-.208320E-22  mag=     8.0000

  free  energy   TOTEN  =     -1910.49722763 eV
  energy  without entropy=    -1910.49722763  energy(sigma->0) =    -1910.49722763
```

At this charge every ion could keep its nominal one. It started from the perfect crystal's positions, slightly shaken. In 16 steps F fell by 0.26 eV, E0 ended at −1910.4972 eV, and the largest force ended at 0.029 eV/Å. The cell's moment is 8.00 μB, against 8.00 without the defect. The relaxation and the second sampling of k took 87 min of wall time on 16 CPU cores.

Its atoms are N 1 to 16, P 17, V 18 to 25, Se 26 to 56 and Ba 57 to 96. These are the relaxed atoms nearest to the defect, and any others that moved far, with the moments that VASP found in their spheres.

| Atom | From the defect (Å) | Offset x, y, z (Å) | Moved (Å) | Moment (μB) |
|---|---|---|---|---|
| P17 (the defect's) | 0.00 | 0.00 0.00 0.00 | 0.06 | −0.01 |
| V25 | 2.36 | −0.12 −0.18 −2.35 | 0.08 | 0.47 |
| Ba78 | 2.99 | −0.05 −0.07 2.99 | 0.13 | 0.00 |
| Ba59 | 3.09 | 2.22 2.06 −0.58 | 0.09 | 0.01 |
| Ba74 | 3.14 | 2.10 −2.31 −0.31 | 0.07 | 0.03 |
| Ba84 | 3.22 | −2.28 2.23 −0.41 | 0.07 | 0.01 |
| Ba89 | 3.25 | −2.21 −2.33 −0.49 | 0.04 | 0.01 |
| N10 | 3.30 | −1.89 0.21 −2.69 | 0.03 | −0.07 |
| N15 | 3.32 | 0.25 −1.97 −2.66 | 0.05 | −0.14 |
| N8 | 3.37 | 0.99 1.00 −3.06 | 0.04 | −0.05 |
| Se50 | 4.26 | 2.31 2.22 2.82 | 0.04 | 0.00 |
| Se53 | 4.40 | −2.40 2.25 2.92 | 0.04 | 0.00 |
| Se30 | 4.43 | 2.28 −2.40 2.95 | 0.02 | 0.00 |
| Se26 | 4.44 | −2.36 −2.43 2.87 | 0.04 | 0.00 |

VASP's levels round the last filled one were these, in eV.

```
 spin component 1
 k-point     1 :       0.2300    0.2700    0.3330
  band No.  band energies     occupation
    379       2.6558      1.00000
    380       2.7751      1.00000
    381       2.8678      1.00000
    382       2.9176      1.00000
    383       2.9491      1.00000
    384       3.1239      1.00000
    385       3.7141      0.00000
    386       3.8034      0.00000
    387       3.8611      0.00000
    388       3.9591      0.00000
    389       4.0185      0.00000
    390       4.0543      0.00000
 spin component 2
 k-point     1 :       0.2300    0.2700    0.3330
  band No.  band energies     occupation
    371       1.2888      1.00000
    372       1.3214      1.00000
    373       1.3852      1.00000
    374       1.4945      1.00000
    375       1.8600      1.00000
    376       1.9052      1.00000
    377       3.7375      0.00000
    378       3.8122      0.00000
    379       3.8686      0.00000
    380       4.0439      0.00000
    381       4.0495      0.00000
    382       4.1028      0.00000
```

The mean potential at the atoms differs from the perfect cell's so that −0.001 eV is added to each, and the perfect cell's highest filled level, 2.966 eV, is taken away. The shares are from VASP's projections on the atoms.

| Spin | Band | Level (eV) | Filling | Atoms spanned | Largest shares |
|---|---|---|---|---|---|
| up | 384 | 0.16 | 1.00 | 3.6 | V20 48%, V25 22%, V22 3% |
| up | 385 | 0.75 | 0.00 | 51.2 | Ba86 4%, Ba66 3%, V21 3% |
| down | 376 | −1.06 | 1.00 | 4.1 | P17 46%, N8 11%, Ba59 9% |
| down | 377 | 0.77 | 0.00 | 47.3 | Ba86 4%, Ba57 3%, Ba87 3% |

VASP's potentials at the atoms were these, in eV.

```
       1 -67.5714       2 -68.0135       3 -67.9750       4 -67.5645       5 -67.8874
       6 -67.6042       7 -68.1405       8 -67.5478       9 -67.5527      10 -67.8310
      11 -67.9432      12 -67.5727      13 -67.9211      14 -67.4446      15 -67.9923
      16 -67.6921      17 -86.8306      18 -55.1432      19 -55.2998      20 -54.7224
      21 -55.3544      22 -55.0828      23 -55.3327      24 -55.1338      25 -55.4021
      26 -59.0778      27 -59.0373      28 -59.2569      29 -59.2851      30 -59.1173
      31 -59.2451      32 -59.3061      33 -59.2464      34 -59.1181      35 -59.0502
      36 -59.4187      37 -59.3215      38 -59.1512      39 -59.1526      40 -59.1783
      41 -59.2669      42 -59.1409      43 -59.0472      44 -59.2495      45 -59.2596
      46 -59.2006      47 -59.2423      48 -59.3292      49 -59.2470      50 -59.0556
      51 -59.0536      52 -59.3229      53 -59.1049      54 -59.0667      55 -59.2205
      56 -59.2780      57 -42.2925      58 -42.2636      59 -42.0874      60 -41.9451
      61 -42.3414      62 -42.3088      63 -42.3090      64 -42.2868      65 -41.6458
      66 -42.7518      67 -42.2938      68 -42.3531      69 -42.2881      70 -41.6118
      71 -42.2033      72 -42.2655      73 -42.4663      74 -42.0769      75 -42.0207
      76 -42.4441      77 -42.2507      78 -41.9528      79 -42.4226      80 -41.9023
      81 -42.2719      82 -42.2752      83 -42.3405      84 -42.0667      85 -41.6117
      86 -42.7521      87 -42.3210      88 -42.3500      89 -42.0888      90 -41.5389
      91 -42.1874      92 -42.3183      93 -42.4823      94 -42.3573      95 -42.0254
      96 -42.4747
```

The point-charge model gives +0.107 eV for the images. Beyond 6.54 Å the 55 far atoms' potentials differ from the model's by +0.004 V, with a scatter of 0.023 V. So E_corr = 0.107 − (−1)(0.004) = +0.111 eV.

E_defect − E_perfect = −1910.4972 − (−1920.5785) = 10.081 eV.

With the second sampling of k the same atoms gave this.

```
   1 F= -.19099502E+04 E0= -.19099502E+04  d E =-.383617E-19  mag=     8.0003
```

There the difference is −1909.9502 − (−1920.0327) = 10.082 eV. The error bar is √(0.001² + 0.023² + 0.000²), which is rounded to 0.03 eV.

Against the pure elements, with E_F = 0, E_f = 10.081 + (0.111) + (−14.159) − (−8.894) + (−1)(2.986) = 1.94 ± 0.03 eV. It becomes 1.94 + (−2.07) − (−0.30) = 0.17 eV when N-rich and 1.94 + (−4.38) − (−1.93) = −0.52 eV when N-poor.

##### Its transition levels

Its lowest states cross where E_F = (1.41 − (1.13))/1 = 0.28 eV, from +1 to 0.

#### The H interstitial, from void 3

##### Charge +1

VASP printed this energy after each step of the relaxation, in eV, and then these last iterations.

```
   1 F= -.19265923E+04 E0= -.19265923E+04  d E =-.165716E-12  mag=     6.0001
   1 F= -.19269242E+04 E0= -.19269242E+04  d E =-.192692E+04  mag=     6.0000
   2 F= -.19271131E+04 E0= -.19271131E+04  d E =-.192711E+04  mag=     6.0000
   3 F= -.19272155E+04 E0= -.19272155E+04  d E =-.192722E+04  mag=     6.0000
   4 F= -.19272746E+04 E0= -.19272746E+04  d E =-.192727E+04  mag=     6.0000
   5 F= -.19273075E+04 E0= -.19273075E+04  d E =-.192731E+04  mag=     6.0000
   6 F= -.19273213E+04 E0= -.19273213E+04  d E =-.192732E+04  mag=     6.0000
   7 F= -.19273303E+04 E0= -.19273303E+04  d E =-.192733E+04  mag=     6.0000
   8 F= -.19273358E+04 E0= -.19273358E+04  d E =-.192734E+04  mag=     6.0000
   9 F= -.19273412E+04 E0= -.19273412E+04  d E =-.192734E+04  mag=     6.0000
  10 F= -.19273439E+04 E0= -.19273439E+04  d E =-.192734E+04  mag=     6.0000
  11 F= -.19273470E+04 E0= -.19273470E+04  d E =-.192735E+04  mag=     6.0000
  12 F= -.19273496E+04 E0= -.19273496E+04  d E =-.192735E+04  mag=     6.0000
  13 F= -.19273529E+04 E0= -.19273529E+04  d E =-.192735E+04  mag=     6.0000
  14 F= -.19273568E+04 E0= -.19273568E+04  d E =-.192736E+04  mag=     6.0000
  15 F= -.19273604E+04 E0= -.19273604E+04  d E =-.192736E+04  mag=     6.0000
  16 F= -.19273625E+04 E0= -.19273625E+04  d E =-.192736E+04  mag=     6.0000
  17 F= -.19273638E+04 E0= -.19273638E+04  d E =-.192736E+04  mag=     6.0000
  18 F= -.19273650E+04 E0= -.19273650E+04  d E =-.192736E+04  mag=     6.0000
   1 F= -.19273665E+04 E0= -.19273665E+04  d E =-.140215E-22  mag=     6.0000

       N       E                     dE             d eps       ncg     rms          rms(c)
...
DAV:   2    -0.192745705030E+04    0.44606E-01   -0.32060E-01  1696   0.126E+00    0.149E+00
DAV:   3    -0.192739297358E+04    0.64077E-01   -0.81283E-02  1720   0.685E-01    0.888E-01
DAV:   4    -0.192736589563E+04    0.27078E-01   -0.18082E-01  1800   0.845E-01    0.371E-01
DAV:   5    -0.192736783262E+04   -0.19370E-02   -0.35211E-02  1808   0.367E-01    0.388E-01
DAV:   6    -0.192736666533E+04    0.11673E-02   -0.11778E-02  1864   0.161E-01    0.225E-01
DAV:   7    -0.192736648946E+04    0.17587E-03   -0.18228E-03  1592   0.909E-02
   1 F= -.19273665E+04 E0= -.19273665E+04  d E =-.140215E-22  mag=     6.0000

  free  energy   TOTEN  =     -1927.36648946 eV
  energy  without entropy=    -1927.36648946  energy(sigma->0) =    -1927.36648946
```

At this charge every ion could keep its nominal one. It started from PET-MAD's structure, slightly shaken. In 20 steps F fell by 0.77 eV, E0 ended at −1927.3665 eV, and the largest force ended at 0.075 eV/Å. The cell's moment is 6.00 μB, against 8.00 without the defect. The relaxation and the second sampling of k took 117 min of wall time on 16 CPU cores.

Its atoms are H 1, N 2 to 17, V 18 to 25, Se 26 to 57 and Ba 58 to 97. These are the relaxed atoms nearest to the defect, and any others that moved far, with the moments that VASP found in their spheres.

| Atom | From the defect (Å) | Offset x, y, z (Å) | Moved (Å) | Moment (μB) |
|---|---|---|---|---|
| H1 (the defect's) | 0.00 | 0.00 0.00 0.00 |  | 0.00 |
| Ba80 | 2.52 | −2.10 0.07 −1.39 | 0.47 | 0.01 |
| Ba85 | 2.56 | 2.10 0.13 −1.45 | 0.24 | 0.01 |
| Ba94 | 2.66 | −0.04 −2.10 1.64 | 0.23 | 0.00 |
| Ba89 | 2.74 | −0.04 2.22 1.60 | 0.13 | 0.00 |
| Se54 | 3.07 | 2.41 0.06 1.90 | 0.25 | 0.00 |
| Se34 | 3.10 | −2.51 0.06 1.82 | 0.25 | 0.00 |
| Se44 | 3.29 | −0.16 2.72 −1.84 | 0.36 | 0.00 |
| Se48 | 3.31 | −0.20 −2.52 −2.15 | 0.39 | 0.00 |
| N12 | 4.20 | 0.75 0.31 −4.12 | 0.04 | −0.13 |
| V22 | 4.54 | 0.89 −1.53 −4.18 | 0.09 | 0.59 |
| V23 | 4.74 | 0.88 2.20 −4.10 | 0.07 | 0.73 |
| Se52 | 5.08 | 4.47 −2.13 −1.13 | 0.17 | −0.01 |
| Se36 | 5.12 | −4.52 −2.04 −1.26 | 0.28 | −0.01 |
| N17 | 6.30 | −3.75 −1.53 −4.83 | 0.70 | −0.10 |

VASP's levels round the last filled one were these, in eV.

```
 spin component 1
 k-point     1 :       0.2300    0.2700    0.3330
  band No.  band energies     occupation
    378       2.3402      1.00000
    379       2.4330      1.00000
    380       2.5284      1.00000
    381       2.5959      1.00000
    382       2.6768      1.00000
    383       2.7913      1.00000
    384       3.6876      0.00000
    385       3.7093      0.00000
    386       3.7756      0.00000
    387       3.8317      0.00000
    388       3.9272      0.00000
    389       3.9735      0.00000
 spin component 2
 k-point     1 :       0.2300    0.2700    0.3330
  band No.  band energies     occupation
    372       1.0763      1.00000
    373       1.1020      1.00000
    374       1.1417      1.00000
    375       1.2583      1.00000
    376       1.3696      1.00000
    377       1.4275      1.00000
    378       3.7873      0.00000
    379       3.8414      0.00000
    380       3.9211      0.00000
    381       4.0178      0.00000
    382       4.0620      0.00000
    383       4.1009      0.00000
```

The mean potential at the atoms differs from the perfect cell's so that +0.056 eV is added to each, and the perfect cell's highest filled level, 2.966 eV, is taken away. The shares are from VASP's projections on the atoms.

| Spin | Band | Level (eV) | Filling | Atoms spanned | Largest shares |
|---|---|---|---|---|---|
| up | 383 | −0.12 | 1.00 | 6.6 | V23 28%, V22 23%, V25 9% |
| up | 384 | 0.78 | 0.00 | 11.9 | V18 16%, V22 15%, V25 14% |
| down | 377 | −1.48 | 1.00 | 14.9 | Se54 13%, H1 11%, N12 11% |
| down | 378 | 0.88 | 0.00 | 53.9 | V18 3%, V22 3%, Ba67 3% |

VASP's potentials at the atoms were these, in eV.

```
       1 -33.7124       2 -68.0521       3 -68.4081       4 -68.3333       5 -67.7591
       6 -68.0799       7 -67.7139       8 -68.2672       9 -67.9814      10 -67.9734
      11 -68.3104      12 -68.2475      13 -67.6994      14 -68.0309      15 -67.7428
      16 -68.2401      17 -67.9974      18 -56.0225      19 -55.6173      20 -55.3357
      21 -55.6227      22 -55.8660      23 -55.6362      24 -55.2615      25 -55.5495
      26 -59.0083      27 -58.9224      28 -59.4046      29 -59.1781      30 -59.0406
      31 -59.0956      32 -59.5783      33 -59.1813      34 -58.9299      35 -58.8955
      36 -59.4288      37 -59.2479      38 -59.0278      39 -58.9357      40 -59.2905
      41 -59.2013      42 -59.0105      43 -58.8466      44 -59.3594      45 -59.1940
      46 -59.0461      47 -58.9623      48 -59.5588      49 -59.1363      50 -59.0056
      51 -58.8801      52 -59.4656      53 -59.1959      54 -58.8533      55 -58.9483
      56 -59.2813      57 -59.1676      58 -41.9577      59 -42.1099      60 -42.4765
      61 -42.0444      62 -42.3381      63 -42.1632      64 -42.1626      65 -42.3410
      66 -41.7917      67 -42.6147      68 -42.1482      69 -42.2542      70 -42.3817
      71 -41.7172      72 -42.2867      73 -42.0955      74 -42.3680      75 -42.3194
      76 -42.2434      77 -42.3921      78 -42.1481      79 -42.0635      80 -42.3486
      81 -42.0993      82 -42.3678      83 -41.9826      84 -42.1278      85 -42.2418
      86 -41.7410      87 -42.5953      88 -42.1406      89 -42.2554      90 -42.4030
      91 -41.7722      92 -42.1516      93 -42.1052      94 -42.3137      95 -42.3350
      96 -42.1476      97 -42.3088
```

The point-charge model gives +0.107 eV for the images. Beyond 6.54 Å the 56 far atoms' potentials differ from the model's by +0.105 V, with a scatter of 0.183 V. So E_corr = 0.107 − (+1)(0.105) = +0.002 eV.

E_defect − E_perfect = −1927.3665 − (−1920.5785) = −6.788 eV.

With the second sampling of k the same atoms gave this.

```
   1 F= -.19268298E+04 E0= -.19268298E+04  d E =-.132476E-15  mag=     6.0000
```

There the difference is −1926.8298 − (−1920.0327) = −6.797 eV. The error bar is √(0.009² + 0.183² + 0.001²), which is rounded to 0.19 eV.

Against the pure elements, with E_F = 0, E_f = −6.788 + (0.002) − (−3.410) + (+1)(2.986) = −0.39 ± 0.19 eV. It becomes −0.39 − (−0.53) = 0.14 eV when N-rich and −0.39 − (−0.91) = 0.52 eV when N-poor.

##### Charge +1, another start, started as a proton on Se

VASP printed this energy after each step of the relaxation, in eV, and then these last iterations.

```
   1 F= -.19250129E+04 E0= -.19250128E+04  d E =-.645349E-04  mag=     7.9981
   1 F= -.19252530E+04 E0= -.19252530E+04  d E =-.192525E+04  mag=     8.0009
   2 F= -.19253060E+04 E0= -.19253060E+04  d E =-.192531E+04  mag=     8.0009
   3 F= -.19253864E+04 E0= -.19253864E+04  d E =-.192539E+04  mag=     7.9997
   4 F= -.19254000E+04 E0= -.19254000E+04  d E =-.192540E+04  mag=     8.0003
   5 F= -.19254040E+04 E0= -.19254040E+04  d E =-.192540E+04  mag=     8.0001
   6 F= -.19254080E+04 E0= -.19254080E+04  d E =-.192541E+04  mag=     8.0000
   7 F= -.19254105E+04 E0= -.19254105E+04  d E =-.192541E+04  mag=     7.9999
   8 F= -.19254126E+04 E0= -.19254126E+04  d E =-.192541E+04  mag=     8.0000
   9 F= -.19254142E+04 E0= -.19254142E+04  d E =-.192541E+04  mag=     8.0000
  10 F= -.19254157E+04 E0= -.19254157E+04  d E =-.192542E+04  mag=     8.0000
   1 F= -.19254170E+04 E0= -.19254170E+04  d E =-.134564E-53  mag=     8.0000

       N       E                     dE             d eps       ncg     rms          rms(c)
...
DAV:   2    -0.192549064460E+04    0.39925E-01   -0.24547E-01  1704   0.106E+00    0.131E+00
DAV:   3    -0.192543820752E+04    0.52437E-01   -0.72413E-02  1688   0.604E-01    0.768E-01
DAV:   4    -0.192541596866E+04    0.22239E-01   -0.13695E-01  1736   0.712E-01    0.281E-01
DAV:   5    -0.192541772563E+04   -0.17570E-02   -0.26240E-02  1864   0.306E-01    0.314E-01
DAV:   6    -0.192541710927E+04    0.61636E-03   -0.71271E-03  1928   0.132E-01    0.187E-01
DAV:   7    -0.192541697163E+04    0.13764E-03   -0.12167E-03  1464   0.736E-02
   1 F= -.19254170E+04 E0= -.19254170E+04  d E =-.134564E-53  mag=     8.0000

  free  energy   TOTEN  =     -1925.41697163 eV
  energy  without entropy=    -1925.41697163  energy(sigma->0) =    -1925.41697163
```

At this charge every ion could keep its nominal one. It started from the perfect crystal's positions. In 12 steps F fell by 0.40 eV, E0 ended at −1925.4170 eV, and the largest force ended at 0.046 eV/Å. The cell's moment is 8.00 μB, against 8.00 without the defect. The relaxation and the second sampling of k took 73 min of wall time on 16 CPU cores.

Its atoms are H 1, N 2 to 17, V 18 to 25, Se 26 to 57 and Ba 58 to 97. These are the relaxed atoms nearest to the defect, and any others that moved far, with the moments that VASP found in their spheres.

| Atom | From the defect (Å) | Offset x, y, z (Å) | Moved (Å) | Moment (μB) |
|---|---|---|---|---|
| H1 (the defect's) | 0.00 | 0.00 0.00 0.00 |  | 0.00 |
| Se54 | 1.49 | −1.12 0.28 0.94 | 0.04 | 0.00 |
| Ba79 | 2.80 | 1.26 −2.17 1.25 | 0.18 | 0.00 |
| Ba85 | 2.82 | −1.14 0.41 −2.54 | 0.19 | 0.01 |
| Se52 | 2.87 | 1.14 −1.91 −1.82 | 0.12 | −0.01 |
| Ba84 | 3.10 | 1.26 2.65 0.99 | 0.12 | 0.00 |
| Se50 | 3.58 | 3.47 0.24 0.86 | 0.06 | 0.00 |
| Se56 | 3.62 | 1.29 2.53 −2.25 | 0.06 | 0.00 |
| Ba94 | 4.15 | −3.46 −2.14 0.84 | 0.10 | 0.00 |
| Ba60 | 4.29 | 3.47 0.17 −2.52 | 0.05 | 0.01 |
| Ba89 | 4.47 | −3.49 2.67 0.82 | 0.10 | 0.00 |
| Ba83 | 4.53 | −1.08 0.25 4.39 | 0.14 | 0.00 |
| Se26 | 4.62 | −1.12 −4.39 0.90 | 0.02 | 0.00 |
| Se48 | 4.79 | −3.44 −2.11 −2.58 | 0.03 | 0.00 |

VASP's levels round the last filled one were these, in eV.

```
 spin component 1
 k-point     1 :       0.2300    0.2700    0.3330
  band No.  band energies     occupation
    379       2.6373      1.00000
    380       2.7417      1.00000
    381       2.8040      1.00000
    382       2.8661      1.00000
    383       2.9737      1.00000
    384       3.0208      1.00000
    385       3.6827      0.00000
    386       3.7469      0.00000
    387       3.8536      0.00000
    388       3.9890      0.00000
    389       4.0214      0.00000
    390       4.0725      0.00000
 spin component 2
 k-point     1 :       0.2300    0.2700    0.3330
  band No.  band energies     occupation
    371       1.1254      1.00000
    372       1.2220      1.00000
    373       1.3070      1.00000
    374       1.3393      1.00000
    375       1.3940      1.00000
    376       1.5179      1.00000
    377       3.6798      0.00000
    378       3.7661      0.00000
    379       3.8591      0.00000
    380       4.0206      0.00000
    381       4.0848      0.00000
    382       4.1096      0.00000
```

The mean potential at the atoms differs from the perfect cell's so that −0.007 eV is added to each, and the perfect cell's highest filled level, 2.966 eV, is taken away. The shares are from VASP's projections on the atoms.

| Spin | Band | Level (eV) | Filling | Atoms spanned | Largest shares |
|---|---|---|---|---|---|
| up | 384 | 0.05 | 1.00 | 7.1 | V18 26%, V21 21%, V24 13% |
| up | 385 | 0.71 | 0.00 | 27 | Se54 11%, H1 7%, Ba89 6% |
| down | 376 | −1.45 | 1.00 | 20.9 | N5 9%, N6 9%, N4 8% |
| down | 377 | 0.71 | 0.00 | 22.8 | Se54 12%, H1 7%, Ba89 7% |

VASP's potentials at the atoms were these, in eV.

```
       1 -39.5378       2 -67.4931       3 -67.9241       4 -67.9014       5 -67.5292
       6 -67.8675       7 -67.5433       8 -68.0707       9 -67.6537      10 -67.5521
      11 -67.9692      12 -67.9635      13 -67.5730      14 -67.9155      15 -67.5366
      16 -68.0636      17 -67.6198      18 -55.0771      19 -55.2856      20 -55.0867
      21 -55.2981      22 -55.1302      23 -55.3089      24 -55.0833      25 -55.3269
      26 -59.0977      27 -58.9248      28 -59.2481      29 -59.1312      30 -59.2568
      31 -59.1313      32 -59.2687      33 -59.1004      34 -59.0862      35 -58.9310
      36 -59.3319      37 -59.1874      38 -59.0776      39 -59.0084      40 -59.1770
      41 -59.1498      42 -59.0918      43 -58.9892      44 -59.3075      45 -59.1286
      46 -59.2095      47 -59.2015      48 -59.3133      49 -59.1935      50 -59.0839
      51 -58.9866      52 -59.4692      53 -59.1866      54 -61.0083      55 -59.0854
      56 -59.2256      57 -59.1504      58 -42.1584      59 -42.1917      60 -42.3362
      61 -41.8476      62 -42.2480      63 -42.1634      64 -42.2812      65 -42.1931
      66 -41.5608      67 -42.5921      68 -42.1952      69 -42.3287      70 -42.2143
      71 -41.5420      72 -42.0738      73 -42.2415      74 -42.3999      75 -42.3387
      76 -41.9455      77 -42.3252      78 -42.1491      79 -42.3913      80 -42.3209
      81 -41.8548      82 -42.2084      83 -42.3830      84 -42.3915      85 -42.3410
      86 -41.6298      87 -42.6504      88 -42.1804      89 -42.5364      90 -42.2142
      91 -41.5251      92 -42.0816      93 -42.2132      94 -42.5380      95 -42.3134
      96 -41.9392      97 -42.3018
```

The point-charge model gives +0.107 eV for the images. Beyond 6.54 Å the 55 far atoms' potentials differ from the model's by −0.015 V, with a scatter of 0.022 V. So E_corr = 0.107 − (+1)(−0.015) = +0.122 eV.

E_defect − E_perfect = −1925.4170 − (−1920.5785) = −4.838 eV.

With the second sampling of k the same atoms gave this.

```
   1 F= -.19248878E+04 E0= -.19248878E+04  d E =-.326287E-11  mag=     8.0001
```

There the difference is −1924.8878 − (−1920.0327) = −4.855 eV. The error bar is √(0.017² + 0.022² + 0.002²), which is rounded to 0.03 eV.

Against the pure elements, with E_F = 0, E_f = −4.838 + (0.122) − (−3.410) + (+1)(2.986) = 1.68 ± 0.03 eV. It becomes 1.68 − (−0.53) = 2.21 eV when N-rich and 1.68 − (−0.91) = 2.59 eV when N-poor. The first start shown for this charge has a formation energy lower by 2.070 eV, and that one counts.

##### Charge 0

VASP printed this energy after each step of the relaxation, in eV, and then these last iterations.

```
   1 F= -.19234739E+04 E0= -.19234739E+04  d E =-.156260E-22  mag=     7.0001
   1 F= -.19237259E+04 E0= -.19237259E+04  d E =-.192373E+04  mag=     6.9994
   2 F= -.19238707E+04 E0= -.19238707E+04  d E =-.192387E+04  mag=     7.0013
   3 F= -.19239222E+04 E0= -.19239222E+04  d E =-.192392E+04  mag=     7.0011
   4 F= -.19239543E+04 E0= -.19239543E+04  d E =-.192395E+04  mag=     7.0009
   5 F= -.19239700E+04 E0= -.19239700E+04  d E =-.192397E+04  mag=     7.0001
   6 F= -.19239809E+04 E0= -.19239809E+04  d E =-.192398E+04  mag=     6.9983
   7 F= -.19239865E+04 E0= -.19239865E+04  d E =-.192399E+04  mag=     7.0000
   8 F= -.19239903E+04 E0= -.19239903E+04  d E =-.192399E+04  mag=     7.0008
   9 F= -.19239939E+04 E0= -.19239939E+04  d E =-.192399E+04  mag=     7.0011
  10 F= -.19239972E+04 E0= -.19239972E+04  d E =-.192400E+04  mag=     7.0002
  11 F= -.19239999E+04 E0= -.19239999E+04  d E =-.192400E+04  mag=     7.0008
  12 F= -.19240026E+04 E0= -.19240026E+04  d E =-.192400E+04  mag=     6.9999
  13 F= -.19240055E+04 E0= -.19240055E+04  d E =-.192401E+04  mag=     6.9994
  14 F= -.19240107E+04 E0= -.19240107E+04  d E =-.192401E+04  mag=     6.9998
  15 F= -.19240153E+04 E0= -.19240153E+04  d E =-.192402E+04  mag=     6.9998
  16 F= -.19240186E+04 E0= -.19240186E+04  d E =-.192402E+04  mag=     7.0007
  17 F= -.19240231E+04 E0= -.19240231E+04  d E =-.192402E+04  mag=     7.0004
  18 F= -.19240261E+04 E0= -.19240261E+04  d E =-.192403E+04  mag=     6.9997
  19 F= -.19240287E+04 E0= -.19240287E+04  d E =-.192403E+04  mag=     6.9987
  20 F= -.19240298E+04 E0= -.19240298E+04  d E =-.192403E+04  mag=     7.0007
  21 F= -.19240325E+04 E0= -.19240325E+04  d E =-.192403E+04  mag=     7.0003
  22 F= -.19240345E+04 E0= -.19240345E+04  d E =-.192403E+04  mag=     7.0000
   1 F= -.19240366E+04 E0= -.19240366E+04  d E =-.107133E-57  mag=     7.0000
   1 F= -.19240014E+04 E0= -.19240014E+04  d E =-.152809E-26  mag=     7.0000
   1 F= -.19240389E+04 E0= -.19240389E+04  d E =-.107717E-11  mag=     7.0000

       N       E                     dE             d eps       ncg     rms          rms(c)
...
DAV:  11    -0.192404380505E+04    0.30406E-02   -0.17809E-02  2128   0.272E-01    0.556E-01
DAV:  12    -0.192404146427E+04    0.23408E-02   -0.84330E-03  2160   0.157E-01    0.390E-01
DAV:  13    -0.192403995948E+04    0.15048E-02   -0.11016E-02  1896   0.180E-01    0.159E-01
DAV:  14    -0.192403890359E+04    0.10559E-02   -0.36902E-03  1888   0.161E-01    0.120E-01
DAV:  15    -0.192403899394E+04   -0.90352E-04   -0.25539E-03  1704   0.738E-02    0.882E-02
DAV:  16    -0.192403892869E+04    0.65249E-04   -0.22181E-04   960   0.432E-02
   1 F= -.19240389E+04 E0= -.19240389E+04  d E =-.107717E-11  mag=     7.0000

  free  energy   TOTEN  =     -1924.03892869 eV
  energy  without entropy=    -1924.03892869  energy(sigma->0) =    -1924.03892869
```

It has 1 electron more than the nominal charges would give. It started from PET-MAD's structure, with the bonds round one or two ions bent to hold the extra charge, slightly shaken. In 26 steps F fell by 0.57 eV, E0 ended at −1924.0389 eV, and the largest force ended at 0.040 eV/Å. The cell's moment is 7.00 μB, against 8.00 without the defect. The relaxation and the second sampling of k took 176 min of wall time on 16 CPU cores.

Its atoms are H 1, N 2 to 17, V 18 to 25, Se 26 to 57 and Ba 58 to 97. These are the relaxed atoms nearest to the defect, and any others that moved far, with the moments that VASP found in their spheres.

| Atom | From the defect (Å) | Offset x, y, z (Å) | Moved (Å) | Moment (μB) |
|---|---|---|---|---|
| H1 (the defect's) | 0.00 | 0.00 0.00 0.00 |  | 0.00 |
| Ba80 | 2.51 | −2.10 0.08 −1.38 | 0.51 | 0.01 |
| Ba85 | 2.56 | 2.09 0.14 −1.48 | 0.22 | 0.01 |
| Ba94 | 2.66 | −0.05 −2.10 1.62 | 0.23 | 0.00 |
| Ba89 | 2.75 | −0.04 2.22 1.61 | 0.12 | 0.00 |
| Se54 | 3.05 | 2.39 0.06 1.89 | 0.27 | 0.00 |
| Se34 | 3.11 | −2.51 0.06 1.83 | 0.25 | 0.00 |
| Se44 | 3.28 | −0.16 2.72 −1.83 | 0.35 | 0.00 |
| Se48 | 3.32 | −0.22 −2.52 −2.15 | 0.37 | 0.00 |
| N12 | 4.18 | 0.70 0.31 −4.11 | 0.05 | −0.13 |
| V22 | 4.54 | 0.85 −1.53 −4.19 | 0.08 | 0.59 |
| V23 | 4.74 | 0.84 2.20 −4.11 | 0.07 | 0.74 |
| Se52 | 5.07 | 4.45 −2.13 −1.15 | 0.16 | −0.01 |
| Se36 | 5.09 | −4.48 −2.05 −1.28 | 0.32 | 0.00 |
| N17 | 6.53 | −3.87 −1.54 −5.03 | 0.87 | −0.09 |
| Ba87 | 8.76 | −0.09 2.32 8.45 | 0.31 | 0.00 |

VASP's levels round the last filled one were these, in eV.

```
 spin component 1
 k-point     1 :       0.2300    0.2700    0.3330
  band No.  band energies     occupation
    379       2.4595      1.00000
    380       2.5740      1.00000
    381       2.6176      1.00000
    382       2.7482      1.00000
    383       2.7917      1.00000
    384       2.8911      1.00000
    385       3.6867      0.00000
    386       3.7590      0.00000
    387       3.8224      0.00000
    388       3.9050      0.00000
    389       3.9981      0.00000
    390       4.0708      0.00000
 spin component 2
 k-point     1 :       0.2300    0.2700    0.3330
  band No.  band energies     occupation
    372       1.1144      1.00000
    373       1.1661      1.00000
    374       1.2409      1.00000
    375       1.3154      1.00000
    376       1.3954      1.00000
    377       1.4503      1.00000
    378       3.7896      0.00000
    379       3.8464      0.00000
    380       3.9141      0.00000
    381       4.0383      0.00000
    382       4.1111      0.00000
    383       4.1689      0.00000
```

The mean potential at the atoms differs from the perfect cell's so that +0.029 eV is added to each, and the perfect cell's highest filled level, 2.966 eV, is taken away. The shares are from VASP's projections on the atoms.

| Spin | Band | Level (eV) | Filling | Atoms spanned | Largest shares |
|---|---|---|---|---|---|
| up | 384 | −0.05 | 1.00 | 4.3 | V18 44%, V21 15%, V24 6% |
| up | 385 | 0.75 | 0.00 | 5.5 | V25 31%, V22 27%, V20 10% |
| down | 377 | −1.49 | 1.00 | 20.3 | N13 11%, N12 10%, N14 9% |
| down | 378 | 0.85 | 0.00 | 53.2 | V22 4%, Ba67 4%, V25 3% |

E_defect − E_perfect = −1924.0389 − (−1920.5785) = −3.460 eV.

With the second sampling of k the same atoms gave this.

```
   1 F= -.19235037E+04 E0= -.19235037E+04  d E =-.664176E-16  mag=     7.0000
```

There the difference is −1923.5037 − (−1920.0327) = −3.471 eV. The error bar is √(0.011² + 0.002²), which is rounded to 0.01 eV.

Against the pure elements, with E_F = 0, E_f = −3.460 − (−3.410) = −0.05 ± 0.01 eV. It becomes −0.05 − (−0.53) = 0.48 eV when N-rich and −0.05 − (−0.91) = 0.86 eV when N-poor.

##### Charge −1

VASP printed this energy after each step of the relaxation, in eV, and then these last iterations.

```
   1 F= -.19203296E+04 E0= -.19203296E+04  d E =-.345652E-46  mag=     8.0012
   1 F= -.19204795E+04 E0= -.19204795E+04  d E =-.192048E+04  mag=     8.0029
   2 F= -.19205996E+04 E0= -.19205996E+04  d E =-.192060E+04  mag=     7.9986
   3 F= -.19206110E+04 E0= -.19206110E+04  d E =-.192061E+04  mag=     7.9994
   4 F= -.19206188E+04 E0= -.19206188E+04  d E =-.192062E+04  mag=     8.0012
   5 F= -.19206231E+04 E0= -.19206231E+04  d E =-.192062E+04  mag=     8.0004
   6 F= -.19206257E+04 E0= -.19206257E+04  d E =-.192063E+04  mag=     8.0000
   7 F= -.19206277E+04 E0= -.19206277E+04  d E =-.192063E+04  mag=     7.9985
   8 F= -.19206300E+04 E0= -.19206300E+04  d E =-.192063E+04  mag=     8.0004
   9 F= -.19206315E+04 E0= -.19206315E+04  d E =-.192063E+04  mag=     8.0017
  10 F= -.19206336E+04 E0= -.19206336E+04  d E =-.192063E+04  mag=     8.0001
  11 F= -.19206361E+04 E0= -.19206361E+04  d E =-.192064E+04  mag=     7.9992
  12 F= -.19206386E+04 E0= -.19206386E+04  d E =-.192064E+04  mag=     7.9996
  13 F= -.19206406E+04 E0= -.19206406E+04  d E =-.192064E+04  mag=     7.9985
  14 F= -.19206435E+04 E0= -.19206435E+04  d E =-.192064E+04  mag=     7.9998
  15 F= -.19206486E+04 E0= -.19206486E+04  d E =-.192065E+04  mag=     7.9999
  16 F= -.19206529E+04 E0= -.19206529E+04  d E =-.192065E+04  mag=     8.0006
  17 F= -.19206574E+04 E0= -.19206574E+04  d E =-.192066E+04  mag=     8.0005
  18 F= -.19206626E+04 E0= -.19206626E+04  d E =-.192066E+04  mag=     8.0003
  19 F= -.19206652E+04 E0= -.19206652E+04  d E =-.192067E+04  mag=     8.0019
  20 F= -.19206682E+04 E0= -.19206682E+04  d E =-.192067E+04  mag=     7.9994
  21 F= -.19206725E+04 E0= -.19206725E+04  d E =-.192067E+04  mag=     8.0007
  22 F= -.19206696E+04 E0= -.19206696E+04  d E =-.192067E+04  mag=     8.0013
  23 F= -.19206760E+04 E0= -.19206760E+04  d E =-.192068E+04  mag=     7.9989
  24 F= -.19206762E+04 E0= -.19206762E+04  d E =-.192068E+04  mag=     7.9990
  25 F= -.19206776E+04 E0= -.19206776E+04  d E =-.192068E+04  mag=     7.9997
   1 F= -.19206783E+04 E0= -.19206783E+04  d E =-.190010E-43  mag=     8.0000

       N       E                     dE             d eps       ncg     rms          rms(c)
...
DAV:   6    -0.192068133613E+04    0.23730E-02   -0.15121E-02  2440   0.211E-01    0.313E-01
DAV:   7    -0.192068017350E+04    0.11626E-02   -0.43076E-03  1776   0.143E-01    0.243E-01
DAV:   8    -0.192067938811E+04    0.78539E-03   -0.21355E-03  1568   0.103E-01    0.157E-01
DAV:   9    -0.192067852287E+04    0.86524E-03   -0.13458E-03  1392   0.108E-01    0.932E-02
DAV:  10    -0.192067824129E+04    0.28159E-03   -0.27643E-03  1704   0.115E-01    0.754E-02
DAV:  11    -0.192067825246E+04   -0.11170E-04   -0.80945E-04  1264   0.497E-02
   1 F= -.19206783E+04 E0= -.19206783E+04  d E =-.190010E-43  mag=     8.0000

  free  energy   TOTEN  =     -1920.67825246 eV
  energy  without entropy=    -1920.67825246  energy(sigma->0) =    -1920.67825246
```

It has 2 electrons more than the nominal charges would give. It started from PET-MAD's structure, with the bonds round one or two ions bent to hold the extra charge, slightly shaken. In 27 steps F fell by 0.35 eV, E0 ended at −1920.6782 eV, and the largest force ended at 0.031 eV/Å. The cell's moment is 8.00 μB, against 8.00 without the defect. The relaxation and the second sampling of k took 135 min of wall time on 16 CPU cores.

Its atoms are H 1, N 2 to 17, V 18 to 25, Se 26 to 57 and Ba 58 to 97. These are the relaxed atoms nearest to the defect, and any others that moved far, with the moments that VASP found in their spheres.

| Atom | From the defect (Å) | Offset x, y, z (Å) | Moved (Å) | Moment (μB) |
|---|---|---|---|---|
| H1 (the defect's) | 0.00 | 0.00 0.00 0.00 |  | 0.00 |
| Ba80 | 2.51 | −2.07 0.06 −1.43 | 0.53 | 0.01 |
| Ba85 | 2.58 | 2.09 0.09 −1.52 | 0.18 | 0.01 |
| Ba94 | 2.64 | −0.06 −2.12 1.57 | 0.21 | 0.00 |
| Ba89 | 2.72 | −0.04 2.21 1.58 | 0.16 | 0.00 |
| Se54 | 3.04 | 2.39 0.05 1.88 | 0.30 | 0.00 |
| Se34 | 3.10 | −2.51 0.06 1.80 | 0.24 | 0.00 |
| Se44 | 3.25 | −0.15 2.71 −1.79 | 0.30 | 0.00 |
| Se48 | 3.29 | −0.19 −2.55 −2.07 | 0.28 | 0.00 |
| N12 | 4.19 | 0.63 0.37 −4.13 | 0.06 | −0.14 |
| V22 | 4.53 | 0.76 −1.46 −4.22 | 0.02 | 1.12 |
| V23 | 4.79 | 0.81 2.28 −4.13 | 0.03 | 0.90 |
| Se52 | 5.09 | 4.46 −2.19 −1.11 | 0.09 | −0.01 |
| Se36 | 5.10 | −4.49 −2.04 −1.31 | 0.33 | 0.00 |
| N17 | 6.58 | −3.90 −1.51 −5.08 | 0.89 | −0.09 |
| Ba87 | 8.78 | −0.10 2.35 8.46 | 0.35 | 0.00 |

VASP's levels round the last filled one were these, in eV.

```
 spin component 1
 k-point     1 :       0.2300    0.2700    0.3330
  band No.  band energies     occupation
    380       2.5756      1.00000
    381       2.6707      1.00000
    382       2.7663      1.00000
    383       2.8360      1.00000
    384       2.8757      1.00000
    385       3.0015      1.00000
    386       3.7546      0.00000
    387       3.8034      0.00000
    388       3.8756      0.00000
    389       4.0069      0.00000
    390       4.0555      0.00000
    391       4.1256      0.00000
 spin component 2
 k-point     1 :       0.2300    0.2700    0.3330
  band No.  band energies     occupation
    372       1.1440      1.00000
    373       1.2291      1.00000
    374       1.2712      1.00000
    375       1.3407      1.00000
    376       1.4440      1.00000
    377       1.5012      1.00000
    378       3.7926      0.00000
    379       3.8368      0.00000
    380       3.9056      0.00000
    381       4.0649      0.00000
    382       4.1237      0.00000
    383       4.1799      0.00000
```

The mean potential at the atoms differs from the perfect cell's so that +0.004 eV is added to each, and the perfect cell's highest filled level, 2.966 eV, is taken away. The shares are from VASP's projections on the atoms.

| Spin | Band | Level (eV) | Filling | Atoms spanned | Largest shares |
|---|---|---|---|---|---|
| up | 385 | 0.04 | 1.00 | 6.2 | V22 30%, V25 21%, V20 12% |
| up | 386 | 0.79 | 0.00 | 44.1 | V25 5%, V19 4%, V18 4% |
| down | 377 | −1.46 | 1.00 | 19 | N12 13%, N13 10%, N10 8% |
| down | 378 | 0.83 | 0.00 | 51.6 | Ba67 4%, Ba68 3%, Ba77 3% |

VASP's potentials at the atoms were these, in eV.

```
       1 -33.7733       2 -67.6129       3 -68.0027       4 -68.0064       5 -67.6273
       6 -67.9615       7 -67.6277       8 -68.1433       9 -67.6856      10 -67.5625
      11 -67.9903      12 -67.9781      13 -67.5699      14 -67.9131      15 -67.6255
      16 -68.1277      17 -67.6636      18 -55.1469      19 -55.3652      20 -55.1373
      21 -55.4172      22 -55.1067      23 -55.3511      24 -55.1880      25 -55.3550
      26 -59.0989      27 -59.0195      28 -59.3226      29 -59.2188      30 -59.1271
      31 -59.2391      32 -59.3328      33 -59.2507      34 -59.0353      35 -59.0061
      36 -59.3209      37 -59.3187      38 -59.1299      39 -59.0478      40 -59.2631
      41 -59.2344      42 -59.0856      43 -58.9499      44 -59.2549      45 -59.2680
      46 -59.1465      47 -58.9993      48 -59.3314      49 -59.1701      50 -59.0838
      51 -58.9834      52 -59.4156      53 -59.2452      54 -58.9476      55 -59.0533
      56 -59.2509      57 -59.2386      58 -42.0777      59 -42.2218      60 -42.4050
      61 -41.9477      62 -42.3078      63 -42.2973      64 -42.2762      65 -42.2866
      66 -41.6165      67 -42.7327      68 -42.2793      69 -42.3503      70 -42.2854
      71 -41.5840      72 -42.2397      73 -42.2032      74 -42.4261      75 -42.3082
      76 -42.0859      77 -42.4271      78 -42.2739      79 -42.1598      80 -42.3557
      81 -42.0466      82 -42.3603      83 -42.0814      84 -42.2326      85 -42.2247
      86 -41.6260      87 -42.6144      88 -42.2512      89 -42.3388      90 -42.3162
      91 -41.6461      92 -42.1224      93 -42.2512      94 -42.3875      95 -42.3135
      96 -41.9710      97 -42.3596
```

The point-charge model gives +0.107 eV for the images. Beyond 6.54 Å the 58 far atoms' potentials differ from the model's by −0.018 V, with a scatter of 0.034 V. So E_corr = 0.107 − (−1)(−0.018) = +0.090 eV.

E_defect − E_perfect = −1920.6782 − (−1920.5785) = −0.100 eV.

With the second sampling of k the same atoms gave this.

```
   1 F= -.19201428E+04 E0= -.19201428E+04  d E =-.325172E-38  mag=     8.0000
```

There the difference is −1920.1428 − (−1920.0327) = −0.110 eV. The error bar is √(0.010² + 0.034² + 0.001²), which is rounded to 0.04 eV.

Against the pure elements, with E_F = 0, E_f = −0.100 + (0.090) − (−3.410) + (−1)(2.986) = 0.41 ± 0.04 eV. It becomes 0.41 − (−0.53) = 0.94 eV when N-rich and 0.41 − (−0.91) = 1.33 eV when N-poor.

##### Its transition levels

Its lowest states cross where E_F = (−0.05 − (−0.39))/1 = 0.34 eV, from +1 to 0.

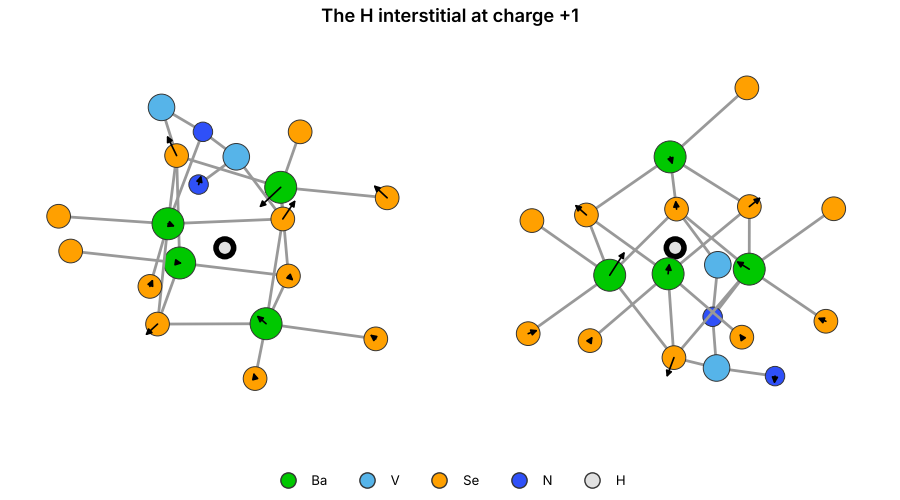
The relaxed atoms within 5.4 Å of the H interstitial at charge +1, in two views. The defect's own atom has a thick black ring. An arrow starts at an atom's new place and shows the move that brought it there, 2 times enlarged, where that is over 0.1 Å.

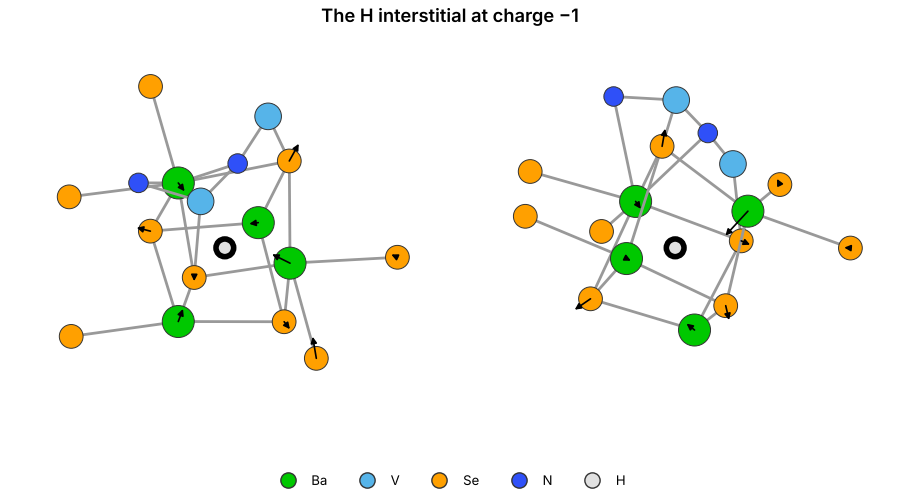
The relaxed atoms within 5.4 Å of the H interstitial at charge −1, in two views. The defect's own atom has a thick black ring. An arrow starts at an atom's new place and shows the move that brought it there, 2 times enlarged, where that is over 0.1 Å.

### All the dopants' energies

| Dopant | Charge | N-rich (eV) | N-poor (eV) | Error bar (eV) |
|---|---|---|---|---|
| Br-on-Se substitute | +1 | 0.55 | −0.61 | 0.03 |
| K-on-Ba substitute | +1 | −0.20 | 0.73 | 0.11 |
| K-on-Ba substitute | 0 | 0.08 | 1.01 | 0.02 |
| K-on-Ba substitute | −1 | 0.53 | 1.47 | 0.03 |
| Ga-on-V substitute | +1 | 0.50 | 1.24 | 0.05 |
| Ga-on-V substitute | 0 | 0.78 | 1.52 | 0.01 |
| Ga-on-V substitute | −1 | 1.65 | 2.38 | 0.04 |
| Nb-on-V substitute | +1 | 0.50 | 0.33 | 0.03 |
| Nb-on-V substitute | 0 | 0.90 | 0.73 | 0.01 |
| Nb-on-V substitute | −1 | 1.80 | 1.63 | 0.12 |
| O-on-N substitute | +1 | −0.16 | −0.16 | 0.03 |
| O-on-N substitute | 0 | 0.33 | 0.33 | 0.03 |
| P-on-Se substitute | +1 | −0.64 | −1.33 | 0.11 |
| P-on-Se substitute | 0 | −0.36 | −1.05 | 0.01 |
| P-on-Se substitute | −1 | 0.17 | −0.52 | 0.03 |
| H interstitial | +1 | 0.14 | 0.52 | 0.19 |
| H interstitial | 0 | 0.48 | 0.86 | 0.01 |
| H interstitial | −1 | 0.94 | 1.33 | 0.04 |

These are for a Fermi level at the valence band's top. A value that stays negative at the crystal's own Fermi level means that the dopant would alloy with it, or form a compound that wasn't counted.

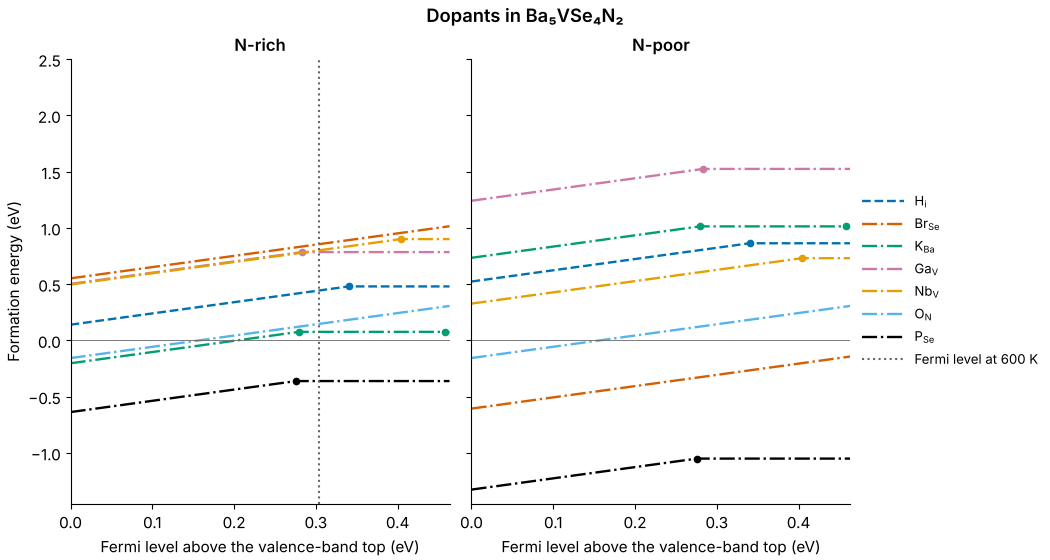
Each dopant's formation energy against the Fermi level, in the lowest of the charge states that gave an energy, under N-rich and N-poor conditions. A line's slope is the charge, and a dot is a transition level. Each dopant is as rich as its element and the binaries that were calculated allow, and its subscript is the site that it takes, or i between the sites. The dotted line is the Fermi level at which the undoped crystal is neutral at 600 K, which is off the axis when N-poor. Lines above 2.5 eV or below −1.5 eV are cut off.

| Dopant | Transition levels (eV above the valence band's top) |
|---|---|
| Br-on-Se substitute | +1 throughout, of the charges tried; at 0 its electron stayed in the band and is taken as free, though another start might trap it |
| K-on-Ba substitute | (+1/0) at 0.28 ± 0.11; (0/−1) at 0.46 ± 0.02 |
| Ga-on-V substitute | (+1/0) at 0.28 ± 0.05 |
| Nb-on-V substitute | (+1/0) at 0.40 ± 0.02 |
| O-on-N substitute | +1 throughout, of the charges tried |
| P-on-Se substitute | (+1/0) at 0.28 ± 0.11 |
| H interstitial | (+1/0) at 0.34 ± 0.18 |

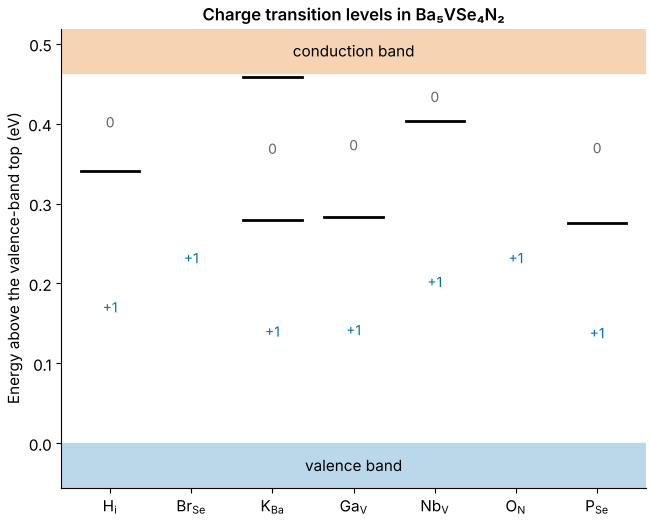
Each dopant's transition levels in the gap, as black bars, with the charge that it takes for a Fermi level between them. Only some charges were tried, so a level can be missing, most of all for a dear defect. One without a bar keeps one of those charges across the gap, and a range too narrow for a label has none.

### What doping would give

For each dopant the neutrality of the crystal was solved again, with 1.0×10¹⁸ of its atoms per cm³ put in whether or not they would dissolve. The native defects reach equilibrium with them at 600 K, and all are then frozen and cooled to 300 K. Where native defects are cheap they take up a dopant's charge, and the carriers stay near the undoped crystal's, which has 1.9×10¹⁵ holes and 1.3×10¹⁶ electrons per cm³ when N-rich and 3.3×10¹¹ holes and 7.6×10¹⁹ electrons per cm³ when N-poor.

| Dopant | Condition | Fermi level at 600 K (eV) | Commonest native defect (cm⁻³) | Fermi level at 300 K (eV) | Free holes (cm⁻³) | Free electrons (cm⁻³) | Self-trapped carriers (cm⁻³) | The sought free carrier, middle 68% of 150 draws from the error bars |
|---|---|---|---|---|---|---|---|---|
| Br-on-Se substitute | N-rich | 0.30 | N-on-Se antisite, 7.0×10²⁰ | 0.30 | 1.9×10¹⁵ | 1.4×10¹⁶ | not calculated | electrons, 3.3×10¹⁵ to 1.6×10¹⁷ |
| Br-on-Se substitute | N-poor | 0.53 | N-on-Se antisite, 7.0×10²⁰ | 0.52 | 3.3×10¹¹ | 7.6×10¹⁹ | not calculated | electrons, 2.9×10¹⁹ to 1.8×10²⁰ |
| K-on-Ba substitute | N-rich | 0.30 | N-on-Se antisite, 7.0×10²⁰ | 0.30 | 1.9×10¹⁵ | 1.3×10¹⁶ | not calculated | holes, 1.4×10¹⁴ to 3.6×10¹⁵ |
| K-on-Ba substitute | N-poor | 0.53 | N-on-Se antisite, 7.0×10²⁰ | 0.52 | 3.3×10¹¹ | 7.5×10¹⁹ | not calculated | holes, 1.4×10¹¹ to 9.8×10¹¹ |
| Ga-on-V substitute | N-rich | 0.30 | N-on-Se antisite, 7.0×10²⁰ | 0.30 | 1.9×10¹⁵ | 1.4×10¹⁶ | not calculated | electrons, 6.9×10¹⁵ to 1.8×10¹⁷ |
| Ga-on-V substitute | N-poor | 0.53 | N-on-Se antisite, 7.0×10²⁰ | 0.52 | 3.3×10¹¹ | 7.6×10¹⁹ | not calculated | electrons, 2.6×10¹⁹ to 1.8×10²⁰ |
| Nb-on-V substitute | N-rich | 0.30 | N-on-Se antisite, 7.0×10²⁰ | 0.30 | 1.9×10¹⁵ | 1.4×10¹⁶ | not calculated | electrons, 6.9×10¹⁵ to 1.8×10¹⁷ |
| Nb-on-V substitute | N-poor | 0.53 | N-on-Se antisite, 7.0×10²⁰ | 0.52 | 3.3×10¹¹ | 7.6×10¹⁹ | not calculated | electrons, 2.6×10¹⁹ to 1.8×10²⁰ |
| O-on-N substitute | N-rich | 0.30 | N-on-Se antisite, 7.0×10²⁰ | 0.30 | 1.9×10¹⁵ | 1.4×10¹⁶ | not calculated | electrons, 3.5×10¹⁵ to 1.6×10¹⁷ |
| O-on-N substitute | N-poor | 0.53 | N-on-Se antisite, 7.0×10²⁰ | 0.52 | 3.3×10¹¹ | 7.6×10¹⁹ | not calculated | electrons, 2.4×10¹⁹ to 2.1×10²⁰ |
| P-on-Se substitute | N-rich | 0.30 | N-on-Se antisite, 7.0×10²⁰ | 0.30 | 1.9×10¹⁵ | 1.3×10¹⁶ | not calculated | electrons, 6.9×10¹⁵ to 1.8×10¹⁷ |
| P-on-Se substitute | N-poor | 0.53 | N-on-Se antisite, 7.0×10²⁰ | 0.52 | 3.3×10¹¹ | 7.6×10¹⁹ | not calculated | electrons, 2.6×10¹⁹ to 1.8×10²⁰ |
| H interstitial | N-rich | 0.30 | N-on-Se antisite, 7.0×10²⁰ | 0.30 | 1.9×10¹⁵ | 1.4×10¹⁶ | not calculated | electrons, 6.9×10¹⁵ to 1.8×10¹⁷ |
| H interstitial | N-poor | 0.53 | N-on-Se antisite, 7.0×10²⁰ | 0.52 | 3.3×10¹¹ | 7.5×10¹⁹ | not calculated | electrons, 2.6×10¹⁹ to 1.8×10²⁰ |

### Limits

Each dopant was tried on one site, from one start for each charge, and all of hydrogen's charges started from its neutral structure, with +1 also started as a proton on the one anion nearest to that. One that would rather sit elsewhere, or pair with a native defect, could compensate itself, and that wasn't tested. The error bars leave out the cell's size and the functional.

Further known sources of error: forms, sites, paths or phases that the search missed.

## Bound pairs of defects in polymorph S8 of Ba₅VSe₄N₂

Defects of opposite charge attract, and two antisites that undo each other can sit side by side. So the cheapest neutral exchanges or pairs of vacancies were put in one cell and relaxed, the first on its chosen site and the second on the nearest site of its kind. A vacancy near its own interstitial wasn't tried. Such a pair may heal, but where it doesn't it can be much cheaper than the two apart. Such a cell is neutral, but its dipole still meets its images. That is taken away as for two point charges, of the size that the two have when apart, in the static permittivity, and half of it joins the error bar, taken at their nominal charges if those are larger.

The supercell of 96 atoms, the settings of VASP's r²SCAN+rVV10+U, the formation energy and the crystal's chemical potentials are those of the native point defects. There the perfect cell's energy was −1920.5785 eV, and the band edges gave E_v = 2.986 eV and a gap of 0.46 eV.

### The N-on-Se antisite with the Se-on-N antisite

The two sites are 3.38 Å apart in the perfect crystal. VASP printed this energy after each step of the relaxation, in eV, and then these last iterations.

```
   1 F= -.19093666E+04 E0= -.19093666E+04  d E =-.576407E-11  mag=     8.0010
   1 F= -.19138020E+04 E0= -.19138020E+04  d E =-.191380E+04  mag=     8.0016
   2 F= -.19165121E+04 E0= -.19165121E+04  d E =-.191651E+04  mag=     7.9984
   3 F= -.19179078E+04 E0= -.19179078E+04  d E =-.191791E+04  mag=     8.0011
   4 F= -.19182291E+04 E0= -.19182291E+04  d E =-.191823E+04  mag=     8.0005
   5 F= -.19183619E+04 E0= -.19183619E+04  d E =-.191836E+04  mag=     7.9994
   6 F= -.19184102E+04 E0= -.19184102E+04  d E =-.191841E+04  mag=     8.0000
   7 F= -.19184338E+04 E0= -.19184338E+04  d E =-.191843E+04  mag=     8.0005
   8 F= -.19184436E+04 E0= -.19184436E+04  d E =-.191844E+04  mag=     8.0016
   9 F= -.19184500E+04 E0= -.19184500E+04  d E =-.191845E+04  mag=     7.9982
  10 F= -.19184535E+04 E0= -.19184535E+04  d E =-.191845E+04  mag=     8.0004
  11 F= -.19184560E+04 E0= -.19184560E+04  d E =-.191846E+04  mag=     8.0012
  12 F= -.19184567E+04 E0= -.19184567E+04  d E =-.191846E+04  mag=     8.0010
  13 F= -.19184574E+04 E0= -.19184574E+04  d E =-.191846E+04  mag=     8.0009
  14 F= -.19184578E+04 E0= -.19184578E+04  d E =-.191846E+04  mag=     8.0003
   1 F= -.19184581E+04 E0= -.19184581E+04  d E =-.549430E-14  mag=     8.0000

       N       E                     dE             d eps       ncg     rms          rms(c)
...
DAV:   2    -0.191848122588E+04    0.11862E-01   -0.76823E-02  1680   0.570E-01    0.683E-01
DAV:   3    -0.191846684636E+04    0.14380E-01   -0.17905E-02  1720   0.303E-01    0.442E-01
DAV:   4    -0.191845748400E+04    0.93624E-02   -0.43302E-02  1712   0.412E-01    0.149E-01
DAV:   5    -0.191845842867E+04   -0.94467E-03   -0.11137E-02  1920   0.173E-01    0.171E-01
DAV:   6    -0.191845823243E+04    0.19624E-03   -0.13338E-03  1408   0.645E-02    0.113E-01
DAV:   7    -0.191845813670E+04    0.95733E-04   -0.33792E-04   928   0.464E-02
   1 F= -.19184581E+04 E0= -.19184581E+04  d E =-.549430E-14  mag=     8.0000

  free  energy   TOTEN  =     -1918.45813670 eV
  energy  without entropy=    -1918.45813670  energy(sigma->0) =    -1918.45813670
```

With the other k-point the same atoms gave this.

```
   1 F= -.19179216E+04 E0= -.19179216E+04  d E =-.394050E-11  mag=     8.0001
```

Among the native defects, the two relaxed states gave these values.

| State | E_defect − E_perfect (eV) | Far atoms' constant (V) | E_corr (eV) | E_f against the pure elements, at E_F = 0 (eV) |
|---|---|---|---|---|
| N-on-Se antisite at 0 | 6.740 | 0.000 | 0.000 | 1.50 |
| Se-on-N antisite at 0 | −6.608 | 0.000 | 0.000 | −1.37 |

The pair's cell lies −1918.4581 − (−1920.5785) = 2.120 eV from the perfect one, and its largest force ended at 0.030 eV/Å. The relaxation and the second sampling of k took 109 min of wall time on 16 CPU cores. Far apart the two are cheapest at charges 0 and 0, where they cost (6.740) + (0.000) + (−6.608) + (0.000) = 0.132 eV, counting each one's difference and its correction. Their binding energy is 0.132 − (2.120) = −1.99 ± 0.02 eV, where a positive value means that they attract. The error bar covers the k-points, the corrections and the three relaxations, and leaves out strain between images and the functional. An exchange adds and removes nothing, so the pair costs 2.12 eV under any conditions.

### The Ba vacancy with the Se vacancy

The two sites are 3.17 Å apart in the perfect crystal. VASP printed this energy after each step of the relaxation, in eV, and then these last iterations.

```
   1 F= -.18725931E+04 E0= -.18725931E+04  d E =-.109758E-13  mag=     7.9999
   1 F= -.18731512E+04 E0= -.18731512E+04  d E =-.187315E+04  mag=     8.0000
   2 F= -.18733170E+04 E0= -.18733170E+04  d E =-.187332E+04  mag=     8.0000
   3 F= -.18734055E+04 E0= -.18734055E+04  d E =-.187341E+04  mag=     8.0000
   4 F= -.18734514E+04 E0= -.18734514E+04  d E =-.187345E+04  mag=     8.0000
   5 F= -.18734754E+04 E0= -.18734754E+04  d E =-.187348E+04  mag=     8.0000
   6 F= -.18734874E+04 E0= -.18734874E+04  d E =-.187349E+04  mag=     8.0000
   7 F= -.18734939E+04 E0= -.18734939E+04  d E =-.187349E+04  mag=     8.0000
   8 F= -.18734982E+04 E0= -.18734982E+04  d E =-.187350E+04  mag=     8.0000
   9 F= -.18735008E+04 E0= -.18735008E+04  d E =-.187350E+04  mag=     8.0000
  10 F= -.18735019E+04 E0= -.18735019E+04  d E =-.187350E+04  mag=     8.0000
  11 F= -.18735024E+04 E0= -.18735024E+04  d E =-.187350E+04  mag=     8.0000
  12 F= -.18735028E+04 E0= -.18735028E+04  d E =-.187350E+04  mag=     8.0000
   1 F= -.18735034E+04 E0= -.18735034E+04  d E =-.397548E-12  mag=     8.0000

       N       E                     dE             d eps       ncg     rms          rms(c)
...
DAV:   3    -0.187351774349E+04    0.18225E-01   -0.20211E-02  1664   0.343E-01    0.501E-01
DAV:   4    -0.187350279545E+04    0.14948E-01   -0.60480E-02  1660   0.530E-01    0.188E-01
DAV:   5    -0.187350416029E+04   -0.13648E-02   -0.19524E-02  1784   0.230E-01    0.203E-01
DAV:   6    -0.187350373009E+04    0.43020E-03   -0.23805E-03  1720   0.878E-02    0.131E-01
DAV:   7    -0.187350350883E+04    0.22127E-03   -0.62274E-04  1112   0.558E-02    0.978E-02
DAV:   8    -0.187350336174E+04    0.14709E-03   -0.26537E-04   888   0.463E-02
   1 F= -.18735034E+04 E0= -.18735034E+04  d E =-.397548E-12  mag=     8.0000

  free  energy   TOTEN  =     -1873.50336174 eV
  energy  without entropy=    -1873.50336174  energy(sigma->0) =    -1873.50336174
```

With the other k-point the same atoms gave this.

```
   1 F= -.18729883E+04 E0= -.18729883E+04  d E =-.185248E-12  mag=     8.0002
```

Among the native defects, the two relaxed states gave these values.

| State | E_defect − E_perfect (eV) | Far atoms' constant (V) | E_corr (eV) | E_f against the pure elements, at E_F = 0 (eV) |
|---|---|---|---|---|
| Ba vacancy at −1 | 32.176 | 0.111 | 0.218 | 3.21 |
| Se vacancy at +1 | 15.067 | 0.065 | 0.042 | 3.94 |

The pair's cell lies −1873.5034 − (−1920.5785) = 47.075 eV from the perfect one, and its largest force ended at 0.037 eV/Å. The relaxation and the second sampling of k took 105 min of wall time on 16 CPU cores. Far apart the two are cheapest at charges −1 and +1, where they cost (32.176) + (0.218) + (15.067) + (0.042) = 47.503 eV, counting each one's difference and its correction. Two such point charges attract by 0.357 eV among their images and by 0.345 eV alone, so +0.012 eV is added to the pair's cell. Their binding energy is 47.503 − (47.087) = 0.42 ± 0.09 eV, where a positive value means that they attract. The error bar covers the k-points, the corrections and the three relaxations, and leaves out strain between images and the functional. With the removed atoms returned to their reservoirs, the pair costs 2.28 eV when N-rich and 2.28 eV when N-poor.

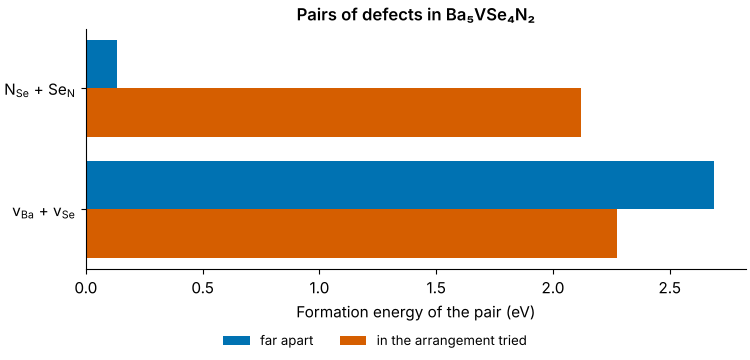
Each neutral pair's formation energy with its two defects far apart, and with the second on the nearest site of its kind to the first one's chosen site, which needn't be the closest pair in the crystal. The difference is their binding energy. A subscript is the site.

One arrangement of each pair was tried: the first defect on its chosen site, and the second on the nearest to that, which needn't be its own best. Another may bind more strongly. Only one start was given to the spins, and they needn't have ended as in the lone defects.

## Optical transitions of the defects in polymorph S8 of Ba₅VSe₄N₂

Light moves an electron faster than the atoms can follow. So a defect absorbs at its level's distance from a band plus the energy by which its new charge then relaxes, and emits at that distance less the relaxation of its old one. Each of those relaxation energies needs one charge calculated with the atoms where the other charge had left them.

The supercell of 96 atoms, the settings of VASP's r²SCAN+rVV10+U, the formation energy and the crystal's chemical potentials are those of the native point defects. There the perfect cell's energy was −1920.5785 eV, and the band edges gave E_v = 2.986 eV and a gap of 0.46 eV.

In such a cell the atoms screen the old charge q′, and only the electrons screen the new one, q. A unit charge's images cost 0.2748 eV with the electronic permittivity (the mean over directions of the one that DFT gave for the dielectric response, with principal values of 5.13, 5.13 and 5.13) and 0.1072 eV with the static one, so the relaxed atoms hold a charge p = −q′(1 − 0.1072/0.2748). After Gake, Kumagai, Freysoldt and Oba, the correction is then the old charge's own, less 0.2748(q′ + p)², plus 0.2748(q + p)², less (q + p)C + (q − q′)C′. C is the constant by which the sudden change of potential at the far atoms differs from a point charge's, and C′ is the old charge's such constant, from its table. That point charge is put on the atom with the largest share of the orbital, if that is over a quarter, and otherwise on the defect. A transition's error bar has those two constants' scatter and the two states' change with k. Levels in the gap were taken with common defects first. The list needn't be complete, and some of its defects may be rare.

### The N-on-Se antisite (+1/0)

Among the native defects, the two relaxed states gave these values.

| State | E_defect − E_perfect (eV) | Far atoms' constant (V) | E_corr (eV) | E_f against the pure elements, at E_F = 0 (eV) |
|---|---|---|---|---|
| N-on-Se antisite at +1 | 3.453 | 0.099 | 0.008 | 1.21 |
| N-on-Se antisite at 0 | 6.740 | 0.000 | 0.000 | 1.50 |

At charge +1, with the atoms of charge 0, VASP ended with these iterations and levels, in eV.

```
       N       E                     dE             d eps       ncg     rms          rms(c)
...
DAV:  18    -0.191674018946E+04   -0.12774E-02   -0.87477E-03  1912   0.172E-01    0.520E-01
DAV:  19    -0.191674315570E+04   -0.29662E-02   -0.19906E-02  1912   0.237E-01    0.311E-01
DAV:  20    -0.191674443689E+04   -0.12812E-02   -0.88203E-03  1936   0.174E-01    0.226E-01
DAV:  21    -0.191674454176E+04   -0.10486E-03   -0.25068E-03  1656   0.792E-02    0.177E-01
DAV:  22    -0.191674469772E+04   -0.15597E-03   -0.20640E-03  1744   0.962E-02    0.122E-01
DAV:  23    -0.191674473806E+04   -0.40341E-04   -0.14802E-03  1448   0.693E-02
   1 F= -.19167447E+04 E0= -.19167447E+04  d E =-.537390E-15  mag=     6.0000

  free  energy   TOTEN  =     -1916.74473806 eV
  energy  without entropy=    -1916.74473806  energy(sigma->0) =    -1916.74473806

 spin component 1
 k-point     1 :       0.2300    0.2700    0.3330
  band No.  band energies     occupation
    377       2.0549      1.00000
    378       2.3316      1.00000
    379       2.4715      1.00000
    380       2.6061      1.00000
    381       2.6570      1.00000
    382       2.8732      1.00000
    383       3.1888      0.00000
    384       3.4629      0.00000
    385       3.6699      0.00000
    386       3.7511      0.00000
    387       3.8211      0.00000
    388       3.8486      0.00000
 spin component 2
 k-point     1 :       0.2300    0.2700    0.3330
  band No.  band energies     occupation
    371       1.0738      1.00000
    372       1.1076      1.00000
    373       1.1353      1.00000
    374       1.2051      1.00000
    375       1.3269      1.00000
    376       1.3648      1.00000
    377       3.5276      0.00000
    378       3.6699      0.00000
    379       3.8089      0.00000
    380       3.8603      0.00000
    381       3.8981      0.00000
    382       3.9612      0.00000
```

This single point took 9 min of wall time on 16 CPU cores. Its potentials at the atoms were these, and are compared with those of the old charge's relaxed cell. Its atoms are N 1 to 17, V 18 to 25, Se 26 to 56 and Ba 57 to 96.

```
       1 -67.6182       2 -68.0711       3 -68.0151       4 -67.7068       5 -68.0862
       6 -67.7247       7 -68.2345       8 -67.8974       9 -68.3921      10 -68.5636
      11 -68.7709      12 -67.9733      13 -68.2808      14 -67.9184      15 -68.3681
      16 -67.7766      17 -67.8841      18 -55.2295      19 -55.4743      20 -55.6366
      21 -55.4563      22 -56.5569      23 -56.0409      24 -55.2517      25 -56.1548
      26 -59.0983      27 -58.8856      28 -59.2925      29 -59.1585      30 -59.1262
      31 -59.0721      32 -59.3678      33 -59.1650      34 -59.0328      35 -58.8657
      36 -59.4059      37 -59.1964      38 -59.0271      39 -58.9673      40 -59.3880
      41 -59.1341      42 -59.0304      43 -58.8791      44 -59.5060      45 -59.2263
      46 -59.0954      47 -59.0577      48 -59.8032      49 -59.1802      50 -59.0333
      51 -58.9076      52 -59.3017      53 -59.1429      54 -58.8328      55 -59.3088
      56 -59.2613      57 -42.0940      58 -42.1287      59 -42.0917      60 -42.1226
      61 -42.2563      62 -42.1265      63 -42.2501      64 -42.3083      65 -41.7088
      66 -42.6197      67 -42.1442      68 -42.3043      69 -42.3587      70 -41.7121
      71 -42.0841      72 -42.0847      73 -42.3711      74 -42.4082      75 -42.2479
      76 -42.3680      77 -42.0800      78 -42.2404      79 -42.5298      80 -42.2184
      81 -42.3648      82 -42.1314      83 -42.2355      84 -42.5519      85 -42.0630
      86 -42.6040      87 -42.1448      88 -42.3328      89 -42.4821      90 -41.9127
      91 -42.3238      92 -42.1566      93 -42.4109      94 -42.4005      95 -42.2623
      96 -42.4439
```

Here p = 0.000, and C = 0.089 V with a scatter of 0.155 V, so the correction is 0.000 − 0.2748 × (0.000)² + 0.2748 × (1.000)² − (1.000)(0.089) − (+1)(0.000) = +0.185 eV. Charge +1 then relaxes by (−1916.7447 + (0.185)) − (−1917.1257 + (0.008)) = 0.56 eV.

At charge 0, with the atoms of charge +1, VASP ended with these iterations and levels, in eV.

```
       N       E                     dE             d eps       ncg     rms          rms(c)
...
DAV:  16    -0.191357497907E+04   -0.17487E-02   -0.55055E-02  2096   0.515E-01    0.538E-01
DAV:  17    -0.191357628615E+04   -0.13071E-02   -0.31109E-02  2000   0.294E-01    0.478E-01
DAV:  18    -0.191357606121E+04    0.22494E-03   -0.50055E-03  1752   0.121E-01    0.359E-01
DAV:  19    -0.191357476329E+04    0.12979E-02   -0.13704E-02  1872   0.286E-01    0.203E-01
DAV:  20    -0.191357477754E+04   -0.14254E-04   -0.84135E-03  1912   0.146E-01    0.152E-01
DAV:  21    -0.191357467327E+04    0.10427E-03   -0.17412E-03  1544   0.655E-02
   1 F= -.19135747E+04 E0= -.19135747E+04  d E =-.110558E-11  mag=     7.0001

  free  energy   TOTEN  =     -1913.57467327 eV
  energy  without entropy=    -1913.57467327  energy(sigma->0) =    -1913.57467327

 spin component 1
 k-point     1 :       0.2300    0.2700    0.3330
  band No.  band energies     occupation
    378       2.6453      1.00000
    379       2.7821      1.00000
    380       2.8489      1.00000
    381       2.9250      1.00000
    382       3.0194      1.00000
    383       3.4765      1.00000
    384       3.6693      0.00000
    385       3.7520      0.00000
    386       3.7938      0.00000
    387       3.8939      0.00000
    388       3.9600      0.00000
    389       3.9911      0.00000
 spin component 2
 k-point     1 :       0.2300    0.2700    0.3330
  band No.  band energies     occupation
    371       1.2403      1.00000
    372       1.3279      1.00000
    373       1.4007      1.00000
    374       1.4548      1.00000
    375       1.5711      1.00000
    376       1.6558      1.00000
    377       3.6838      0.00000
    378       3.7659      0.00000
    379       3.8057      0.00000
    380       3.9828      0.00000
    381       4.0045      0.00000
    382       4.0489      0.00000
```

This single point took 14 min of wall time on 16 CPU cores. Its potentials at the atoms were these, and are compared with those of the old charge's relaxed cell. Its atoms are N 1 to 17, V 18 to 25, Se 26 to 56 and Ba 57 to 96.

```
       1 -67.5344       2 -67.9358       3 -67.8889       4 -67.5765       5 -67.9464
       6 -67.4862       7 -67.9530       8 -67.5162       9 -67.5977      10 -67.8010
      11 -67.9709      12 -67.5458      13 -67.8704      14 -67.8104      15 -68.1770
      16 -67.5487      17 -67.5945      18 -55.2040      19 -55.3080      20 -55.4951
      21 -54.8737      22 -55.0971      23 -55.3015      24 -54.8793      25 -55.7717
      26 -59.2089      27 -59.1372      28 -59.2297      29 -59.2278      30 -59.2665
      31 -59.2848      32 -59.3467      33 -59.2791      34 -59.1447      35 -59.1009
      36 -59.2582      37 -59.2914      38 -59.1888      39 -59.1662      40 -59.3469
      41 -59.2524      42 -59.1628      43 -59.0730      44 -59.2598      45 -59.3213
      46 -59.2093      47 -59.2488      48 -59.3280      49 -59.2245      50 -59.1757
      51 -59.0952      52 -59.3556      53 -59.2306      54 -59.0519      55 -59.1842
      56 -59.2850      57 -42.2927      58 -42.2480      59 -41.9682      60 -41.9684
      61 -42.3443      62 -42.3643      63 -42.4096      64 -42.2754      65 -41.6346
      66 -42.7498      67 -42.3567      68 -42.4625      69 -42.2634      70 -41.5102
      71 -42.2365      72 -42.3032      73 -42.5639      74 -42.3326      75 -42.1638
      76 -42.4620      77 -42.3030      78 -42.3374      79 -42.4050      80 -41.9538
      81 -42.5233      82 -42.3259      83 -42.3693      84 -42.3085      85 -41.6867
      86 -42.6878      87 -42.3550      88 -42.4183      89 -42.3123      90 -41.7131
      91 -42.2791      92 -42.3457      93 -42.4775      94 -42.2689      95 -42.0231
      96 -42.4953
```

Here p = −0.610, and C = −0.035 V with a scatter of 0.031 V, so the correction is 0.008 − 0.2748 × (0.390)² + 0.2748 × (−0.610)² − (−0.610)(−0.035) − (−1)(0.099) = +0.146 eV. Charge 0 then relaxes by (−1913.5747 + (0.146)) − (−1913.8384 + (0.000)) = 0.41 eV.

The level is the difference of the two formation energies, 1.50 − (1.21) = 0.29 eV above the valence band. Between the two relaxed structures the atoms move by ΔQ = √(Σ m Δr²) = 3.09 amu^½ Å, and the furthest by 0.13 Å. ΔQ counts only the supercell's atoms, so the frequency takes the relaxation energies E′ before any correction, 0.381 eV at charge +1 and 0.264 eV at 0. Taking that one coordinate as harmonic, ħω = ħ√(2E′)/ΔQ is then 18.3 and 15.2 meV. The Huang–Rhys factors, the corrected energies over those, are 30.6 and 27.0. An emission band's width is √(8 ln 2) S_g ħω_g √(coth(ħω_e/2kT)/S_e), where g is the state that it ends in and e the one that it starts from.

| The carrier comes from or goes to the | Zero-phonon line (eV) | Absorption (eV) | Emission (eV) | Width at 300 K (eV) |
|---|---|---|---|---|
| conduction band | 0.46 − 0.29 = 0.17 | 0.17 + 0.56 = 0.73 ± 0.16 | 0.17 − 0.41 = −0.24 ± 0.10 (so no light) |  |
| valence band | 0.29 | 0.29 + 0.41 = 0.70 ± 0.10 | 0.29 − 0.56 = −0.26 ± 0.16 (so no light) |  |

### The N interstitial (0/−1)

Among the native defects, the two relaxed states gave these values.

| State | E_defect − E_perfect (eV) | Far atoms' constant (V) | E_corr (eV) | E_f against the pure elements, at E_F = 0 (eV) |
|---|---|---|---|---|
| N interstitial at 0 | −9.154 | 0.000 | 0.000 | −0.24 |
| N interstitial at −1 | −5.963 | −0.009 | 0.099 | 0.07 |

At charge 0, with the atoms of charge −1, VASP ended with these iterations and levels, in eV.

```
       N       E                     dE             d eps       ncg     rms          rms(c)
...
DAV:  17    -0.192949641380E+04   -0.42819E-02   -0.29093E-02  1992   0.295E-01    0.596E-01
DAV:  18    -0.192949883449E+04   -0.24207E-02   -0.95524E-03  1856   0.179E-01    0.463E-01
DAV:  19    -0.192950125891E+04   -0.24244E-02   -0.10301E-02  1952   0.213E-01    0.264E-01
DAV:  20    -0.192950232016E+04   -0.10612E-02   -0.73793E-03  1928   0.150E-01    0.179E-01
DAV:  21    -0.192950264098E+04   -0.32082E-03   -0.16318E-03  1424   0.698E-02    0.135E-01
DAV:  22    -0.192950279243E+04   -0.15145E-03   -0.64385E-04  1120   0.542E-02
   1 F= -.19295028E+04 E0= -.19295028E+04  d E =-.713817E-15  mag=     5.0000

  free  energy   TOTEN  =     -1929.50279243 eV
  energy  without entropy=    -1929.50279243  energy(sigma->0) =    -1929.50279243

 spin component 1
 k-point     1 :       0.2300    0.2700    0.3330
  band No.  band energies     occupation
    380       2.1846      1.00000
    381       2.2069      1.00000
    382       2.2947      1.00000
    383       2.4003      1.00000
    384       2.5508      1.00000
    385       2.5933      1.00000
    386       3.0661      0.00000
    387       3.6294      0.00000
    388       3.7559      0.00000
    389       3.8115      0.00000
    390       3.8826      0.00000
    391       3.9197      0.00000
 spin component 2
 k-point     1 :       0.2300    0.2700    0.3330
  band No.  band energies     occupation
    375       1.1605      1.00000
    376       1.2112      1.00000
    377       1.2721      1.00000
    378       1.4236      1.00000
    379       1.6420      1.00000
    380       2.2563      1.00000
    381       3.7582      0.00000
    382       3.8171      0.00000
    383       3.8769      0.00000
    384       3.9326      0.00000
    385       3.9763      0.00000
    386       4.0169      0.00000
```

This single point took 9 min of wall time on 16 CPU cores. Its potentials at the atoms were these, and are compared with those of the old charge's relaxed cell. Its atoms are N 1 to 17, V 18 to 25, Se 26 to 57 and Ba 58 to 97.

```
       1 -67.8542       2 -68.1126       3 -68.2443       4 -67.7666       5 -68.1430
       6 -67.8173       7 -68.0867       8 -68.1207       9 -68.1478      10 -68.6267
      11 -68.5258      12 -67.8493      13 -68.1309      14 -67.9397      15 -68.5159
      16 -67.3589      17 -67.4380      18 -55.9720      19 -55.5939      20 -55.7136
      21 -55.8444      22 -56.1938      23 -55.7952      24 -55.5022      25 -55.9142
      26 -59.0769      27 -58.8955      28 -59.3453      29 -58.9481      30 -59.1039
      31 -59.0935      32 -59.5818      33 -59.2009      34 -58.9244      35 -58.8927
      36 -58.4899      37 -59.2723      38 -58.9549      39 -58.8503      40 -59.3576
      41 -59.0677      42 -58.9010      43 -58.8942      44 -59.4065      45 -59.2519
      46 -59.0062      47 -58.8487      48 -59.6289      49 -59.0726      50 -59.0385
      51 -58.9020      52 -59.6383      53 -59.1446      54 -59.0618      55 -58.9673
      56 -59.3215      57 -59.2476      58 -41.9243      59 -41.7979      60 -42.5172
      61 -42.1403      62 -42.3739      63 -42.1307      64 -42.2282      65 -42.1824
      66 -41.7294      67 -42.6634      68 -42.1659      69 -42.2613      70 -42.1662
      71 -41.4206      72 -42.2302      73 -42.0737      74 -42.3857      75 -42.4670
      76 -42.2671      77 -42.3041      78 -42.1497      79 -42.1863      80 -41.9487
      81 -42.1180      82 -42.3407      83 -42.0699      84 -42.2213      85 -42.4611
      86 -41.9437      87 -41.7999      88 -42.0773      89 -42.2132      90 -42.4713
      91 -41.9316      92 -42.2673      93 -42.1265      94 -42.4101      95 -42.2193
      96 -42.0554      97 -42.2206
```

Here p = 0.610, and C = 0.030 V with a scatter of 0.047 V, so the correction is 0.099 − 0.2748 × (−0.390)² + 0.2748 × (0.610)² − (0.610)(0.030) − (+1)(−0.009) = +0.150 eV. Charge 0 then relaxes by (−1929.5028 + (0.150)) − (−1929.7329 + (0.000)) = 0.38 eV. At these atoms the hole is spread widely enough to count as a band's, so the defect's own relaxation energy may be larger than this.

At charge −1, with the atoms of charge 0, VASP ended with these iterations and levels, in eV.

```
       N       E                     dE             d eps       ncg     rms          rms(c)
...
DAV:  18    -0.192609030462E+04   -0.12631E-02   -0.71859E-03  1840   0.152E-01    0.375E-01
DAV:  19    -0.192609151263E+04   -0.12080E-02   -0.15222E-02  1952   0.238E-01    0.243E-01
DAV:  20    -0.192609207881E+04   -0.56618E-03   -0.59487E-03  1864   0.121E-01    0.197E-01
DAV:  21    -0.192609243316E+04   -0.35434E-03   -0.21277E-03  1520   0.678E-02    0.157E-01
DAV:  22    -0.192609285618E+04   -0.42302E-03   -0.21231E-03  1504   0.657E-02    0.114E-01
DAV:  23    -0.192609301076E+04   -0.15459E-03   -0.92634E-04  1264   0.597E-02
   1 F= -.19260930E+04 E0= -.19260930E+04  d E =-.583504E-07  mag=     5.9999

  free  energy   TOTEN  =     -1926.09301076 eV
  energy  without entropy=    -1926.09301071  energy(sigma->0) =    -1926.09301073

 spin component 1
 k-point     1 :       0.2300    0.2700    0.3330
  band No.  band energies     occupation
    381       2.5086      1.00000
    382       2.6925      1.00000
    383       2.7603      1.00000
    384       2.8101      1.00000
    385       2.9806      1.00000
    386       3.6080      1.00000
    387       3.7475      0.00000
    388       3.7980      0.00000
    389       3.8712      0.00000
    390       3.9499      0.00000
    391       4.0098      0.00000
    392       4.1054      0.00000
 spin component 2
 k-point     1 :       0.2300    0.2700    0.3330
  band No.  band energies     occupation
    375       1.3024      1.00000
    376       1.3679      1.00000
    377       1.4795      1.00000
    378       1.5924      1.00000
    379       1.7315      1.00000
    380       2.3704      1.00000
    381       3.7435      0.00000
    382       3.8102      0.00000
    383       3.8800      0.00000
    384       4.0291      0.00000
    385       4.0633      0.00000
    386       4.1366      0.00000
```

This single point took 15 min of wall time on 16 CPU cores. Its potentials at the atoms were these, and are compared with those of the old charge's relaxed cell. Its atoms are N 1 to 17, V 18 to 25, Se 26 to 57 and Ba 58 to 97.

```
       1 -67.7819       2 -68.0351       3 -68.1811       4 -67.6144       5 -67.9479
       6 -67.5488       7 -67.8170       8 -67.6684       9 -67.5120      10 -67.9795
      11 -67.8774      12 -67.5309      13 -67.8632      14 -67.5655      15 -68.1391
      16 -67.2136      17 -67.3316      18 -55.8774      19 -55.4302      20 -55.0804
      21 -55.7274      22 -55.0575      23 -55.1229      24 -55.1708      25 -55.3418
      26 -59.1846      27 -59.1040      28 -59.2955      29 -59.0460      30 -59.2259
      31 -59.2839      32 -59.5783      33 -59.2606      34 -59.0553      35 -59.1156
      36 -58.5289      37 -59.3709      38 -59.1301      39 -59.0509      40 -59.2311
      41 -59.1888      42 -59.0434      43 -59.1285      44 -59.2071      45 -59.2852
      46 -59.1492      47 -59.0485      48 -59.2948      49 -59.1394      50 -59.1562
      51 -59.0829      52 -59.4377      53 -59.1788      54 -59.1536      55 -59.1517
      56 -59.2566      57 -59.2568      58 -42.1319      59 -41.9540      60 -42.4506
      61 -41.9490      62 -42.5704      63 -42.3370      64 -42.3541      65 -42.1982
      66 -41.6858      67 -42.7206      68 -42.3609      69 -42.3870      70 -42.0786
      71 -41.2363      72 -42.3725      73 -42.2868      74 -42.5477      75 -42.3668
      76 -42.1136      77 -42.3926      78 -42.3393      79 -42.2656      80 -41.9020
      81 -41.8451      82 -42.3610      83 -42.2611      84 -42.3420      85 -42.2617
      86 -41.5914      87 -41.9213      88 -42.2720      89 -42.3339      90 -42.3208
      91 -41.6608      92 -42.2310      93 -42.3121      94 -42.5043      95 -42.1643
      96 -41.8863      97 -42.2530
```

Here p = 0.000, and C = −0.037 V with a scatter of 0.020 V, so the correction is 0.000 − 0.2748 × (0.000)² + 0.2748 × (−1.000)² − (−1.000)(−0.037) − (−1)(0.000) = +0.238 eV. Charge −1 then relaxes by (−1926.0930 + (0.238)) − (−1926.5412 + (0.099)) = 0.59 eV.

The level is the difference of the two formation energies, 0.07 − (−0.24) = 0.30 eV above the valence band. A carrier spread out at the other charge's atoms, so the marked energies may be only bounds, with no band shape.

| The carrier comes from or goes to the | Zero-phonon line (eV) | Absorption (eV) | Emission (eV) | Width at 300 K (eV) |
|---|---|---|---|---|
| conduction band | 0.46 − 0.30 = 0.16 | 0.16 + 0.38 = 0.54 ± 0.07 or more | 0.16 − 0.59 = −0.43 ± 0.03 (so no light) |  |
| valence band | 0.30 | 0.30 + 0.59 = 0.89 ± 0.03 | 0.30 − 0.38 = −0.07 ± 0.07 or less (so next to no light) |  |

### The N interstitial (+1/0)

Among the native defects, the two relaxed states gave these values.

| State | E_defect − E_perfect (eV) | Far atoms' constant (V) | E_corr (eV) | E_f against the pure elements, at E_F = 0 (eV) |
|---|---|---|---|---|
| N interstitial at +1 | −12.410 | 0.035 | 0.072 | −0.43 |
| N interstitial at 0 | −9.154 | 0.000 | 0.000 | −0.24 |

At charge +1, with the atoms of charge 0, VASP ended with these iterations and levels, in eV.

```
       N       E                     dE             d eps       ncg     rms          rms(c)
...
DAV:  23    -0.193265854394E+04   -0.95317E-03   -0.32218E-03  1560   0.101E-01    0.175E-01
DAV:  24    -0.193265931347E+04   -0.76952E-03   -0.30262E-03  1592   0.916E-02    0.162E-01
DAV:  25    -0.193266032061E+04   -0.10071E-02   -0.89040E-03  1712   0.171E-01    0.171E-01
DAV:  26    -0.193266141897E+04   -0.10984E-02   -0.48339E-03  1696   0.110E-01    0.158E-01
DAV:  27    -0.193266170633E+04   -0.28736E-03   -0.44938E-04  1048   0.446E-02    0.153E-01
DAV:  28    -0.193266164017E+04    0.66158E-04   -0.72648E-05   896   0.247E-02
   1 F= -.19326616E+04 E0= -.19326616E+04  d E =-.214910E-13  mag=     4.0000

  free  energy   TOTEN  =     -1932.66164017 eV
  energy  without entropy=    -1932.66164017  energy(sigma->0) =    -1932.66164017

 spin component 1
 k-point     1 :       0.2300    0.2700    0.3330
  band No.  band energies     occupation
    379       1.5958      1.00000
    380       2.1031      1.00000
    381       2.2040      1.00000
    382       2.2693      1.00000
    383       2.4096      1.00000
    384       2.5885      1.00000
    385       3.0347      0.00000
    386       3.5626      0.00000
    387       3.6704      0.00000
    388       3.7118      0.00000
    389       3.7788      0.00000
    390       3.8515      0.00000
 spin component 2
 k-point     1 :       0.2300    0.2700    0.3330
  band No.  band energies     occupation
    375       1.1548      1.00000
    376       1.1848      1.00000
    377       1.2336      1.00000
    378       1.3586      1.00000
    379       1.5832      1.00000
    380       2.2351      1.00000
    381       3.6923      0.00000
    382       3.7928      0.00000
    383       3.8503      0.00000
    384       3.8682      0.00000
    385       3.9239      0.00000
    386       3.9352      0.00000
```

This single point took 113 min of wall time on 16 CPU cores. Its potentials at the atoms were these, and are compared with those of the old charge's relaxed cell. Its atoms are N 1 to 17, V 18 to 25, Se 26 to 57 and Ba 58 to 97.

```
       1 -67.8876       2 -68.1452       3 -68.2729       4 -67.7561       5 -68.1309
       6 -68.2156       7 -68.3725       8 -68.1489       9 -68.1619      10 -68.6480
      11 -68.5939      12 -68.1891      13 -68.5664      14 -67.9571      15 -68.5460
      16 -67.4067      17 -67.5100      18 -55.9931      19 -55.5851      20 -55.7277
      21 -55.9125      22 -56.2077      23 -56.0030      24 -56.3622      25 -55.9932
      26 -59.0135      27 -58.8328      28 -59.3269      29 -58.9481      30 -59.0454
      31 -59.0288      32 -59.5991      33 -59.1749      34 -58.8760      35 -58.8424
      36 -58.5376      37 -59.2575      38 -58.8996      39 -58.8106      40 -59.3566
      41 -59.0323      42 -58.8681      43 -58.8925      44 -59.4929      45 -59.1944
      46 -58.9895      47 -58.7926      48 -59.6353      49 -59.0560      50 -58.9872
      51 -58.8605      52 -59.6435      53 -59.1170      54 -59.0351      55 -58.8968
      56 -59.6640      57 -59.2335      58 -41.8775      59 -41.7616      60 -42.5412
      61 -42.1488      62 -42.5243      63 -42.0668      64 -42.1638      65 -42.1735
      66 -41.7577      67 -42.6030      68 -42.1012      69 -42.1803      70 -42.2082
      71 -41.4821      72 -42.2345      73 -42.0086      74 -42.3211      75 -42.4597
      76 -42.3461      77 -42.2610      78 -42.0862      79 -42.1223      80 -41.9872
      81 -42.1372      82 -42.2964      83 -42.0269      84 -42.2463      85 -42.5416
      86 -42.0365      87 -41.8161      88 -42.0208      89 -42.1861      90 -42.4416
      91 -41.9178      92 -42.2533      93 -42.0808      94 -42.3722      95 -42.3149
      96 -42.1455      97 -42.2793
```

Here p = 0.000, and C = 0.031 V with a scatter of 0.052 V, so the correction is 0.000 − 0.2748 × (0.000)² + 0.2748 × (1.000)² − (1.000)(0.031) − (+1)(0.000) = +0.244 eV. Charge +1 then relaxes by (−1932.6616 + (0.244)) − (−1932.9887 + (0.072)) = 0.50 eV. At these atoms the hole is spread widely enough to count as a band's, so the defect's own relaxation energy may be larger than this.

At charge 0, with the atoms of charge +1, VASP ended with these iterations and levels, in eV.

```
       N       E                     dE             d eps       ncg     rms          rms(c)
...
DAV:  17    -0.192943905826E+04   -0.52402E-04   -0.21246E-02  2000   0.256E-01    0.420E-01
DAV:  18    -0.192944016966E+04   -0.11114E-02   -0.81703E-03  1896   0.203E-01    0.350E-01
DAV:  19    -0.192943941151E+04    0.75815E-03   -0.14305E-02  2032   0.257E-01    0.192E-01
DAV:  20    -0.192943983879E+04   -0.42728E-03   -0.84365E-03  1880   0.154E-01    0.147E-01
DAV:  21    -0.192943997379E+04   -0.13500E-03   -0.20489E-03  1592   0.735E-02    0.115E-01
DAV:  22    -0.192944006556E+04   -0.91772E-04   -0.54473E-04   992   0.510E-02
   1 F= -.19294401E+04 E0= -.19294401E+04  d E =-.239334E-11  mag=     5.0001

  free  energy   TOTEN  =     -1929.44006556 eV
  energy  without entropy=    -1929.44006556  energy(sigma->0) =    -1929.44006556

 spin component 1
 k-point     1 :       0.2300    0.2700    0.3330
  band No.  band energies     occupation
    380       2.2815      1.00000
    381       2.6076      1.00000
    382       2.6621      1.00000
    383       2.8806      1.00000
    384       3.0041      1.00000
    385       3.4916      1.00000
    386       3.7121      0.00000
    387       3.8106      0.00000
    388       3.8325      0.00000
    389       3.8916      0.00000
    390       3.9058      0.00000
    391       4.0280      0.00000
 spin component 2
 k-point     1 :       0.2300    0.2700    0.3330
  band No.  band energies     occupation
    375       1.3094      1.00000
    376       1.3702      1.00000
    377       1.4070      1.00000
    378       1.5218      1.00000
    379       1.6233      1.00000
    380       2.2841      1.00000
    381       3.7417      0.00000
    382       3.8206      0.00000
    383       3.8660      0.00000
    384       3.9499      0.00000
    385       4.0142      0.00000
    386       4.0866      0.00000
```

This single point took 11 min of wall time on 16 CPU cores. Its potentials at the atoms were these, and are compared with those of the old charge's relaxed cell. Its atoms are N 1 to 17, V 18 to 25, Se 26 to 57 and Ba 58 to 97.

```
       1 -67.7997       2 -68.0788       3 -68.1767       4 -67.5876       5 -67.8765
       6 -68.0788       7 -68.2796       8 -67.5587       9 -67.4825      10 -67.9174
      11 -67.8925      12 -67.8384      13 -68.3387      14 -67.4521      15 -67.9609
      16 -67.3085      17 -67.4641      18 -55.8691      19 -55.4141      20 -54.8609
      21 -55.8375      22 -55.1597      23 -55.4314      24 -56.2017      25 -54.9251
      26 -59.1077      27 -59.0532      28 -59.2947      29 -59.0996      30 -59.1556
      31 -59.2194      32 -59.5568      33 -59.2204      34 -59.0196      35 -59.0672
      36 -58.5857      37 -59.3475      38 -59.0774      39 -59.0278      40 -59.1415
      41 -59.1517      42 -59.0493      43 -59.1402      44 -59.2868      45 -59.1917
      46 -59.1524      47 -59.0150      48 -59.2896      49 -59.1489      50 -59.1228
      51 -59.0771      52 -59.2820      53 -59.1441      54 -59.1421      55 -59.0941
      56 -59.6268      57 -59.2519      58 -42.1121      59 -41.9409      60 -42.4747
      61 -41.9808      62 -42.6649      63 -42.2903      64 -42.2895      65 -42.1760
      66 -41.6663      67 -42.6320      68 -42.3109      69 -42.3287      70 -42.2047
      71 -41.4736      72 -42.3676      73 -42.2282      74 -42.4998      75 -42.2814
      76 -42.1106      77 -42.3682      78 -42.2783      79 -42.1816      80 -41.8748
      81 -41.8159      82 -42.3294      83 -42.2433      84 -42.4102      85 -42.3112
      86 -41.6717      87 -41.9498      88 -42.2359      89 -42.3214      90 -42.2249
      91 -41.5187      92 -42.2510      93 -42.2845      94 -42.4877      95 -42.2897
      96 -42.0352      97 -42.3060
```

Here p = −0.610, and C = −0.033 V with a scatter of 0.037 V, so the correction is 0.072 − 0.2748 × (0.390)² + 0.2748 × (−0.610)² − (−0.610)(−0.033) − (−1)(0.035) = +0.147 eV. Charge 0 then relaxes by (−1929.4401 + (0.147)) − (−1929.7329 + (0.000)) = 0.44 eV.

The level is the difference of the two formation energies, −0.24 − (−0.43) = 0.20 eV above the valence band. A carrier spread out at the other charge's atoms, so the marked energies may be only bounds, with no band shape.

| The carrier comes from or goes to the | Zero-phonon line (eV) | Absorption (eV) | Emission (eV) | Width at 300 K (eV) |
|---|---|---|---|---|
| conduction band | 0.46 − 0.20 = 0.26 | 0.26 + 0.50 = 0.76 ± 0.06 or more | 0.26 − 0.44 = −0.18 ± 0.14 (so no light) |  |
| valence band | 0.20 | 0.20 + 0.44 = 0.64 ± 0.14 | 0.20 − 0.50 = −0.30 ± 0.06 or less (so no light) |  |

### The Se interstitial (0/−1)

Among the native defects, the two relaxed states gave these values.

| State | E_defect − E_perfect (eV) | Far atoms' constant (V) | E_corr (eV) | E_f against the pure elements, at E_F = 0 (eV) |
|---|---|---|---|---|
| Se interstitial at 0 | −16.244 | 0.000 | 0.000 | −2.09 |
| Se interstitial at −1 | −12.902 | −0.052 | 0.055 | −1.67 |

At charge 0, with the atoms of charge −1, VASP ended with these iterations and levels, in eV.

```
       N       E                     dE             d eps       ncg     rms          rms(c)
...
DAV:  16    -0.193650773137E+04   -0.52411E-02   -0.25562E-02  2064   0.323E-01    0.482E-01
DAV:  17    -0.193650951767E+04   -0.17863E-02   -0.15266E-02  1968   0.199E-01    0.368E-01
DAV:  18    -0.193651019444E+04   -0.67677E-03   -0.23606E-03  1608   0.105E-01    0.273E-01
DAV:  19    -0.193651091962E+04   -0.72518E-03   -0.11228E-02  1976   0.219E-01    0.154E-01
DAV:  20    -0.193651125449E+04   -0.33487E-03   -0.36811E-03  1792   0.961E-02    0.116E-01
DAV:  21    -0.193651129447E+04   -0.39981E-04   -0.82372E-04  1296   0.503E-02
   1 F= -.19365113E+04 E0= -.19365113E+04  d E =-.147823E-15  mag=     6.0000

  free  energy   TOTEN  =     -1936.51129447 eV
  energy  without entropy=    -1936.51129447  energy(sigma->0) =    -1936.51129447

 spin component 1
 k-point     1 :       0.2300    0.2700    0.3330
  band No.  band energies     occupation
    381       2.2264      1.00000
    382       2.2566      1.00000
    383       2.3412      1.00000
    384       2.4708      1.00000
    385       2.5845      1.00000
    386       2.6224      1.00000
    387       3.1653      0.00000
    388       3.6952      0.00000
    389       3.7983      0.00000
    390       3.8703      0.00000
    391       3.9416      0.00000
    392       3.9727      0.00000
 spin component 2
 k-point     1 :       0.2300    0.2700    0.3330
  band No.  band energies     occupation
    375       1.1644      1.00000
    376       1.2501      1.00000
    377       1.2846      1.00000
    378       1.4029      1.00000
    379       1.5336      1.00000
    380       1.8499      1.00000
    381       3.7908      0.00000
    382       3.8404      0.00000
    383       3.9195      0.00000
    384       3.9797      0.00000
    385       4.0456      0.00000
    386       4.0915      0.00000
```

This single point took 13 min of wall time on 16 CPU cores. Its potentials at the atoms were these, and are compared with those of the old charge's relaxed cell. Its atoms are N 1 to 16, V 17 to 24, Se 25 to 57 and Ba 58 to 97.

```
       1 -67.7622       2 -68.1193       3 -68.1788       4 -67.7236       5 -68.0819
       6 -67.6902       7 -67.9316       8 -68.0557       9 -68.1514      10 -68.5716
      11 -68.5010      12 -67.8221      13 -68.0948      14 -67.8232      15 -68.4120
      16 -67.7210      17 -55.8289      18 -55.5282      19 -55.6082      20 -55.3916
      21 -56.2427      22 -55.7853      23 -55.3797      24 -55.7935      25 -59.0373
      26 -58.8385      27 -59.3429      28 -58.8619      29 -59.0424      30 -59.0490
      31 -59.4787      32 -59.1213      33 -58.9571      34 -58.8456      35 -58.9725
      36 -59.1896      37 -58.9344      38 -58.8493      39 -59.2402      40 -58.9713
      41 -58.9059      42 -58.8468      43 -59.4575      44 -59.1680      45 -59.0036
      46 -58.9072      47 -59.6590      48 -58.8919      49 -58.9851      50 -58.8536
      51 -59.5732      52 -59.0216      53 -59.0285      54 -58.9341      55 -59.2778
      56 -59.1646      57 -58.7302      58 -41.9173      59 -41.9157      60 -42.4672
      61 -42.0479      62 -42.3439      63 -42.0857      64 -42.1527      65 -42.1308
      66 -41.5879      67 -42.5870      68 -42.1182      69 -42.2351      70 -42.1560
      71 -41.5021      72 -42.1792      73 -42.0402      74 -42.2934      75 -42.3383
      76 -42.1889      77 -42.1858      78 -42.1016      79 -42.1190      80 -42.0151
      81 -42.2645      82 -42.2389      83 -42.0406      84 -42.1723      85 -42.4324
      86 -41.9137      87 -41.8579      88 -42.0596      89 -42.1546      90 -42.4300
      91 -41.8743      92 -42.1971      93 -42.0811      94 -42.4039      95 -42.1709
      96 -41.8606      97 -42.0817
```

Here p = 0.610, and C = 0.026 V with a scatter of 0.044 V, so the correction is 0.055 − 0.2748 × (−0.390)² + 0.2748 × (0.610)² − (0.610)(0.026) − (+1)(−0.052) = +0.152 eV. Charge 0 then relaxes by (−1936.5113 + (0.152)) − (−1936.8223 + (0.000)) = 0.46 eV.

At charge −1, with the atoms of charge 0, VASP ended with these iterations and levels, in eV.

```
       N       E                     dE             d eps       ncg     rms          rms(c)
...
DAV:  16    -0.193323184803E+04    0.72968E-03   -0.22389E-02  2128   0.345E-01    0.409E-01
DAV:  17    -0.193323166513E+04    0.18290E-03   -0.18274E-02  1984   0.259E-01    0.313E-01
DAV:  18    -0.193323149116E+04    0.17397E-03   -0.48417E-03  1832   0.142E-01    0.235E-01
DAV:  19    -0.193323053034E+04    0.96082E-03   -0.74441E-03  1848   0.211E-01    0.147E-01
DAV:  20    -0.193323053232E+04   -0.19830E-05   -0.53852E-03  1880   0.122E-01    0.971E-02
DAV:  21    -0.193323060022E+04   -0.67901E-04   -0.17445E-03  1576   0.621E-02
   1 F= -.19332306E+04 E0= -.19332306E+04  d E =-.147767E-13  mag=     7.0001

  free  energy   TOTEN  =     -1933.23060022 eV
  energy  without entropy=    -1933.23060022  energy(sigma->0) =    -1933.23060022

 spin component 1
 k-point     1 :       0.2300    0.2700    0.3330
  band No.  band energies     occupation
    382       2.6201      1.00000
    383       2.6703      1.00000
    384       2.8936      1.00000
    385       2.9410      1.00000
    386       3.0738      1.00000
    387       3.5205      1.00000
    388       3.7535      0.00000
    389       3.8351      0.00000
    390       3.9233      0.00000
    391       4.0187      0.00000
    392       4.0951      0.00000
    393       4.1928      0.00000
 spin component 2
 k-point     1 :       0.2300    0.2700    0.3330
  band No.  band energies     occupation
    375       1.3542      1.00000
    376       1.4093      1.00000
    377       1.5065      1.00000
    378       1.5681      1.00000
    379       1.6588      1.00000
    380       1.8596      1.00000
    381       3.7614      0.00000
    382       3.8434      0.00000
    383       3.9274      0.00000
    384       4.0889      0.00000
    385       4.1373      0.00000
    386       4.1807      0.00000
```

This single point took 14 min of wall time on 16 CPU cores. Its potentials at the atoms were these, and are compared with those of the old charge's relaxed cell. Its atoms are N 1 to 16, V 17 to 24, Se 25 to 57 and Ba 58 to 97.

```
       1 -67.6920       2 -68.0627       3 -68.0965       4 -67.5659       5 -67.8530
       6 -67.5633       7 -67.8363       8 -67.4871       9 -67.4316      10 -67.8745
      11 -67.7787      12 -67.4641      13 -67.7837      14 -67.3614      15 -67.8873
      16 -67.6430      17 -55.7253      18 -55.3582      19 -54.7878      20 -55.3269
      21 -55.1458      22 -55.1964      23 -55.2442      24 -54.8020      25 -59.1405
      26 -59.0596      27 -59.3156      28 -59.0025      29 -59.1582      30 -59.2453
      31 -59.4488      32 -59.1709      33 -59.1073      34 -59.0716      35 -59.0189
      36 -59.2882      37 -59.1150      38 -59.0649      39 -59.0640      40 -59.0958
      41 -59.0779      42 -59.0886      43 -59.2502      44 -59.1656      45 -59.1667
      46 -59.1172      47 -59.3010      48 -58.9851      49 -59.1310      50 -59.0603
      51 -59.2430      52 -59.0613      53 -59.1258      54 -59.1310      55 -59.2389
      56 -59.1721      57 -58.7186      58 -42.1449      59 -42.0942      60 -42.4168
      61 -41.8878      62 -42.4953      63 -42.3101      64 -42.2843      65 -42.1364
      66 -41.5057      67 -42.6154      68 -42.3328      69 -42.3878      70 -42.1460
      71 -41.4751      72 -42.3166      73 -42.2538      74 -42.4697      75 -42.1643
      76 -41.9704      77 -42.2971      78 -42.2906      79 -42.1775      80 -41.9236
      81 -41.9814      82 -42.2686      83 -42.2480      84 -42.3288      85 -42.1954
      86 -41.5406      87 -41.9885      88 -42.2712      89 -42.2793      90 -42.2391
      91 -41.4964      92 -42.1547      93 -42.2755      94 -42.5332      95 -42.1303
      96 -41.7419      97 -42.0998
```

Here p = 0.000, and C = −0.033 V with a scatter of 0.030 V, so the correction is 0.000 − 0.2748 × (0.000)² + 0.2748 × (−1.000)² − (−1.000)(−0.033) − (−1)(0.000) = +0.242 eV. Charge −1 then relaxes by (−1933.2306 + (0.242)) − (−1933.4810 + (0.055)) = 0.44 eV.

The level is the difference of the two formation energies, −1.67 − (−2.09) = 0.41 eV above the valence band. Between the two relaxed structures the atoms move by ΔQ = √(Σ m Δr²) = 3.11 amu^½ Å, and the furthest by 0.12 Å. ΔQ counts only the supercell's atoms, so the frequency takes the relaxation energies E′ before any correction, 0.311 eV at charge 0 and 0.250 eV at −1. Taking that one coordinate as harmonic, ħω = ħ√(2E′)/ΔQ is then 16.4 and 14.7 meV. The Huang–Rhys factors, the corrected energies over those, are 28.3 and 29.8. An emission band's width is √(8 ln 2) S_g ħω_g √(coth(ħω_e/2kT)/S_e), where g is the state that it ends in and e the one that it starts from.

| The carrier comes from or goes to the | Zero-phonon line (eV) | Absorption (eV) | Emission (eV) | Width at 300 K (eV) |
|---|---|---|---|---|
| conduction band | 0.46 − 0.41 = 0.05 | 0.05 + 0.46 = 0.51 ± 0.07 | 0.05 − 0.44 = −0.38 ± 0.03 (so no light) |  |
| valence band | 0.41 | 0.41 + 0.44 = 0.85 ± 0.03 | 0.41 − 0.46 = −0.05 ± 0.07 (so next to no light) |  |

### The Se interstitial (+1/0)

Among the native defects, the two relaxed states gave these values.

| State | E_defect − E_perfect (eV) | Far atoms' constant (V) | E_corr (eV) | E_f against the pure elements, at E_F = 0 (eV) |
|---|---|---|---|---|
| Se interstitial at +1 | −19.471 | −0.010 | 0.117 | −2.21 |
| Se interstitial at 0 | −16.244 | 0.000 | 0.000 | −2.09 |

At charge +1, with the atoms of charge 0, VASP ended with these iterations and levels, in eV.

```
       N       E                     dE             d eps       ncg     rms          rms(c)
...
DAV:  18    -0.193952325918E+04   -0.14744E-02   -0.17005E-02  1968   0.204E-01    0.541E-01
DAV:  19    -0.193952436959E+04   -0.11104E-02   -0.44013E-03  1744   0.148E-01    0.471E-01
DAV:  20    -0.193952587756E+04   -0.15080E-02   -0.25208E-02  2088   0.378E-01    0.325E-01
DAV:  21    -0.193952693189E+04   -0.10543E-02   -0.14315E-02  1904   0.183E-01    0.268E-01
DAV:  22    -0.193952724485E+04   -0.31295E-03   -0.40519E-03  1656   0.950E-02    0.344E-01
DAV:  23    -0.193952737369E+04   -0.12884E-03   -0.12022E-03  1344   0.796E-02
   1 F= -.19395274E+04 E0= -.19395238E+04  d E =-.722996E-02  mag=     4.9999

  free  energy   TOTEN  =     -1939.52737369 eV
  energy  without entropy=    -1939.52014373  energy(sigma->0) =    -1939.52375871

 spin component 1
 k-point     1 :       0.2300    0.2700    0.3330
  band No.  band energies     occupation
    380       1.7854      1.00000
    381       2.2156      1.00000
    382       2.2856      1.00000
    383       2.3341      1.00000
    384       2.5400      1.00000
    385       2.6767      0.82730
    386       2.7034      0.17270
    387       3.4980      0.00000
    388       3.6757      0.00000
    389       3.7096      0.00000
    390       3.8915      0.00000
    391       3.9374      0.00000
 spin component 2
 k-point     1 :       0.2300    0.2700    0.3330
  band No.  band energies     occupation
    375       1.1301      1.00000
    376       1.1659      1.00000
    377       1.2745      1.00000
    378       1.3112      1.00000
    379       1.4850      1.00000
    380       1.7915      1.00000
    381       3.6183      0.00000
    382       3.7996      0.00000
    383       3.8599      0.00000
    384       3.9094      0.00000
    385       3.9781      0.00000
    386       4.0528      0.00000
```

This single point took 10 min of wall time on 16 CPU cores. Its potentials at the atoms were these, and are compared with those of the old charge's relaxed cell. Its atoms are N 1 to 16, V 17 to 24, Se 25 to 57 and Ba 58 to 97.

```
       1 -68.0243       2 -68.3701       3 -68.5733       4 -68.1694       5 -68.5379
       6 -67.7812       7 -68.0259       8 -68.1327       9 -68.1000      10 -68.5087
      11 -68.3379      12 -67.7881      13 -68.1383      14 -67.8414      15 -68.4114
      16 -67.7922      17 -56.2335      18 -56.3895      19 -55.5816      20 -55.5068
      21 -56.1685      22 -55.7556      23 -55.5516      24 -55.7972      25 -59.0111
      26 -58.7874      27 -59.6647      28 -58.8348      29 -59.0052      30 -58.9902
      31 -59.6444      32 -59.0693      33 -58.9101      34 -58.7963      35 -59.0105
      36 -59.1819      37 -58.9186      38 -58.7783      39 -59.2850      40 -58.9738
      41 -58.8638      42 -58.8128      43 -59.4336      44 -59.1186      45 -58.9718
      46 -58.8378      47 -59.6516      48 -58.8777      49 -58.9881      50 -58.7984
      51 -59.5689      52 -58.9432      53 -58.9741      54 -58.8886      55 -59.3440
      56 -59.0848      57 -58.7765      58 -41.8495      59 -41.8677      60 -42.5875
      61 -42.1620      62 -42.3563      63 -42.0239      64 -42.1239      65 -42.2525
      66 -41.7250      67 -42.5011      68 -42.0662      69 -42.2454      70 -42.2003
      71 -41.6048      72 -42.1961      73 -41.9784      74 -42.2732      75 -42.3348
      76 -42.2201      77 -42.2464      78 -42.0377      79 -42.0721      80 -41.9876
      81 -42.1983      82 -42.2107      83 -41.9815      84 -42.1341      85 -42.3867
      86 -41.8646      87 -41.8257      88 -41.9814      89 -42.1002      90 -42.5028
      91 -41.9547      92 -42.1433      93 -41.9989      94 -42.3638      95 -42.1961
      96 -41.9752      97 -42.0037
```

Here p = 0.000, and C = 0.065 V with a scatter of 0.115 V, so the correction is 0.000 − 0.2748 × (0.000)² + 0.2748 × (1.000)² − (1.000)(0.065) − (+1)(0.000) = +0.210 eV. Charge +1 then relaxes by (−1939.5238 + (0.210)) − (−1940.0499 + (0.117)) = 0.62 eV. At these atoms the hole is spread widely enough to count as a band's, so the defect's own relaxation energy may be larger than this.

At charge 0, with the atoms of charge +1, VASP ended with these iterations and levels, in eV.

```
       N       E                     dE             d eps       ncg     rms          rms(c)
...
DAV:  17    -0.193645969620E+04   -0.33212E-02   -0.35574E-02  2016   0.307E-01    0.525E-01
DAV:  18    -0.193646060587E+04   -0.90968E-03   -0.64315E-03  1808   0.149E-01    0.417E-01
DAV:  19    -0.193646209873E+04   -0.14929E-02   -0.23987E-02  1968   0.287E-01    0.247E-01
DAV:  20    -0.193646269633E+04   -0.59759E-03   -0.95698E-03  1992   0.166E-01    0.204E-01
DAV:  21    -0.193646289259E+04   -0.19626E-03   -0.43957E-03  1704   0.909E-02    0.164E-01
DAV:  22    -0.193646306853E+04   -0.17595E-03   -0.11349E-03  1312   0.818E-02
   1 F= -.19364631E+04 E0= -.19364631E+04  d E =-.216478E-09  mag=     5.9999

  free  energy   TOTEN  =     -1936.46306853 eV
  energy  without entropy=    -1936.46306853  energy(sigma->0) =    -1936.46306853

 spin component 1
 k-point     1 :       0.2300    0.2700    0.3330
  band No.  band energies     occupation
    381       2.3543      1.00000
    382       2.6379      1.00000
    383       2.6948      1.00000
    384       2.9396      1.00000
    385       3.0776      1.00000
    386       3.5279      1.00000
    387       3.6965      0.00000
    388       3.8229      0.00000
    389       3.8921      0.00000
    390       3.9546      0.00000
    391       4.0166      0.00000
    392       4.1010      0.00000
 spin component 2
 k-point     1 :       0.2300    0.2700    0.3330
  band No.  band energies     occupation
    375       1.3348      1.00000
    376       1.3738      1.00000
    377       1.4562      1.00000
    378       1.5064      1.00000
    379       1.6205      1.00000
    380       1.7813      1.00000
    381       3.7625      0.00000
    382       3.8376      0.00000
    383       3.9207      0.00000
    384       4.0343      0.00000
    385       4.1228      0.00000
    386       4.1474      0.00000
```

This single point took 13 min of wall time on 16 CPU cores. Its potentials at the atoms were these, and are compared with those of the old charge's relaxed cell. Its atoms are N 1 to 16, V 17 to 24, Se 25 to 57 and Ba 58 to 97.

```
       1 -67.7091       2 -68.0860       3 -68.1114       4 -67.5532       5 -67.8220
       6 -67.9436       7 -68.0984       8 -67.4951       9 -67.4476      10 -67.8767
      11 -67.8427      12 -67.7954      13 -68.2646      14 -67.3425      15 -67.8713
      16 -67.7225      17 -55.7314      18 -55.3519      19 -54.7676      20 -55.3794
      21 -55.1858      22 -55.3880      23 -56.0820      24 -54.8263      25 -59.0774
      26 -58.9979      27 -59.3013      28 -59.0210      29 -59.0944      30 -59.1833
      31 -59.4545      32 -59.1395      33 -59.0534      34 -59.0278      35 -59.0548
      36 -59.2729      37 -59.0521      38 -59.0243      39 -59.0385      40 -59.0509
      41 -59.0421      42 -59.1174      43 -59.3215      44 -59.1062      45 -59.1485
      46 -59.0625      47 -59.3088      48 -58.9668      49 -59.0727      50 -59.0279
      51 -59.2312      52 -59.0256      53 -59.0989      54 -59.0656      55 -59.5815
      56 -59.1674      57 -58.7762      58 -42.1059      59 -42.0493      60 -42.4409
      61 -41.9017      62 -42.6180      63 -42.2510      64 -42.2169      65 -42.1079
      66 -41.5049      67 -42.5577      68 -42.2799      69 -42.3138      70 -42.2022
      71 -41.5930      72 -42.3206      73 -42.1878      74 -42.4025      75 -42.1395
      76 -42.0267      77 -42.2474      78 -42.2355      79 -42.1161      80 -41.9336
      81 -41.9975      82 -42.2218      83 -42.2126      84 -42.3470      85 -42.2818
      86 -41.6327      87 -41.9679      88 -42.2149      89 -42.2499      90 -42.1978
      91 -41.4636      92 -42.1472      93 -42.2366      94 -42.4856      95 -42.2586
      96 -41.8509      97 -42.1446
```

Here p = −0.610, and C = −0.031 V with a scatter of 0.037 V, so the correction is 0.117 − 0.2748 × (0.390)² + 0.2748 × (−0.610)² − (−0.610)(−0.031) − (−1)(−0.010) = +0.149 eV. Charge 0 then relaxes by (−1936.4631 + (0.149)) − (−1936.8223 + (0.000)) = 0.51 eV.

The level is the difference of the two formation energies, −2.09 − (−2.21) = 0.13 eV above the valence band. A carrier spread out at the other charge's atoms, so the marked energies may be only bounds, with no band shape.

| The carrier comes from or goes to the | Zero-phonon line (eV) | Absorption (eV) | Emission (eV) | Width at 300 K (eV) |
|---|---|---|---|---|
| conduction band | 0.46 − 0.13 = 0.34 | 0.34 + 0.62 = 0.96 ± 0.12 or more | 0.34 − 0.51 = −0.17 ± 0.15 (so no light) |  |
| valence band | 0.13 | 0.13 + 0.51 = 0.63 ± 0.15 | 0.13 − 0.62 = −0.49 ± 0.12 or less (so no light) |  |

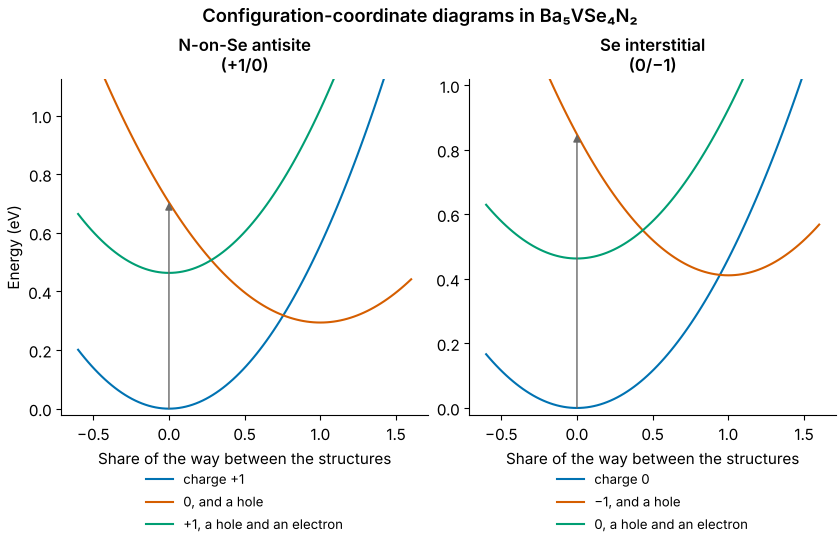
For two transitions that have a band shape, each charge state's energy along the straight line between the two relaxed structures, drawn as a parabola through its two calculated points. The arrow up is absorption of an electron from the valence band into the defect, and any arrow down is emission as a hole is caught. The green curve is the blue one raised by the gap.

### Limits

Only two points fix each parabola, so a large change of structure is described roughly. No transition's strength was calculated, nor the rate at which it would pass without light, so these are where bands would lie and not how bright they would be. An absorption above the gap would be hidden by the crystal's own. The error bars leave out the cell's size and the functional.
